# Simulated properties of NaZn6Cu6Ag5I24, polymorph F1

The nominal charges in NaZn6Cu6Ag5I24 are Na +1, Zn +2, Cu +1, Ag +1 and I -1. A structure search gave the polymorphs and their orderings their names. “The learned potential” is the interatomic potential of that search. Our DFT code, like VASP, is a plane-wave DFT code. These logs supplement a report on the compound, whose other calculations supply the inputs that aren't derived here.

F1-45, an ordering of polymorph F1, as relaxed in r²SCAN+rVV10 with no U, in fractional coordinates:
P1; a 10.323, b 11.246, c 13.480, α 80.3, β 87.8, γ 63.8
Na 0.294 0.221 0.535
Zn 0.356 0.937 0.819
Zn 0.119 0.561 0.701
Zn 0.014 0.612 0.146
Zn 0.796 0.221 0.035
Zn 0.697 0.278 0.484
Zn 0.457 0.882 0.363
Cu 0.871 0.562 0.448
Cu 0.771 0.605 0.905
Cu 0.540 0.223 0.784
Cu 0.215 0.879 0.119
Cu 0.103 0.939 0.568
Cu 0.640 0.552 0.207
Ag 0.445 0.281 0.235
Ag 0.962 0.895 0.875
Ag 0.513 0.610 0.647
Ag 0.177 0.276 0.980
Ag 0.847 0.944 0.316
I 0.479 0.813 0.184
I 0.250 0.802 0.946
I 0.824 0.761 0.001
I 0.649 0.484 0.029
I 0.596 0.766 0.751
I 0.985 0.439 0.815
I 0.380 0.479 0.779
I 0.775 0.423 0.577
I 0.127 0.518 0.514
I 0.900 0.483 0.275
I 0.513 0.442 0.337
I 0.295 0.141 0.336
I 0.249 0.449 0.070
I 0.669 0.089 0.141
I 0.056 0.136 0.113
I 0.434 0.088 0.907
I 0.797 0.178 0.850
I 0.591 0.144 0.611
I 0.158 0.083 0.678
I 0.970 0.821 0.682
I 0.931 0.103 0.414
I 0.320 0.770 0.483
I 0.708 0.817 0.447
I 0.102 0.750 0.242
Na has 4 I at 2.96–2.97 Å; Zn has 4 I at 2.61–2.64 Å; Cu has 4 I at 2.59–2.64 Å; Ag has 4 I at 2.78–2.86 Å.
By those neighbours, no two Na share an anion; no two Zn share an anion; the Cu polyhedra share corners with one another and form isolated groups; the Ag polyhedra share corners with one another and form isolated groups. All the bonds between cations and anions together form a three-dimensional network.

F1-218, an ordering of polymorph F1, as relaxed in r²SCAN+rVV10 with no U, in fractional coordinates:
P1; a 10.309, b 11.211, c 13.545, α 80.8, β 87.4, γ 63.5
Na 0.358 0.948 0.808
Zn 0.966 0.890 0.877
Zn 0.514 0.608 0.642
Zn 0.627 0.548 0.201
Zn 0.187 0.274 0.994
Zn 0.292 0.227 0.526
Zn 0.852 0.948 0.312
Cu 0.437 0.281 0.231
Cu 0.203 0.887 0.121
Cu 0.096 0.948 0.564
Cu 0.011 0.617 0.145
Cu 0.806 0.211 0.046
Cu 0.678 0.269 0.472
Ag 0.867 0.549 0.450
Ag 0.768 0.604 0.903
Ag 0.546 0.225 0.783
Ag 0.126 0.559 0.705
Ag 0.462 0.885 0.370
I 0.473 0.812 0.178
I 0.226 0.802 0.951
I 0.833 0.776 0.999
I 0.633 0.470 0.028
I 0.620 0.748 0.718
I 0.021 0.400 0.834
I 0.400 0.505 0.785
I 0.742 0.412 0.580
I 0.154 0.490 0.512
I 0.893 0.482 0.257
I 0.500 0.432 0.327
I 0.298 0.170 0.345
I 0.251 0.434 0.083
I 0.671 0.097 0.164
I 0.064 0.146 0.115
I 0.436 0.098 0.938
I 0.827 0.153 0.865
I 0.557 0.146 0.595
I 0.148 0.121 0.640
I 0.963 0.844 0.692
I 0.923 0.098 0.408
I 0.322 0.757 0.498
I 0.736 0.832 0.444
I 0.087 0.761 0.245
Na has 4 I at 2.98–3.00 Å; Zn has 4 I at 2.60–2.65 Å; Cu has 4 I at 2.59–2.65 Å; Ag has 4 I at 2.79–2.87 Å.
By those neighbours, no two Na share an anion; no two Zn share an anion; the Cu polyhedra share corners with one another and form chains; the Ag polyhedra share corners with one another and form isolated groups. All the bonds between cations and anions together form a three-dimensional network.

F1-615, an ordering of polymorph F1, as relaxed in r²SCAN+rVV10 with no U, in fractional coordinates:
P1; a 10.310, b 11.173, c 13.482, α 81.4, β 87.7, γ 63.7
Na 0.171 0.283 0.978
Zn 0.352 0.941 0.809
Zn 0.133 0.562 0.689
Zn 0.013 0.619 0.151
Zn 0.799 0.213 0.048
Zn 0.681 0.275 0.481
Zn 0.460 0.887 0.371
Cu 0.210 0.880 0.124
Cu 0.104 0.944 0.562
Cu 0.505 0.616 0.640
Cu 0.634 0.556 0.208
Cu 0.298 0.212 0.541
Cu 0.847 0.949 0.315
Ag 0.876 0.548 0.457
Ag 0.764 0.605 0.897
Ag 0.546 0.230 0.781
Ag 0.431 0.277 0.241
Ag 0.972 0.882 0.869
I 0.474 0.817 0.190
I 0.252 0.810 0.945
I 0.828 0.770 0.006
I 0.637 0.475 0.034
I 0.582 0.769 0.728
I 0.001 0.436 0.793
I 0.380 0.510 0.773
I 0.743 0.420 0.589
I 0.167 0.476 0.515
I 0.902 0.476 0.263
I 0.508 0.445 0.335
I 0.292 0.147 0.363
I 0.255 0.460 0.076
I 0.676 0.082 0.159
I 0.055 0.136 0.128
I 0.444 0.070 0.912
I 0.824 0.168 0.860
I 0.564 0.139 0.595
I 0.167 0.096 0.661
I 0.970 0.824 0.672
I 0.921 0.096 0.412
I 0.332 0.764 0.489
I 0.718 0.832 0.436
I 0.087 0.765 0.252
Na has 4 I at 2.94–2.98 Å; Zn has 4 I at 2.60–2.64 Å; Cu has 4 I at 2.59–2.65 Å; Ag has 4 I at 2.80–2.86 Å.
By those neighbours, no two Na share an anion; no two Zn share an anion; the Cu polyhedra share corners with one another and form isolated groups; the Ag polyhedra share corners with one another and form isolated groups. All the bonds between cations and anions together form a three-dimensional network.

F1-1, one ordering of polymorph F1, as relaxed in r²SCAN+rVV10 with no U, in fractional coordinates:
P1; a 10.292, b 11.274, c 13.485, α 80.2, β 88.1, γ 64.1
Na 0.024 0.605 0.148
Zn 0.954 0.893 0.867
Zn 0.521 0.607 0.651
Zn 0.620 0.557 0.202
Zn 0.191 0.271 0.981
Zn 0.290 0.223 0.535
Zn 0.856 0.943 0.322
Cu 0.872 0.557 0.454
Cu 0.772 0.608 0.900
Cu 0.539 0.223 0.785
Cu 0.442 0.270 0.235
Cu 0.208 0.894 0.119
Cu 0.106 0.942 0.567
Ag 0.346 0.937 0.813
Ag 0.131 0.550 0.706
Ag 0.798 0.216 0.040
Ag 0.675 0.279 0.481
Ag 0.467 0.881 0.373
I 0.478 0.819 0.177
I 0.213 0.810 0.950
I 0.810 0.784 0.980
I 0.637 0.499 0.021
I 0.603 0.754 0.740
I 0.996 0.419 0.837
I 0.412 0.479 0.782
I 0.759 0.436 0.585
I 0.142 0.484 0.511
I 0.877 0.471 0.287
I 0.480 0.444 0.317
I 0.303 0.164 0.354
I 0.289 0.409 0.068
I 0.668 0.082 0.172
I 0.079 0.149 0.115
I 0.426 0.099 0.913
I 0.808 0.154 0.843
I 0.550 0.142 0.614
I 0.150 0.111 0.652
I 0.970 0.832 0.687
I 0.934 0.092 0.411
I 0.329 0.753 0.504
I 0.747 0.813 0.451
I 0.099 0.777 0.257
Na has 4 I at 2.97–2.99 Å; Zn has 4 I at 2.61–2.63 Å; Cu has 4 I at 2.58–2.63 Å; Ag has 4 I at 2.82–2.85 Å.
By those neighbours, no two Na share an anion; no two Zn share an anion; no two Cu share an anion; no two Ag share an anion. All the bonds between cations and anions together form a three-dimensional network.

F1-1151, an ordering of polymorph F1, as relaxed in r²SCAN+rVV10 with no U, in fractional coordinates:
P1; a 10.306, b 11.200, c 13.536, α 80.7, β 88.2, γ 64.2
Na 0.026 0.591 0.146
Zn 0.871 0.565 0.462
Zn 0.767 0.615 0.888
Zn 0.543 0.218 0.785
Zn 0.451 0.269 0.231
Zn 0.200 0.900 0.114
Zn 0.109 0.933 0.571
Cu 0.346 0.939 0.815
Cu 0.956 0.895 0.866
Cu 0.513 0.606 0.655
Cu 0.863 0.941 0.317
Cu 0.128 0.558 0.703
Cu 0.791 0.218 0.034
Ag 0.611 0.562 0.198
Ag 0.183 0.278 0.982
Ag 0.290 0.223 0.535
Ag 0.696 0.273 0.486
Ag 0.461 0.880 0.368
I 0.467 0.844 0.165
I 0.217 0.823 0.938
I 0.822 0.777 0.980
I 0.652 0.481 0.008
I 0.575 0.766 0.742
I 0.997 0.439 0.816
I 0.391 0.480 0.771
I 0.755 0.442 0.592
I 0.135 0.504 0.522
I 0.886 0.468 0.297
I 0.483 0.433 0.334
I 0.299 0.164 0.339
I 0.304 0.421 0.067
I 0.685 0.090 0.166
I 0.043 0.157 0.112
I 0.427 0.085 0.904
I 0.806 0.154 0.855
I 0.573 0.129 0.615
I 0.159 0.092 0.670
I 0.979 0.816 0.693
I 0.946 0.084 0.412
I 0.337 0.748 0.503
I 0.737 0.827 0.442
I 0.099 0.772 0.250
Na has 4 I at 2.95–3.00 Å; Zn has 4 I at 2.61–2.65 Å; Cu has 4 I at 2.59–2.62 Å; Ag has 4 I at 2.79–2.84 Å.
By those neighbours, no two Na share an anion; no two Zn share an anion; the Cu polyhedra share corners with one another and form isolated groups; the Ag polyhedra share corners with one another and form isolated groups and chains. All the bonds between cations and anions together form a three-dimensional network.

A calculation below may use another cell or other axes, or relax the structure again.

## Charges and bonding of NaZn6Cu6Ag5I24 in polymorph F1

Values are weighted means over 3 orderings of this polymorph, ordering F1-45 (P1) (31%), ordering F1-218 (P1) (26%) and ordering F1-615 (P1) (17%), which together stand for 74% of its weight at 300 K. Each one's share includes the orderings that it stands for, which have no DFT of their own.

Bader's analysis divides space at the surfaces across which the electron density has no gradient, so that each nucleus has a basin. The basins were found in the density of all electrons, rebuilt from the projector-augmented waves, with the weights of Yu and Trinkle in critic2. The smooth valence density was then added up in them, since a grid can't resolve the cusps at the nuclei.

### Ordering F1-45 (P1)

The cell has 42 atoms, and these vectors in Å, which fix the axes x, y and z and all fractional coordinates: a₁ = (10.3232, 0.0384, -0.0215); a₂ = (4.9254, 10.1103, 0.0264); a₃ = (0.5443, 2.2167, 13.2850). The density is that of r²SCAN+rVV10 in VASP at 600 eV, on a 2×2×2 mesh of k-points, and is tabulated on a grid of 180×192×240 points.

```
       N       E                     dE             d eps       ncg     rms          rms(c)
DAV:   1    -0.815077644855E+03   -0.81508E+03   -0.12257E+01  6952   0.308E+01    0.754E+00
DAV:   2    -0.814821851507E+03    0.25579E+00   -0.35424E+00  6968   0.235E+01    0.402E+00
DAV:   3    -0.814758193123E+03    0.63658E-01   -0.66828E-01  6736   0.781E+00    0.158E+00
DAV:   4    -0.814776705250E+03   -0.18512E-01   -0.30993E-01  6864   0.247E+00    0.149E+00
DAV:   5    -0.814771585110E+03    0.51201E-02   -0.24123E-02  5712   0.138E+00    0.920E-01
DAV:   6    -0.814770660570E+03    0.92454E-03   -0.17850E-02  6368   0.789E-01    0.260E-01
DAV:   7    -0.814770622208E+03    0.38363E-04   -0.33254E-03  6680   0.501E-01    0.202E-01
DAV:   8    -0.814770657053E+03   -0.34846E-04   -0.10484E-03  7104   0.151E-01    0.167E-01
DAV:   9    -0.814770634821E+03    0.22232E-04   -0.88233E-05  4224   0.894E-02    0.125E-01
DAV:  10    -0.814770523624E+03    0.11120E-03   -0.38997E-04  6464   0.166E-01    0.684E-02
DAV:  11    -0.814770520384E+03    0.32403E-05   -0.97459E-05  4936   0.457E-02
   1 F= -.81477052E+03 E0= -.81477052E+03  d E =-.103464E-53
```

This is critic2's table, with the atoms in order of atomic number. Volumes are in bohr³, each of 0.14818 Å³. The last column has the valence electrons in each basin, and the columns cp, ncp and mult, which label the sites, aren't used. Nor are Pop and Lap, the sums of the whole density and its Laplacian, which the cusps spoil.

```
* Integrated atomic properties
# Integrable properties 1 to 4
# Id   cp   ncp   Name  Z   mult     Volume            Pop             Lap          electrons
  1    1    1      Na   11  --   7.25600707E+01  1.01020274E+01 -3.96158999E-01  6.15825508E+00
  2    2    2      Cu   29  --   1.13793859E+02  2.78248109E+01  1.08682270E+00  1.06244074E+01
  3    3    3      Cu   29  --   1.14126130E+02  2.96082037E+01 -6.40787506E-01  1.06218581E+01
  4    4    4      Cu   29  --   1.14801090E+02  2.93065247E+01  1.94526450E+00  1.06223195E+01
  5    5    5      Cu   29  --   1.13575644E+02  2.75669403E+01  5.82980820E+00  1.06217917E+01
  6    6    6      Cu   29  --   1.13477942E+02  2.79054307E+01 -2.45179449E-01  1.06222342E+01
  7    7    7      Cu   29  --   1.14398928E+02  3.06250525E+01  4.59619644E+00  1.06167502E+01
  8    8    8      Zn   30  --   1.05981391E+02  2.87515274E+01  2.54476132E+00  1.12146789E+01
  9    9    9      Zn   30  --   1.06971597E+02  2.85987798E+01 -3.47397980E-01  1.12109260E+01
  10   10   10     Zn   30  --   1.06141149E+02  2.85298988E+01 -4.41041860E-01  1.12145798E+01
  11   11   11     Zn   30  --   1.06017657E+02  2.80913962E+01 -2.63878196E+00  1.12124261E+01
  12   12   12     Zn   30  --   1.05272309E+02  2.84889692E+01 -6.93356029E-02  1.12142939E+01
  13   13   13     Zn   30  --   1.05992364E+02  2.83046207E+01  3.42440061E-02  1.12119517E+01
  14   14   14     Ag   47  --   1.68282222E+02  4.77396368E+01  6.28307120E-01  1.86897109E+01
  15   15   15     Ag   47  --   1.66692047E+02  5.24278078E+01 -9.79072672E+00  1.86715419E+01
  16   16   16     Ag   47  --   1.67978011E+02  4.50918647E+01 -1.25567058E-01  1.86765677E+01
  17   17   17     Ag   47  --   1.67661120E+02  5.18175725E+01  2.49961482E+00  1.86786652E+01
  18   18   18     Ag   47  --   1.67798600E+02  4.51797886E+01  3.89717887E-01  1.86759294E+01
  19   19   19     I    53  --   2.88308326E+02  5.21906602E+01 -3.43942954E-01  7.38552837E+00
  20   20   20     I    53  --   2.86627480E+02  1.19591896E+02 -8.42106122E+00  7.36643083E+00
  21   21   21     I    53  --   2.84031043E+02  5.20337303E+01  7.70767733E+00  7.36534643E+00
  22   22   22     I    53  --   2.92979700E+02  5.61188975E+01  2.14719283E+00  7.39169511E+00
  23   23   23     I    53  --   2.95186941E+02  5.17936855E+01  4.01485327E-01  7.37857366E+00
  24   24   24     I    53  --   2.89177873E+02  5.16658067E+01  2.63771674E+00  7.37592398E+00
  25   25   25     I    53  --   2.95917212E+02  5.34807158E+01 -8.94502356E-01  7.37299840E+00
  26   26   26     I    53  --   2.85012230E+02  5.16557857E+01 -1.30820436E-05  7.37273134E+00
  27   27   27     I    53  --   3.24921311E+02  5.17984885E+01 -1.21467503E-02  7.50148478E+00
  28   28   28     I    53  --   2.92020400E+02  5.99352219E+01 -2.62560910E+00  7.38642567E+00
  29   29   29     I    53  --   2.95043630E+02  5.40036540E+01 -7.15328398E-01  7.36803832E+00
  30   30   30     I    53  --   3.23101457E+02  5.21585396E+01 -1.00223515E+00  7.48424483E+00
  31   31   31     I    53  --   2.93935298E+02  5.45172335E+01 -1.92517592E+00  7.36520474E+00
  32   32   32     I    53  --   2.92048505E+02  5.18958031E+01  1.22631516E-01  7.35652629E+00
  33   33   33     I    53  --   2.90456497E+02  5.72723058E+01 -1.76315720E-01  7.36733002E+00
  34   34   34     I    53  --   2.91394850E+02  5.24003278E+01 -2.54603639E+00  7.37683117E+00
  35   35   35     I    53  --   2.87648281E+02  5.19567107E+01 -1.84398737E+00  7.37165155E+00
  36   36   36     I    53  --   3.26308593E+02  5.17847280E+01 -5.51082090E-02  7.49353219E+00
  37   37   37     I    53  --   3.25624956E+02  5.18993658E+01  7.45472299E-01  7.49545463E+00
  38   38   38     I    53  --   2.86880943E+02  5.17110330E+01  1.06847635E+00  7.37360996E+00
  39   39   39     I    53  --   2.90557439E+02  5.16594258E+01  5.88718001E-01  7.37363871E+00
  40   40   40     I    53  --   2.85832544E+02  5.18501329E+01 -6.98593537E-02  7.37343264E+00
  41   41   41     I    53  --   2.94434258E+02  5.17386225E+01 -4.18574643E-02  7.36925520E+00
  42   42   42     I    53  --   2.86197148E+02  5.26171738E+01  3.94049187E-01  7.37522460E+00
------------------------------------------------------------------------------------------------
  Sum                            9.33516905E+03  1.93369080E+03 -2.44415599E-12  4.08000001E+02
```

critic2 took 39.5 s, reading the grids included, with 16 threads (AMD EPYC).

The basins hold 408.000 of the cell's 408 valence electrons, and fill 1383.33 of its 1383.33 Å³. An atom's charge is the valence count that the calculation gives it, less the electrons N in its basin. Its radius is that of a sphere of the basin's volume.

| Site | Atoms | Fractional position | Valence | N | Charge (e) | Volume (Å³) | Radius (Å) |
| --- | --- | --- | --- | --- | --- | --- | --- |
| Na | 1 | 0.294 0.221 0.535 | 7 | 6.158 | +0.842 | 10.75 | 1.37 |
| Zn1 | 1 | 0.356 0.937 0.819 | 12 | 11.215 | +0.785 | 15.70 | 1.55 |
| Zn2 | 1 | 0.119 0.561 0.701 | 12 | 11.211 | +0.789 | 15.85 | 1.56 |
| Zn3 | 1 | 0.014 0.612 0.146 | 12 | 11.215 | +0.785 | 15.73 | 1.55 |
| Zn4 | 1 | 0.796 0.221 0.035 | 12 | 11.212 | +0.788 | 15.71 | 1.55 |
| Zn5 | 1 | 0.697 0.278 0.484 | 12 | 11.214 | +0.786 | 15.60 | 1.55 |
| Zn6 | 1 | 0.457 0.882 0.363 | 12 | 11.212 | +0.788 | 15.71 | 1.55 |
| Cu1 | 1 | 0.871 0.562 0.448 | 11 | 10.624 | +0.376 | 16.86 | 1.59 |
| Cu2 | 1 | 0.771 0.605 0.905 | 11 | 10.622 | +0.378 | 16.91 | 1.59 |
| Cu3 | 1 | 0.540 0.223 0.784 | 11 | 10.622 | +0.378 | 17.01 | 1.60 |
| Cu4 | 1 | 0.215 0.879 0.119 | 11 | 10.622 | +0.378 | 16.83 | 1.59 |
| Cu5 | 1 | 0.103 0.939 0.568 | 11 | 10.622 | +0.378 | 16.82 | 1.59 |
| Cu6 | 1 | 0.640 0.552 0.207 | 11 | 10.617 | +0.383 | 16.95 | 1.59 |
| Ag1 | 1 | 0.445 0.281 0.235 | 19 | 18.690 | +0.310 | 24.94 | 1.81 |
| Ag2 | 1 | 0.962 0.895 0.875 | 19 | 18.672 | +0.328 | 24.70 | 1.81 |
| Ag3 | 1 | 0.513 0.610 0.647 | 19 | 18.677 | +0.323 | 24.89 | 1.81 |
| Ag4 | 1 | 0.177 0.277 0.980 | 19 | 18.679 | +0.321 | 24.84 | 1.81 |
| Ag5 | 1 | 0.847 0.944 0.316 | 19 | 18.676 | +0.324 | 24.87 | 1.81 |
| I1 | 1 | 0.479 0.813 0.184 | 7 | 7.386 | -0.386 | 42.72 | 2.17 |
| I2 | 1 | 0.250 0.802 0.946 | 7 | 7.366 | -0.366 | 42.47 | 2.16 |
| I3 | 1 | 0.824 0.761 0.001 | 7 | 7.365 | -0.365 | 42.09 | 2.16 |
| I4 | 1 | 0.649 0.484 0.029 | 7 | 7.392 | -0.392 | 43.42 | 2.18 |
| I5 | 1 | 0.596 0.766 0.751 | 7 | 7.379 | -0.379 | 43.74 | 2.19 |
| I6 | 1 | 0.985 0.439 0.815 | 7 | 7.376 | -0.376 | 42.85 | 2.17 |
| I7 | 1 | 0.380 0.479 0.779 | 7 | 7.373 | -0.373 | 43.85 | 2.19 |
| I8 | 1 | 0.775 0.423 0.577 | 7 | 7.373 | -0.373 | 42.23 | 2.16 |
| I9 | 1 | 0.127 0.518 0.514 | 7 | 7.502 | -0.502 | 48.15 | 2.26 |
| I10 | 1 | 0.900 0.483 0.275 | 7 | 7.386 | -0.386 | 43.27 | 2.18 |
| I11 | 1 | 0.513 0.442 0.337 | 7 | 7.368 | -0.368 | 43.72 | 2.19 |
| I12 | 1 | 0.295 0.141 0.336 | 7 | 7.484 | -0.484 | 47.88 | 2.25 |
| I13 | 1 | 0.249 0.449 0.070 | 7 | 7.365 | -0.365 | 43.56 | 2.18 |
| I14 | 1 | 0.669 0.089 0.141 | 7 | 7.356 | -0.356 | 43.28 | 2.18 |
| I15 | 1 | 0.056 0.136 0.113 | 7 | 7.367 | -0.367 | 43.04 | 2.17 |
| I16 | 1 | 0.434 0.088 0.907 | 7 | 7.377 | -0.377 | 43.18 | 2.18 |
| I17 | 1 | 0.797 0.178 0.850 | 7 | 7.372 | -0.372 | 42.63 | 2.17 |
| I18 | 1 | 0.591 0.144 0.611 | 7 | 7.494 | -0.494 | 48.35 | 2.26 |
| I19 | 1 | 0.158 0.083 0.678 | 7 | 7.495 | -0.495 | 48.25 | 2.26 |
| I20 | 1 | 0.970 0.821 0.682 | 7 | 7.374 | -0.374 | 42.51 | 2.17 |
| I21 | 1 | 0.931 0.103 0.414 | 7 | 7.374 | -0.374 | 43.06 | 2.17 |
| I22 | 1 | 0.320 0.770 0.483 | 7 | 7.373 | -0.373 | 42.36 | 2.16 |
| I23 | 1 | 0.708 0.817 0.447 | 7 | 7.369 | -0.369 | 43.63 | 2.18 |
| I24 | 1 | 0.102 0.750 0.242 | 7 | 7.375 | -0.375 | 42.41 | 2.16 |

For an error bar the charges were found again in r²SCAN with lighter settings: 500 eV, a 1×1×1 mesh, a grid of 144×160×192 points and no rVV10.

```
* Integrated atomic properties
# Integrable properties 1 to 4
# Id   cp   ncp   Name  Z   mult     Volume            Pop             Lap          electrons
  1    1    1      Na   11  --   7.27109561E+01  1.00218096E+01  9.47204615E-02  6.15643135E+00
  2    2    2      Cu   29  --   1.13467334E+02  2.82578947E+01  2.86871870E-01  1.06169723E+01
  3    3    3      Cu   29  --   1.13705923E+02  2.97157320E+01 -2.17001098E-01  1.06137790E+01
  4    4    4      Cu   29  --   1.14471503E+02  2.73139247E+01 -2.53343888E-01  1.06145755E+01
  5    5    5      Cu   29  --   1.13233162E+02  2.83892763E+01  5.46021809E-01  1.06135232E+01
  6    6    6      Cu   29  --   1.13067393E+02  3.15106742E+01  6.30030817E-01  1.06142739E+01
  7    7    7      Cu   29  --   1.13946806E+02  2.82781879E+01  1.60897860E+00  1.06085980E+01
  8    8    8      Zn   30  --   1.05577461E+02  3.03320026E+01  6.50819558E-01  1.12076460E+01
  9    9    9      Zn   30  --   1.06560049E+02  2.81343362E+01  1.34318284E+00  1.12021253E+01
  10   10   10     Zn   30  --   1.05643347E+02  4.27009353E+01 -1.25330027E+00  1.12075231E+01
  11   11   11     Zn   30  --   1.05683161E+02  2.82599922E+01  8.02163353E-01  1.12036362E+01
  12   12   12     Zn   30  --   1.04901665E+02  2.81881924E+01  2.23674984E-02  1.12076271E+01
  13   13   13     Zn   30  --   1.05655752E+02  3.14222050E+01  3.78358372E+00  1.12043911E+01
  14   14   14     Ag   47  --   1.68132216E+02  8.33580171E+01 -2.49159515E+00  1.86840259E+01
  15   15   15     Ag   47  --   1.66382908E+02  4.55129238E+01 -8.13557497E-01  1.86651458E+01
  16   16   16     Ag   47  --   1.67600643E+02  4.51694744E+01  5.06264637E-01  1.86697506E+01
  17   17   17     Ag   47  --   1.67322185E+02  4.51146820E+01  1.80417396E-02  1.86716217E+01
  18   18   18     Ag   47  --   1.67446929E+02  4.54132560E+01  1.17266500E+00  1.86694290E+01
  19   19   19     I    53  --   2.88774147E+02  5.20348901E+01  4.79183404E+00  7.39531595E+00
  20   20   20     I    53  --   2.86786026E+02  5.13980571E+01 -1.10162477E+00  7.37329513E+00
  21   21   21     I    53  --   2.84223201E+02  5.19076094E+01  1.88880113E-01  7.37062415E+00
  22   22   22     I    53  --   2.93460811E+02  5.10417405E+01  2.34985885E+00  7.39853846E+00
  23   23   23     I    53  --   2.95453858E+02  5.16553582E+01  1.02054281E+00  7.38283729E+00
  24   24   24     I    53  --   2.89323892E+02  5.14724849E+01 -3.62629031E-01  7.38106694E+00
  25   25   25     I    53  --   2.96187864E+02  5.10512045E+01 -5.59089855E-01  7.37811080E+00
  26   26   26     I    53  --   2.85350050E+02  5.16169724E+01 -4.25330872E-01  7.37784616E+00
  27   27   27     I    53  --   3.25050256E+02  5.30634890E+01 -4.03595039E+00  7.50661145E+00
  28   28   28     I    53  --   2.92367866E+02  5.15775139E+01 -1.63615290E+00  7.39457605E+00
  29   29   29     I    53  --   2.95267887E+02  5.16214871E+01 -2.57396617E+00  7.37397339E+00
  30   30   30     I    53  --   3.23221816E+02  5.10925219E+01  3.45414841E+00  7.48577972E+00
  31   31   31     I    53  --   2.94275800E+02  5.14987762E+01 -2.56767212E+00  7.36863570E+00
  32   32   32     I    53  --   2.92055437E+02  5.17774091E+01 -5.48576831E+00  7.36037779E+00
  33   33   33     I    53  --   2.90764078E+02  5.21032632E+01  6.38496201E-01  7.37182616E+00
  34   34   34     I    53  --   2.91794147E+02  5.19107600E+01  1.48351345E-01  7.38255488E+00
  35   35   35     I    53  --   2.87895443E+02  5.16058308E+01 -7.29503117E-01  7.37818582E+00
  36   36   36     I    53  --   3.26431416E+02  5.37130666E+01 -3.25025061E+00  7.49882118E+00
  37   37   37     I    53  --   3.25712744E+02  5.37634277E+01  2.32290731E+00  7.49975448E+00
  38   38   38     I    53  --   2.87226805E+02  5.24563818E+01  1.20380126E+00  7.37855353E+00
  39   39   39     I    53  --   2.90831004E+02  5.12762670E+01 -1.71972467E-01  7.37866932E+00
  40   40   40     I    53  --   2.86012280E+02  5.32233661E+01  1.71754191E+00  7.37835722E+00
  41   41   41     I    53  --   2.94723029E+02  5.32383089E+01 -2.44883858E+00  7.37435749E+00
  42   42   42     I    53  --   2.86469797E+02  5.13033997E+01  1.07547292E+00  7.38025115E+00
------------------------------------------------------------------------------------------------
  Sum                            9.33516905E+03  1.88449710E+03  3.65465436E-11  4.07999995E+02
```

critic2 took 11.9 s, reading the grids included, with 16 threads (Intel(R) Xeon(R) Processor).

Then they were found with those settings in the hybrid HSE06.

```
       N       E                     dE             d eps       ncg     rms          rms(c)
DAV:   1    -0.978777740637E+02   -0.97878E+02   -0.68362E+00   840   0.248E+01    0.224E+00
DAV:   2    -0.980498788379E+02   -0.17210E+00   -0.19864E+00   780   0.593E+00    0.242E+00
DAV:   3    -0.980180098814E+02    0.31869E-01   -0.18980E-01   900   0.370E+00    0.225E+00
DAV:   4    -0.980166979425E+02    0.13119E-02   -0.64948E-02   780   0.128E+00    0.183E+00
DAV:   5    -0.980133953678E+02    0.33026E-02   -0.38623E-03   480   0.617E-01    0.128E+00
DAV:   6    -0.980118446808E+02    0.15507E-02   -0.43618E-03   600   0.341E-01    0.875E-01
DAV:   7    -0.980111792634E+02    0.66542E-03   -0.77436E-04   420   0.107E-01    0.641E-01
DAV:   8    -0.980108063047E+02    0.37296E-03   -0.37823E-04   420   0.123E-01    0.478E-01
DAV:   9    -0.980106317079E+02    0.17460E-03   -0.35575E-04   420   0.867E-02    0.353E-01
DAV:  10    -0.980105595434E+02    0.72164E-04   -0.21959E-04   420   0.835E-02    0.262E-01
DAV:  11    -0.980105349321E+02    0.24611E-04   -0.17690E-04   420   0.708E-02    0.192E-01
DAV:  12    -0.980105324491E+02    0.24830E-05   -0.12174E-04   420   0.634E-02    0.141E-01
DAV:  13    -0.980105383198E+02   -0.58707E-05   -0.89003E-05   420   0.518E-02    0.102E-01
DAV:  14    -0.980105465651E+02   -0.82452E-05   -0.60408E-05   420   0.462E-02
   1 F= -.98010547E+02 E0= -.98010547E+02  d E =-.933630E-53
```

```
* Integrated atomic properties
# Integrable properties 1 to 4
# Id   cp   ncp   Name  Z   mult     Volume            Pop             Lap          electrons
  1    1    1      Na   11  --   7.33415358E+01  1.00279136E+01  1.67690549E-01  6.16218011E+00
  2    2    2      Cu   29  --   1.12640683E+02  2.82723828E+01  2.05179700E-01  1.06315989E+01
  3    3    3      Cu   29  --   1.12862483E+02  2.97303876E+01 -1.71639731E-01  1.06286141E+01
  4    4    4      Cu   29  --   1.13624756E+02  2.73292846E+01 -3.13177476E-01  1.06300478E+01
  5    5    5      Cu   29  --   1.12447382E+02  2.84043991E+01  8.02756017E-01  1.06287619E+01
  6    6    6      Cu   29  --   1.12293967E+02  3.15261303E+01  6.30015078E-01  1.06298422E+01
  7    7    7      Cu   29  --   1.13050043E+02  2.82908517E+01  7.20410089E-01  1.06213371E+01
  8    8    8      Zn   30  --   1.04296283E+02  3.03043340E+01  5.89440177E-01  1.11802837E+01
  9    9    9      Zn   30  --   1.05233744E+02  2.81066858E+01  1.56082415E+00  1.11747273E+01
  10   10   10     Zn   30  --   1.04334345E+02  4.26724479E+01 -1.22486374E+00  1.11797694E+01
  11   11   11     Zn   30  --   1.04420145E+02  2.82326228E+01  7.15794599E-01  1.11765309E+01
  12   12   12     Zn   30  --   1.03641123E+02  2.81607690E+01  3.74061585E-02  1.11804740E+01
  13   13   13     Zn   30  --   1.04400669E+02  3.13950307E+01  3.35581503E+00  1.11775625E+01
  14   14   14     Ag   47  --   1.67862155E+02  8.33643476E+01 -2.96745578E+00  1.86898467E+01
  15   15   15     Ag   47  --   1.65963125E+02  4.55159033E+01 -8.78025736E-01  1.86677298E+01
  16   16   16     Ag   47  --   1.67191804E+02  4.51730252E+01  4.02673736E-01  1.86729222E+01
  17   17   17     Ag   47  --   1.66951766E+02  4.51191831E+01  7.44947983E-02  1.86757379E+01
  18   18   18     Ag   47  --   1.67059143E+02  4.54171117E+01  8.13126868E-01  1.86729701E+01
  19   19   19     I    53  --   2.89586469E+02  5.20374061E+01  4.54415956E+00  7.39774368E+00
  20   20   20     I    53  --   2.87373315E+02  5.14002304E+01 -1.00858247E+00  7.37537101E+00
  21   21   21     I    53  --   2.84846207E+02  5.19099962E+01 -2.35862902E-03  7.37299948E+00
  22   22   22     I    53  --   2.94329883E+02  5.10437285E+01  2.49101903E+00  7.40052765E+00
  23   23   23     I    53  --   2.95991858E+02  5.16577050E+01  1.05853628E+00  7.38510924E+00
  24   24   24     I    53  --   2.89912471E+02  5.14744906E+01 -2.51808342E-01  7.38304288E+00
  25   25   25     I    53  --   2.96843501E+02  5.10530753E+01 -4.69039666E-01  7.38004789E+00
  26   26   26     I    53  --   2.85887067E+02  5.16190614E+01 -1.94566968E-01  7.37985658E+00
  27   27   27     I    53  --   3.25547510E+02  5.30654919E+01 -4.91479137E+00  7.50865624E+00
  28   28   28     I    53  --   2.93171258E+02  5.15790153E+01 -1.35657561E+00  7.39611871E+00
  29   29   29     I    53  --   2.95859406E+02  5.16229358E+01 -1.43867308E+00  7.37555380E+00
  30   30   30     I    53  --   3.23439552E+02  5.10940044E+01  3.21543460E+00  7.48754540E+00
  31   31   31     I    53  --   2.94616177E+02  5.15010317E+01 -2.89194850E+00  7.37101859E+00
  32   32   32     I    53  --   2.92424705E+02  5.17791343E+01 -5.28364001E+00  7.36226257E+00
  33   33   33     I    53  --   2.91392043E+02  5.21055582E+01  9.11162883E-01  7.37411781E+00
  34   34   34     I    53  --   2.92381831E+02  5.19125709E+01  4.39316963E-02  7.38433638E+00
  35   35   35     I    53  --   2.88512213E+02  5.16087598E+01 -7.59356097E-01  7.38098545E+00
  36   36   36     I    53  --   3.26938925E+02  5.37145652E+01 -3.26495753E+00  7.50046454E+00
  37   37   37     I    53  --   3.26238599E+02  5.37649808E+01  2.22623661E+00  7.50142547E+00
  38   38   38     I    53  --   2.87815935E+02  5.24589370E+01  1.29464963E+00  7.38103798E+00
  39   39   39     I    53  --   2.91421788E+02  5.12787350E+01  4.49788791E-01  7.38112967E+00
  40   40   40     I    53  --   2.86582874E+02  5.32255946E+01  1.94527398E+00  7.38053854E+00
  41   41   41     I    53  --   2.95341165E+02  5.32405126E+01 -2.16788243E+00  7.37656861E+00
  42   42   42     I    53  --   2.87099145E+02  5.13058056E+01  1.30352313E+00  7.38260036E+00
------------------------------------------------------------------------------------------------
  Sum                            9.33516905E+03  1.88449614E+03 -2.19295693E-11  4.07999995E+02
```

The error bar is the root of the sum of the squares of the two changes in each element's mean. It covers the settings and the choice between these two functionals, and not the choice of how to divide space.

| Element | First run (e) | Lighter settings (e) | HSE06 (e) | ± |
| --- | --- | --- | --- | --- |
| Na | +0.842 | +0.844 | +0.838 | 0.006 |
| Zn | +0.787 | +0.795 | +0.822 | 0.028 |
| Cu | +0.378 | +0.386 | +0.372 | 0.017 |
| Ag | +0.322 | +0.328 | +0.324 | 0.008 |
| I | -0.393 | -0.399 | -0.401 | 0.006 |

Hirshfeld's rule divides space otherwise. It shares the density at each point among the atoms in proportion to their free, neutral densities, and usually gives smaller charges. Here it was applied to the smooth valence density of the first run.

```
* Integrated atomic properties
# Integrable properties 1 to 4
# Id   cp   ncp   Name  Z   mult     Volume            Pop             Lap          electrons
  1    1    1      Na   11  --   2.02571923E+02  1.08208532E+01  1.11318193E+00  6.85163527E+00
  2    2    2      Cu   29  --   1.41677732E+02  2.81432358E+01 -3.43289930E-01  1.09208685E+01
  3    3    3      Cu   29  --   1.42940103E+02  2.99303708E+01 -3.31365660E-01  1.09220864E+01
  4    4    4      Cu   29  --   1.43601655E+02  2.96247203E+01 -3.57722733E-01  1.09185389E+01
  5    5    5      Cu   29  --   1.42231296E+02  2.78897275E+01 -2.91494187E-01  1.09225073E+01
  6    6    6      Cu   29  --   1.42027748E+02  2.82244130E+01 -3.43801069E-01  1.09192782E+01
  7    7    7      Cu   29  --   1.43357552E+02  3.09484250E+01 -3.10693914E-01  1.09186273E+01
  8    8    8      Zn   30  --   1.52319871E+02  2.93167509E+01  1.24100695E-01  1.17486658E+01
  9    9    9      Zn   30  --   1.52814741E+02  2.91641940E+01  9.83625216E-02  1.17456258E+01
  10   10   10     Zn   30  --   1.51781935E+02  2.90970233E+01  1.12950506E-01  1.17506579E+01
  11   11   11     Zn   30  --   1.52360036E+02  2.86615097E+01  1.16475726E-01  1.17515299E+01
  12   12   12     Zn   30  --   1.51305360E+02  2.90551111E+01  8.96187509E-02  1.17491481E+01
  13   13   13     Zn   30  --   1.51538820E+02  2.88712834E+01  9.38443997E-02  1.17475429E+01
  14   14   14     Ag   47  --   1.92674648E+02  4.79553526E+01 -3.21736315E-01  1.88794921E+01
  15   15   15     Ag   47  --   1.91236538E+02  5.26552568E+01 -2.28897794E-01  1.88740989E+01
  16   16   16     Ag   47  --   1.92953112E+02  4.53161577E+01 -2.78046861E-01  1.88756757E+01
  17   17   17     Ag   47  --   1.92952124E+02  5.20422374E+01 -2.74837070E-01  1.88777677E+01
  18   18   18     Ag   47  --   1.92553440E+02  4.54048322E+01 -2.76394719E-01  1.88758817E+01
  19   19   19     I    53  --   2.63179425E+02  5.18891703E+01  1.17190500E-01  7.10213490E+00
  20   20   20     I    53  --   2.62457400E+02  1.19314988E+02  4.16791822E-02  7.10952268E+00
  21   21   21     I    53  --   2.60280260E+02  5.17573710E+01  1.43293786E-01  7.10899691E+00
  22   22   22     I    53  --   2.65530247E+02  5.58130854E+01  1.08953088E-01  7.10402156E+00
  23   23   23     I    53  --   2.68424342E+02  5.15099505E+01  9.54280764E-02  7.11397121E+00
  24   24   24     I    53  --   2.63027612E+02  5.13812259E+01  1.12370103E-01  7.11095426E+00
  25   25   25     I    53  --   2.69239165E+02  5.31968939E+01  1.17571408E-01  7.10898623E+00
  26   26   26     I    53  --   2.59504613E+02  5.13706698E+01  1.11146621E-01  7.10744101E+00
  27   27   27     I    53  --   2.78520364E+02  5.14185108E+01 -1.64833392E-01  7.14016456E+00
  28   28   28     I    53  --   2.64299626E+02  5.96279876E+01  1.15368037E-01  7.09808423E+00
  29   29   29     I    53  --   2.66947988E+02  5.37155790E+01  1.11700921E-01  7.10045086E+00
  30   30   30     I    53  --   2.77742247E+02  5.18007116E+01 -1.59392396E-01  7.14658515E+00
  31   31   31     I    53  --   2.69603605E+02  5.42592024E+01  9.60852688E-02  7.12730047E+00
  32   32   32     I    53  --   2.67516724E+02  5.16382064E+01  1.21838716E-01  7.11982984E+00
  33   33   33     I    53  --   2.65390941E+02  5.69945606E+01  1.28448255E-01  7.10968729E+00
  34   34   34     I    53  --   2.64670331E+02  5.21157470E+01  1.10132577E-01  7.11177645E+00
  35   35   35     I    53  --   2.63377544E+02  5.16762458E+01  1.11731951E-01  7.11041126E+00
  36   36   36     I    53  --   2.79188337E+02  5.14051025E+01 -1.42576068E-01  7.13324425E+00
  37   37   37     I    53  --   2.77850925E+02  5.15200191E+01 -1.43938465E-01  7.13566371E+00
  38   38   38     I    53  --   2.62059261E+02  5.14314143E+01  1.20111583E-01  7.11346558E+00
  39   39   39     I    53  --   2.64698849E+02  5.13754586E+01  1.00815487E-01  7.10919482E+00
  40   40   40     I    53  --   2.60181282E+02  5.15676154E+01  1.24000974E-01  7.11078923E+00
  41   41   41     I    53  --   2.67561605E+02  5.14535424E+01  1.18601754E-01  7.10426687E+00
  42   42   42     I    53  --   2.61017720E+02  5.23360852E+01  1.14017758E-01  7.11342928E+00
------------------------------------------------------------------------------------------------
  Sum                            9.33516905E+03  1.93369080E+03 -5.35925623E-10  4.08000001E+02
```

critic2 took 55.3 s, reading the grids included, with 16 threads (AMD EPYC).

| Element | Valence | Mean N | Hirshfeld charge (e) | Bader charge (e) |
| --- | --- | --- | --- | --- |
| Na | 7 | 6.852 | +0.148 | +0.842 |
| Zn | 12 | 11.749 | +0.251 | +0.787 |
| Cu | 11 | 10.920 | +0.080 | +0.378 |
| Ag | 19 | 18.877 | +0.123 | +0.322 |
| I | 7 | 7.115 | -0.115 | -0.393 |

The nominal charges are oxidation states that were assumed with the composition, and not calculated, so they need not be this structure's. Against them the mean Bader charges are Na +0.84 for +1 (84%), Zn +0.79 for +2 (39%), Cu +0.38 for +1 (38%), Ag +0.32 for +1 (32%) and I -0.39 for -1 (39%).

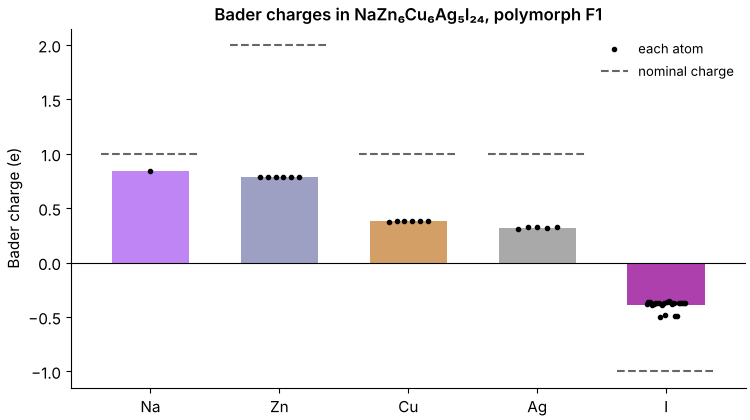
Ordering F1-45 (P1). The Bader charge of each atom (dots) and each element's mean (bars), with the assumed nominal charges (dashed).

Neighbours are pairs with no third atom in the sphere that they span, and within 1.2 times either atom's nearest distance, with each distance scaled by the two covalent radii. A contact with under a fifth of the density of the densest one between the same elements is left out, as is one whose line dips twice. Along each pair's straight line the density of all electrons was interpolated, and its least value found. That lies close to the bond critical point of an unbent bond. It is low where closed shells touch, and higher where electrons are shared. Its place divides the distance into two radii.

| Pair | Distance (Å) | In the cell | Least density (e/Å³) | First radius (Å) | Second radius (Å) |
| --- | --- | --- | --- | --- | --- |
| Zn1–I19 | 2.605 | 1 | 0.388 | 1.12 | 1.48 |
| Zn4–I14 | 2.609 | 1 | 0.387 | 1.12 | 1.49 |
| Zn3–I3 | 2.610 | 1 | 0.388 | 1.12 | 1.49 |
| Zn3–I13 | 2.610 | 1 | 0.386 | 1.12 | 1.49 |
| Zn2–I20 | 2.612 | 1 | 0.386 | 1.12 | 1.49 |
| Zn5–I8 | 2.612 | 1 | 0.386 | 1.12 | 1.49 |
| Zn6–I23 | 2.612 | 1 | 0.386 | 1.12 | 1.49 |
| Zn6–I12 | 2.613 | 1 | 0.382 | 1.12 | 1.49 |
| Zn4–I15 | 2.615 | 1 | 0.384 | 1.12 | 1.49 |
| Zn5–I21 | 2.616 | 1 | 0.383 | 1.12 | 1.49 |
| Zn1–I2 | 2.618 | 1 | 0.382 | 1.13 | 1.49 |
| Zn5–I18 | 2.618 | 1 | 0.380 | 1.13 | 1.49 |
| Zn4–I17 | 2.619 | 1 | 0.381 | 1.13 | 1.49 |
| Zn1–I5 | 2.620 | 1 | 0.380 | 1.13 | 1.49 |
| Zn3–I24 | 2.625 | 1 | 0.377 | 1.13 | 1.50 |
| Zn5–I11 | 2.625 | 1 | 0.377 | 1.13 | 1.50 |
| Zn2–I7 | 2.627 | 1 | 0.375 | 1.13 | 1.50 |
| Zn6–I1 | 2.627 | 1 | 0.376 | 1.13 | 1.50 |
| Zn1–I16 | 2.629 | 1 | 0.373 | 1.13 | 1.50 |
| Zn2–I9 | 2.629 | 1 | 0.372 | 1.13 | 1.50 |
| Zn6–I22 | 2.629 | 1 | 0.374 | 1.13 | 1.50 |
| Zn2–I6 | 2.631 | 1 | 0.373 | 1.13 | 1.50 |
| Zn3–I10 | 2.639 | 1 | 0.368 | 1.13 | 1.50 |
| Zn4–I4 | 2.642 | 1 | 0.366 | 1.14 | 1.51 |
| Cu4–I2 | 2.585 | 1 | 0.379 | 1.11 | 1.47 |
| Cu2–I3 | 2.589 | 1 | 0.377 | 1.11 | 1.48 |
| Cu5–I22 | 2.591 | 1 | 0.375 | 1.11 | 1.48 |
| Cu1–I10 | 2.596 | 1 | 0.372 | 1.12 | 1.48 |
| Cu3–I16 | 2.596 | 1 | 0.371 | 1.12 | 1.48 |
| Cu3–I18 | 2.597 | 1 | 0.370 | 1.12 | 1.48 |
| Cu2–I6 | 2.598 | 1 | 0.370 | 1.12 | 1.48 |
| Cu4–I24 | 2.599 | 1 | 0.370 | 1.12 | 1.48 |
| Cu1–I8 | 2.600 | 1 | 0.369 | 1.12 | 1.48 |
| Cu5–I20 | 2.601 | 1 | 0.369 | 1.12 | 1.48 |
| Cu3–I7 | 2.603 | 1 | 0.366 | 1.12 | 1.48 |
| Cu6–I10 | 2.604 | 1 | 0.367 | 1.12 | 1.48 |
| Cu1–I23 | 2.608 | 1 | 0.364 | 1.12 | 1.49 |
| Cu4–I15 | 2.608 | 1 | 0.363 | 1.12 | 1.49 |
| Cu5–I19 | 2.608 | 1 | 0.362 | 1.12 | 1.49 |
| Cu2–I4 | 2.612 | 1 | 0.361 | 1.12 | 1.49 |
| Cu6–I11 | 2.617 | 1 | 0.357 | 1.13 | 1.49 |
| Cu6–I1 | 2.624 | 1 | 0.354 | 1.13 | 1.50 |
| Cu1–I9 | 2.627 | 1 | 0.351 | 1.13 | 1.50 |
| Cu3–I17 | 2.630 | 1 | 0.349 | 1.13 | 1.50 |
| Cu5–I21 | 2.631 | 1 | 0.348 | 1.13 | 1.50 |
| Cu6–I4 | 2.632 | 1 | 0.348 | 1.13 | 1.50 |
| Cu4–I1 | 2.638 | 1 | 0.345 | 1.13 | 1.50 |
| Cu2–I5 | 2.642 | 1 | 0.342 | 1.14 | 1.51 |
| Ag1–I11 | 2.781 | 1 | 0.334 | 1.28 | 1.50 |
| Ag1–I14 | 2.805 | 1 | 0.319 | 1.29 | 1.51 |
| Ag4–I15 | 2.805 | 1 | 0.320 | 1.29 | 1.51 |
| Ag1–I12 | 2.816 | 1 | 0.311 | 1.30 | 1.52 |
| Ag3–I22 | 2.819 | 1 | 0.311 | 1.30 | 1.52 |
| Ag4–I13 | 2.819 | 1 | 0.311 | 1.30 | 1.52 |
| Ag3–I7 | 2.820 | 1 | 0.311 | 1.30 | 1.52 |
| Ag5–I23 | 2.821 | 1 | 0.310 | 1.30 | 1.52 |
| Ag2–I2 | 2.822 | 1 | 0.309 | 1.30 | 1.52 |
| Ag5–I14 | 2.822 | 1 | 0.309 | 1.30 | 1.52 |
| Ag5–I21 | 2.825 | 1 | 0.307 | 1.30 | 1.53 |
| Ag4–I6 | 2.827 | 1 | 0.306 | 1.30 | 1.53 |
| Ag2–I3 | 2.831 | 1 | 0.305 | 1.30 | 1.53 |
| Ag2–I17 | 2.831 | 1 | 0.305 | 1.30 | 1.53 |
| Ag3–I5 | 2.833 | 1 | 0.304 | 1.30 | 1.53 |
| Ag4–I16 | 2.836 | 1 | 0.302 | 1.30 | 1.53 |
| Ag3–I8 | 2.841 | 1 | 0.299 | 1.31 | 1.53 |
| Ag5–I24 | 2.848 | 1 | 0.295 | 1.31 | 1.54 |
| Ag2–I20 | 2.853 | 1 | 0.292 | 1.31 | 1.54 |
| Ag1–I13 | 2.855 | 1 | 0.290 | 1.31 | 1.54 |
| Na–I12 | 2.963 | 1 | 0.103 | 1.13 | 1.84 |
| Na–I18 | 2.968 | 1 | 0.101 | 1.13 | 1.84 |
| Na–I19 | 2.974 | 1 | 0.101 | 1.13 | 1.84 |
| Na–I9 | 2.975 | 1 | 0.101 | 1.13 | 1.84 |

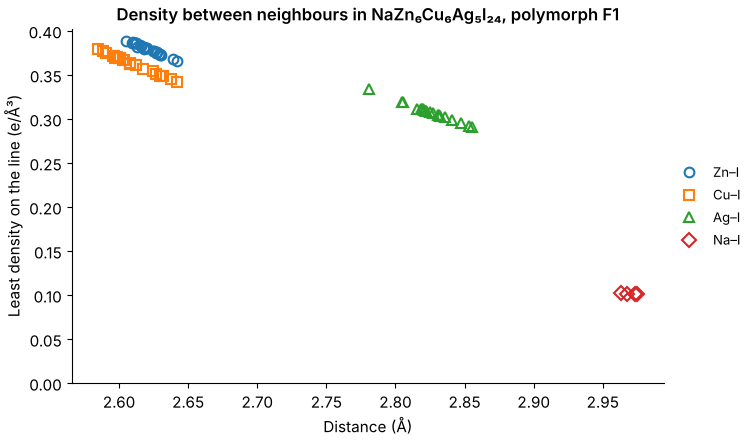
Ordering F1-45 (P1). The least electron density on the straight line between each pair of neighbours, against their distance.

This is the density in e/Å³ along the densest contact of each pair of elements, against the share of the way from the first atom to the second.

| Share | Zn–I, 2.61 Å | Cu–I, 2.59 Å | Ag–I, 2.78 Å | Na–I, 2.96 Å |
| --- | --- | --- | --- | --- |
| 0.15 | 20.6 | 20.5 | 16 | 5.43 |
| 0.20 | 6.48 | 7 | 8.3 | 1.69 |
| 0.25 | 2.19 | 2.46 | 3.51 | 0.547 |
| 0.30 | 0.912 | 1.02 | 1.49 | 0.205 |
| 0.35 | 0.517 | 0.55 | 0.71 | 0.112 |
| 0.40 | 0.402 | 0.4 | 0.42 | 0.107 |
| 0.45 | 0.394 | 0.384 | 0.337 | 0.141 |
| 0.50 | 0.447 | 0.436 | 0.352 | 0.205 |
| 0.55 | 0.548 | 0.544 | 0.43 | 0.305 |
| 0.60 | 0.709 | 0.716 | 0.574 | 0.453 |
| 0.65 | 0.973 | 0.999 | 0.806 | 0.674 |
| 0.70 | 1.55 | 1.61 | 1.24 | 1.03 |
| 0.75 | 3.41 | 3.55 | 2.52 | 1.93 |
| 0.80 | 10 | 10.4 | 7.4 | 5.43 |
| 0.85 | 27.6 | 28.1 | 23.2 | 18.9 |

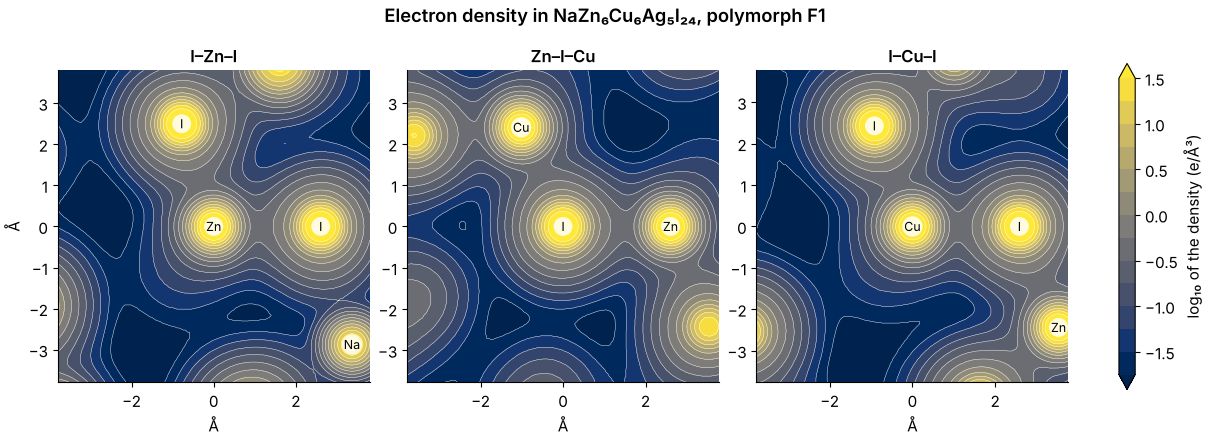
Ordering F1-45 (P1). The density of all electrons in planes through I–Zn–I, Zn–I–Cu and I–Cu–I, with contours a quarter of a decade apart. Atoms within 0.35 Å of a plane are labelled.

The electron localisation function, ELF, is near 1 where electrons pair, 0.5 in a uniform gas, and near 0 between closed shells. It was found from the smooth valence orbitals on a grid of 64×70×84 points, so it is only qualitative near a nucleus, and means nothing inside the cores. These are its values along the same lines.

| Share | Zn–I | Cu–I | Ag–I | Na–I |
| --- | --- | --- | --- | --- |
| 0.25 | 0.13 | 0.16 | 0.55 | 0.27 |
| 0.30 | 0.18 | 0.17 | 0.39 | 0.07 |
| 0.35 | 0.19 | 0.14 | 0.23 | 0.02 |
| 0.40 | 0.24 | 0.17 | 0.15 | 0.09 |
| 0.45 | 0.46 | 0.35 | 0.19 | 0.46 |
| 0.50 | 0.70 | 0.60 | 0.39 | 0.80 |
| 0.55 | 0.81 | 0.78 | 0.67 | 0.88 |
| 0.60 | 0.85 | 0.86 | 0.83 | 0.90 |
| 0.65 | 0.86 | 0.88 | 0.87 | 0.91 |
| 0.70 | 0.84 | 0.86 | 0.87 | 0.90 |
| 0.75 | 0.79 | 0.83 | 0.85 | 0.88 |

| Pair | Mean ELF where the density is least |
| --- | --- |
| Zn–I | 0.35 |
| Cu–I | 0.25 |
| Ag–I | 0.20 |
| Na–I | 0.04 |

Its maxima above 0.6 that lie over 0.45 Å from every nucleus mark bonding pairs, lone pairs, or the closed outer shell of an anion or a cation. One this close to a heavy atom can lie inside its core. In a void with almost no density the function is unreliable. Those over 0.5 Å beyond the nearest atom's covalent radius aren't listed. This is the highest beside each site.

| Nearest site | ELF | Fractional position | Distance (Å) | Next nearest | Its distance (Å) |
| --- | --- | --- | --- | --- | --- |
| I4 | 0.93 | 0.547 0.514 0.000 | 1.03 | Cu2 | 3.07 |
| I1 | 0.93 | 0.531 0.857 0.143 | 0.98 | Zn6 | 3.07 |
| I10 | 0.93 | 0.953 0.386 0.274 | 0.99 | Cu6 | 3.02 |
| I15 | 0.92 | 0.047 0.157 0.179 | 0.94 | Zn4 | 3.04 |
| I3 | 0.92 | 0.734 0.829 0.024 | 0.98 | Cu2 | 3.08 |
| I7 | 0.92 | 0.375 0.500 0.845 | 0.95 | Cu3 | 3.05 |
| I11 | 0.92 | 0.438 0.514 0.369 | 0.99 | Zn5 | 3.05 |
| I16 | 0.92 | 0.500 0.029 0.964 | 0.99 | Zn1 | 3.06 |
| I20 | 0.92 | 0.875 0.843 0.655 | 0.98 | Zn2 | 3.03 |
| I24 | 0.92 | 0.172 0.686 0.298 | 1.00 | Zn3 | 3.08 |
| I17 | 0.92 | 0.844 0.229 0.810 | 0.99 | Zn4 | 3.06 |
| I21 | 0.92 | 0.969 0.157 0.369 | 0.98 | Zn5 | 3.02 |
| I22 | 0.92 | 0.281 0.729 0.440 | 0.99 | Cu5 | 3.03 |
| I23 | 0.92 | 0.688 0.843 0.512 | 0.95 | Zn6 | 3.00 |
| I8 | 0.92 | 0.844 0.357 0.631 | 0.99 | Zn5 | 3.00 |
| I2 | 0.92 | 0.312 0.700 0.952 | 1.03 | Cu4 | 3.11 |
| I6 | 0.92 | 0.969 0.386 0.774 | 0.95 | Zn2 | 3.03 |
| I5 | 0.92 | 0.641 0.814 0.702 | 1.01 | Zn1 | 3.13 |
| I18 | 0.92 | 0.672 0.057 0.619 | 0.95 | Zn5 | 2.93 |
| I13 | 0.92 | 0.281 0.500 0.024 | 0.93 | Zn3 | 3.04 |
| I19 | 0.92 | 0.078 0.129 0.714 | 0.93 | Zn1 | 2.95 |
| I9 | 0.92 | 0.156 0.586 0.476 | 1.00 | Zn2 | 3.02 |
| I14 | 0.92 | 0.641 0.043 0.095 | 1.00 | Zn4 | 3.07 |
| I12 | 0.92 | 0.219 0.157 0.286 | 1.00 | Zn6 | 3.02 |
| Ag3 | 0.62 | 0.484 0.586 0.667 | 0.52 | I7 | 2.30 |
| Ag1 | 0.62 | 0.422 0.257 0.262 | 0.52 | I12 | 2.31 |
| Ag5 | 0.62 | 0.812 0.971 0.286 | 0.51 | I14 | 2.32 |
| Ag4 | 0.62 | 0.141 0.314 0.952 | 0.52 | I6 | 2.31 |
| Ag2 | 0.62 | 0.969 0.871 0.845 | 0.51 | I20 | 2.36 |

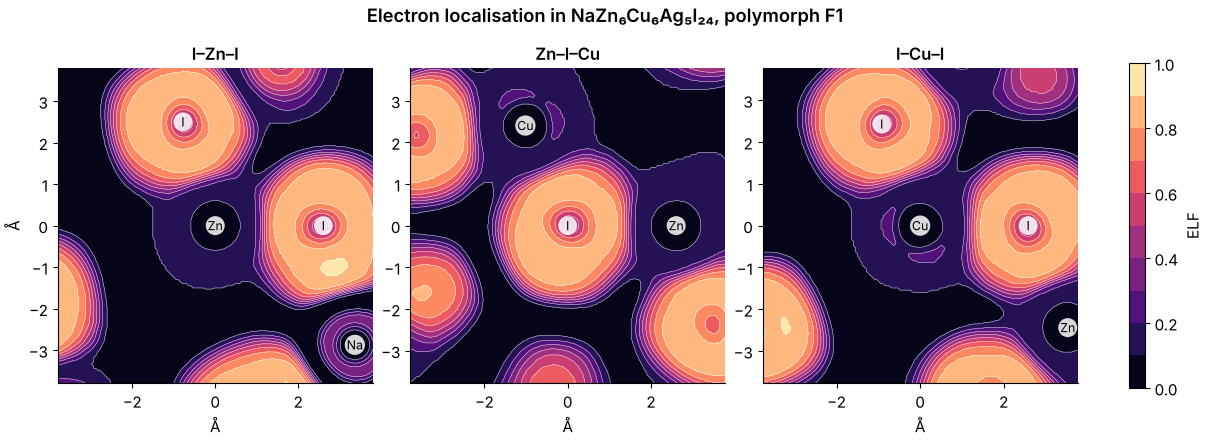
Ordering F1-45 (P1). The electron localisation function of the valence electrons in planes through I–Zn–I, Zn–I–Cu and I–Cu–I. Atoms within 0.35 Å of a plane are labelled, and values inside their cores mean nothing. Any specks or ragged edges where the density is low are numerical noise.

VASP averages an electron's electrostatic energy in the smooth density over a small sphere round each nucleus. Between atoms of one element, a lower energy tends to bind the core electrons more tightly. It isn't a core level, which also feels exchange and correlation, and the true shape of the atom's own shells inside its sphere. So calculated core levels can split by more or less. These are VASP's values in eV, with the atoms in order of atomic number.

```
 average (electrostatic) potential at core
       1 -51.1075       2 -60.4814       3 -60.4795       4 -60.4874       5 -60.4840
       6 -60.4566       7 -60.5041       8 -71.2435       9 -71.2548      10 -71.2515
      11 -71.2637      12 -71.2772      13 -71.2656      14 -95.7656      15 -95.7360
      16 -95.7587      17 -95.7474      18 -95.7657      19 -97.9919      20 -97.9520
      21 -97.9552      22 -98.0252      23 -97.9119      24 -97.9600      25 -97.9769
      26 -97.9572      27 -97.7650      28 -98.0562      29 -98.0535      30 -97.7494
      31 -97.8359      32 -97.9194      33 -97.9824      34 -97.9489      35 -97.9322
      36 -97.8402      37 -97.8036      38 -97.8936      39 -97.9455      40 -97.9556
      41 -98.0008      42 -97.9327
```

| Site | Energy at the core (eV) | Below the element's mean (eV) | Madelung potential of the Bader charges (V) | Of the nominal charges (V) |
| --- | --- | --- | --- | --- |
| Na | -51.108 | 0.00 | -5.01 | -7.15 |
| Zn1 | -71.243 | -0.02 | -5.71 | -14.46 |
| Zn2 | -71.255 | 0.00 | -5.74 | -14.51 |
| Zn3 | -71.251 | -0.01 | -5.63 | -14.33 |
| Zn4 | -71.264 | 0.00 | -5.66 | -14.30 |
| Zn5 | -71.277 | +0.02 | -5.59 | -14.31 |
| Zn6 | -71.266 | +0.01 | -5.66 | -14.39 |
| Cu1 | -60.481 | 0.00 | -3.46 | -9.11 |
| Cu2 | -60.480 | 0.00 | -3.61 | -9.36 |
| Cu3 | -60.487 | +0.01 | -3.61 | -9.41 |
| Cu4 | -60.484 | 0.00 | -3.62 | -9.36 |
| Cu5 | -60.457 | -0.03 | -3.62 | -9.32 |
| Cu6 | -60.504 | +0.02 | -3.41 | -8.87 |
| Ag1 | -95.766 | +0.01 | -2.68 | -7.95 |
| Ag2 | -95.736 | -0.02 | -2.88 | -8.02 |
| Ag3 | -95.759 | 0.00 | -2.74 | -7.97 |
| Ag4 | -95.747 | -0.01 | -2.79 | -7.95 |
| Ag5 | -95.766 | +0.01 | -2.75 | -7.84 |
| I1 | -97.992 | +0.06 | +3.22 | +8.46 |
| I2 | -97.952 | +0.02 | +3.20 | +8.94 |
| I3 | -97.955 | +0.02 | +3.22 | +8.91 |
| I4 | -98.025 | +0.09 | +3.34 | +8.72 |
| I5 | -97.912 | -0.02 | +3.09 | +8.25 |
| I6 | -97.960 | +0.03 | +3.31 | +8.89 |
| I7 | -97.977 | +0.05 | +3.34 | +9.03 |
| I8 | -97.957 | +0.03 | +3.19 | +8.50 |
| I9 | -97.765 | -0.17 | +4.39 | +8.37 |
| I10 | -98.056 | +0.13 | +3.66 | +9.40 |
| I11 | -98.053 | +0.12 | +3.52 | +9.33 |
| I12 | -97.749 | -0.18 | +4.24 | +8.44 |
| I13 | -97.836 | -0.10 | +2.90 | +8.34 |
| I14 | -97.919 | -0.01 | +3.10 | +9.02 |
| I15 | -97.982 | +0.05 | +3.25 | +9.16 |
| I16 | -97.949 | +0.02 | +3.12 | +8.44 |
| I17 | -97.932 | 0.00 | +2.95 | +8.29 |
| I18 | -97.840 | -0.09 | +4.57 | +8.96 |
| I19 | -97.804 | -0.13 | +4.60 | +9.09 |
| I20 | -97.894 | -0.04 | +2.95 | +8.34 |
| I21 | -97.945 | +0.01 | +3.15 | +8.48 |
| I22 | -97.956 | +0.02 | +3.33 | +8.94 |
| I23 | -98.001 | +0.07 | +3.38 | +9.19 |
| I24 | -97.933 | 0.00 | +3.09 | +8.47 |

The Madelung potentials are Ewald sums over point charges at the other nuclei. A higher one binds electrons more tightly, but it leaves out the atom's own charge and the shapes of its neighbours, so it need not follow small shifts. Their energy, E = ½ Σ qV, is -0.91 eV per atom with the Bader charges and -5.77 with the nominal ones.

### Ordering F1-218 (P1)

The cell has 42 atoms, and these vectors in Å, which fix the axes x, y and z and all fractional coordinates: a₁ = (10.3084, 0.0613, 0.0136); a₂ = (4.9408, 10.0639, -0.0116); a₃ = (0.5933, 2.1338, 13.3631). The density is that of r²SCAN+rVV10 in VASP at 600 eV, on a 3×3×2 mesh of k-points, and is tabulated on a grid of 180×192×240 points.

```
       N       E                     dE             d eps       ncg     rms          rms(c)
DAV:   1    -0.814867853996E+03   -0.81487E+03   -0.10804E+01  7650   0.181E+01    0.612E+00
DAV:   2    -0.814723316626E+03    0.14454E+00   -0.18892E+00  8145   0.155E+01    0.434E+00
DAV:   3    -0.814733939315E+03   -0.10623E-01   -0.30211E-01  7605   0.458E+00    0.246E+00
DAV:   4    -0.814737520775E+03   -0.35815E-02   -0.11125E-01  9000   0.195E+00    0.492E-01
DAV:   5    -0.814737021392E+03    0.49938E-03   -0.15526E-02  8940   0.121E+00    0.358E-01
DAV:   6    -0.814736940654E+03    0.80738E-04   -0.25239E-03  8730   0.414E-01    0.266E-01
DAV:   7    -0.814736835658E+03    0.10500E-03   -0.10108E-03  8610   0.348E-01    0.767E-02
DAV:   8    -0.814736834500E+03    0.11581E-05   -0.20898E-04  7005   0.184E-01    0.277E-02
DAV:   9    -0.814736845657E+03   -0.11157E-04   -0.43477E-05  4845   0.959E-02
   1 F= -.81473685E+03 E0= -.81473685E+03  d E =-.638054E-20
```

This is critic2's table, with the atoms in order of atomic number. Volumes are in bohr³, each of 0.14818 Å³. The last column has the valence electrons in each basin, and the columns cp, ncp and mult, which label the sites, aren't used. Nor are Pop and Lap, the sums of the whole density and its Laplacian, which the cusps spoil.

```
* Integrated atomic properties
# Integrable properties 1 to 4
# Id   cp   ncp   Name  Z   mult     Volume            Pop             Lap          electrons
  1    1    1      Na   11  --   7.30967135E+01  1.01525044E+01 -1.29913364E-01  6.15583934E+00
  2    2    2      Cu   29  --   1.13340408E+02  2.78141859E+01 -1.00784166E-01  1.06220082E+01
  3    3    3      Cu   29  --   1.13783079E+02  2.83334979E+01  5.57020142E-01  1.06236350E+01
  4    4    4      Cu   29  --   1.15046780E+02  2.77727340E+01  2.14360757E-01  1.06207274E+01
  5    5    5      Cu   29  --   1.13939393E+02  2.81675714E+01 -1.95585002E-01  1.06159178E+01
  6    6    6      Cu   29  --   1.13611240E+02  2.81009034E+01 -5.25863605E-01  1.06195925E+01
  7    7    7      Cu   29  --   1.13748376E+02  2.84964388E+01 -2.99297851E-01  1.06190549E+01
  8    8    8      Zn   30  --   1.06343868E+02  2.85188511E+01 -8.23807252E-01  1.12110606E+01
  9    9    9      Zn   30  --   1.05573181E+02  2.86485348E+01  3.52499964E-01  1.12106342E+01
  10   10   10     Zn   30  --   1.06453510E+02  2.96177183E+01 -6.35291737E-01  1.12146627E+01
  11   11   11     Zn   30  --   1.06921967E+02  2.80049229E+01  3.44841323E-02  1.12098615E+01
  12   12   12     Zn   30  --   1.05222118E+02  2.83745919E+01 -1.26092728E-01  1.12106064E+01
  13   13   13     Zn   30  --   1.05691060E+02  2.87374966E+01 -3.02439120E-02  1.12165467E+01
  14   14   14     Ag   47  --   1.67835585E+02  4.53347544E+01 -7.29436798E-01  1.86820670E+01
  15   15   15     Ag   47  --   1.70400486E+02  4.69419044E+01  2.91002707E-01  1.86857781E+01
  16   16   16     Ag   47  --   1.69050936E+02  4.82760398E+01 -9.39955180E-01  1.86795502E+01
  17   17   17     Ag   47  --   1.67885472E+02  4.51728224E+01 -1.64789780E+00  1.86738470E+01
  18   18   18     Ag   47  --   1.68900641E+02  4.68041966E+01 -7.71959412E-01  1.86782632E+01
  19   19   19     I    53  --   2.96230645E+02  5.19741157E+01 -2.50181715E-01  7.38107884E+00
  20   20   20     I    53  --   3.18033138E+02  5.28233905E+01  2.81945105E-01  7.48791546E+00
  21   21   21     I    53  --   2.91502068E+02  5.58229598E+01  6.89580262E-01  7.37222130E+00
  22   22   22     I    53  --   2.84167383E+02  5.21091474E+01  1.17688803E+00  7.36866696E+00
  23   23   23     I    53  --   3.27410373E+02  5.18109943E+01 -1.44460909E+00  7.48897370E+00
  24   24   24     I    53  --   2.98368191E+02  5.91110704E+01  3.55115487E-01  7.36411047E+00
  25   25   25     I    53  --   2.91147139E+02  5.28647308E+01  2.27657533E+00  7.36128473E+00
  26   26   26     I    53  --   2.90904894E+02  5.26007982E+01  2.00817629E-01  7.36819935E+00
  27   27   27     I    53  --   2.93944019E+02  5.21695764E+01 -4.08639696E-02  7.36524050E+00
  28   28   28     I    53  --   2.89854564E+02  5.16849376E+01  3.08435677E-01  7.36979323E+00
  29   29   29     I    53  --   2.85990386E+02  5.22038536E+01  5.37983405E-01  7.38107581E+00
  30   30   30     I    53  --   2.88909298E+02  5.18011293E+01 -1.36304015E+01  7.37418083E+00
  31   31   31     I    53  --   2.87101697E+02  5.19997241E+01 -1.22732548E+00  7.38537097E+00
  32   32   32     I    53  --   2.84147225E+02  5.17979933E+01  3.77434847E-02  7.37656925E+00
  33   33   33     I    53  --   2.84711767E+02  5.17237252E+01  1.00804887E-01  7.38725812E+00
  34   34   34     I    53  --   3.22260492E+02  5.21097180E+01 -1.23306405E-01  7.48496409E+00
  35   35   35     I    53  --   2.92765923E+02  5.21311053E+01  8.15591926E-02  7.38348970E+00
  36   36   36     I    53  --   2.91628164E+02  5.28942170E+01  6.12000448E-01  7.37643787E+00
  37   37   37     I    53  --   3.22277457E+02  5.22868865E+01 -3.61305444E-01  7.49330425E+00
  38   38   38     I    53  --   2.93443616E+02  5.32020101E+01  1.03805758E+00  7.38142393E+00
  39   39   39     I    53  --   2.89994254E+02  6.55147368E+01  1.39419898E+01  7.38579235E+00
  40   40   40     I    53  --   2.92451084E+02  5.16748109E+01  5.17327614E-01  7.36927658E+00
  41   41   41     I    53  --   2.86877965E+02  5.16435523E+01  1.61552417E-01  7.35902717E+00
  42   42   42     I    53  --   2.89217836E+02  5.19133804E+01  2.66378336E-01  7.38469222E+00
------------------------------------------------------------------------------------------------
  Sum                            9.33018439E+03  1.85913823E+03 -6.13145090E-11  4.08000001E+02
```

critic2 took 17.8 s, reading the grids included, with 16 threads (Intel(R) Xeon(R) Processor).

The basins hold 408.000 of the cell's 408 valence electrons, and fill 1382.59 of its 1382.59 Å³. An atom's charge is the valence count that the calculation gives it, less the electrons N in its basin. Its radius is that of a sphere of the basin's volume.

| Site | Atoms | Fractional position | Valence | N | Charge (e) | Volume (Å³) | Radius (Å) |
| --- | --- | --- | --- | --- | --- | --- | --- |
| Na | 1 | 0.358 0.948 0.808 | 7 | 6.156 | +0.844 | 10.83 | 1.37 |
| Zn1 | 1 | 0.966 0.890 0.877 | 12 | 11.211 | +0.789 | 15.76 | 1.56 |
| Zn2 | 1 | 0.514 0.608 0.642 | 12 | 11.211 | +0.789 | 15.64 | 1.55 |
| Zn3 | 1 | 0.627 0.548 0.201 | 12 | 11.215 | +0.785 | 15.77 | 1.56 |
| Zn4 | 1 | 0.187 0.274 0.994 | 12 | 11.210 | +0.790 | 15.84 | 1.56 |
| Zn5 | 1 | 0.292 0.227 0.526 | 12 | 11.211 | +0.789 | 15.59 | 1.55 |
| Zn6 | 1 | 0.852 0.948 0.312 | 12 | 11.216 | +0.784 | 15.66 | 1.55 |
| Cu1 | 1 | 0.437 0.281 0.231 | 11 | 10.622 | +0.378 | 16.80 | 1.59 |
| Cu2 | 1 | 0.203 0.887 0.121 | 11 | 10.624 | +0.376 | 16.86 | 1.59 |
| Cu3 | 1 | 0.096 0.948 0.564 | 11 | 10.621 | +0.379 | 17.05 | 1.60 |
| Cu4 | 1 | 0.011 0.617 0.145 | 11 | 10.616 | +0.384 | 16.88 | 1.59 |
| Cu5 | 1 | 0.806 0.211 0.046 | 11 | 10.620 | +0.380 | 16.84 | 1.59 |
| Cu6 | 1 | 0.678 0.269 0.472 | 11 | 10.619 | +0.381 | 16.86 | 1.59 |
| Ag1 | 1 | 0.867 0.549 0.450 | 19 | 18.682 | +0.318 | 24.87 | 1.81 |
| Ag2 | 1 | 0.768 0.604 0.903 | 19 | 18.686 | +0.314 | 25.25 | 1.82 |
| Ag3 | 1 | 0.546 0.225 0.783 | 19 | 18.680 | +0.320 | 25.05 | 1.82 |
| Ag4 | 1 | 0.126 0.559 0.705 | 19 | 18.674 | +0.326 | 24.88 | 1.81 |
| Ag5 | 1 | 0.462 0.885 0.370 | 19 | 18.678 | +0.322 | 25.03 | 1.81 |
| I1 | 1 | 0.473 0.812 0.178 | 7 | 7.381 | -0.381 | 43.90 | 2.19 |
| I2 | 1 | 0.226 0.802 0.951 | 7 | 7.488 | -0.488 | 47.13 | 2.24 |
| I3 | 1 | 0.833 0.776 0.999 | 7 | 7.372 | -0.372 | 43.20 | 2.18 |
| I4 | 1 | 0.633 0.470 0.028 | 7 | 7.369 | -0.369 | 42.11 | 2.16 |
| I5 | 1 | 0.620 0.748 0.718 | 7 | 7.489 | -0.489 | 48.52 | 2.26 |
| I6 | 1 | 0.021 0.400 0.834 | 7 | 7.364 | -0.364 | 44.21 | 2.19 |
| I7 | 1 | 0.400 0.505 0.785 | 7 | 7.361 | -0.361 | 43.14 | 2.18 |
| I8 | 1 | 0.742 0.412 0.580 | 7 | 7.368 | -0.368 | 43.11 | 2.18 |
| I9 | 1 | 0.154 0.490 0.512 | 7 | 7.365 | -0.365 | 43.56 | 2.18 |
| I10 | 1 | 0.893 0.482 0.257 | 7 | 7.370 | -0.370 | 42.95 | 2.17 |
| I11 | 1 | 0.500 0.432 0.327 | 7 | 7.381 | -0.381 | 42.38 | 2.16 |
| I12 | 1 | 0.298 0.170 0.345 | 7 | 7.374 | -0.374 | 42.81 | 2.17 |
| I13 | 1 | 0.251 0.434 0.083 | 7 | 7.385 | -0.385 | 42.54 | 2.17 |
| I14 | 1 | 0.671 0.098 0.164 | 7 | 7.377 | -0.377 | 42.11 | 2.16 |
| I15 | 1 | 0.064 0.146 0.115 | 7 | 7.387 | -0.387 | 42.19 | 2.16 |
| I16 | 1 | 0.436 0.098 0.938 | 7 | 7.485 | -0.485 | 47.75 | 2.25 |
| I17 | 1 | 0.827 0.152 0.865 | 7 | 7.383 | -0.383 | 43.38 | 2.18 |
| I18 | 1 | 0.557 0.146 0.595 | 7 | 7.376 | -0.376 | 43.21 | 2.18 |
| I19 | 1 | 0.148 0.121 0.640 | 7 | 7.493 | -0.493 | 47.76 | 2.25 |
| I20 | 1 | 0.963 0.844 0.692 | 7 | 7.381 | -0.381 | 43.48 | 2.18 |
| I21 | 1 | 0.923 0.098 0.408 | 7 | 7.386 | -0.386 | 42.97 | 2.17 |
| I22 | 1 | 0.322 0.757 0.498 | 7 | 7.369 | -0.369 | 43.34 | 2.18 |
| I23 | 1 | 0.736 0.832 0.444 | 7 | 7.359 | -0.359 | 42.51 | 2.17 |
| I24 | 1 | 0.087 0.761 0.245 | 7 | 7.385 | -0.385 | 42.86 | 2.17 |

For an error bar the charges were found again in r²SCAN with lighter settings: 500 eV, a 2×1×1 mesh, a grid of 144×160×192 points and no rVV10.

```
* Integrated atomic properties
# Integrable properties 1 to 4
# Id   cp   ncp   Name  Z   mult     Volume            Pop             Lap          electrons
  1    1    1      Na   11  --   7.32705325E+01  1.01057906E+01  5.90592026E-02  6.15464908E+00
  2    2    2      Cu   29  --   1.13021749E+02  2.84984628E+01 -1.18097562E+00  1.06159788E+01
  3    3    3      Cu   29  --   1.13562386E+02  2.87700958E+01  1.04126584E+01  1.06172351E+01
  4    4    4      Cu   29  --   1.14794966E+02  2.75866337E+01  2.37795886E-01  1.06146201E+01
  5    5    5      Cu   29  --   1.13701491E+02  2.75961577E+01  4.12134515E-02  1.06097703E+01
  6    6    6      Cu   29  --   1.13319004E+02  3.10500662E+01  1.25895355E+00  1.06127127E+01
  7    7    7      Cu   29  --   1.13383699E+02  2.77146715E+01 -6.16538883E-01  1.06120763E+01
  8    8    8      Zn   30  --   1.06088581E+02  2.79452425E+01 -1.96993666E+00  1.12066902E+01
  9    9    9      Zn   30  --   1.05303664E+02  2.82358679E+01 -6.33224214E-01  1.12066275E+01
  10   10   10     Zn   30  --   1.06185518E+02  2.80150651E+01 -2.21213367E+00  1.12097020E+01
  11   11   11     Zn   30  --   1.06605970E+02  3.00456979E+01  1.36315555E+00  1.12049644E+01
  12   12   12     Zn   30  --   1.04970340E+02  2.87300318E+01 -1.19841525E-02  1.12058926E+01
  13   13   13     Zn   30  --   1.05414640E+02  2.81504562E+01  2.47098228E-01  1.12125007E+01
  14   14   14     Ag   47  --   1.67700836E+02  4.50282197E+01  6.46870185E-01  1.86775299E+01
  15   15   15     Ag   47  --   1.70162614E+02  4.48663046E+01  1.18649445E-01  1.86811529E+01
  16   16   16     Ag   47  --   1.68869388E+02  4.49378156E+01  9.96400724E-02  1.86754024E+01
  17   17   17     Ag   47  --   1.67734393E+02  4.48740550E+01 -4.70595607E+00  1.86690009E+01
  18   18   18     Ag   47  --   1.68735052E+02  4.51660206E+01 -4.63597970E+00  1.86730531E+01
  19   19   19     I    53  --   2.96461141E+02  6.93632806E+01  5.11991063E+00  7.38531084E+00
  20   20   20     I    53  --   3.18077194E+02  5.12353804E+01  3.97964668E+00  7.49062923E+00
  21   21   21     I    53  --   2.91698279E+02  6.33861850E+01 -2.32279212E+00  7.37539189E+00
  22   22   22     I    53  --   2.84366780E+02  5.15944767E+01  2.78603539E+00  7.37306593E+00
  23   23   23     I    53  --   3.27506627E+02  5.29231286E+01  2.63695160E+00  7.49137335E+00
  24   24   24     I    53  --   2.98491221E+02  7.21244649E+01  5.87700415E+00  7.36712533E+00
  25   25   25     I    53  --   2.91155058E+02  5.12129406E+01  3.98785620E+00  7.36367876E+00
  26   26   26     I    53  --   2.91051511E+02  5.27616451E+01  1.84650170E-01  7.37248585E+00
  27   27   27     I    53  --   2.94097062E+02  5.17401810E+01 -9.39581963E-01  7.36773740E+00
  28   28   28     I    53  --   2.90008598E+02  5.15380926E+01  2.26020141E+00  7.37382451E+00
  29   29   29     I    53  --   2.86205753E+02  6.37491559E+01  1.11876982E+00  7.38505645E+00
  30   30   30     I    53  --   2.89112301E+02  5.25001386E+01  2.10228681E+00  7.37850572E+00
  31   31   31     I    53  --   2.87382532E+02  5.19867098E+01 -2.15485499E+00  7.38961727E+00
  32   32   32     I    53  --   2.84371007E+02  5.10452391E+01 -2.98595975E+00  7.38143222E+00
  33   33   33     I    53  --   2.84957215E+02  5.19414729E+01 -1.38903382E+00  7.39196065E+00
  34   34   34     I    53  --   3.22372824E+02  5.17860577E+01  3.41723071E-01  7.48778333E+00
  35   35   35     I    53  --   2.93006478E+02  5.19902275E+01 -6.75284844E+00  7.38696232E+00
  36   36   36     I    53  --   2.91810127E+02  5.18137849E+01  1.37768885E-01  7.38127878E+00
  37   37   37     I    53  --   3.22371834E+02  5.20599683E+01  8.47707761E-02  7.49623808E+00
  38   38   38     I    53  --   2.93659680E+02  5.23173204E+01 -1.71369165E+00  7.38614010E+00
  39   39   39     I    53  --   2.90144467E+02  5.14356802E+01 -3.12781533E+00  7.38959796E+00
  40   40   40     I    53  --   2.92681293E+02  5.11164359E+01  8.35864061E-01  7.37350518E+00
  41   41   41     I    53  --   2.86908263E+02  5.96874041E+01  2.22578107E+00  7.36181034E+00
  42   42   42     I    53  --   2.89462320E+02  5.21118771E+01 -1.08110076E+01  7.38992668E+00
------------------------------------------------------------------------------------------------
  Sum                            9.33018439E+03  1.89073790E+03 -4.90096852E-12  4.07999997E+02
```

critic2 took 13.1 s, reading the grids included, with 16 threads (Intel(R) Xeon(R) Processor).

Then they were found with those settings in the hybrid HSE06.

```
       N       E                     dE             d eps       ncg     rms          rms(c)
DAV:   1    -0.978119846096E+02   -0.97812E+02   -0.57150E+00  1740   0.247E+01    0.208E+00
DAV:   2    -0.980112986284E+02   -0.19931E+00   -0.23238E+00  1530   0.699E+00    0.261E+00
DAV:   3    -0.979942456452E+02    0.17053E-01   -0.20334E-01  1740   0.336E+00    0.231E+00
DAV:   4    -0.979910056553E+02    0.32400E-02   -0.87042E-02  1710   0.142E+00    0.182E+00
DAV:   5    -0.979891839714E+02    0.18217E-02   -0.86965E-03  1140   0.586E-01    0.127E+00
DAV:   6    -0.979876037598E+02    0.15802E-02   -0.15276E-03   720   0.275E-01    0.907E-01
DAV:   7    -0.979868726373E+02    0.73112E-03   -0.13707E-03   660   0.152E-01    0.648E-01
DAV:   8    -0.979865207805E+02    0.35186E-03   -0.62402E-04   660   0.158E-01    0.488E-01
DAV:   9    -0.979863506502E+02    0.17013E-03   -0.52266E-04   660   0.115E-01    0.361E-01
DAV:  10    -0.979862879088E+02    0.62741E-04   -0.41790E-04   660   0.123E-01    0.267E-01
DAV:  11    -0.979862736624E+02    0.14246E-04   -0.33482E-04   660   0.980E-02    0.196E-01
DAV:  12    -0.979862819202E+02   -0.82578E-05   -0.25269E-04   660   0.979E-02    0.143E-01
DAV:  13    -0.979862971404E+02   -0.15220E-04   -0.19194E-04   660   0.759E-02    0.104E-01
DAV:  14    -0.979863126536E+02   -0.15513E-04   -0.13633E-04   660   0.746E-02
   1 F= -.97986313E+02 E0= -.97986313E+02  d E =-.156010E-68
```

```
* Integrated atomic properties
# Integrable properties 1 to 4
# Id   cp   ncp   Name  Z   mult     Volume            Pop             Lap          electrons
  1    1    1      Na   11  --   7.38985551E+01  1.01117630E+01  1.24203177E-01  6.16028483E+00
  2    2    2      Cu   29  --   1.12165493E+02  2.85116107E+01 -1.01475462E+00  1.06291068E+01
  3    3    3      Cu   29  --   1.12717993E+02  2.87841858E+01  1.07681063E+01  1.06313710E+01
  4    4    4      Cu   29  --   1.13911804E+02  2.76011706E+01  3.49127572E-01  1.06291629E+01
  5    5    5      Cu   29  --   1.12834384E+02  2.76101060E+01 -2.87218377E-02  1.06237427E+01
  6    6    6      Cu   29  --   1.12443383E+02  3.10637764E+01  1.49840170E+00  1.06266423E+01
  7    7    7      Cu   29  --   1.12531798E+02  2.77285165E+01 -5.54064736E-01  1.06260166E+01
  8    8    8      Zn   30  --   1.04755780E+02  2.79166245E+01 -1.63379662E+00  1.11783650E+01
  9    9    9      Zn   30  --   1.04085209E+02  2.82098004E+01 -5.67296993E-01  1.11809070E+01
  10   10   10     Zn   30  --   1.04784139E+02  2.79846139E+01 -2.17907812E+00  1.11794997E+01
  11   11   11     Zn   30  --   1.05246182E+02  3.00168196E+01  1.16226469E+00  1.11764282E+01
  12   12   12     Zn   30  --   1.03734354E+02  2.87032924E+01 -1.59150384E-01  1.11794480E+01
  13   13   13     Zn   30  --   1.04044962E+02  2.81196683E+01  2.28524822E-01  1.11819928E+01
  14   14   14     Ag   47  --   1.67324976E+02  4.50324997E+01  8.11747017E-01  1.86815541E+01
  15   15   15     Ag   47  --   1.69732142E+02  4.48706304E+01  5.20568667E-01  1.86852424E+01
  16   16   16     Ag   47  --   1.68441091E+02  4.49413854E+01  2.26272519E-01  1.86787869E+01
  17   17   17     Ag   47  --   1.67401289E+02  4.48787657E+01 -4.61306063E+00  1.86735580E+01
  18   18   18     Ag   47  --   1.68330775E+02  4.51697948E+01 -4.64153516E+00  1.86765591E+01
  19   19   19     I    53  --   2.97043975E+02  6.93657180E+01  4.35896344E+00  7.38766462E+00
  20   20   20     I    53  --   3.18589173E+02  5.12376021E+01  3.38449871E+00  7.49296622E+00
  21   21   21     I    53  --   2.92308373E+02  6.33888093E+01 -2.37505022E+00  7.37797519E+00
  22   22   22     I    53  --   2.84971517E+02  5.15970979E+01  2.83384620E+00  7.37547958E+00
  23   23   23     I    53  --   3.27833871E+02  5.29254925E+01  2.43472361E+00  7.49402880E+00
  24   24   24     I    53  --   2.98909381E+02  7.21268590E+01  6.30712173E+00  7.36969917E+00
  25   25   25     I    53  --   2.91467097E+02  5.12151458E+01  4.09008445E+00  7.36602498E+00
  26   26   26     I    53  --   2.91729202E+02  5.27646045E+01  1.30080877E-01  7.37543523E+00
  27   27   27     I    53  --   2.94504286E+02  5.17430634E+01 -9.88968437E-01  7.37069965E+00
  28   28   28     I    53  --   2.90637869E+02  5.15402645E+01  2.05264919E+00  7.37593381E+00
  29   29   29     I    53  --   2.87031767E+02  6.37516821E+01  9.26123275E-01  7.38743409E+00
  30   30   30     I    53  --   2.89731340E+02  5.25026668E+01  2.08688284E+00  7.38092289E+00
  31   31   31     I    53  --   2.88230403E+02  5.19900301E+01 -2.28585402E+00  7.39280725E+00
  32   32   32     I    53  --   2.85224804E+02  5.10479599E+01 -2.71348963E+00  7.38402910E+00
  33   33   33     I    53  --   2.85776955E+02  5.19439418E+01 -1.27731908E+00  7.39430168E+00
  34   34   34     I    53  --   3.22630935E+02  5.17879154E+01  4.57962733E-01  7.48982957E+00
  35   35   35     I    53  --   2.93567178E+02  5.19931073E+01 -7.36726172E+00  7.38979266E+00
  36   36   36     I    53  --   2.92441615E+02  5.18163466E+01  1.10682500E-01  7.38391409E+00
  37   37   37     I    53  --   3.22838748E+02  5.20619574E+01  1.09685403E-01  7.49838554E+00
  38   38   38     I    53  --   2.94355139E+02  5.23200272E+01 -1.86882487E+00  7.38892664E+00
  39   39   39     I    53  --   2.91011471E+02  5.14388783E+01 -2.72518568E+00  7.39263901E+00
  40   40   40     I    53  --   2.93324571E+02  5.11188636E+01  1.14147702E+00  7.37601227E+00
  41   41   41     I    53  --   2.87338572E+02  5.96900837E+01  1.94095388E+00  7.36443474E+00
  42   42   42     I    53  --   2.90301840E+02  5.21140383E+01 -1.10615396E+01  7.39199205E+00
------------------------------------------------------------------------------------------------
  Sum                            9.33018439E+03  1.89073718E+03  1.05906395E-11  4.07999997E+02
```

The error bar is the root of the sum of the squares of the two changes in each element's mean. It covers the settings and the choice between these two functionals, and not the choice of how to divide space.

| Element | First run (e) | Lighter settings (e) | HSE06 (e) | ± |
| --- | --- | --- | --- | --- |
| Na | +0.844 | +0.845 | +0.840 | 0.006 |
| Zn | +0.788 | +0.792 | +0.821 | 0.029 |
| Cu | +0.380 | +0.386 | +0.372 | 0.015 |
| Ag | +0.320 | +0.325 | +0.321 | 0.006 |
| I | -0.394 | -0.398 | -0.400 | 0.005 |

Hirshfeld's rule divides space otherwise. It shares the density at each point among the atoms in proportion to their free, neutral densities, and usually gives smaller charges. Here it was applied to the smooth valence density of the first run.

```
* Integrated atomic properties
# Integrable properties 1 to 4
# Id   cp   ncp   Name  Z   mult     Volume            Pop             Lap          electrons
  1    1    1      Na   11  --   2.01512440E+02  1.08723498E+01  1.13126718E+00  6.85087659E+00
  2    2    2      Cu   29  --   1.41430235E+02  2.81352305E+01 -3.12998224E-01  1.09213375E+01
  3    3    3      Cu   29  --   1.42096798E+02  2.86529031E+01 -3.43806816E-01  1.09210867E+01
  4    4    4      Cu   29  --   1.44196732E+02  2.80910003E+01 -3.28864415E-01  1.09173197E+01
  5    5    5      Cu   29  --   1.43346100E+02  2.84912414E+01 -3.07352350E-01  1.09179777E+01
  6    6    6      Cu   29  --   1.41533294E+02  2.84235092E+01 -3.23246529E-01  1.09203517E+01
  7    7    7      Cu   29  --   1.42496576E+02  2.88186338E+01 -3.12781714E-01  1.09195010E+01
  8    8    8      Zn   30  --   1.52308104E+02  2.90856029E+01  9.72117677E-02  1.17469541E+01
  9    9    9      Zn   30  --   1.51668925E+02  2.92177761E+01  8.91776389E-02  1.17486861E+01
  10   10   10     Zn   30  --   1.51865506E+02  3.01841779E+01  1.03680379E-01  1.17503350E+01
  11   11   11     Zn   30  --   1.52521349E+02  2.85691944E+01  1.11406739E-01  1.17436464E+01
  12   12   12     Zn   30  --   1.50819109E+02  2.89440490E+01  9.13267627E-02  1.17487741E+01
  13   13   13     Zn   30  --   1.51251395E+02  2.93021175E+01  1.13957868E-01  1.17502304E+01
  14   14   14     Ag   47  --   1.92168522E+02  4.55591446E+01 -2.90208332E-01  1.88808834E+01
  15   15   15     Ag   47  --   1.93531454E+02  4.71579214E+01 -3.06228480E-01  1.88764725E+01
  16   16   16     Ag   47  --   1.93401980E+02  4.84957993E+01 -2.90467773E-01  1.88744642E+01
  17   17   17     Ag   47  --   1.93627897E+02  4.54010422E+01 -2.70705223E-01  1.88769760E+01
  18   18   18     Ag   47  --   1.93968058E+02  4.70288432E+01 -2.77682424E-01  1.88777260E+01
  19   19   19     I    53  --   2.69305794E+02  5.16881995E+01  8.94549249E-02  7.11419039E+00
  20   20   20     I    53  --   2.72995454E+02  5.24493071E+01 -1.30691090E-01  7.13333434E+00
  21   21   21     I    53  --   2.64862826E+02  5.55401404E+01  1.11027037E-01  7.10923518E+00
  22   22   22     I    53  --   2.59493948E+02  5.18272306E+01  1.22631976E-01  7.10663233E+00
  23   23   23     I    53  --   2.81676681E+02  5.14523433E+01 -1.76547531E-01  7.14973695E+00
  24   24   24     I    53  --   2.71379270E+02  5.88446254E+01  8.13941666E-02  7.11840678E+00
  25   25   25     I    53  --   2.65817214E+02  5.26004001E+01  1.00901466E-01  7.11785568E+00
  26   26   26     I    53  --   2.65453533E+02  5.23218229E+01  1.28893017E-01  7.10914165E+00
  27   27   27     I    53  --   2.69497613E+02  5.19097679E+01  9.98833436E-02  7.12546093E+00
  28   28   28     I    53  --   2.64711630E+02  5.14069833E+01  1.34943100E-01  7.11171250E+00
  29   29   29     I    53  --   2.60836135E+02  5.19048755E+01  1.49735212E-01  7.10096548E+00
  30   30   30     I    53  --   2.63908080E+02  5.15197389E+01  1.16805914E-01  7.11221287E+00
  31   31   31     I    53  --   2.61988030E+02  5.16997072E+01  1.08367194E-01  7.10320870E+00
  32   32   32     I    53  --   2.59624325E+02  5.15003672E+01  1.48715515E-01  7.09791649E+00
  33   33   33     I    53  --   2.58888970E+02  5.14202424E+01  1.30954112E-01  7.10236461E+00
  34   34   34     I    53  --   2.77031507E+02  5.17525385E+01 -1.67777669E-01  7.14753154E+00
  35   35   35     I    53  --   2.66491234E+02  5.18439461E+01  8.69603043E-02  7.11522177E+00
  36   36   36     I    53  --   2.63135632E+02  5.26003853E+01  8.67535434E-02  7.10266369E+00
  37   37   37     I    53  --   2.76626137E+02  5.19099995E+01 -1.38834421E-01  7.13573532E+00
  38   38   38     I    53  --   2.65740372E+02  5.29121745E+01  8.67286009E-02  7.11060007E+00
  39   39   39     I    53  --   2.64516843E+02  6.52135576E+01  9.07834247E-02  7.10254842E+00
  40   40   40     I    53  --   2.66510448E+02  5.13915881E+01  1.22059294E-01  7.10598040E+00
  41   41   41     I    53  --   2.62670466E+02  5.13870372E+01  1.20818183E-01  7.12339366E+00
  42   42   42     I    53  --   2.63277775E+02  5.16107176E+01  1.22354323E-01  7.10035164E+00
------------------------------------------------------------------------------------------------
  Sum                            9.33018439E+03  1.85913823E+03 -2.18412347E-09  4.08000001E+02
```

critic2 took 36.1 s, reading the grids included, with 16 threads (Intel(R) Xeon(R) Processor).

| Element | Valence | Mean N | Hirshfeld charge (e) | Bader charge (e) |
| --- | --- | --- | --- | --- |
| Na | 7 | 6.851 | +0.149 | +0.844 |
| Zn | 12 | 11.748 | +0.252 | +0.788 |
| Cu | 11 | 10.920 | +0.080 | +0.380 |
| Ag | 19 | 18.877 | +0.123 | +0.320 |
| I | 7 | 7.115 | -0.115 | -0.394 |

The nominal charges are oxidation states that were assumed with the composition, and not calculated, so they need not be this structure's. Against them the mean Bader charges are Na +0.84 for +1 (84%), Zn +0.79 for +2 (39%), Cu +0.38 for +1 (38%), Ag +0.32 for +1 (32%) and I -0.39 for -1 (39%).

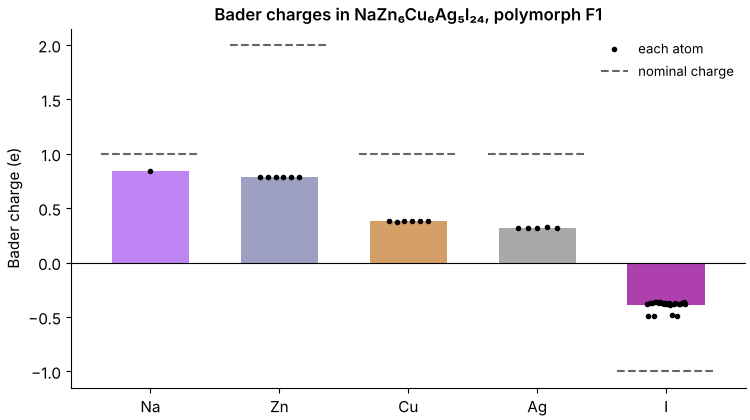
Ordering F1-218 (P1). The Bader charge of each atom (dots) and each element's mean (bars), with the assumed nominal charges (dashed).

Neighbours are pairs with no third atom in the sphere that they span, and within 1.2 times either atom's nearest distance, with each distance scaled by the two covalent radii. A contact with under a fifth of the density of the densest one between the same elements is left out, as is one whose line dips twice. Along each pair's straight line the density of all electrons was interpolated, and its least value found. That lies close to the bond critical point of an unbent bond. It is low where closed shells touch, and higher where electrons are shared. Its place divides the distance into two radii.

| Pair | Distance (Å) | In the cell | Least density (e/Å³) | First radius (Å) | Second radius (Å) |
| --- | --- | --- | --- | --- | --- |
| Zn1–I2 | 2.598 | 1 | 0.395 | 1.12 | 1.48 |
| Zn2–I7 | 2.604 | 1 | 0.391 | 1.12 | 1.48 |
| Zn6–I23 | 2.608 | 1 | 0.387 | 1.12 | 1.49 |
| Zn4–I6 | 2.611 | 1 | 0.385 | 1.12 | 1.49 |
| Zn5–I9 | 2.611 | 1 | 0.385 | 1.12 | 1.49 |
| Zn3–I10 | 2.612 | 1 | 0.386 | 1.12 | 1.49 |
| Zn6–I14 | 2.612 | 1 | 0.387 | 1.12 | 1.49 |
| Zn4–I16 | 2.614 | 1 | 0.382 | 1.12 | 1.49 |
| Zn5–I19 | 2.616 | 1 | 0.380 | 1.12 | 1.49 |
| Zn5–I12 | 2.616 | 1 | 0.383 | 1.12 | 1.49 |
| Zn2–I5 | 2.619 | 1 | 0.379 | 1.13 | 1.49 |
| Zn1–I17 | 2.620 | 1 | 0.380 | 1.13 | 1.49 |
| Zn3–I4 | 2.622 | 1 | 0.379 | 1.13 | 1.49 |
| Zn2–I22 | 2.623 | 1 | 0.378 | 1.13 | 1.50 |
| Zn2–I8 | 2.625 | 1 | 0.377 | 1.13 | 1.50 |
| Zn5–I18 | 2.625 | 1 | 0.377 | 1.13 | 1.50 |
| Zn3–I1 | 2.629 | 1 | 0.374 | 1.13 | 1.50 |
| Zn1–I3 | 2.631 | 1 | 0.372 | 1.13 | 1.50 |
| Zn3–I11 | 2.632 | 1 | 0.373 | 1.13 | 1.50 |
| Zn6–I24 | 2.633 | 1 | 0.372 | 1.13 | 1.50 |
| Zn4–I13 | 2.634 | 1 | 0.372 | 1.13 | 1.50 |
| Zn6–I21 | 2.639 | 1 | 0.369 | 1.13 | 1.50 |
| Zn1–I20 | 2.641 | 1 | 0.366 | 1.14 | 1.51 |
| Zn4–I15 | 2.650 | 1 | 0.361 | 1.14 | 1.51 |
| Cu3–I19 | 2.590 | 1 | 0.374 | 1.11 | 1.48 |
| Cu2–I2 | 2.596 | 1 | 0.371 | 1.12 | 1.48 |
| Cu2–I15 | 2.596 | 1 | 0.372 | 1.12 | 1.48 |
| Cu6–I11 | 2.598 | 1 | 0.370 | 1.12 | 1.48 |
| Cu1–I11 | 2.599 | 1 | 0.371 | 1.12 | 1.48 |
| Cu4–I3 | 2.599 | 1 | 0.369 | 1.12 | 1.48 |
| Cu3–I22 | 2.602 | 1 | 0.367 | 1.12 | 1.48 |
| Cu5–I15 | 2.602 | 1 | 0.368 | 1.12 | 1.48 |
| Cu1–I12 | 2.605 | 1 | 0.366 | 1.12 | 1.48 |
| Cu2–I24 | 2.606 | 1 | 0.366 | 1.12 | 1.49 |
| Cu5–I14 | 2.608 | 1 | 0.365 | 1.12 | 1.49 |
| Cu6–I21 | 2.609 | 1 | 0.364 | 1.12 | 1.49 |
| Cu3–I20 | 2.611 | 1 | 0.361 | 1.12 | 1.49 |
| Cu4–I10 | 2.611 | 1 | 0.361 | 1.12 | 1.49 |
| Cu1–I14 | 2.615 | 1 | 0.360 | 1.12 | 1.49 |
| Cu5–I17 | 2.616 | 1 | 0.359 | 1.12 | 1.49 |
| Cu6–I18 | 2.619 | 1 | 0.356 | 1.13 | 1.49 |
| Cu5–I4 | 2.620 | 1 | 0.355 | 1.13 | 1.49 |
| Cu4–I13 | 2.624 | 1 | 0.354 | 1.13 | 1.50 |
| Cu6–I8 | 2.626 | 1 | 0.352 | 1.13 | 1.50 |
| Cu4–I24 | 2.631 | 1 | 0.349 | 1.13 | 1.50 |
| Cu2–I1 | 2.635 | 1 | 0.345 | 1.13 | 1.50 |
| Cu1–I13 | 2.644 | 1 | 0.341 | 1.14 | 1.51 |
| Cu3–I21 | 2.647 | 1 | 0.339 | 1.14 | 1.51 |
| Ag1–I8 | 2.792 | 1 | 0.328 | 1.28 | 1.51 |
| Ag2–I4 | 2.801 | 1 | 0.323 | 1.29 | 1.51 |
| Ag2–I3 | 2.811 | 1 | 0.315 | 1.29 | 1.52 |
| Ag3–I18 | 2.811 | 1 | 0.316 | 1.29 | 1.52 |
| Ag5–I23 | 2.811 | 1 | 0.315 | 1.29 | 1.52 |
| Ag4–I6 | 2.812 | 1 | 0.314 | 1.29 | 1.52 |
| Ag3–I7 | 2.815 | 1 | 0.313 | 1.29 | 1.52 |
| Ag1–I10 | 2.816 | 1 | 0.313 | 1.30 | 1.52 |
| Ag5–I22 | 2.817 | 1 | 0.313 | 1.30 | 1.52 |
| Ag1–I23 | 2.820 | 1 | 0.310 | 1.30 | 1.52 |
| Ag4–I9 | 2.824 | 1 | 0.307 | 1.30 | 1.52 |
| Ag4–I7 | 2.830 | 1 | 0.304 | 1.30 | 1.53 |
| Ag3–I16 | 2.831 | 1 | 0.303 | 1.30 | 1.53 |
| Ag5–I1 | 2.832 | 1 | 0.303 | 1.30 | 1.53 |
| Ag2–I6 | 2.838 | 1 | 0.300 | 1.31 | 1.53 |
| Ag2–I5 | 2.841 | 1 | 0.297 | 1.31 | 1.53 |
| Ag4–I20 | 2.842 | 1 | 0.298 | 1.31 | 1.53 |
| Ag5–I12 | 2.843 | 1 | 0.298 | 1.31 | 1.54 |
| Ag1–I9 | 2.854 | 1 | 0.292 | 1.31 | 1.54 |
| Ag3–I17 | 2.872 | 1 | 0.282 | 1.32 | 1.55 |
| Na–I19 | 2.979 | 1 | 0.099 | 1.13 | 1.85 |
| Na–I16 | 2.981 | 1 | 0.100 | 1.13 | 1.85 |
| Na–I5 | 2.992 | 1 | 0.097 | 1.14 | 1.86 |
| Na–I2 | 3.000 | 1 | 0.096 | 1.14 | 1.86 |

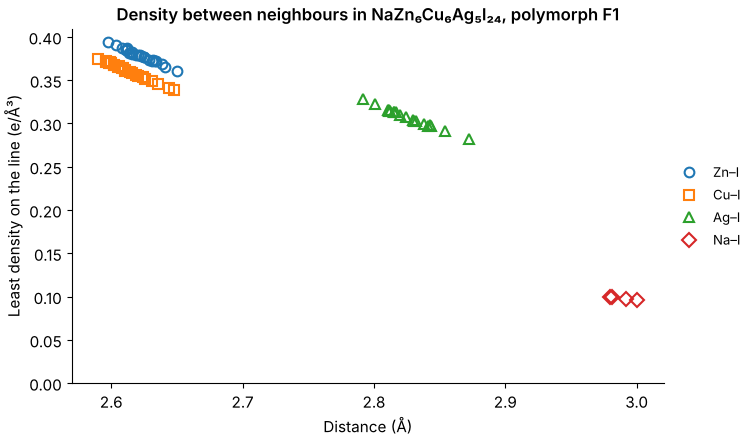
Ordering F1-218 (P1). The least electron density on the straight line between each pair of neighbours, against their distance.

This is the density in e/Å³ along the densest contact of each pair of elements, against the share of the way from the first atom to the second.

| Share | Zn–I, 2.60 Å | Cu–I, 2.59 Å | Ag–I, 2.79 Å | Na–I, 2.98 Å |
| --- | --- | --- | --- | --- |
| 0.15 | 20.8 | 20.4 | 15.9 | 5.32 |
| 0.20 | 6.57 | 6.94 | 8.19 | 1.65 |
| 0.25 | 2.22 | 2.43 | 3.45 | 0.529 |
| 0.30 | 0.926 | 1.01 | 1.46 | 0.197 |
| 0.35 | 0.525 | 0.546 | 0.695 | 0.108 |
| 0.40 | 0.409 | 0.395 | 0.412 | 0.104 |
| 0.45 | 0.4 | 0.378 | 0.331 | 0.137 |
| 0.50 | 0.453 | 0.43 | 0.346 | 0.2 |
| 0.55 | 0.555 | 0.535 | 0.424 | 0.298 |
| 0.60 | 0.716 | 0.707 | 0.567 | 0.444 |
| 0.65 | 0.981 | 0.987 | 0.797 | 0.662 |
| 0.70 | 1.57 | 1.59 | 1.23 | 1.01 |
| 0.75 | 3.45 | 3.51 | 2.47 | 1.88 |
| 0.80 | 10.2 | 10.3 | 7.25 | 5.27 |
| 0.85 | 27.8 | 28 | 22.9 | 18.5 |

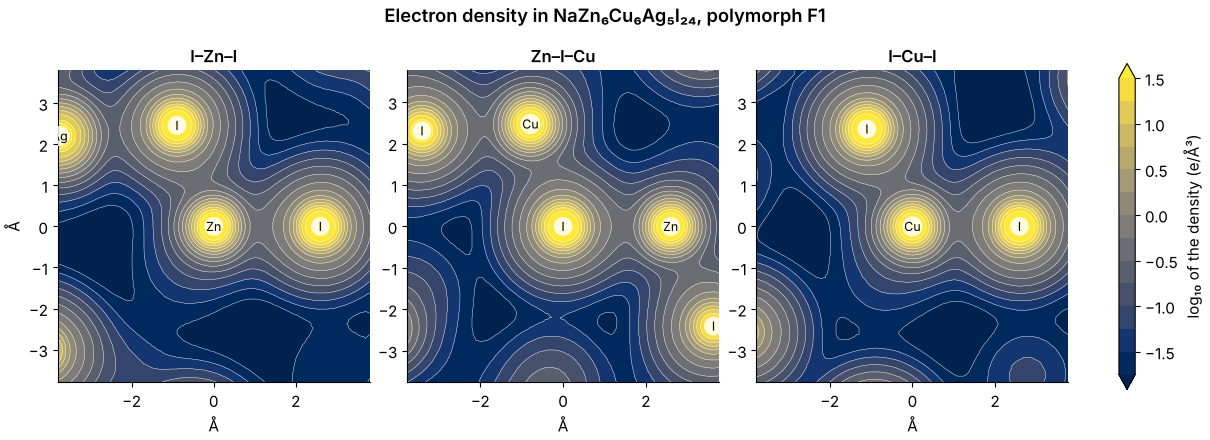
Ordering F1-218 (P1). The density of all electrons in planes through I–Zn–I, Zn–I–Cu and I–Cu–I, with contours a quarter of a decade apart. Atoms within 0.35 Å of a plane are labelled.

The electron localisation function, ELF, is near 1 where electrons pair, 0.5 in a uniform gas, and near 0 between closed shells. It was found from the smooth valence orbitals on a grid of 64×70×84 points, so it is only qualitative near a nucleus, and means nothing inside the cores. These are its values along the same lines.

| Share | Zn–I | Cu–I | Ag–I | Na–I |
| --- | --- | --- | --- | --- |
| 0.25 | 0.13 | 0.16 | 0.55 | 0.27 |
| 0.30 | 0.19 | 0.17 | 0.39 | 0.07 |
| 0.35 | 0.19 | 0.14 | 0.22 | 0.02 |
| 0.40 | 0.25 | 0.17 | 0.15 | 0.09 |
| 0.45 | 0.46 | 0.34 | 0.19 | 0.47 |
| 0.50 | 0.71 | 0.59 | 0.39 | 0.79 |
| 0.55 | 0.82 | 0.78 | 0.67 | 0.88 |
| 0.60 | 0.85 | 0.85 | 0.83 | 0.90 |
| 0.65 | 0.86 | 0.87 | 0.87 | 0.91 |
| 0.70 | 0.83 | 0.86 | 0.88 | 0.90 |
| 0.75 | 0.79 | 0.82 | 0.85 | 0.88 |

| Pair | Mean ELF where the density is least |
| --- | --- |
| Zn–I | 0.35 |
| Cu–I | 0.25 |
| Ag–I | 0.20 |
| Na–I | 0.04 |

Its maxima above 0.6 that lie over 0.45 Å from every nucleus mark bonding pairs, lone pairs, or the closed outer shell of an anion or a cation. One this close to a heavy atom can lie inside its core. In a void with almost no density the function is unreliable. Those over 0.5 Å beyond the nearest atom's covalent radius aren't listed. This is the highest beside each site.

| Nearest site | ELF | Fractional position | Distance (Å) | Next nearest | Its distance (Å) |
| --- | --- | --- | --- | --- | --- |
| I14 | 0.93 | 0.656 0.029 0.131 | 1.02 | Zn6 | 3.00 |
| I15 | 0.93 | 0.062 0.171 0.179 | 0.94 | Zn4 | 3.05 |
| I11 | 0.93 | 0.422 0.500 0.357 | 0.95 | Cu6 | 3.02 |
| I13 | 0.93 | 0.297 0.471 0.036 | 0.93 | Zn4 | 3.04 |
| I24 | 0.93 | 0.156 0.700 0.298 | 0.98 | Cu4 | 3.08 |
| I21 | 0.93 | 0.969 0.143 0.357 | 1.01 | Zn6 | 3.07 |
| I22 | 0.92 | 0.297 0.700 0.464 | 0.97 | Zn2 | 3.09 |
| I10 | 0.92 | 0.953 0.386 0.250 | 0.99 | Cu4 | 3.04 |
| I18 | 0.92 | 0.609 0.043 0.595 | 1.03 | Zn5 | 3.08 |
| I3 | 0.92 | 0.750 0.843 0.024 | 0.95 | Cu4 | 3.06 |
| I8 | 0.92 | 0.797 0.357 0.643 | 1.00 | Zn2 | 3.02 |
| I20 | 0.92 | 0.859 0.886 0.667 | 1.01 | Cu3 | 3.05 |
| I12 | 0.92 | 0.203 0.200 0.321 | 0.93 | Zn5 | 3.06 |
| I4 | 0.92 | 0.531 0.500 0.012 | 0.97 | Zn3 | 3.00 |
| I1 | 0.92 | 0.531 0.843 0.131 | 0.98 | Zn3 | 3.00 |
| I17 | 0.92 | 0.891 0.186 0.821 | 1.01 | Zn1 | 3.02 |
| I2 | 0.92 | 0.266 0.700 0.964 | 1.01 | Zn1 | 3.02 |
| I23 | 0.92 | 0.734 0.857 0.512 | 1.01 | Zn6 | 3.13 |
| I9 | 0.92 | 0.203 0.529 0.464 | 0.97 | Zn5 | 3.06 |
| I19 | 0.92 | 0.062 0.200 0.655 | 0.97 | Zn5 | 2.98 |
| I6 | 0.92 | 0.000 0.343 0.798 | 0.97 | Zn4 | 3.14 |
| I7 | 0.92 | 0.391 0.543 0.845 | 0.97 | Zn2 | 3.10 |
| I16 | 0.92 | 0.500 0.057 0.000 | 1.00 | Zn4 | 3.05 |
| I5 | 0.92 | 0.703 0.743 0.679 | 0.97 | Zn2 | 3.04 |
| Ag1 | 0.62 | 0.844 0.600 0.452 | 0.51 | I23 | 2.31 |
| Ag5 | 0.62 | 0.469 0.871 0.333 | 0.53 | I1 | 2.31 |
| Ag4 | 0.62 | 0.125 0.557 0.667 | 0.53 | I9 | 2.31 |
| Ag2 | 0.62 | 0.734 0.629 0.869 | 0.54 | I5 | 2.30 |
| Ag3 | 0.62 | 0.516 0.200 0.798 | 0.51 | I16 | 2.37 |

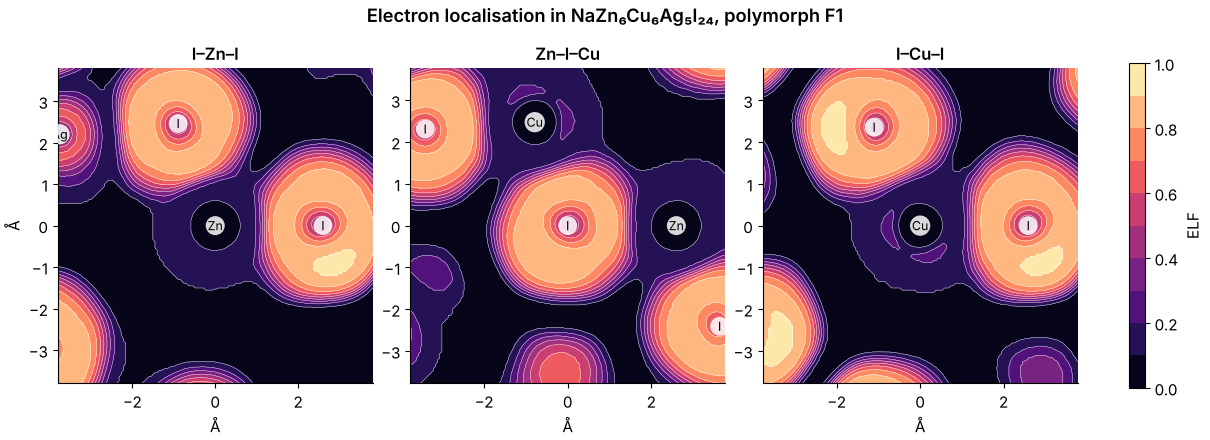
Ordering F1-218 (P1). The electron localisation function of the valence electrons in planes through I–Zn–I, Zn–I–Cu and I–Cu–I. Atoms within 0.35 Å of a plane are labelled, and values inside their cores mean nothing. Any specks or ragged edges where the density is low are numerical noise.

VASP averages an electron's electrostatic energy in the smooth density over a small sphere round each nucleus. Between atoms of one element, a lower energy tends to bind the core electrons more tightly. It isn't a core level, which also feels exchange and correlation, and the true shape of the atom's own shells inside its sphere. So calculated core levels can split by more or less. These are VASP's values in eV, with the atoms in order of atomic number.

```
 average (electrostatic) potential at core
       1 -51.1301       2 -60.4738       3 -60.4563       4 -60.4914       5 -60.4757
       6 -60.4695       7 -60.4982       8 -71.2475       9 -71.2575      10 -71.2635
      11 -71.2627      12 -71.2516      13 -71.2521      14 -95.7489      15 -95.7652
      16 -95.7531      17 -95.7357      18 -95.7627      19 -97.9282      20 -97.7689
      21 -97.9759      22 -97.9645      23 -97.7397      24 -97.8913      25 -97.8903
      26 -97.9782      27 -97.8514      28 -97.9559      29 -98.0282      30 -97.9333
      31 -97.9615      32 -98.0005      33 -98.0139      34 -97.7213      35 -97.8770
      36 -98.0126      37 -97.8055      38 -97.9751      39 -97.9834      40 -98.0114
      41 -97.8888      42 -98.0058
```

| Site | Energy at the core (eV) | Below the element's mean (eV) | Madelung potential of the Bader charges (V) | Of the nominal charges (V) |
| --- | --- | --- | --- | --- |
| Na | -51.130 | 0.00 | -4.97 | -7.08 |
| Zn1 | -71.248 | -0.01 | -5.66 | -14.38 |
| Zn2 | -71.257 | 0.00 | -5.59 | -14.18 |
| Zn3 | -71.263 | +0.01 | -5.62 | -14.32 |
| Zn4 | -71.263 | +0.01 | -5.74 | -14.54 |
| Zn5 | -71.252 | 0.00 | -5.66 | -14.34 |
| Zn6 | -71.252 | 0.00 | -5.66 | -14.43 |
| Cu1 | -60.474 | 0.00 | -3.58 | -9.32 |
| Cu2 | -60.456 | -0.02 | -3.58 | -9.25 |
| Cu3 | -60.491 | +0.01 | -3.60 | -9.36 |
| Cu4 | -60.476 | 0.00 | -3.56 | -9.09 |
| Cu5 | -60.469 | -0.01 | -3.45 | -9.02 |
| Cu6 | -60.498 | +0.02 | -3.44 | -8.90 |
| Ag1 | -95.749 | 0.00 | -2.87 | -8.06 |
| Ag2 | -95.765 | +0.01 | -2.76 | -8.12 |
| Ag3 | -95.753 | 0.00 | -2.81 | -8.23 |
| Ag4 | -95.736 | -0.02 | -2.80 | -7.94 |
| Ag5 | -95.763 | +0.01 | -2.72 | -7.76 |
| I1 | -97.928 | 0.00 | +3.14 | +8.45 |
| I2 | -97.769 | -0.15 | +4.53 | +8.88 |
| I3 | -97.976 | +0.05 | +3.36 | +9.12 |
| I4 | -97.965 | +0.04 | +3.09 | +8.43 |
| I5 | -97.740 | -0.18 | +4.23 | +8.43 |
| I6 | -97.891 | -0.03 | +3.19 | +8.93 |
| I7 | -97.890 | -0.03 | +3.18 | +8.86 |
| I8 | -97.978 | +0.05 | +3.06 | +8.72 |
| I9 | -97.851 | -0.07 | +2.91 | +8.35 |
| I10 | -97.956 | +0.03 | +3.31 | +9.14 |
| I11 | -98.028 | +0.10 | +3.53 | +9.31 |
| I12 | -97.933 | +0.01 | +3.12 | +8.57 |
| I13 | -97.962 | +0.04 | +3.12 | +8.27 |
| I14 | -98.001 | +0.08 | +3.39 | +9.10 |
| I15 | -98.014 | +0.09 | +3.56 | +9.17 |
| I16 | -97.721 | -0.20 | +4.18 | +8.20 |
| I17 | -97.877 | -0.05 | +3.16 | +8.31 |
| I18 | -98.013 | +0.09 | +3.51 | +9.10 |
| I19 | -97.805 | -0.12 | +4.56 | +8.92 |
| I20 | -97.975 | +0.05 | +3.16 | +8.46 |
| I21 | -97.983 | +0.06 | +3.21 | +8.50 |
| I22 | -98.011 | +0.09 | +3.39 | +9.22 |
| I23 | -97.889 | -0.03 | +3.05 | +8.89 |
| I24 | -98.006 | +0.08 | +3.24 | +8.62 |

The Madelung potentials are Ewald sums over point charges at the other nuclei. A higher one binds electrons more tightly, but it leaves out the atom's own charge and the shapes of its neighbours, so it need not follow small shifts. Their energy, E = ½ Σ qV, is -0.91 eV per atom with the Bader charges and -5.77 with the nominal ones.

### Ordering F1-615 (P1)

The cell has 42 atoms, and these vectors in Å, which fix the axes x, y and z and all fractional coordinates: a₁ = (10.3100, 0.0315, -0.0107); a₂ = (4.9125, 10.0351, -0.0661); a₃ = (0.5559, 2.0724, 13.3103). The density is that of r²SCAN+rVV10 in VASP at 600 eV, on a 3×3×2 mesh of k-points, and is tabulated on a grid of 180×192×240 points.

```
       N       E                     dE             d eps       ncg     rms          rms(c)
DAV:   1    -0.814800814707E+03   -0.81480E+03   -0.10486E+01  7665   0.170E+01    0.596E+00
DAV:   2    -0.814685169056E+03    0.11565E+00   -0.15297E+00  8295   0.139E+01    0.432E+00
DAV:   3    -0.814697334178E+03   -0.12165E-01   -0.26191E-01  7860   0.439E+00    0.227E+00
DAV:   4    -0.814699264088E+03   -0.19299E-02   -0.95324E-02  8805   0.206E+00    0.474E-01
DAV:   5    -0.814699007039E+03    0.25705E-03   -0.16702E-02  8130   0.128E+00    0.313E-01
DAV:   6    -0.814698993222E+03    0.13818E-04   -0.38985E-03  9045   0.451E-01    0.243E-01
DAV:   7    -0.814698964052E+03    0.29170E-04   -0.11530E-03  8655   0.202E-01    0.126E-01
DAV:   8    -0.814698883068E+03    0.80984E-04   -0.24518E-04  6510   0.158E-01    0.335E-02
DAV:   9    -0.814698908350E+03   -0.25282E-04   -0.77054E-05  4785   0.838E-02    0.222E-02
DAV:  10    -0.814698903440E+03    0.49108E-05   -0.16543E-05  3555   0.318E-02
   1 F= -.81469890E+03 E0= -.81469890E+03  d E =-.104637E-22
```

This is critic2's table, with the atoms in order of atomic number. Volumes are in bohr³, each of 0.14818 Å³. The last column has the valence electrons in each basin, and the columns cp, ncp and mult, which label the sites, aren't used. Nor are Pop and Lap, the sums of the whole density and its Laplacian, which the cusps spoil.

```
* Integrated atomic properties
# Integrable properties 1 to 4
# Id   cp   ncp   Name  Z   mult     Volume            Pop             Lap          electrons
  1    1    1      Na   11  --   7.20062636E+01  1.01994810E+01  1.77759731E-01  6.15921755E+00
  2    2    2      Cu   29  --   1.15063714E+02  2.97065957E+01  1.90948582E+00  1.06181769E+01
  3    3    3      Cu   29  --   1.13610365E+02  2.96972305E+01 -2.49306465E-01  1.06229649E+01
  4    4    4      Cu   29  --   1.12750451E+02  2.85490205E+01 -1.59797442E-01  1.06227082E+01
  5    5    5      Cu   29  --   1.13236558E+02  2.93462289E+01  4.67579776E-01  1.06181221E+01
  6    6    6      Cu   29  --   1.14598958E+02  2.79920696E+01  3.04353652E-01  1.06184837E+01
  7    7    7      Cu   29  --   1.13234874E+02  2.75351698E+01  1.18506069E+00  1.06181684E+01
  8    8    8      Zn   30  --   1.06721280E+02  2.87118618E+01 -1.90851898E-01  1.12103783E+01
  9    9    9      Zn   30  --   1.04641135E+02  2.89107304E+01  3.08361281E-01  1.12098604E+01
  10   10   10     Zn   30  --   1.05716308E+02  2.93309534E+01 -1.56123424E-01  1.12124059E+01
  11   11   11     Zn   30  --   1.06451334E+02  2.85871696E+01 -4.73692667E-01  1.12093548E+01
  12   12   12     Zn   30  --   1.05883649E+02  2.81953646E+01 -9.04640085E-02  1.12154289E+01
  13   13   13     Zn   30  --   1.07049096E+02  3.09156547E+01  5.30516997E-01  1.12131489E+01
  14   14   14     Ag   47  --   1.68161825E+02  4.66576032E+01 -1.07275091E+00  1.86798538E+01
  15   15   15     Ag   47  --   1.70836860E+02  4.51316272E+01 -1.49724971E-01  1.86856754E+01
  16   16   16     Ag   47  --   1.67546910E+02  4.51352553E+01  6.14795472E-01  1.86807383E+01
  17   17   17     Ag   47  --   1.68018261E+02  4.57718840E+01  2.06336858E-01  1.86873468E+01
  18   18   18     Ag   47  --   1.68689179E+02  4.52647790E+01  3.86904593E-01  1.86759110E+01
  19   19   19     I    53  --   2.91153575E+02  5.21058880E+01 -2.95584875E+00  7.38945403E+00
  20   20   20     I    53  --   2.84980216E+02  5.18263849E+01 -1.26457707E+00  7.37635291E+00
  21   21   21     I    53  --   2.87625293E+02  5.25275926E+01 -1.06309705E-01  7.35477472E+00
  22   22   22     I    53  --   2.89387302E+02  5.19238918E+01 -2.51040085E+00  7.37631143E+00
  23   23   23     I    53  --   2.89824551E+02  5.17318888E+01 -6.45776481E-01  7.37383210E+00
  24   24   24     I    53  --   3.18607008E+02  5.22143910E+01 -3.34225795E-02  7.48448404E+00
  25   25   25     I    53  --   2.92300713E+02  5.16944963E+01  5.78097443E-02  7.36795387E+00
  26   26   26     I    53  --   2.84533786E+02  5.16940609E+01 -2.09273159E-01  7.36924704E+00
  27   27   27     I    53  --   2.90147549E+02  5.16926704E+01  1.04878009E-01  7.37539387E+00
  28   28   28     I    53  --   2.91099171E+02  5.18367452E+01  4.18055099E-01  7.37813142E+00
  29   29   29     I    53  --   2.83511398E+02  5.16398683E+01  1.34577043E-02  7.36470566E+00
  30   30   30     I    53  --   2.85756225E+02  5.19313957E+01 -1.30495988E+00  7.37062831E+00
  31   31   31     I    53  --   3.26756447E+02  5.18793788E+01  2.30279730E+00  7.48965037E+00
  32   32   32     I    53  --   2.89592328E+02  5.17889973E+01  9.33162140E-01  7.37051079E+00
  33   33   33     I    53  --   3.16921142E+02  5.26143381E+01  3.04787418E-01  7.49151876E+00
  34   34   34     I    53  --   3.27861602E+02  5.26688603E+01  6.40500302E-02  7.48197178E+00
  35   35   35     I    53  --   2.99205556E+02  5.16642682E+01 -6.21181652E-01  7.37873839E+00
  36   36   36     I    53  --   2.84786855E+02  5.18193883E+01  1.07431460E-01  7.36968461E+00
  37   37   37     I    53  --   2.87854089E+02  5.17440542E+01  6.99448265E-01  7.38252035E+00
  38   38   38     I    53  --   2.93175448E+02  5.19036482E+01  6.21103463E-01  7.37007996E+00
  39   39   39     I    53  --   2.86573059E+02  5.25411774E+01  1.08056329E+00  7.38844507E+00
  40   40   40     I    53  --   2.80179267E+02  5.16852571E+01  2.04580950E-01  7.38208615E+00
  41   41   41     I    53  --   2.86222762E+02  5.19612141E+01 -1.00853733E+00  7.37190631E+00
  42   42   42     I    53  --   2.86120321E+02  5.16902897E+01  1.99719496E-01  7.38367507E+00
------------------------------------------------------------------------------------------------
  Sum                            9.28839268E+03  1.83241882E+03 -1.78511095E-11  4.08000001E+02
```

critic2 took 22.7 s, reading the grids included, with 16 threads (Intel(R) Xeon(R) Processor).

The basins hold 408.000 of the cell's 408 valence electrons, and fill 1376.40 of its 1376.40 Å³. An atom's charge is the valence count that the calculation gives it, less the electrons N in its basin. Its radius is that of a sphere of the basin's volume.

| Site | Atoms | Fractional position | Valence | N | Charge (e) | Volume (Å³) | Radius (Å) |
| --- | --- | --- | --- | --- | --- | --- | --- |
| Na | 1 | 0.171 0.283 0.978 | 7 | 6.159 | +0.841 | 10.67 | 1.37 |
| Zn1 | 1 | 0.352 0.941 0.809 | 12 | 11.210 | +0.790 | 15.81 | 1.56 |
| Zn2 | 1 | 0.133 0.562 0.689 | 12 | 11.210 | +0.790 | 15.51 | 1.55 |
| Zn3 | 1 | 0.013 0.619 0.151 | 12 | 11.212 | +0.788 | 15.67 | 1.55 |
| Zn4 | 1 | 0.799 0.213 0.048 | 12 | 11.209 | +0.791 | 15.77 | 1.56 |
| Zn5 | 1 | 0.681 0.275 0.481 | 12 | 11.215 | +0.785 | 15.69 | 1.55 |
| Zn6 | 1 | 0.460 0.887 0.371 | 12 | 11.213 | +0.787 | 15.86 | 1.56 |
| Cu1 | 1 | 0.210 0.880 0.124 | 11 | 10.618 | +0.382 | 17.05 | 1.60 |
| Cu2 | 1 | 0.104 0.944 0.562 | 11 | 10.623 | +0.377 | 16.84 | 1.59 |
| Cu3 | 1 | 0.505 0.616 0.640 | 11 | 10.623 | +0.377 | 16.71 | 1.59 |
| Cu4 | 1 | 0.634 0.556 0.208 | 11 | 10.618 | +0.382 | 16.78 | 1.59 |
| Cu5 | 1 | 0.298 0.212 0.541 | 11 | 10.618 | +0.382 | 16.98 | 1.59 |
| Cu6 | 1 | 0.847 0.949 0.315 | 11 | 10.618 | +0.382 | 16.78 | 1.59 |
| Ag1 | 1 | 0.876 0.548 0.457 | 19 | 18.680 | +0.320 | 24.92 | 1.81 |
| Ag2 | 1 | 0.764 0.605 0.897 | 19 | 18.686 | +0.314 | 25.32 | 1.82 |
| Ag3 | 1 | 0.546 0.230 0.781 | 19 | 18.681 | +0.319 | 24.83 | 1.81 |
| Ag4 | 1 | 0.431 0.277 0.241 | 19 | 18.687 | +0.313 | 24.90 | 1.81 |
| Ag5 | 1 | 0.972 0.882 0.869 | 19 | 18.676 | +0.324 | 25.00 | 1.81 |
| I1 | 1 | 0.474 0.817 0.190 | 7 | 7.389 | -0.389 | 43.14 | 2.18 |
| I2 | 1 | 0.252 0.810 0.945 | 7 | 7.376 | -0.376 | 42.23 | 2.16 |
| I3 | 1 | 0.828 0.770 0.006 | 7 | 7.355 | -0.355 | 42.62 | 2.17 |
| I4 | 1 | 0.637 0.475 0.034 | 7 | 7.376 | -0.376 | 42.88 | 2.17 |
| I5 | 1 | 0.582 0.769 0.728 | 7 | 7.374 | -0.374 | 42.95 | 2.17 |
| I6 | 1 | 0.001 0.436 0.793 | 7 | 7.484 | -0.484 | 47.21 | 2.24 |
| I7 | 1 | 0.380 0.510 0.773 | 7 | 7.368 | -0.368 | 43.31 | 2.18 |
| I8 | 1 | 0.743 0.420 0.589 | 7 | 7.369 | -0.369 | 42.16 | 2.16 |
| I9 | 1 | 0.167 0.476 0.515 | 7 | 7.375 | -0.375 | 43.00 | 2.17 |
| I10 | 1 | 0.902 0.476 0.263 | 7 | 7.378 | -0.378 | 43.14 | 2.18 |
| I11 | 1 | 0.508 0.445 0.335 | 7 | 7.365 | -0.365 | 42.01 | 2.16 |
| I12 | 1 | 0.292 0.147 0.363 | 7 | 7.371 | -0.371 | 42.34 | 2.16 |
| I13 | 1 | 0.255 0.460 0.076 | 7 | 7.490 | -0.490 | 48.42 | 2.26 |
| I14 | 1 | 0.676 0.082 0.159 | 7 | 7.370 | -0.370 | 42.91 | 2.17 |
| I15 | 1 | 0.055 0.136 0.128 | 7 | 7.492 | -0.492 | 46.96 | 2.24 |
| I16 | 1 | 0.444 0.070 0.912 | 7 | 7.482 | -0.482 | 48.58 | 2.26 |
| I17 | 1 | 0.824 0.168 0.860 | 7 | 7.379 | -0.379 | 44.34 | 2.20 |
| I18 | 1 | 0.564 0.139 0.595 | 7 | 7.370 | -0.370 | 42.20 | 2.16 |
| I19 | 1 | 0.167 0.096 0.661 | 7 | 7.383 | -0.383 | 42.66 | 2.17 |
| I20 | 1 | 0.970 0.824 0.672 | 7 | 7.370 | -0.370 | 43.44 | 2.18 |
| I21 | 1 | 0.921 0.096 0.412 | 7 | 7.388 | -0.388 | 42.47 | 2.16 |
| I22 | 1 | 0.332 0.764 0.489 | 7 | 7.382 | -0.382 | 41.52 | 2.15 |
| I23 | 1 | 0.718 0.832 0.436 | 7 | 7.372 | -0.372 | 42.41 | 2.16 |
| I24 | 1 | 0.087 0.765 0.252 | 7 | 7.384 | -0.384 | 42.40 | 2.16 |

For an error bar the charges were found again in r²SCAN with lighter settings: 500 eV, a 2×1×1 mesh, a grid of 144×160×192 points and no rVV10.

```
* Integrated atomic properties
# Integrable properties 1 to 4
# Id   cp   ncp   Name  Z   mult     Volume            Pop             Lap          electrons
  1    1    1      Na   11  --   7.22150731E+01  1.02322075E+01 -5.81086990E-01  6.15840304E+00
  2    2    2      Cu   29  --   1.14722833E+02  2.90357306E+01  1.46404274E+00  1.06109384E+01
  3    3    3      Cu   29  --   1.13270157E+02  3.99023109E+01 -1.08514342E+00  1.06159768E+01
  4    4    4      Cu   29  --   1.12478217E+02  2.77668136E+01 -3.07502730E-01  1.06170265E+01
  5    5    5      Cu   29  --   1.12985390E+02  2.99651822E+01  8.55420189E-01  1.06121541E+01
  6    6    6      Cu   29  --   1.14315221E+02  3.20758151E+01 -4.41195792E-01  1.06115273E+01
  7    7    7      Cu   29  --   1.12911904E+02  2.79510715E+01  1.79893660E+00  1.06122614E+01
  8    8    8      Zn   30  --   1.06378201E+02  2.79131407E+01 -3.57000932E+00  1.12054627E+01
  9    9    9      Zn   30  --   1.04484616E+02  2.89413932E+01  4.85694186E-01  1.12054570E+01
  10   10   10     Zn   30  --   1.05441480E+02  3.57123627E+01 -3.99630111E-01  1.12078091E+01
  11   11   11     Zn   30  --   1.06180569E+02  3.60040186E+01 -2.16147174E-01  1.12039892E+01
  12   12   12     Zn   30  --   1.05688794E+02  3.13969686E+01  7.63619634E-01  1.12110168E+01
  13   13   13     Zn   30  --   1.06731388E+02  3.36934015E+01 -7.95716647E-01  1.12072436E+01
  14   14   14     Ag   47  --   1.67931874E+02  4.66850244E+01  2.42401402E+00  1.86746216E+01
  15   15   15     Ag   47  --   1.70518450E+02  4.62117093E+01 -1.62037385E-02  1.86805543E+01
  16   16   16     Ag   47  --   1.67458195E+02  4.51880775E+01  3.68793052E+00  1.86760341E+01
  17   17   17     Ag   47  --   1.67874218E+02  4.53663068E+01 -3.74884623E-02  1.86828611E+01
  18   18   18     Ag   47  --   1.68515339E+02  6.39801112E+01  2.18491071E+00  1.86718294E+01
  19   19   19     I    53  --   2.91373503E+02  5.13468272E+01  1.83454129E-01  7.39475347E+00
  20   20   20     I    53  --   2.85145642E+02  5.11993337E+01  5.44476875E+00  7.38111547E+00
  21   21   21     I    53  --   2.87774297E+02  5.28321691E+01  1.86868673E-01  7.35750284E+00
  22   22   22     I    53  --   2.89635874E+02  5.15923403E+01  2.88590922E+00  7.38015103E+00
  23   23   23     I    53  --   2.90022313E+02  5.38587750E+01  6.00933839E+00  7.37806785E+00
  24   24   24     I    53  --   3.18685450E+02  5.27832155E+01 -2.62268431E+00  7.48738932E+00
  25   25   25     I    53  --   2.92411242E+02  5.12997015E+01 -4.63706993E-02  7.37122768E+00
  26   26   26     I    53  --   2.84695406E+02  5.47646793E+01 -2.44482407E+00  7.37316802E+00
  27   27   27     I    53  --   2.90333977E+02  5.69671622E+01  2.07827624E+00  7.37922433E+00
  28   28   28     I    53  --   2.91266343E+02  5.17364800E+01 -7.63494620E-01  7.38244982E+00
  29   29   29     I    53  --   2.83621324E+02  5.14238718E+01  1.41761080E+00  7.36729432E+00
  30   30   30     I    53  --   2.85980911E+02  5.14571931E+01 -9.89656977E-01  7.37536191E+00
  31   31   31     I    53  --   3.26780196E+02  5.14037402E+01 -5.14109156E+00  7.49216683E+00
  32   32   32     I    53  --   2.89761821E+02  5.12497381E+01 -7.57384362E-01  7.37488176E+00
  33   33   33     I    53  --   3.17031329E+02  5.15879418E+01 -4.73725437E-01  7.49411468E+00
  34   34   34     I    53  --   3.27934928E+02  7.29350725E+01  9.54423238E-01  7.48430378E+00
  35   35   35     I    53  --   2.99395504E+02  5.19005033E+01  1.46719702E+00  7.38245815E+00
  36   36   36     I    53  --   2.84943534E+02  5.15412500E+01 -4.39120233E-01  7.37427890E+00
  37   37   37     I    53  --   2.88083828E+02  5.22183862E+01  3.84570629E-01  7.38730472E+00
  38   38   38     I    53  --   2.93426652E+02  5.21391029E+01 -9.31183195E+00  7.37442401E+00
  39   39   39     I    53  --   2.86774157E+02  5.18030486E+01  7.06811114E-01  7.39271614E+00
  40   40   40     I    53  --   2.80392478E+02  6.20182135E+01 -5.32089897E+00  7.38702684E+00
  41   41   41     I    53  --   2.86410168E+02  5.13743284E+01 -1.07213544E-01  7.37538642E+00
  42   42   42     I    53  --   2.86409886E+02  5.12071091E+01  4.84624299E-01  7.38806328E+00
------------------------------------------------------------------------------------------------
  Sum                            9.28839268E+03  1.92066183E+03 -1.16926469E-11  4.07999998E+02
```

critic2 took 9.2 s, reading the grids included, with 16 threads (Intel(R) Xeon(R) Processor).

Then they were found with those settings in the hybrid HSE06.

```
       N       E                     dE             d eps       ncg     rms          rms(c)
DAV:   1    -0.977160882738E+02   -0.97716E+02   -0.57102E+00  1740   0.248E+01    0.208E+00
DAV:   2    -0.979142492724E+02   -0.19816E+00   -0.23295E+00  1530   0.703E+00    0.261E+00
DAV:   3    -0.978969968947E+02    0.17252E-01   -0.20848E-01  1740   0.339E+00    0.231E+00
DAV:   4    -0.978939840137E+02    0.30129E-02   -0.90166E-02  1740   0.144E+00    0.181E+00
DAV:   5    -0.978921450605E+02    0.18390E-02   -0.78526E-03  1110   0.557E-01    0.127E+00
DAV:   6    -0.978905449513E+02    0.16001E-02   -0.15431E-03   720   0.290E-01    0.912E-01
DAV:   7    -0.978898207294E+02    0.72422E-03   -0.14478E-03   660   0.157E-01    0.645E-01
DAV:   8    -0.978894691692E+02    0.35156E-03   -0.59789E-04   660   0.160E-01    0.488E-01
DAV:   9    -0.978892950380E+02    0.17413E-03   -0.48713E-04   660   0.113E-01    0.363E-01
DAV:  10    -0.978892278359E+02    0.67202E-04   -0.39201E-04   660   0.121E-01    0.268E-01
DAV:  11    -0.978892102383E+02    0.17598E-04   -0.31379E-04   660   0.977E-02    0.196E-01
DAV:  12    -0.978892161119E+02   -0.58736E-05   -0.23848E-04   660   0.952E-02    0.144E-01
DAV:  13    -0.978892296485E+02   -0.13537E-04   -0.18116E-04   660   0.766E-02    0.105E-01
DAV:  14    -0.978892441567E+02   -0.14508E-04   -0.12978E-04   660   0.725E-02
   1 F= -.97889244E+02 E0= -.97889244E+02  d E =-.357425E-71
```

```
* Integrated atomic properties
# Integrable properties 1 to 4
# Id   cp   ncp   Name  Z   mult     Volume            Pop             Lap          electrons
  1    1    1      Na   11  --   7.28363157E+01  1.02383310E+01 -7.83714008E-01  6.16420911E+00
  2    2    2      Cu   29  --   1.13798922E+02  2.90491862E+01  1.73137274E+00  1.06244252E+01
  3    3    3      Cu   29  --   1.12406120E+02  3.99153974E+01 -9.76019274E-01  1.06292529E+01
  4    4    4      Cu   29  --   1.11664780E+02  2.77815450E+01 -2.32845464E-01  1.06317013E+01
  5    5    5      Cu   29  --   1.12185171E+02  2.99799670E+01  6.99213825E-01  1.06269322E+01
  6    6    6      Cu   29  --   1.13423480E+02  3.20901782E+01 -4.28078306E-01  1.06258687E+01
  7    7    7      Cu   29  --   1.12066862E+02  2.79649073E+01  1.49900630E+00  1.06260266E+01
  8    8    8      Zn   30  --   1.04992479E+02  2.78839494E+01 -3.09347892E+00  1.11765925E+01
  9    9    9      Zn   30  --   1.03294836E+02  2.89148910E+01  4.35003452E-01  1.11792622E+01
  10   10   10     Zn   30  --   1.04185965E+02  3.56853653E+01 -4.61140262E-01  1.11813456E+01
  11   11   11     Zn   30  --   1.04896349E+02  3.59766168E+01 -1.97825759E-02  1.11771144E+01
  12   12   12     Zn   30  --   1.04300537E+02  3.13665117E+01  7.59442834E-01  1.11809619E+01
  13   13   13     Zn   30  --   1.05262614E+02  3.36611575E+01 -1.30881171E+00  1.11754168E+01
  14   14   14     Ag   47  --   1.67513113E+02  4.66881493E+01  2.14581713E+00  1.86774843E+01
  15   15   15     Ag   47  --   1.70062030E+02  4.62157721E+01  7.12890762E-02  1.86844502E+01
  16   16   16     Ag   47  --   1.67131617E+02  4.51928811E+01  3.64289768E+00  1.86805801E+01
  17   17   17     Ag   47  --   1.67465989E+02  4.53706192E+01  3.17639693E-02  1.86869068E+01
  18   18   18     Ag   47  --   1.68119459E+02  6.39840668E+01  1.81432054E+00  1.86755464E+01
  19   19   19     I    53  --   2.92200167E+02  5.13495439E+01  3.19480817E-01  7.39748326E+00
  20   20   20     I    53  --   2.85773266E+02  5.12021090E+01  4.99478553E+00  7.38392527E+00
  21   21   21     I    53  --   2.88180540E+02  5.28349653E+01  4.77587070E-01  7.36036827E+00
  22   22   22     I    53  --   2.90272138E+02  5.15950822E+01  2.93118299E+00  7.38290548E+00
  23   23   23     I    53  --   2.90618455E+02  5.38617928E+01  5.63646479E+00  7.38104691E+00
  24   24   24     I    53  --   3.18937234E+02  5.27849733E+01 -2.56174626E+00  7.48936876E+00
  25   25   25     I    53  --   2.93041287E+02  5.13020258E+01 -8.88842927E-02  7.37369126E+00
  26   26   26     I    53  --   2.85378119E+02  5.47676315E+01 -2.07587425E+00  7.37603675E+00
  27   27   27     I    53  --   2.91011969E+02  5.69704129E+01  1.76603109E+00  7.38237299E+00
  28   28   28     I    53  --   2.91839688E+02  5.17386996E+01 -6.78053696E-01  7.38468474E+00
  29   29   29     I    53  --   2.84195768E+02  5.14261008E+01  1.57354451E+00  7.36950136E+00
  30   30   30     I    53  --   2.86571569E+02  5.14595738E+01 -5.95111558E-01  7.37761273E+00
  31   31   31     I    53  --   3.27092070E+02  5.14056622E+01 -4.90465644E+00  7.49441669E+00
  32   32   32     I    53  --   2.90349277E+02  5.12524005E+01 -6.98205250E-01  7.37753844E+00
  33   33   33     I    53  --   3.17492968E+02  5.15897232E+01 -6.03533837E-01  7.49602348E+00
  34   34   34     I    53  --   3.28238928E+02  7.29370071E+01  8.00553435E-01  7.48650013E+00
  35   35   35     I    53  --   2.99789489E+02  5.19032067E+01  9.33044860E-01  7.38524406E+00
  36   36   36     I    53  --   2.85553479E+02  5.15435986E+01 -4.16513723E-01  7.37662626E+00
  37   37   37     I    53  --   2.88982015E+02  5.22209727E+01  2.19188974E-01  7.38991706E+00
  38   38   38     I    53  --   2.94111159E+02  5.21416688E+01 -8.87363184E+00  7.37702881E+00
  39   39   39     I    53  --   2.87625026E+02  5.18059156E+01  4.96783250E-01  7.39544977E+00
  40   40   40     I    53  --   2.81195749E+02  6.20206291E+01 -4.73453633E+00  7.38928075E+00
  41   41   41     I    53  --   2.87048390E+02  5.13769216E+01  2.79253112E-01  7.37791938E+00
  42   42   42     I    53  --   2.87287293E+02  5.12100563E+01  2.76590028E-01  7.39097822E+00
------------------------------------------------------------------------------------------------
  Sum                            9.28839268E+03  1.92066017E+03 -3.23774896E-11  4.07999998E+02
```

The error bar is the root of the sum of the squares of the two changes in each element's mean. It covers the settings and the choice between these two functionals, and not the choice of how to divide space.

| Element | First run (e) | Lighter settings (e) | HSE06 (e) | ± |
| --- | --- | --- | --- | --- |
| Na | +0.841 | +0.842 | +0.836 | 0.006 |
| Zn | +0.788 | +0.793 | +0.822 | 0.029 |
| Cu | +0.380 | +0.387 | +0.373 | 0.015 |
| Ag | +0.318 | +0.323 | +0.319 | 0.006 |
| I | -0.393 | -0.397 | -0.400 | 0.005 |

Hirshfeld's rule divides space otherwise. It shares the density at each point among the atoms in proportion to their free, neutral densities, and usually gives smaller charges. Here it was applied to the smooth valence density of the first run.

```
* Integrated atomic properties
# Integrable properties 1 to 4
# Id   cp   ncp   Name  Z   mult     Volume            Pop             Lap          electrons
  1    1    1      Na   11  --   1.99847638E+02  1.09209935E+01  1.11305145E+00  6.85536548E+00
  2    2    2      Cu   29  --   1.43137110E+02  3.00260935E+01 -3.29876723E-01  1.09161897E+01
  3    3    3      Cu   29  --   1.42082654E+02  3.00183739E+01 -3.24354599E-01  1.09223836E+01
  4    4    4      Cu   29  --   1.40981513E+02  2.88714044E+01 -3.39145626E-01  1.09229697E+01
  5    5    5      Cu   29  --   1.41893373E+02  2.96696795E+01 -3.32002284E-01  1.09196397E+01
  6    6    6      Cu   29  --   1.42719917E+02  2.83154883E+01 -3.17542672E-01  1.09202319E+01
  7    7    7      Cu   29  --   1.41606676E+02  2.78581377E+01 -3.06225974E-01  1.09194848E+01
  8    8    8      Zn   30  --   1.51811289E+02  2.92754578E+01  1.03977957E-01  1.17436209E+01
  9    9    9      Zn   30  --   1.49969570E+02  2.94805145E+01  8.84829968E-02  1.17482789E+01
  10   10   10     Zn   30  --   1.51108602E+02  2.98983250E+01  8.30088766E-02  1.17485658E+01
  11   11   11     Zn   30  --   1.52435024E+02  2.91549926E+01  9.19749649E-02  1.17463471E+01
  12   12   12     Zn   30  --   1.51227385E+02  2.87617816E+01  1.11392004E-01  1.17509669E+01
  13   13   13     Zn   30  --   1.51558383E+02  3.14790136E+01  1.07934538E-01  1.17463483E+01
  14   14   14     Ag   47  --   1.92238503E+02  4.68822368E+01 -2.78136532E-01  1.88792788E+01
  15   15   15     Ag   47  --   1.93285485E+02  4.53448013E+01 -3.16076715E-01  1.88735780E+01
  16   16   16     Ag   47  --   1.92762183E+02  4.53568664E+01 -3.01069529E-01  1.88770503E+01
  17   17   17     Ag   47  --   1.91334945E+02  4.59887554E+01 -3.17617129E-01  1.88784654E+01
  18   18   18     Ag   47  --   1.93741542E+02  4.54915058E+01 -2.74776401E-01  1.88776373E+01
  19   19   19     I    53  --   2.64494672E+02  5.18004982E+01  1.06129384E-01  7.10194365E+00
  20   20   20     I    53  --   2.59378745E+02  5.15424153E+01  1.11422099E-01  7.11185685E+00
  21   21   21     I    53  --   2.63341915E+02  5.22690942E+01  1.18625310E-01  7.11732686E+00
  22   22   22     I    53  --   2.62757059E+02  5.16377727E+01  1.03770836E-01  7.10967589E+00
  23   23   23     I    53  --   2.65645532E+02  5.14529834E+01  1.14590429E-01  7.11400651E+00
  24   24   24     I    53  --   2.74620039E+02  5.18585218E+01 -1.47428568E-01  7.14915623E+00
  25   25   25     I    53  --   2.65640336E+02  5.14065133E+01  1.20126893E-01  7.10037090E+00
  26   26   26     I    53  --   2.59820766E+02  5.14137307E+01  1.25066329E-01  7.10868958E+00
  27   27   27     I    53  --   2.65595667E+02  5.14109634E+01  1.05552558E-01  7.11265212E+00
  28   28   28     I    53  --   2.64430013E+02  5.15499779E+01  1.12621754E-01  7.11109601E+00
  29   29   29     I    53  --   2.59943928E+02  5.13648043E+01  1.47822006E-01  7.10987554E+00
  30   30   30     I    53  --   2.60568945E+02  5.16477450E+01  1.14357470E-01  7.10660485E+00
  31   31   31     I    53  --   2.81155695E+02  5.15205070E+01 -1.69150764E-01  7.15047228E+00
  32   32   32     I    53  --   2.63616007E+02  5.15070883E+01  1.23761942E-01  7.10852761E+00
  33   33   33     I    53  --   2.71696586E+02  5.22373771E+01 -1.28859764E-01  7.13420397E+00
  34   34   34     I    53  --   2.82327824E+02  5.23132429E+01 -1.63958943E-01  7.14621060E+00
  35   35   35     I    53  --   2.70943863E+02  5.13910773E+01  5.36250967E-02  7.12511500E+00
  36   36   36     I    53  --   2.60437389E+02  5.15418863E+01  1.35273802E-01  7.11200463E+00
  37   37   37     I    53  --   2.61523909E+02  5.14384687E+01  1.22838149E-01  7.09553519E+00
  38   38   38     I    53  --   2.67552014E+02  5.16215228E+01  1.19313194E-01  7.10736038E+00
  39   39   39     I    53  --   2.61069345E+02  5.22399715E+01  1.08298051E-01  7.10510367E+00
  40   40   40     I    53  --   2.55792184E+02  5.13865308E+01  1.55701353E-01  7.10221049E+00
  41   41   41     I    53  --   2.61436590E+02  5.16825958E+01  1.24210377E-01  7.11279388E+00
  42   42   42     I    53  --   2.60861867E+02  5.13891144E+01  1.23292397E-01  7.10080564E+00
------------------------------------------------------------------------------------------------
  Sum                            9.28839268E+03  1.83241882E+03  1.84624038E-10  4.08000001E+02
```

critic2 took 45.8 s, reading the grids included, with 16 threads (Intel(R) Xeon(R) Processor).

| Element | Valence | Mean N | Hirshfeld charge (e) | Bader charge (e) |
| --- | --- | --- | --- | --- |
| Na | 7 | 6.855 | +0.145 | +0.841 |
| Zn | 12 | 11.747 | +0.253 | +0.788 |
| Cu | 11 | 10.920 | +0.080 | +0.380 |
| Ag | 19 | 18.877 | +0.123 | +0.318 |
| I | 7 | 7.115 | -0.115 | -0.393 |

The nominal charges are oxidation states that were assumed with the composition, and not calculated, so they need not be this structure's. Against them the mean Bader charges are Na +0.84 for +1 (84%), Zn +0.79 for +2 (39%), Cu +0.38 for +1 (38%), Ag +0.32 for +1 (32%) and I -0.39 for -1 (39%).

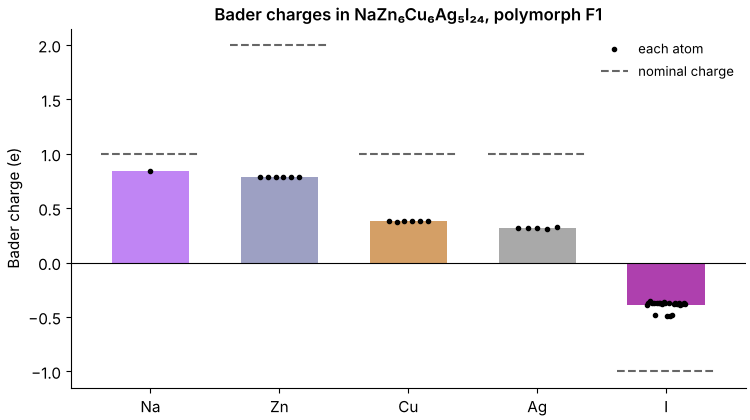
Ordering F1-615 (P1). The Bader charge of each atom (dots) and each element's mean (bars), with the assumed nominal charges (dashed).

Neighbours are pairs with no third atom in the sphere that they span, and within 1.2 times either atom's nearest distance, with each distance scaled by the two covalent radii. A contact with under a fifth of the density of the densest one between the same elements is left out, as is one whose line dips twice. Along each pair's straight line the density of all electrons was interpolated, and its least value found. That lies close to the bond critical point of an unbent bond. It is low where closed shells touch, and higher where electrons are shared. Its place divides the distance into two radii.

| Pair | Distance (Å) | In the cell | Least density (e/Å³) | First radius (Å) | Second radius (Å) |
| --- | --- | --- | --- | --- | --- |
| Zn2–I6 | 2.602 | 1 | 0.389 | 1.12 | 1.48 |
| Zn5–I11 | 2.603 | 1 | 0.392 | 1.12 | 1.48 |
| Zn3–I3 | 2.605 | 1 | 0.390 | 1.12 | 1.48 |
| Zn4–I15 | 2.608 | 1 | 0.387 | 1.12 | 1.49 |
| Zn2–I7 | 2.611 | 1 | 0.387 | 1.12 | 1.49 |
| Zn1–I16 | 2.613 | 1 | 0.382 | 1.12 | 1.49 |
| Zn3–I13 | 2.613 | 1 | 0.382 | 1.12 | 1.49 |
| Zn4–I14 | 2.616 | 1 | 0.383 | 1.12 | 1.49 |
| Zn6–I23 | 2.617 | 1 | 0.382 | 1.13 | 1.49 |
| Zn2–I20 | 2.624 | 1 | 0.378 | 1.13 | 1.50 |
| Zn5–I18 | 2.624 | 1 | 0.377 | 1.13 | 1.50 |
| Zn1–I5 | 2.625 | 1 | 0.377 | 1.13 | 1.50 |
| Zn4–I17 | 2.625 | 1 | 0.376 | 1.13 | 1.50 |
| Zn3–I10 | 2.626 | 1 | 0.375 | 1.13 | 1.50 |
| Zn3–I24 | 2.627 | 1 | 0.376 | 1.13 | 1.50 |
| Zn5–I8 | 2.627 | 1 | 0.376 | 1.13 | 1.50 |
| Zn2–I9 | 2.628 | 1 | 0.374 | 1.13 | 1.50 |
| Zn6–I22 | 2.635 | 1 | 0.371 | 1.13 | 1.50 |
| Zn6–I12 | 2.635 | 1 | 0.370 | 1.13 | 1.50 |
| Zn1–I19 | 2.638 | 1 | 0.369 | 1.13 | 1.50 |
| Zn1–I2 | 2.638 | 1 | 0.367 | 1.13 | 1.50 |
| Zn5–I21 | 2.638 | 1 | 0.369 | 1.13 | 1.50 |
| Zn4–I4 | 2.639 | 1 | 0.367 | 1.13 | 1.50 |
| Zn6–I1 | 2.640 | 1 | 0.368 | 1.14 | 1.50 |
| Cu3–I22 | 2.594 | 1 | 0.373 | 1.12 | 1.48 |
| Cu1–I15 | 2.596 | 1 | 0.371 | 1.12 | 1.48 |
| Cu4–I10 | 2.596 | 1 | 0.372 | 1.12 | 1.48 |
| Cu5–I18 | 2.598 | 1 | 0.370 | 1.12 | 1.48 |
| Cu2–I22 | 2.600 | 1 | 0.370 | 1.12 | 1.48 |
| Cu3–I7 | 2.601 | 1 | 0.369 | 1.12 | 1.48 |
| Cu4–I11 | 2.602 | 1 | 0.367 | 1.12 | 1.48 |
| Cu6–I14 | 2.602 | 1 | 0.368 | 1.12 | 1.48 |
| Cu1–I2 | 2.607 | 1 | 0.363 | 1.12 | 1.49 |
| Cu3–I5 | 2.610 | 1 | 0.363 | 1.12 | 1.49 |
| Cu5–I19 | 2.610 | 1 | 0.363 | 1.12 | 1.49 |
| Cu2–I20 | 2.611 | 1 | 0.363 | 1.12 | 1.49 |
| Cu2–I19 | 2.611 | 1 | 0.363 | 1.12 | 1.49 |
| Cu6–I23 | 2.614 | 1 | 0.359 | 1.12 | 1.49 |
| Cu3–I8 | 2.617 | 1 | 0.357 | 1.13 | 1.49 |
| Cu4–I1 | 2.618 | 1 | 0.357 | 1.13 | 1.49 |
| Cu1–I24 | 2.621 | 1 | 0.356 | 1.13 | 1.49 |
| Cu5–I9 | 2.621 | 1 | 0.356 | 1.13 | 1.49 |
| Cu4–I4 | 2.622 | 1 | 0.354 | 1.13 | 1.49 |
| Cu6–I21 | 2.622 | 1 | 0.355 | 1.13 | 1.49 |
| Cu5–I12 | 2.626 | 1 | 0.352 | 1.13 | 1.50 |
| Cu6–I24 | 2.627 | 1 | 0.353 | 1.13 | 1.50 |
| Cu2–I21 | 2.639 | 1 | 0.344 | 1.13 | 1.50 |
| Cu1–I1 | 2.645 | 1 | 0.340 | 1.14 | 1.51 |
| Ag4–I12 | 2.797 | 1 | 0.325 | 1.29 | 1.51 |
| Ag1–I8 | 2.806 | 1 | 0.320 | 1.29 | 1.52 |
| Ag2–I4 | 2.808 | 1 | 0.317 | 1.29 | 1.52 |
| Ag3–I7 | 2.812 | 1 | 0.316 | 1.29 | 1.52 |
| Ag5–I3 | 2.812 | 1 | 0.315 | 1.29 | 1.52 |
| Ag3–I18 | 2.813 | 1 | 0.315 | 1.29 | 1.52 |
| Ag4–I11 | 2.813 | 1 | 0.315 | 1.29 | 1.52 |
| Ag2–I6 | 2.817 | 1 | 0.310 | 1.30 | 1.52 |
| Ag5–I2 | 2.817 | 1 | 0.312 | 1.30 | 1.52 |
| Ag4–I14 | 2.819 | 1 | 0.311 | 1.30 | 1.52 |
| Ag2–I3 | 2.821 | 1 | 0.310 | 1.30 | 1.52 |
| Ag3–I16 | 2.822 | 1 | 0.308 | 1.30 | 1.52 |
| Ag1–I23 | 2.828 | 1 | 0.305 | 1.30 | 1.53 |
| Ag1–I10 | 2.830 | 1 | 0.305 | 1.30 | 1.53 |
| Ag5–I20 | 2.830 | 1 | 0.305 | 1.30 | 1.53 |
| Ag4–I13 | 2.841 | 1 | 0.298 | 1.31 | 1.53 |
| Ag1–I9 | 2.843 | 1 | 0.298 | 1.31 | 1.54 |
| Ag2–I5 | 2.849 | 1 | 0.295 | 1.31 | 1.54 |
| Ag3–I17 | 2.852 | 1 | 0.292 | 1.31 | 1.54 |
| Ag5–I17 | 2.857 | 1 | 0.290 | 1.31 | 1.54 |
| Na–I6 | 2.945 | 1 | 0.106 | 1.12 | 1.83 |
| Na–I15 | 2.956 | 1 | 0.105 | 1.12 | 1.83 |
| Na–I13 | 2.968 | 1 | 0.102 | 1.13 | 1.84 |
| Na–I16 | 2.985 | 1 | 0.098 | 1.13 | 1.85 |

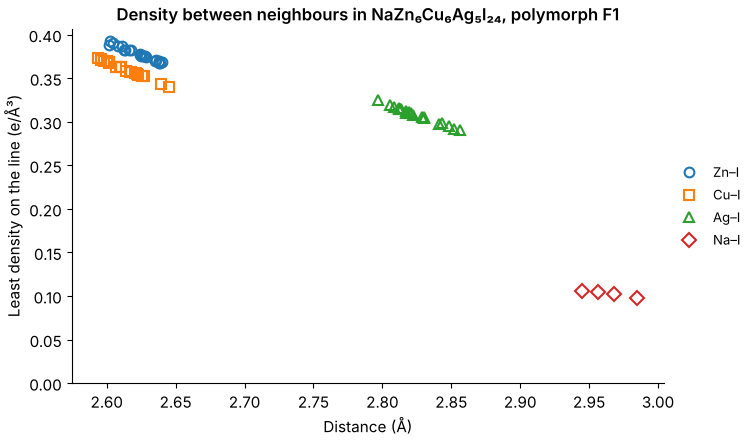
Ordering F1-615 (P1). The least electron density on the straight line between each pair of neighbours, against their distance.

This is the density in e/Å³ along the densest contact of each pair of elements, against the share of the way from the first atom to the second.

| Share | Zn–I, 2.60 Å | Cu–I, 2.59 Å | Ag–I, 2.80 Å | Na–I, 2.94 Å |
| --- | --- | --- | --- | --- |
| 0.15 | 20.6 | 20.3 | 15.9 | 5.56 |
| 0.20 | 6.51 | 6.9 | 8.15 | 1.75 |
| 0.25 | 2.19 | 2.42 | 3.42 | 0.567 |
| 0.30 | 0.917 | 1.01 | 1.45 | 0.213 |
| 0.35 | 0.521 | 0.541 | 0.689 | 0.116 |
| 0.40 | 0.406 | 0.393 | 0.408 | 0.11 |
| 0.45 | 0.398 | 0.378 | 0.328 | 0.145 |
| 0.50 | 0.452 | 0.431 | 0.343 | 0.21 |
| 0.55 | 0.554 | 0.537 | 0.42 | 0.311 |
| 0.60 | 0.716 | 0.71 | 0.563 | 0.462 |
| 0.65 | 0.98 | 0.99 | 0.793 | 0.686 |
| 0.70 | 1.56 | 1.59 | 1.22 | 1.05 |
| 0.75 | 3.42 | 3.49 | 2.45 | 1.98 |
| 0.80 | 10.1 | 10.2 | 7.19 | 5.6 |
| 0.85 | 27.7 | 27.9 | 22.8 | 19.3 |

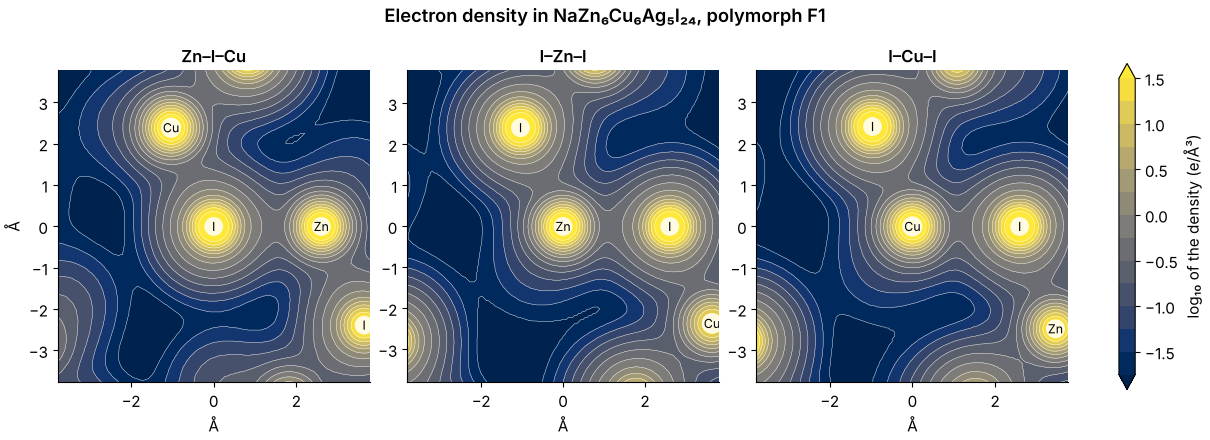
Ordering F1-615 (P1). The density of all electrons in planes through Zn–I–Cu, I–Zn–I and I–Cu–I, with contours a quarter of a decade apart. Atoms within 0.35 Å of a plane are labelled.

The electron localisation function, ELF, is near 1 where electrons pair, 0.5 in a uniform gas, and near 0 between closed shells. It was found from the smooth valence orbitals on a grid of 64×70×84 points, so it is only qualitative near a nucleus, and means nothing inside the cores. These are its values along the same lines.

| Share | Zn–I | Cu–I | Ag–I | Na–I |
| --- | --- | --- | --- | --- |
| 0.25 | 0.13 | 0.16 | 0.55 | 0.28 |
| 0.30 | 0.19 | 0.17 | 0.39 | 0.08 |
| 0.35 | 0.19 | 0.14 | 0.22 | 0.02 |
| 0.40 | 0.24 | 0.17 | 0.15 | 0.09 |
| 0.45 | 0.46 | 0.35 | 0.19 | 0.47 |
| 0.50 | 0.71 | 0.60 | 0.38 | 0.79 |
| 0.55 | 0.82 | 0.78 | 0.67 | 0.88 |
| 0.60 | 0.86 | 0.86 | 0.83 | 0.90 |
| 0.65 | 0.86 | 0.88 | 0.87 | 0.91 |
| 0.70 | 0.84 | 0.87 | 0.88 | 0.90 |
| 0.75 | 0.80 | 0.83 | 0.85 | 0.88 |

| Pair | Mean ELF where the density is least |
| --- | --- |
| Zn–I | 0.35 |
| Cu–I | 0.25 |
| Ag–I | 0.20 |
| Na–I | 0.04 |

Its maxima above 0.6 that lie over 0.45 Å from every nucleus mark bonding pairs, lone pairs, or the closed outer shell of an anion or a cation. One this close to a heavy atom can lie inside its core. In a void with almost no density the function is unreliable. Those over 0.5 Å beyond the nearest atom's covalent radius aren't listed. This is the highest beside each site.

| Nearest site | ELF | Fractional position | Distance (Å) | Next nearest | Its distance (Å) |
| --- | --- | --- | --- | --- | --- |
| I19 | 0.93 | 0.078 0.157 0.690 | 0.98 | Cu2 | 3.06 |
| I21 | 0.93 | 0.969 0.143 0.369 | 0.99 | Cu2 | 3.08 |
| I22 | 0.93 | 0.297 0.714 0.452 | 0.98 | Cu2 | 3.02 |
| I1 | 0.93 | 0.516 0.871 0.143 | 1.03 | Zn6 | 3.12 |
| I24 | 0.93 | 0.156 0.700 0.310 | 1.03 | Zn3 | 3.10 |
| I23 | 0.93 | 0.703 0.871 0.500 | 1.00 | Zn6 | 3.04 |
| I2 | 0.92 | 0.312 0.714 0.940 | 0.98 | Zn1 | 3.04 |
| I18 | 0.92 | 0.625 0.043 0.595 | 0.98 | Zn5 | 3.08 |
| I8 | 0.92 | 0.812 0.357 0.643 | 0.99 | Zn5 | 3.07 |
| I11 | 0.92 | 0.438 0.514 0.369 | 0.96 | Zn5 | 2.98 |
| I20 | 0.92 | 0.875 0.843 0.643 | 0.99 | Zn2 | 3.08 |
| I4 | 0.92 | 0.547 0.486 0.012 | 0.94 | Zn4 | 2.99 |
| I12 | 0.92 | 0.188 0.171 0.345 | 1.01 | Cu5 | 3.09 |
| I9 | 0.92 | 0.219 0.514 0.464 | 1.01 | Cu5 | 3.12 |
| I7 | 0.92 | 0.359 0.557 0.833 | 1.00 | Zn2 | 3.07 |
| I14 | 0.92 | 0.656 0.029 0.119 | 0.95 | Zn4 | 3.05 |
| I3 | 0.92 | 0.750 0.843 0.036 | 0.98 | Zn3 | 3.03 |
| I10 | 0.92 | 0.953 0.386 0.250 | 0.95 | Cu4 | 3.01 |
| I5 | 0.92 | 0.625 0.814 0.679 | 0.98 | Cu3 | 3.08 |
| I15 | 0.92 | 0.047 0.143 0.202 | 1.02 | Cu1 | 3.00 |
| I17 | 0.92 | 0.875 0.214 0.821 | 0.98 | Zn4 | 3.12 |
| I6 | 0.92 | 0.969 0.400 0.738 | 1.02 | Zn2 | 2.98 |
| I13 | 0.92 | 0.297 0.514 0.048 | 0.92 | Zn3 | 3.01 |
| I16 | 0.92 | 0.531 0.000 0.952 | 1.00 | I3 | 3.02 |
| Ag1 | 0.62 | 0.844 0.600 0.452 | 0.52 | I23 | 2.31 |
| Ag5 | 0.62 | 0.969 0.871 0.833 | 0.52 | I20 | 2.31 |
| Ag3 | 0.62 | 0.531 0.200 0.810 | 0.53 | I16 | 2.30 |
| Ag4 | 0.62 | 0.453 0.300 0.262 | 0.53 | I11 | 2.30 |
| Ag2 | 0.62 | 0.734 0.643 0.869 | 0.51 | I5 | 2.35 |

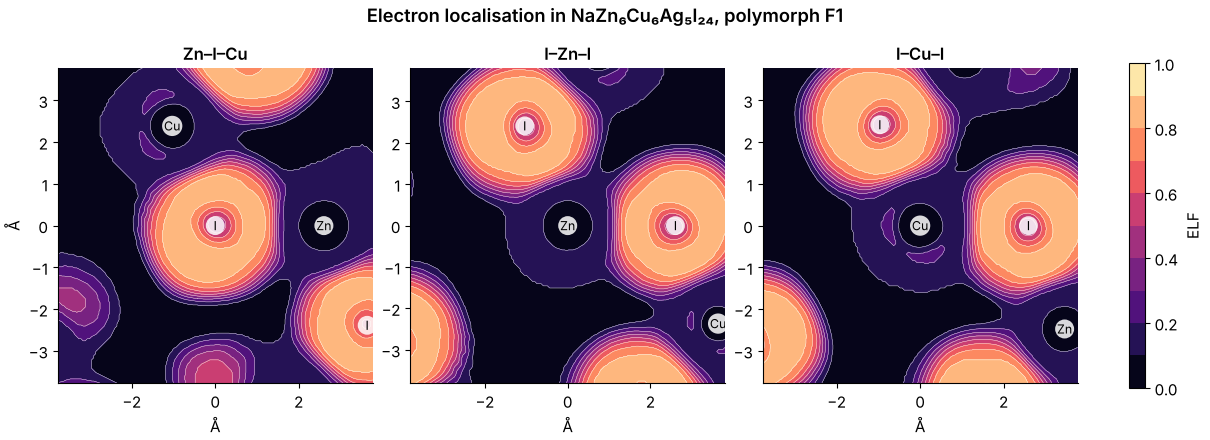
Ordering F1-615 (P1). The electron localisation function of the valence electrons in planes through Zn–I–Cu, I–Zn–I and I–Cu–I. Atoms within 0.35 Å of a plane are labelled, and values inside their cores mean nothing. Any specks or ragged edges where the density is low are numerical noise.

VASP averages an electron's electrostatic energy in the smooth density over a small sphere round each nucleus. Between atoms of one element, a lower energy tends to bind the core electrons more tightly. It isn't a core level, which also feels exchange and correlation, and the true shape of the atom's own shells inside its sphere. So calculated core levels can split by more or less. These are VASP's values in eV, with the atoms in order of atomic number.

```
 average (electrostatic) potential at core
       1 -51.0238       2 -60.4293       3 -60.4529       4 -60.4472       5 -60.4465
       6 -60.4545       7 -60.4340       8 -71.2299       9 -71.2273      10 -71.1930
      11 -71.2155      12 -71.2202      13 -71.2477      14 -95.7236      15 -95.7288
      16 -95.7021      17 -95.7157      18 -95.7047      19 -97.9459      20 -97.9049
      21 -97.8541      22 -97.9250      23 -97.8644      24 -97.6970      25 -97.9621
      26 -97.9436      27 -97.9020      28 -97.9155      29 -97.9002      30 -97.9479
      31 -97.6536      32 -97.9250      33 -97.7397      34 -97.6927      35 -97.8304
      36 -97.9139      37 -98.0140      38 -97.9559      39 -97.9326      40 -97.9775
      41 -97.9135      42 -97.9465
```

| Site | Energy at the core (eV) | Below the element's mean (eV) | Madelung potential of the Bader charges (V) | Of the nominal charges (V) |
| --- | --- | --- | --- | --- |
| Na | -51.024 | 0.00 | -5.01 | -7.12 |
| Zn1 | -71.230 | +0.01 | -5.66 | -14.34 |
| Zn2 | -71.227 | +0.01 | -5.63 | -14.21 |
| Zn3 | -71.193 | -0.03 | -5.65 | -14.36 |
| Zn4 | -71.216 | -0.01 | -5.63 | -14.30 |
| Zn5 | -71.220 | 0.00 | -5.64 | -14.33 |
| Zn6 | -71.248 | +0.03 | -5.67 | -14.49 |
| Cu1 | -60.429 | -0.01 | -3.70 | -9.50 |
| Cu2 | -60.453 | +0.01 | -3.54 | -9.24 |
| Cu3 | -60.447 | 0.00 | -3.38 | -8.83 |
| Cu4 | -60.447 | 0.00 | -3.53 | -9.17 |
| Cu5 | -60.455 | +0.01 | -3.41 | -8.86 |
| Cu6 | -60.434 | -0.01 | -3.52 | -9.05 |
| Ag1 | -95.724 | +0.01 | -2.87 | -8.15 |
| Ag2 | -95.729 | +0.01 | -2.81 | -8.28 |
| Ag3 | -95.702 | -0.01 | -2.81 | -8.09 |
| Ag4 | -95.716 | 0.00 | -2.78 | -8.17 |
| Ag5 | -95.705 | -0.01 | -2.71 | -7.77 |
| I1 | -97.946 | +0.06 | +3.22 | +8.26 |
| I2 | -97.905 | +0.02 | +3.29 | +8.82 |
| I3 | -97.854 | -0.03 | +3.10 | +8.87 |
| I4 | -97.925 | +0.04 | +3.13 | +8.43 |
| I5 | -97.864 | -0.02 | +3.03 | +8.46 |
| I6 | -97.697 | -0.19 | +4.40 | +8.86 |
| I7 | -97.962 | +0.08 | +3.46 | +9.27 |
| I8 | -97.944 | +0.06 | +3.05 | +8.61 |
| I9 | -97.902 | +0.02 | +3.15 | +8.64 |
| I10 | -97.915 | +0.03 | +3.44 | +9.13 |
| I11 | -97.900 | +0.01 | +3.22 | +9.00 |
| I12 | -97.948 | +0.06 | +3.11 | +8.47 |
| I13 | -97.654 | -0.23 | +4.21 | +8.31 |
| I14 | -97.925 | +0.04 | +3.36 | +9.12 |
| I15 | -97.740 | -0.15 | +4.57 | +8.90 |
| I16 | -97.693 | -0.19 | +4.17 | +8.33 |
| I17 | -97.830 | -0.06 | +3.10 | +8.42 |
| I18 | -97.914 | +0.03 | +3.32 | +9.15 |
| I19 | -98.014 | +0.13 | +3.53 | +9.18 |
| I20 | -97.956 | +0.07 | +3.12 | +8.68 |
| I21 | -97.933 | +0.05 | +3.18 | +8.39 |
| I22 | -97.978 | +0.09 | +3.50 | +9.19 |
| I23 | -97.913 | +0.03 | +3.27 | +8.96 |
| I24 | -97.947 | +0.06 | +3.19 | +8.53 |

The Madelung potentials are Ewald sums over point charges at the other nuclei. A higher one binds electrons more tightly, but it leaves out the atom's own charge and the shapes of its neighbours, so it need not follow small shifts. Their energy, E = ½ Σ qV, is -0.91 eV per atom with the Bader charges and -5.77 with the nominal ones.

### Means over the orderings

The weights are scaled to add to one: 0.422, 0.355 and 0.224. The spread is the weighted standard deviation.

| Element | Bader charge (e) | Spread between orderings (e) | Volume (Å³) |
| --- | --- | --- | --- |
| Na | +0.842 | 0.001 | 10.76 |
| Zn | +0.787 | 0.001 | 15.72 |
| Cu | +0.379 | 0.001 | 16.88 |
| Ag | +0.320 | 0.001 | 24.94 |
| I | -0.394 | 0.000 | 43.77 |

| Pair | Distance (Å) | Least density (e/Å³) | Orderings that have it |
| --- | --- | --- | --- |
| Zn–I | 2.622 | 0.379 | F1-45 (P1), F1-218 (P1) and F1-615 (P1) |
| Cu–I | 2.612 | 0.361 | F1-45 (P1), F1-218 (P1) and F1-615 (P1) |
| Ag–I | 2.825 | 0.308 | F1-45 (P1), F1-218 (P1) and F1-615 (P1) |
| Na–I | 2.975 | 0.100 | F1-45 (P1), F1-218 (P1) and F1-615 (P1) |

## Thermal expansion and heat capacity of polymorph F1

The phonons here are calculated in the learned interatomic potential that was used for the structure search.

A harmonic crystal doesn't expand. A real one does because its frequencies change with strain, so that straining it can lower the phonons' free energy at the cost of some elastic energy. Two routes are taken. The first expands to first order about the static structure, which gives every direction. The second finds the least of the free energy over several volumes, which also gives the bulk modulus against temperature, but it keeps the static shape of the cell at each volume. Neither includes the change of frequency that the phonons' own amplitudes bring.

Polymorph F1 is an ensemble of orderings. The values are for ordering F1-45 (P1, 42 atoms), ordering F1-218 (P1, 42 atoms), ordering F1-615 (P1, 42 atoms), ordering F1-1 (P1, 42 atoms) and ordering F1-1151 (P1, 42 atoms), which stand for 31%, 26%, 17%, 15% and 8% of its weight at 300 K, each for itself and for any uncalculated orderings that are assigned to it. Its values are their averages with those weights, scaled to add up to one, at every temperature, and a spread is their weighted standard deviation. Each is a periodic ordering, so disorder within a crystal isn't included.

### Ordering F1-45

The ordering (P1, 42 atoms) was taken from DFT and relaxed again in the learned potential, since phonons need a structure at rest in the forces that are used. Its volume went from 32.936 to 32.729 Å³ per atom, a change of −0.6%, and the furthest that an atom moved within the cell was 0.049 Å. The conventional cell is then a = 10.290, b = 11.216 and c = 13.458 Å, with α = 80.3°, β = 87.8° and γ = 64.0°.

The force constants come from moving each of the 42 atoms of the primitive cell by ±0.02 Å along three axes, in a supercell of 210 atoms whose shortest repeat is 18.6 Å. On a mesh of 8×8×6 wave vectors, which avoids Γ, the frequencies reach 5.98 THz and average 2.88 THz. The lowest is 0.09 THz, so none is imaginary.

The mesh's modes are spread as follows, per atom of the crystal. Each mode is divided among the elements by their shares of its kinetic energy.

| Frequency (THz) | All | Zn | Cu | Ag | Na | I |
| --- | --- | --- | --- | --- | --- | --- |
| 0.00 to 0.20 | 0.0012 | 0.0001 | 0.0001 | 0.0002 | 0.0000 | 0.0009 |
| 0.20 to 0.40 | 0.0100 | 0.0009 | 0.0009 | 0.0014 | 0.0001 | 0.0069 |
| 0.40 to 0.60 | 0.0347 | 0.0028 | 0.0030 | 0.0056 | 0.0003 | 0.0230 |
| 0.60 to 0.80 | 0.1104 | 0.0071 | 0.0075 | 0.0271 | 0.0014 | 0.0671 |
| 0.80 to 1.00 | 0.2010 | 0.0099 | 0.0161 | 0.0557 | 0.0020 | 0.1173 |
| 1.00 to 1.20 | 0.2333 | 0.0109 | 0.0310 | 0.0500 | 0.0020 | 0.1395 |
| 1.20 to 1.39 | 0.1876 | 0.0119 | 0.0354 | 0.0235 | 0.0013 | 0.1155 |
| 1.39 to 1.59 | 0.1592 | 0.0201 | 0.0225 | 0.0124 | 0.0012 | 0.1031 |
| 1.59 to 1.79 | 0.1851 | 0.0310 | 0.0211 | 0.0103 | 0.0009 | 0.1217 |
| 1.79 to 1.99 | 0.1597 | 0.0256 | 0.0187 | 0.0061 | 0.0007 | 0.1086 |
| 1.99 to 2.19 | 0.0033 | 0.0004 | 0.0003 | 0.0001 | 0.0000 | 0.0025 |
| 2.19 to 2.39 | 0.0238 | 0.0007 | 0.0009 | 0.0004 | 0.0000 | 0.0218 |
| 2.39 to 2.59 | 0.0290 | 0.0007 | 0.0011 | 0.0011 | 0.0000 | 0.0262 |
| 2.59 to 2.79 | 0.0625 | 0.0022 | 0.0034 | 0.0032 | 0.0001 | 0.0537 |
| 2.79 to 2.99 | 0.0747 | 0.0026 | 0.0046 | 0.0084 | 0.0001 | 0.0589 |
| 2.99 to 3.19 | 0.1062 | 0.0026 | 0.0080 | 0.0183 | 0.0001 | 0.0771 |
| 3.19 to 3.39 | 0.1610 | 0.0025 | 0.0130 | 0.0459 | 0.0001 | 0.0994 |
| 3.39 to 3.59 | 0.1928 | 0.0019 | 0.0334 | 0.0473 | 0.0001 | 0.1101 |
| 3.59 to 3.79 | 0.1474 | 0.0011 | 0.0406 | 0.0221 | 0.0001 | 0.0835 |
| 3.79 to 3.98 | 0.1672 | 0.0009 | 0.0504 | 0.0125 | 0.0002 | 0.1032 |
| 3.98 to 4.18 | 0.1307 | 0.0006 | 0.0469 | 0.0044 | 0.0003 | 0.0786 |
| 4.18 to 4.38 | 0.0952 | 0.0004 | 0.0539 | 0.0003 | 0.0002 | 0.0405 |
| 4.38 to 4.58 | 0.0238 | 0.0001 | 0.0133 | 0.0001 | 0.0000 | 0.0103 |
| 4.98 to 5.18 | 0.0588 | 0.0230 | 0.0002 | 0.0001 | 0.0192 | 0.0162 |
| 5.18 to 5.38 | 0.1595 | 0.0883 | 0.0008 | 0.0002 | 0.0227 | 0.0475 |
| 5.38 to 5.58 | 0.1539 | 0.0957 | 0.0008 | 0.0002 | 0.0126 | 0.0445 |
| 5.58 to 5.78 | 0.0961 | 0.0634 | 0.0004 | 0.0002 | 0.0042 | 0.0278 |
| 5.78 to 5.98 | 0.0317 | 0.0211 | 0.0002 | 0.0001 | 0.0015 | 0.0089 |

#### Heat capacity and entropy

With x = hν/kT, a mode adds k·x²eˣ/(eˣ − 1)² to the heat capacity, k[x/(eˣ − 1) − ln(1 − e⁻ˣ)] to the entropy, and hν/2 + kT ln(1 − e⁻ˣ) to the free energy. These are averaged over the mesh, and given per atom. The mean square frequency is 10.84 THz², which corresponds to a Debye temperature of (h/k)·√(5⟨ν²⟩/3) = 204 K.

| T (K) | Free energy (meV) | Energy (meV) | Entropy (k) | Cv (k) | Cv (J/(g K)) |
| --- | --- | --- | --- | --- | --- |
| 0 | 17.87 | 17.87 | 0.0000 | 0.0000 | 0.0000 |
| 30 | 17.24 | 19.04 | 0.6937 | 1.0738 | 0.0856 |
| 40 | 16.49 | 20.12 | 1.0515 | 1.4211 | 0.1133 |
| 50 | 15.43 | 21.47 | 1.4011 | 1.7137 | 0.1366 |
| 75 | 11.53 | 25.76 | 2.2009 | 2.2166 | 0.1767 |
| 100 | 6.04 | 30.86 | 2.8804 | 2.4939 | 0.1988 |
| 125 | −0.80 | 36.42 | 3.4555 | 2.6522 | 0.2114 |
| 150 | −8.79 | 42.24 | 3.9482 | 2.7484 | 0.2190 |
| 200 | −27.61 | 54.34 | 4.7551 | 2.8523 | 0.2273 |
| 250 | −49.53 | 66.75 | 5.3976 | 2.9035 | 0.2314 |
| 300 | −73.97 | 79.33 | 5.9298 | 2.9322 | 0.2337 |
| 350 | −100.52 | 92.00 | 6.3832 | 2.9498 | 0.2351 |
| 400 | −128.89 | 104.74 | 6.7779 | 2.9613 | 0.2360 |
| 450 | −158.86 | 117.52 | 7.1271 | 2.9693 | 0.2366 |
| 500 | −190.26 | 130.32 | 7.4403 | 2.9750 | 0.2371 |
| 600 | −256.78 | 155.99 | 7.9834 | 2.9825 | 0.2377 |
| 700 | −327.61 | 181.72 | 8.4436 | 2.9871 | 0.2381 |
| 800 | −402.13 | 207.47 | 8.8426 | 2.9900 | 0.2383 |
| 900 | −479.88 | 233.25 | 9.1949 | 2.9921 | 0.2385 |
| 1000 | −560.49 | 259.04 | 9.5103 | 2.9935 | 0.2386 |

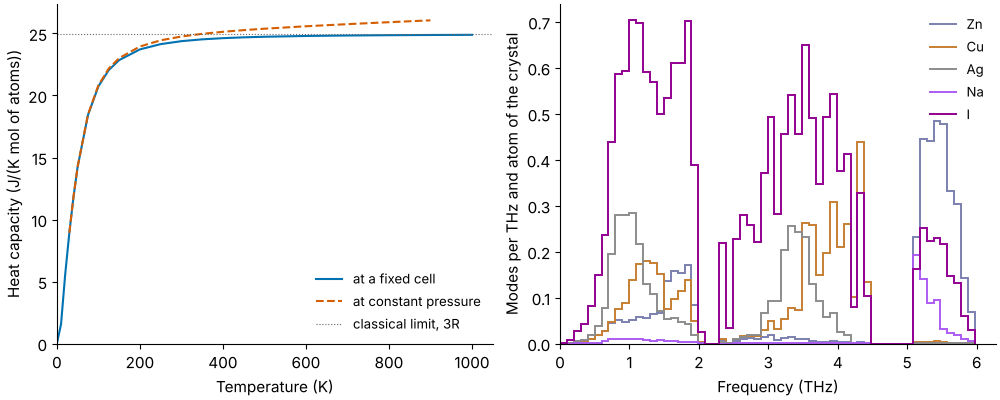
The lattice's heat capacity in ordering F1-45 (left), and the density of the phonons from which it comes, divided among the elements by their shares of each mode's kinetic energy (right). The curve at constant pressure ends before the strain from warming passes 1.7% in the mean or 3% in one direction.

#### Stiffness

The cell was strained by ±0.6% in each of the six Voigt directions, with shears as engineering strains, and its atoms were relaxed each time. x, y and z are the Cartesian axes in which the conventional cell's unit vectors are a = (1.000, 0.002, −0.002), b = (0.437, 0.900, 0.003), c = (0.040, 0.165, 0.985). Stresses are in GPa, and positive in tension.

| Strain | xx | yy | zz | yz | xz | xy | Energy (meV/atom) | Largest shift (Å) |
| --- | --- | --- | --- | --- | --- | --- | --- | --- |
| +xx | 0.183 | 0.092 | 0.097 | −0.006 | −0.008 | 0.005 | 0.115 | 0.016 |
| −xx | −0.191 | −0.097 | −0.103 | 0.006 | 0.010 | −0.006 | 0.118 | 0.016 |
| +yy | 0.092 | 0.189 | 0.088 | 0.006 | 0.004 | −0.004 | 0.118 | 0.019 |
| −yy | −0.097 | −0.195 | −0.094 | −0.007 | −0.005 | 0.004 | 0.121 | 0.019 |
| +zz | 0.097 | 0.088 | 0.185 | 0.001 | −0.005 | 0.006 | 0.116 | 0.015 |
| −zz | −0.103 | −0.094 | −0.192 | −0.001 | 0.006 | −0.006 | 0.119 | 0.015 |
| +yz | −0.007 | 0.006 | 0.001 | 0.050 | 0.008 | −0.003 | 0.032 | 0.016 |
| −yz | 0.006 | −0.007 | −0.001 | −0.051 | −0.008 | 0.003 | 0.033 | 0.016 |
| +xz | −0.009 | 0.004 | −0.005 | 0.008 | 0.064 | −0.008 | 0.041 | 0.020 |
| −xz | 0.009 | −0.005 | 0.005 | −0.008 | −0.064 | 0.008 | 0.041 | 0.020 |
| +xy | 0.006 | −0.004 | 0.006 | −0.002 | −0.008 | 0.052 | 0.034 | 0.012 |
| −xy | −0.006 | 0.004 | −0.006 | 0.003 | 0.008 | −0.052 | 0.033 | 0.013 |

Each column of the stiffness is the difference between two such stresses over 0.012. So C₁₁ = (0.183 − (−0.191))/0.012 = 31.1 GPa. Making the matrix symmetric and giving it the relaxed structure's symmetry changes no entry by more than 0.1 GPa.

| C (GPa) | xx | yy | zz | yz | xz | xy |
| --- | --- | --- | --- | --- | --- | --- |
| xx | 31.1 | 15.7 | 16.7 | −1.1 | −1.5 | 0.9 |
| yy | 15.7 | 32.0 | 15.2 | 1.1 | 0.7 | −0.7 |
| zz | 16.7 | 15.2 | 31.5 | 0.2 | −0.8 | 1.0 |
| yz | −1.1 | 1.1 | 0.2 | 8.4 | 1.4 | −0.5 |
| xz | −1.5 | 0.7 | −0.8 | 1.4 | 10.7 | −1.3 |
| xy | 0.9 | −0.7 | 1.0 | −0.5 | −1.3 | 8.7 |

Its least eigenvalue is 7.6 GPa, so it resists every strain. Its inverse is the compliance S, and one over the sum of S's upper left nine entries is the static bulk modulus under even pressure, 21.0 GPa.

#### Grüneisen parameters

The force constants were calculated again in each of the twelve strained cells. A mode with eigenvector e and angular frequency ω then has γᵢ = −⟨e|∂D/∂εᵢ|e⟩/(2ω²) = −∂ln ω/∂εᵢ, where D is the dynamical matrix, and its volume parameter is the mean of γ along x, y and z. The optical modes at Γ are these. Modes within 0.005 THz share their mean. No separate long-range electric term is added to the phonons, so the splitting of longitudinal from transverse optical modes is missing at Γ and rough near it.

| Mode | THz | Mostly | γ xx | γ yy | γ zz | γ volume |
| --- | --- | --- | --- | --- | --- | --- |
| 4 | 0.74 | I 60% | −0.38 | 0.20 | −0.63 | −0.27 |
| 5 | 0.76 | I 54% | −0.76 | −1.02 | −0.78 | −0.85 |
| 6 | 0.77 | I 57% | −0.68 | −0.98 | −0.57 | −0.74 |
| 7 | 0.80 | I 58% | 0.25 | 0.15 | 0.49 | 0.30 |
| 8 | 0.83 | I 60% | 0.26 | 0.02 | 0.39 | 0.23 |
| 9 | 0.84 | I 64% | −0.28 | 0.01 | −0.52 | −0.26 |
| 10 | 0.88 | I 64% | 1.25 | 0.55 | 0.05 | 0.61 |
| 11 | 0.90 | I 59% | 0.62 | −0.18 | 0.07 | 0.17 |
| 12 | 0.91 | I 57% | 0.26 | 0.09 | 0.46 | 0.27 |
| 13 | 0.93 | I 57% | −0.09 | 0.23 | −0.11 | 0.01 |
| 14 | 0.96 | I 59% | −0.39 | 0.29 | −0.19 | −0.10 |
| 15 | 0.97 | I 56% | 0.73 | 0.46 | 0.91 | 0.70 |
| 16 | 1.02 | I 62% | 0.92 | 0.53 | 0.48 | 0.64 |
| 17 | 1.03 | I 59% | 0.57 | 0.98 | 0.44 | 0.66 |
| 18 | 1.04 | I 55% | 0.26 | 1.15 | −0.04 | 0.46 |
| 19 | 1.07 | I 58% | 0.44 | 0.22 | 0.68 | 0.45 |
| 20 | 1.11 | I 57% | 1.06 | 0.77 | 0.99 | 0.94 |
| 21 | 1.13 | I 60% | 0.50 | 0.66 | 0.57 | 0.57 |
| 22 | 1.14 | I 58% | 0.19 | 0.63 | 0.23 | 0.35 |
| 23 | 1.15 | I 63% | 0.91 | 1.12 | 0.92 | 0.98 |
| 24 | 1.18 | I 60% | 0.89 | 0.60 | 0.78 | 0.75 |
| 25 | 1.19 | I 54% | 0.45 | 0.34 | 0.60 | 0.46 |
| 26 | 1.21 | I 59% | 0.13 | 0.65 | 0.17 | 0.31 |
| 27 | 1.23 | I 63% | 0.74 | 0.63 | 0.73 | 0.70 |
| 28 | 1.30 | I 56% | 0.20 | 0.98 | 0.04 | 0.41 |
| 29 | 1.32 | I 62% | 0.51 | 1.06 | 0.65 | 0.74 |
| 30 | 1.34 | I 61% | 0.70 | 0.94 | 0.94 | 0.86 |
| 31 | 1.37 | I 65% | 1.19 | 1.40 | 1.10 | 1.23 |
| 32 | 1.39 | I 59% | 0.33 | 0.72 | 0.45 | 0.50 |
| 33 | 1.42 | I 63% | 0.94 | 0.76 | 0.89 | 0.86 |
| 34 | 1.44 | I 60% | 0.76 | 0.95 | 0.42 | 0.71 |
| 35 | 1.47 | I 60% | 0.54 | 0.39 | 0.48 | 0.47 |
| 36 | 1.48 | I 66% | 0.90 | 0.98 | 0.86 | 0.91 |
| 37 | 1.53 | I 67% | 0.26 | 0.53 | 0.85 | 0.55 |
| 38 | 1.54 | I 67% | 0.20 | 0.59 | 0.13 | 0.31 |
| 39 | 1.56 | I 67% | 0.60 | 0.56 | 0.67 | 0.61 |
| 40 | 1.60 | I 65% | 0.84 | 0.52 | 0.72 | 0.69 |
| 41 | 1.62 | I 64% | 0.89 | 0.90 | 0.93 | 0.91 |
| 42 | 1.66 | I 62% | 0.58 | 0.34 | 0.39 | 0.44 |
| 43 | 1.69 | I 65% | 0.44 | 0.84 | 0.56 | 0.61 |
| 44 | 1.71 | I 68% | 0.81 | 0.52 | 0.96 | 0.76 |
| 45 | 1.72 | I 70% | 0.76 | 0.71 | 0.78 | 0.75 |
| 46 | 1.75 | I 66% | 0.78 | 0.61 | 0.68 | 0.69 |
| 47 | 1.77 | I 71% | 1.20 | 1.13 | 1.31 | 1.21 |
| 48 | 1.81 | I 70% | 1.02 | 1.09 | 1.23 | 1.11 |
| 49 | 1.83 | I 63% | 1.09 | 0.79 | 0.74 | 0.88 |
| 50 | 1.85 | I 68% | 1.19 | 1.05 | 1.19 | 1.14 |
| 51 | 1.88 | I 67% | 1.25 | 1.10 | 1.36 | 1.24 |
| 52 | 1.89 | I 68% | 0.65 | 0.77 | 0.68 | 0.70 |
| 53 | 1.91 | I 71% | 1.46 | 1.14 | 1.31 | 1.31 |
| 54 | 1.94 | I 73% | 1.52 | 1.12 | 1.29 | 1.31 |
| 55 | 2.34 | I 93% | 1.95 | 1.95 | 1.97 | 1.96 |
| 56 | 2.48 | I 94% | 1.98 | 2.08 | 1.96 | 2.01 |
| 57 | 2.69 | I 87% | 1.55 | 1.51 | 1.17 | 1.41 |
| 58 | 2.73 | I 86% | 1.40 | 1.44 | 1.21 | 1.35 |
| 59 | 2.81 | I 81% | 1.24 | 1.29 | 1.32 | 1.28 |
| 60 | 2.84 | I 84% | 1.18 | 1.34 | 1.35 | 1.29 |
| 61 | 2.92 | I 71% | 1.19 | 1.28 | 1.38 | 1.28 |
| 62 | 2.98 | I 78% | 1.20 | 1.13 | 1.18 | 1.17 |
| 63 | 2.99 | I 82% | 1.08 | 1.19 | 1.10 | 1.12 |
| 64 | 2.99 | I 73% | 1.18 | 1.09 | 1.36 | 1.21 |
| 65 | 3.04 | I 75% | 1.17 | 1.13 | 1.22 | 1.17 |
| 66 | 3.13 | I 58% | 1.35 | 1.29 | 1.27 | 1.30 |
| 67 | 3.17 | I 63% | 1.19 | 1.28 | 1.22 | 1.23 |
| 68 | 3.20 | I 61% | 1.24 | 1.32 | 1.05 | 1.20 |
| 69 | 3.24 | I 75% | 1.15 | 1.16 | 1.08 | 1.13 |
| 70 | 3.26 | I 58% | 1.25 | 1.57 | 1.24 | 1.35 |
| 71 | 3.31 | I 63% | 1.48 | 1.28 | 1.13 | 1.30 |
| 72 | 3.33 | I 60% | 1.19 | 1.44 | 1.40 | 1.35 |
| 73 | 3.35 | I 63% | 1.15 | 1.26 | 1.43 | 1.28 |
| 74 | 3.36 | I 61% | 1.35 | 1.51 | 1.09 | 1.32 |
| 75 | 3.44 | I 57% | 0.99 | 1.67 | 1.47 | 1.38 |
| 76 | 3.46 | I 61% | 1.16 | 1.58 | 1.20 | 1.32 |
| 77 | 3.51 | I 52% | 1.40 | 1.46 | 1.16 | 1.34 |
| 78 | 3.52 | I 56% | 1.13 | 1.50 | 1.50 | 1.38 |
| 79 | 3.53 | I 59% | 1.04 | 1.47 | 1.54 | 1.35 |
| 80 | 3.54 | I 55% | 1.16 | 1.39 | 1.52 | 1.36 |
| 81 | 3.58 | I 56% | 1.27 | 1.49 | 1.50 | 1.42 |
| 82 | 3.58 | I 56% | 1.27 | 1.49 | 1.50 | 1.42 |
| 83 | 3.60 | I 57% | 1.37 | 1.59 | 0.98 | 1.31 |
| 84 | 3.63 | I 55% | 1.26 | 1.21 | 1.25 | 1.24 |
| 85 | 3.66 | I 54% | 1.24 | 1.47 | 1.27 | 1.33 |
| 86 | 3.70 | I 56% | 1.23 | 1.38 | 1.36 | 1.32 |
| 87 | 3.74 | I 55% | 1.52 | 1.50 | 1.39 | 1.47 |
| 88 | 3.80 | I 65% | 1.11 | 1.31 | 1.18 | 1.20 |
| 89 | 3.82 | I 61% | 1.10 | 1.23 | 1.30 | 1.21 |
| 90 | 3.84 | I 69% | 0.98 | 0.98 | 1.08 | 1.01 |
| 91 | 3.90 | I 53% | 1.49 | 1.50 | 1.51 | 1.50 |
| 92 | 3.90 | I 68% | 1.02 | 1.18 | 1.09 | 1.10 |
| 93 | 3.91 | I 68% | 1.15 | 0.95 | 1.25 | 1.12 |
| 94 | 3.93 | I 53% | 1.29 | 1.22 | 1.42 | 1.31 |
| 95 | 3.97 | I 59% | 1.24 | 1.06 | 1.39 | 1.23 |
| 96 | 4.00 | I 61% | 1.21 | 1.26 | 1.36 | 1.28 |
| 97 | 4.06 | I 58% | 0.89 | 1.19 | 1.26 | 1.11 |
| 98 | 4.10 | I 62% | 1.08 | 0.98 | 1.02 | 1.03 |
| 99 | 4.11 | I 58% | 1.09 | 1.19 | 1.11 | 1.13 |
| 100 | 4.17 | I 66% | 1.03 | 1.21 | 1.17 | 1.14 |
| 101 | 4.26 | Cu 57% | 1.47 | 0.92 | 1.46 | 1.28 |
| 102 | 4.32 | Cu 60% | 1.38 | 1.09 | 1.23 | 1.23 |
| 103 | 4.33 | Cu 58% | 1.43 | 1.07 | 1.41 | 1.30 |
| 104 | 4.38 | Cu 55% | 1.33 | 1.07 | 1.31 | 1.24 |
| 105 | 4.43 | Cu 56% | 1.35 | 1.22 | 1.12 | 1.23 |
| 106 | 5.10 | Na 39% | 1.09 | 1.12 | 1.46 | 1.22 |
| 107 | 5.13 | Zn 58% | 0.98 | 0.86 | 0.95 | 0.93 |
| 108 | 5.17 | Na 49% | 1.56 | 1.65 | 1.28 | 1.50 |
| 109 | 5.20 | Zn 63% | 0.96 | 0.50 | 0.99 | 0.82 |
| 110 | 5.23 | Zn 48% | 1.03 | 1.38 | 0.95 | 1.12 |
| 111 | 5.25 | Zn 53% | 0.90 | 1.29 | 0.94 | 1.05 |
| 112 | 5.30 | Zn 61% | 0.98 | 0.85 | 0.87 | 0.90 |
| 113 | 5.34 | Zn 46% | 1.19 | 0.80 | 1.22 | 1.07 |
| 114 | 5.36 | Zn 68% | 0.92 | 0.79 | 0.84 | 0.85 |
| 115 | 5.38 | Zn 53% | 1.05 | 1.24 | 0.70 | 1.00 |
| 116 | 5.40 | Zn 65% | 0.71 | 0.95 | 0.61 | 0.76 |
| 117 | 5.42 | Zn 64% | 0.85 | 0.93 | 0.87 | 0.88 |
| 118 | 5.46 | Zn 62% | 0.84 | 0.82 | 0.93 | 0.86 |
| 119 | 5.50 | Zn 65% | 0.82 | 0.93 | 0.80 | 0.85 |
| 120 | 5.53 | Zn 60% | 0.89 | 0.98 | 0.79 | 0.88 |
| 121 | 5.58 | Zn 68% | 0.77 | 0.81 | 0.89 | 0.82 |
| 122 | 5.58 | Zn 68% | 0.77 | 0.81 | 0.89 | 0.82 |
| 123 | 5.63 | Zn 65% | 0.73 | 0.69 | 0.97 | 0.80 |
| 124 | 5.68 | Zn 67% | 0.88 | 0.71 | 0.81 | 0.80 |
| 125 | 5.76 | Zn 68% | 0.71 | 0.85 | 0.72 | 0.76 |
| 126 | 5.76 | Zn 65% | 0.83 | 0.93 | 0.67 | 0.81 |

Over the whole mesh, with the branches numbered by frequency at each wave vector:

| Branch | Range (THz) | Mean γ | Its standard deviation | Heat capacity at 300 K (k) | Mostly |
| --- | --- | --- | --- | --- | --- |
| 1 | 0.09 to 0.64 | 0.25 | 0.24 | 0.989 | I 66% |
| 2 | 0.11 to 0.67 | 0.45 | 0.30 | 0.999 | I 66% |
| 3 | 0.22 to 0.72 | 0.45 | 0.81 | 0.999 | I 64% |
| 4 | 0.56 to 0.74 | 0.13 | 0.36 | 0.999 | I 62% |
| 5 | 0.68 to 0.77 | 0.01 | 0.40 | 0.999 | I 60% |
| 6 | 0.70 to 0.80 | 0.01 | 0.29 | 0.999 | I 59% |
| 7 | 0.73 to 0.82 | 0.08 | 0.28 | 0.999 | I 58% |
| 8 | 0.76 to 0.86 | 0.14 | 0.24 | 0.999 | I 59% |
| 9 | 0.80 to 0.88 | 0.22 | 0.25 | 0.998 | I 59% |
| 10 | 0.83 to 0.89 | 0.27 | 0.24 | 0.998 | I 59% |
| 11 | 0.85 to 0.92 | 0.31 | 0.25 | 0.998 | I 58% |
| 12 | 0.87 to 0.94 | 0.41 | 0.24 | 0.998 | I 58% |
| 13 | 0.91 to 0.96 | 0.41 | 0.23 | 0.998 | I 58% |
| 14 | 0.93 to 0.99 | 0.43 | 0.20 | 0.998 | I 58% |
| 15 | 0.96 to 1.01 | 0.48 | 0.23 | 0.998 | I 59% |
| 16 | 0.98 to 1.03 | 0.56 | 0.21 | 0.998 | I 59% |
| 17 | 1.00 to 1.05 | 0.61 | 0.19 | 0.998 | I 59% |
| 18 | 1.02 to 1.07 | 0.68 | 0.19 | 0.998 | I 60% |
| 19 | 1.04 to 1.09 | 0.68 | 0.19 | 0.998 | I 59% |
| 20 | 1.06 to 1.11 | 0.68 | 0.20 | 0.997 | I 59% |
| 21 | 1.08 to 1.13 | 0.65 | 0.17 | 0.997 | I 60% |
| 22 | 1.10 to 1.15 | 0.71 | 0.17 | 0.997 | I 61% |
| 23 | 1.12 to 1.17 | 0.70 | 0.16 | 0.997 | I 60% |
| 24 | 1.14 to 1.19 | 0.71 | 0.18 | 0.997 | I 61% |
| 25 | 1.16 to 1.21 | 0.75 | 0.25 | 0.997 | I 61% |
| 26 | 1.19 to 1.24 | 0.74 | 0.22 | 0.997 | I 61% |
| 27 | 1.21 to 1.26 | 0.70 | 0.17 | 0.997 | I 62% |
| 28 | 1.24 to 1.30 | 0.70 | 0.17 | 0.997 | I 62% |
| 29 | 1.27 to 1.32 | 0.66 | 0.14 | 0.996 | I 61% |
| 30 | 1.29 to 1.35 | 0.67 | 0.12 | 0.996 | I 61% |
| 31 | 1.31 to 1.37 | 0.70 | 0.14 | 0.996 | I 62% |
| 32 | 1.34 to 1.40 | 0.62 | 0.13 | 0.996 | I 61% |
| 33 | 1.36 to 1.42 | 0.65 | 0.12 | 0.996 | I 62% |
| 34 | 1.39 to 1.45 | 0.63 | 0.11 | 0.996 | I 62% |
| 35 | 1.42 to 1.47 | 0.65 | 0.13 | 0.996 | I 63% |
| 36 | 1.45 to 1.50 | 0.67 | 0.12 | 0.995 | I 64% |
| 37 | 1.48 to 1.57 | 0.64 | 0.13 | 0.995 | I 67% |
| 38 | 1.51 to 1.59 | 0.65 | 0.11 | 0.995 | I 67% |
| 39 | 1.55 to 1.60 | 0.67 | 0.11 | 0.995 | I 66% |
| 40 | 1.56 to 1.63 | 0.67 | 0.13 | 0.995 | I 66% |
| 41 | 1.59 to 1.64 | 0.66 | 0.16 | 0.994 | I 66% |
| 42 | 1.61 to 1.69 | 0.63 | 0.12 | 0.994 | I 65% |
| 43 | 1.64 to 1.73 | 0.65 | 0.10 | 0.994 | I 66% |
| 44 | 1.66 to 1.74 | 0.67 | 0.11 | 0.994 | I 65% |
| 45 | 1.68 to 1.76 | 0.73 | 0.10 | 0.994 | I 66% |
| 46 | 1.71 to 1.78 | 0.77 | 0.11 | 0.993 | I 66% |
| 47 | 1.73 to 1.81 | 0.82 | 0.15 | 0.993 | I 66% |
| 48 | 1.76 to 1.83 | 0.85 | 0.12 | 0.993 | I 66% |
| 49 | 1.78 to 1.84 | 0.84 | 0.15 | 0.993 | I 66% |
| 50 | 1.80 to 1.86 | 0.87 | 0.15 | 0.993 | I 66% |
| 51 | 1.82 to 1.89 | 0.98 | 0.19 | 0.993 | I 68% |
| 52 | 1.86 to 1.94 | 0.98 | 0.21 | 0.992 | I 67% |
| 53 | 1.89 to 1.97 | 1.28 | 0.24 | 0.992 | I 71% |
| 54 | 1.92 to 2.03 | 1.42 | 0.17 | 0.992 | I 74% |
| 55 | 2.31 to 2.37 | 1.82 | 0.08 | 0.988 | I 91% |
| 56 | 2.47 to 2.56 | 1.74 | 0.14 | 0.987 | I 90% |
| 57 | 2.54 to 2.69 | 1.51 | 0.09 | 0.986 | I 88% |
| 58 | 2.61 to 2.79 | 1.38 | 0.06 | 0.985 | I 85% |
| 59 | 2.70 to 2.85 | 1.33 | 0.04 | 0.984 | I 84% |
| 60 | 2.77 to 2.91 | 1.28 | 0.06 | 0.983 | I 83% |
| 61 | 2.90 to 2.96 | 1.25 | 0.05 | 0.982 | I 77% |
| 62 | 2.93 to 3.00 | 1.26 | 0.07 | 0.981 | I 76% |
| 63 | 2.97 to 3.03 | 1.25 | 0.06 | 0.981 | I 76% |
| 64 | 3.00 to 3.07 | 1.24 | 0.07 | 0.981 | I 76% |
| 65 | 3.03 to 3.13 | 1.23 | 0.06 | 0.980 | I 75% |
| 66 | 3.08 to 3.19 | 1.24 | 0.06 | 0.979 | I 69% |
| 67 | 3.14 to 3.23 | 1.24 | 0.06 | 0.979 | I 62% |
| 68 | 3.16 to 3.25 | 1.25 | 0.06 | 0.978 | I 61% |
| 69 | 3.21 to 3.28 | 1.27 | 0.09 | 0.978 | I 64% |
| 70 | 3.24 to 3.31 | 1.27 | 0.05 | 0.977 | I 62% |
| 71 | 3.27 to 3.35 | 1.28 | 0.06 | 0.977 | I 61% |
| 72 | 3.32 to 3.36 | 1.28 | 0.08 | 0.976 | I 60% |
| 73 | 3.34 to 3.38 | 1.28 | 0.06 | 0.976 | I 61% |
| 74 | 3.36 to 3.41 | 1.35 | 0.07 | 0.976 | I 60% |
| 75 | 3.41 to 3.44 | 1.35 | 0.06 | 0.975 | I 57% |
| 76 | 3.45 to 3.47 | 1.28 | 0.05 | 0.975 | I 59% |
| 77 | 3.46 to 3.51 | 1.32 | 0.05 | 0.974 | I 57% |
| 78 | 3.50 to 3.54 | 1.35 | 0.03 | 0.974 | I 56% |
| 79 | 3.53 to 3.56 | 1.32 | 0.03 | 0.974 | I 57% |
| 80 | 3.54 to 3.57 | 1.32 | 0.03 | 0.973 | I 57% |
| 81 | 3.56 to 3.59 | 1.35 | 0.04 | 0.973 | I 55% |
| 82 | 3.58 to 3.60 | 1.33 | 0.06 | 0.973 | I 56% |
| 83 | 3.59 to 3.62 | 1.32 | 0.03 | 0.973 | I 57% |
| 84 | 3.61 to 3.66 | 1.29 | 0.03 | 0.972 | I 55% |
| 85 | 3.66 to 3.68 | 1.28 | 0.02 | 0.972 | I 54% |
| 86 | 3.69 to 3.71 | 1.40 | 0.03 | 0.971 | I 59% |
| 87 | 3.73 to 3.75 | 1.43 | 0.05 | 0.971 | I 56% |
| 88 | 3.75 to 3.80 | 1.21 | 0.03 | 0.970 | I 63% |
| 89 | 3.80 to 3.84 | 1.14 | 0.04 | 0.970 | I 65% |
| 90 | 3.82 to 3.87 | 1.12 | 0.06 | 0.969 | I 66% |
| 91 | 3.84 to 3.90 | 1.22 | 0.10 | 0.969 | I 64% |
| 92 | 3.89 to 3.92 | 1.34 | 0.10 | 0.968 | I 56% |
| 93 | 3.91 to 3.94 | 1.18 | 0.06 | 0.968 | I 64% |
| 94 | 3.93 to 3.98 | 1.30 | 0.05 | 0.967 | I 57% |
| 95 | 3.96 to 4.02 | 1.24 | 0.08 | 0.967 | I 58% |
| 96 | 3.98 to 4.04 | 1.19 | 0.07 | 0.966 | I 62% |
| 97 | 4.04 to 4.07 | 1.06 | 0.04 | 0.966 | I 62% |
| 98 | 4.08 to 4.10 | 1.14 | 0.09 | 0.965 | I 58% |
| 99 | 4.11 to 4.13 | 1.15 | 0.06 | 0.965 | I 59% |
| 100 | 4.13 to 4.17 | 1.13 | 0.02 | 0.964 | I 60% |
| 101 | 4.26 to 4.29 | 1.26 | 0.01 | 0.962 | Cu 55% |
| 102 | 4.32 to 4.34 | 1.22 | 0.02 | 0.961 | Cu 58% |
| 103 | 4.33 to 4.36 | 1.26 | 0.02 | 0.961 | Cu 56% |
| 104 | 4.36 to 4.38 | 1.26 | 0.02 | 0.960 | Cu 57% |
| 105 | 4.42 to 4.44 | 1.24 | 0.01 | 0.959 | Cu 56% |
| 106 | 5.09 to 5.11 | 1.32 | 0.04 | 0.946 | Na 47% |
| 107 | 5.13 to 5.17 | 1.13 | 0.13 | 0.945 | Zn 47% |
| 108 | 5.16 to 5.20 | 1.03 | 0.16 | 0.945 | Zn 51% |
| 109 | 5.19 to 5.24 | 0.96 | 0.14 | 0.944 | Zn 56% |
| 110 | 5.23 to 5.26 | 0.99 | 0.09 | 0.943 | Zn 56% |
| 111 | 5.25 to 5.28 | 1.13 | 0.15 | 0.943 | Zn 46% |
| 112 | 5.28 to 5.32 | 0.96 | 0.08 | 0.942 | Zn 57% |
| 113 | 5.30 to 5.34 | 0.95 | 0.06 | 0.942 | Zn 57% |
| 114 | 5.33 to 5.38 | 0.91 | 0.05 | 0.941 | Zn 60% |
| 115 | 5.37 to 5.41 | 0.89 | 0.06 | 0.940 | Zn 59% |
| 116 | 5.40 to 5.43 | 0.94 | 0.05 | 0.940 | Zn 57% |
| 117 | 5.42 to 5.47 | 0.91 | 0.05 | 0.939 | Zn 60% |
| 118 | 5.44 to 5.52 | 0.87 | 0.05 | 0.938 | Zn 63% |
| 119 | 5.48 to 5.56 | 0.82 | 0.03 | 0.937 | Zn 65% |
| 120 | 5.51 to 5.58 | 0.81 | 0.04 | 0.937 | Zn 66% |
| 121 | 5.55 to 5.62 | 0.81 | 0.02 | 0.936 | Zn 66% |
| 122 | 5.57 to 5.66 | 0.81 | 0.03 | 0.935 | Zn 66% |
| 123 | 5.62 to 5.71 | 0.80 | 0.02 | 0.934 | Zn 65% |
| 124 | 5.67 to 5.76 | 0.77 | 0.02 | 0.933 | Zn 66% |
| 125 | 5.70 to 5.85 | 0.78 | 0.03 | 0.932 | Zn 66% |
| 126 | 5.76 to 5.98 | 0.77 | 0.02 | 0.930 | Zn 66% |

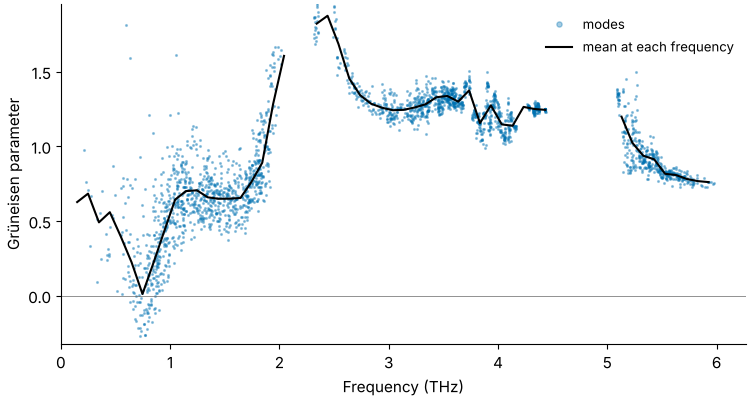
The volume Grüneisen parameters of 2,500 modes of ordering F1-45 picked at random from the mesh, of which 15 lie outside the plot. A positive one softens as the crystal swells. Modes with a negative one hold 2.5% of the heat capacity at 300 K.

#### Expansion to first order

Warming at a fixed cell builds up a thermal pressure, positive in compression, whose slope with temperature is Σ c·γᵢ/V over the modes, where c is a mode's heat capacity. Letting the cell yield turns that into α = S·Σ c·γ/V. At 300 K, Cv = 2.9322 k per atom and V = 32.729 Å³ per atom, so Cv/V = 1.2369 MPa/K.

| Direction | γ, weighted by heat capacity | Thermal pressure's slope (MPa/K) | α (10⁻⁶/K) |
| --- | --- | --- | --- |
| xx | 0.916 | 1.133 | 16.76 |
| yy | 0.959 | 1.187 | 20.25 |
| zz | 0.927 | 1.147 | 17.89 |
| yz | 0.016 | 0.020 | 0.80 |
| xz | 0.011 | 0.014 | 3.54 |
| xy | 0.010 | 0.013 | −0.22 |

The first three add up to a volume coefficient of 54.9×10⁻⁶/K, and the shears are engineering strains. The tensor's principal values are 15.4, 19.1, 20.3×10⁻⁶/K. Zero-point motion alone swells the static cell by 0.44% in volume. The heat capacity at constant pressure adds T·V·α·C·α, which is 0.0452 k per atom at 300 K.

| T (K) | γ = αBV/Cv | α along a (10⁻⁶/K) | along b | along c | α volume | Volume over the static one (%) | Cp (J/(K mol of atoms)) |
| --- | --- | --- | --- | --- | --- | --- | --- |
| 30 | 0.683 | 4.40 | 5.54 | 4.48 | 14.70 | 0.453 | 8.931 |
| 40 | 0.768 | 6.60 | 8.13 | 6.89 | 21.89 | 0.471 | 11.824 |
| 50 | 0.823 | 8.54 | 10.37 | 9.07 | 28.26 | 0.496 | 14.265 |
| 75 | 0.885 | 11.93 | 14.21 | 12.87 | 39.34 | 0.582 | 18.478 |
| 100 | 0.908 | 13.80 | 16.29 | 14.96 | 45.41 | 0.689 | 20.821 |
| 125 | 0.919 | 14.87 | 17.46 | 16.15 | 48.86 | 0.807 | 22.176 |
| 150 | 0.925 | 15.52 | 18.17 | 16.86 | 50.94 | 0.932 | 23.013 |
| 200 | 0.930 | 16.22 | 18.93 | 17.63 | 53.19 | 1.193 | 23.951 |
| 250 | 0.933 | 16.56 | 19.30 | 18.01 | 54.29 | 1.462 | 24.447 |
| 300 | 0.934 | 16.75 | 19.51 | 18.22 | 54.90 | 1.735 | 24.755 |
| 350 | 0.935 | 16.87 | 19.64 | 18.35 | 55.28 | 2.010 | 24.970 |
| 400 | 0.935 | 16.95 | 19.72 | 18.43 | 55.53 | 2.287 | 25.135 |
| 450 | 0.936 | 17.00 | 19.78 | 18.49 | 55.70 | 2.566 | 25.269 |
| 500 | 0.936 | 17.04 | 19.82 | 18.54 | 55.82 | 2.844 | 25.384 |
| 600 | 0.936 | 17.09 | 19.87 | 18.59 | 55.98 | 3.403 | 25.580 |
| 700 | 0.937 | 17.12 | 19.91 | 18.62 | 56.08 | 3.964 | 25.751 |
| 800 | 0.937 | 17.14 | 19.93 | 18.65 | 56.15 | 4.525 | 25.909 |
| 900 | 0.937 | 17.16 | 19.94 | 18.66 | 56.19 | 5.087 | 26.059 |

Under 30 K the mesh is too coarse for the few modes that count. By 1000 K the strain from warming has passed 1.7% in the mean or 3% in one direction, and a theory of first order gives no value.

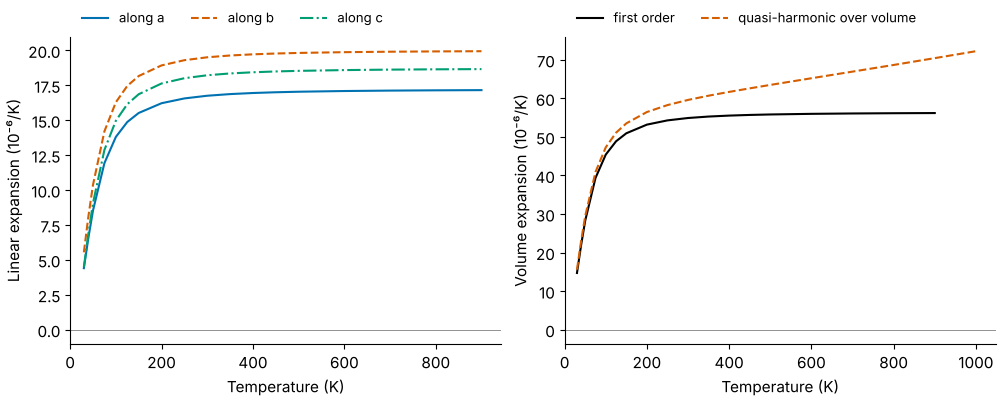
The coefficients of thermal expansion of ordering F1-45, along the conventional cell's axes to first order (left) and of its volume (right). The first-order curves end before the strain from warming passes 1.7% in the mean or 3% in one direction. The quasi-harmonic curve ends where its least free energy leaves the volumes in the fit, or at 1,000 K.

#### The quasi-harmonic approximation over volume

At each of these volumes the cell's shape and the atoms were relaxed in the static potential, and the phonons were calculated again. Energies are in meV per atom, the static one being measured from the static minimum.

| Change (%) | Volume (Å³/atom) | Static energy | Static pressure (GPa) | Lowest mode (THz) | Mean (THz) | Phonons' free energy at 0 K | 300 K | 600 K | 900 K | In the fit |
| --- | --- | --- | --- | --- | --- | --- | --- | --- | --- | --- |
| −3.5 | 31.583 | 2.89 | 0.848 | 0.09 | 2.994 | 18.57 | −71.28 | −251.52 | −472.01 | yes |
| −2.0 | 32.074 | 0.91 | 0.456 | 0.09 | 2.943 | 18.26 | −72.44 | −253.78 | −475.39 | yes |
| −1.0 | 32.402 | 0.22 | 0.219 | 0.09 | 2.911 | 18.06 | −73.21 | −255.30 | −477.66 | yes |
| 0.0 | 32.729 | 0.00 | 0.000 | 0.09 | 2.880 | 17.87 | −73.97 | −256.78 | −479.87 | yes |
| 1.0 | 33.056 | 0.21 | −0.202 | 0.09 | 2.851 | 17.68 | −74.70 | −258.22 | −482.03 | yes |
| 2.0 | 33.384 | 0.82 | −0.389 | 0.09 | 2.822 | 17.51 | −75.44 | −259.68 | −484.20 | yes |
| 3.5 | 33.874 | 2.40 | −0.640 | 0.09 | 2.781 | 17.25 | −76.54 | −261.84 | −487.43 | yes |
| 5.0 | 34.365 | 4.71 | −0.861 | 0.08 | 2.742 | 17.01 | −77.61 | −263.94 | −490.58 | yes |
| 7.0 | 35.020 | 8.75 | −1.113 | 0.08 | 2.694 | 16.71 | −78.96 | −266.60 | −494.56 | yes |
| 9.5 | 35.838 | 15.13 | −1.372 | 0.08 | 2.640 | 16.38 | −80.54 | −269.72 | −499.22 | yes |

The static energy is fitted by a third-order Birch–Murnaghan curve, which gives the calculated pressures within 0.01 GPa, and the phonons' free energy by a parabola, which misses it at 300 K by at most 0.027 meV per atom. Their sum F is least at the equilibrium volume. There B = V·∂²F/∂V², α = (∂s/∂V)/B with s the entropy, and Cp = Cv + T·V·B·α².

| T (K) | Volume (Å³/atom) | B (GPa) | α volume (10⁻⁶/K) | The same to first order | Cp (J/(K mol of atoms)) |
| --- | --- | --- | --- | --- | --- |
| 0 | 32.8726 | 20.7 | 0.0 | 0.0 | 0.000 |
| 50 | 32.8928 | 20.6 | 29.5 | 28.3 | 14.327 |
| 75 | 32.9226 | 20.5 | 40.9 | 39.3 | 18.539 |
| 100 | 32.9588 | 20.3 | 47.3 | 45.4 | 20.876 |
| 125 | 33.0003 | 20.2 | 51.1 | 48.9 | 22.226 |
| 150 | 33.0428 | 20.0 | 53.5 | 50.9 | 23.060 |
| 200 | 33.1343 | 19.7 | 56.5 | 53.2 | 23.995 |
| 250 | 33.2290 | 19.4 | 58.3 | 54.3 | 24.494 |
| 300 | 33.3279 | 19.0 | 59.6 | 54.9 | 24.807 |
| 350 | 33.4279 | 18.7 | 60.7 | 55.3 | 25.029 |
| 400 | 33.5300 | 18.4 | 61.7 | 55.5 | 25.203 |
| 450 | 33.6342 | 18.1 | 62.6 | 55.7 | 25.348 |
| 500 | 33.7406 | 17.8 | 63.5 | 55.8 | 25.476 |
| 600 | 33.9587 | 17.2 | 65.2 | 56.0 | 25.704 |
| 700 | 34.1842 | 16.6 | 66.9 | 56.1 | 25.914 |
| 800 | 34.4161 | 16.0 | 68.7 | 56.1 | 26.115 |
| 900 | 34.6564 | 15.4 | 70.4 | 56.2 | 26.316 |
| 1000 | 34.9043 | 14.8 | 72.2 | none | 26.517 |

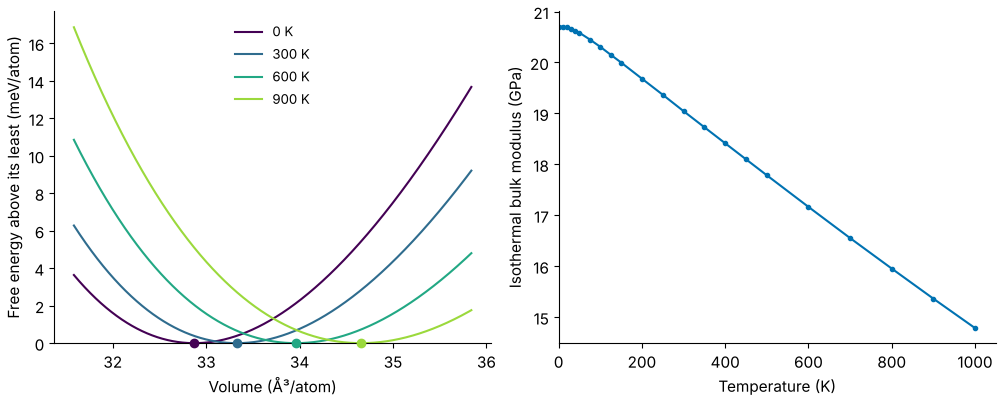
The fitted quasi-harmonic free energy of ordering F1-45 against volume, each curve measured from its own lowest value, with a dot on each minimum that lies inside the range (left). The bulk modulus is the curvature at the minimum (right).

#### Error bars

The first-order calculation was repeated with a supercell of 126 atoms, a mesh of 6×6×4 and strains of ±1.0%. Its lowest mode is 0.10 THz. At 300 K the two runs give the following.

| Run | α along a (10⁻⁶/K) | along b | along c | α volume | γ = αBV/Cv | Static B (GPa) | Cp (J/(K mol of atoms)) | Entropy (J/(K mol of atoms)) |
| --- | --- | --- | --- | --- | --- | --- | --- | --- |
| Main | 16.75 | 19.51 | 18.22 | 54.90 | 0.93 | 21.04 | 24.76 | 49.30 |
| Repeated | 17.07 | 19.23 | 18.36 | 55.06 | 0.94 | 21.05 | 24.76 | 49.35 |

The fit over volume was repeated without an outer volume.

| Fit | B (GPa) | α volume (10⁻⁶/K) |
| --- | --- | --- |
| All volumes | 19.04 | 59.59 |
| Without the smallest | 19.11 | 59.67 |
| Without the largest | 18.93 | 60.13 |

The potential was tested against r²SCAN+rVV10 in a cell of 42 atoms of ordering F1-45, at rest and with every atom moved at random by about 0.06 Å along each axis, one way and then the opposite way. The part of the forces that changes sign is harmonic, and the part that keeps its sign is anharmonic.

| Part | DFT's rms force (eV/Å) | The potential's over DFT's, by least squares | Rms miss |
| --- | --- | --- | --- |
| Harmonic | 0.3129 | 1.03 | 5% |
| Anharmonic | 0.0773 | 1.04 | 5% |

Scaling each set of constants to match DFT gives a further row. The expansion goes as the cubic constants over the square of the harmonic ones, γ as their plain ratio, B as the harmonic ones, and the entropy as −1.5R times their logarithm.

| Value | Source | Arithmetic | Change |
| --- | --- | --- | --- |
| Volume expansion, first order (10⁻⁶/K) | supercell, mesh and strain | 55.06 − 54.90 | 0.16 |
| Volume expansion, first order (10⁻⁶/K) | the two theories | 59.59 − 54.90 | 4.69 |
| Volume expansion, first order (10⁻⁶/K) | the potential against DFT | 54.90 × (1.03²/1.04 − 1) | 1.10 |
| Volume expansion, quasi-harmonic over volume (10⁻⁶/K) | the two theories | 54.90 − 59.59 | −4.69 |
| Volume expansion, quasi-harmonic over volume (10⁻⁶/K) | the fit's range | 60.13 − 59.59 | 0.54 |
| Volume expansion, quasi-harmonic over volume (10⁻⁶/K) | the potential against DFT | 59.59 × (1.03²/1.04 − 1) | 1.20 |
| Grüneisen parameter, αBV/Cv | supercell, mesh and strain | 0.94 − 0.93 | 0.01 |
| Grüneisen parameter, αBV/Cv | the two theories | 4.69 × 0.0170, which is BV/Cv in 10⁶ K | 0.08 |
| Grüneisen parameter, αBV/Cv | the potential against DFT | 0.93 × (1.03/1.04 − 1) | −0.01 |
| Cp (J/(K mol of atoms)) | supercell, mesh and strain | 24.76 − 24.76 | 0.00 |
| Cp (J/(K mol of atoms)) | the expansion's bar | 2 × 4.82/54.90 × 0.38, which is Cp − Cv | 0.07 |
| Vibrational entropy (J/(K mol of atoms)) | supercell, mesh and strain | 49.35 − 49.30 | 0.05 |
| Vibrational entropy (J/(K mol of atoms)) | the potential against DFT | 1.5R × ln 1.03 | 0.37 |
| Static bulk modulus (GPa) | supercell, mesh and strain | 21.05 − 21.04 | 0.01 |
| Static bulk modulus (GPa) | the potential against DFT | 21.04 × (1/1.03 − 1) | −0.61 |
| Bulk modulus, quasi-harmonic over volume (GPa) | the fit's range | 18.93 − 19.04 | −0.11 |
| Bulk modulus, quasi-harmonic over volume (GPa) | the potential against DFT | 19.04 × (1/1.03 − 1) | −0.55 |

A value's bar is the root of the sum of the squares of its changes, and at least one in the last place that is printed.

### Ordering F1-218

The ordering (P1, 42 atoms) was taken from DFT and relaxed again in the learned potential, since phonons need a structure at rest in the forces that are used. Its volume went from 32.919 to 32.640 Å³ per atom, a change of −0.8%, and the furthest that an atom moved within the cell was 0.053 Å. The conventional cell is then a = 10.282, b = 11.182 and c = 13.480 Å, with α = 80.7°, β = 87.4° and γ = 63.7°.

The force constants come from moving each of the 42 atoms of the primitive cell by ±0.02 Å along three axes, in a supercell of 210 atoms whose shortest repeat is 18.6 Å. On a mesh of 8×8×6 wave vectors, which avoids Γ, the frequencies reach 5.96 THz and average 2.88 THz. The lowest is 0.10 THz, so none is imaginary.

The mesh's modes are spread as follows, per atom of the crystal. Each mode is divided among the elements by their shares of its kinetic energy.

| Frequency (THz) | All | Na | Ag | Cu | Zn | I |
| --- | --- | --- | --- | --- | --- | --- |
| 0.00 to 0.20 | 0.0011 | 0.0000 | 0.0001 | 0.0001 | 0.0001 | 0.0008 |
| 0.20 to 0.40 | 0.0098 | 0.0001 | 0.0013 | 0.0008 | 0.0009 | 0.0067 |
| 0.40 to 0.60 | 0.0344 | 0.0003 | 0.0059 | 0.0027 | 0.0028 | 0.0226 |
| 0.60 to 0.79 | 0.1088 | 0.0015 | 0.0281 | 0.0064 | 0.0069 | 0.0660 |
| 0.79 to 0.99 | 0.2091 | 0.0022 | 0.0643 | 0.0135 | 0.0104 | 0.1187 |
| 0.99 to 1.19 | 0.2010 | 0.0020 | 0.0438 | 0.0254 | 0.0105 | 0.1193 |
| 1.19 to 1.39 | 0.1747 | 0.0012 | 0.0178 | 0.0344 | 0.0115 | 0.1098 |
| 1.39 to 1.59 | 0.1887 | 0.0009 | 0.0125 | 0.0318 | 0.0214 | 0.1221 |
| 1.59 to 1.79 | 0.1818 | 0.0009 | 0.0111 | 0.0219 | 0.0290 | 0.1188 |
| 1.79 to 1.99 | 0.1639 | 0.0007 | 0.0071 | 0.0191 | 0.0263 | 0.1107 |
| 1.99 to 2.18 | 0.0124 | 0.0001 | 0.0004 | 0.0011 | 0.0016 | 0.0092 |
| 2.18 to 2.38 | 0.0238 | 0.0000 | 0.0004 | 0.0007 | 0.0007 | 0.0220 |
| 2.38 to 2.58 | 0.0238 | 0.0000 | 0.0007 | 0.0011 | 0.0005 | 0.0215 |
| 2.58 to 2.78 | 0.0640 | 0.0001 | 0.0037 | 0.0034 | 0.0022 | 0.0547 |
| 2.78 to 2.98 | 0.0711 | 0.0001 | 0.0078 | 0.0044 | 0.0023 | 0.0564 |
| 2.98 to 3.18 | 0.1086 | 0.0001 | 0.0170 | 0.0078 | 0.0027 | 0.0810 |
| 3.18 to 3.38 | 0.1462 | 0.0001 | 0.0399 | 0.0107 | 0.0020 | 0.0936 |
| 3.38 to 3.57 | 0.1530 | 0.0001 | 0.0376 | 0.0259 | 0.0017 | 0.0877 |
| 3.57 to 3.77 | 0.1887 | 0.0002 | 0.0351 | 0.0466 | 0.0012 | 0.1057 |
| 3.77 to 3.97 | 0.1849 | 0.0003 | 0.0173 | 0.0548 | 0.0009 | 0.1116 |
| 3.97 to 4.17 | 0.1311 | 0.0003 | 0.0035 | 0.0523 | 0.0006 | 0.0744 |
| 4.17 to 4.37 | 0.0952 | 0.0001 | 0.0007 | 0.0477 | 0.0005 | 0.0462 |
| 4.37 to 4.57 | 0.0238 | 0.0000 | 0.0001 | 0.0133 | 0.0001 | 0.0103 |
| 4.96 to 5.16 | 0.0714 | 0.0306 | 0.0001 | 0.0003 | 0.0224 | 0.0181 |
| 5.16 to 5.36 | 0.1481 | 0.0103 | 0.0002 | 0.0009 | 0.0914 | 0.0453 |
| 5.36 to 5.56 | 0.1393 | 0.0111 | 0.0003 | 0.0007 | 0.0865 | 0.0408 |
| 5.56 to 5.76 | 0.1074 | 0.0057 | 0.0002 | 0.0006 | 0.0700 | 0.0309 |
| 5.76 to 5.96 | 0.0339 | 0.0026 | 0.0001 | 0.0002 | 0.0218 | 0.0092 |

#### Heat capacity and entropy

With x = hν/kT, a mode adds k·x²eˣ/(eˣ − 1)² to the heat capacity, k[x/(eˣ − 1) − ln(1 − e⁻ˣ)] to the entropy, and hν/2 + kT ln(1 − e⁻ˣ) to the free energy. These are averaged over the mesh, and given per atom. The mean square frequency is 10.81 THz², which corresponds to a Debye temperature of (h/k)·√(5⟨ν²⟩/3) = 204 K.

| T (K) | Free energy (meV) | Energy (meV) | Entropy (k) | Cv (k) | Cv (J/(g K)) |
| --- | --- | --- | --- | --- | --- |
| 0 | 17.88 | 17.88 | 0.0000 | 0.0000 | 0.0000 |
| 30 | 17.26 | 19.04 | 0.6883 | 1.0684 | 0.0852 |
| 40 | 16.51 | 20.11 | 1.0447 | 1.4175 | 0.1130 |
| 50 | 15.46 | 21.46 | 1.3937 | 1.7117 | 0.1364 |
| 75 | 11.57 | 25.75 | 2.1932 | 2.2166 | 0.1767 |
| 100 | 6.10 | 30.85 | 2.8728 | 2.4944 | 0.1988 |
| 125 | −0.73 | 36.41 | 3.4480 | 2.6528 | 0.2114 |
| 150 | −8.70 | 42.24 | 3.9408 | 2.7489 | 0.2191 |
| 200 | −27.49 | 54.33 | 4.7478 | 2.8527 | 0.2274 |
| 250 | −49.38 | 66.75 | 5.3904 | 2.9038 | 0.2314 |
| 300 | −73.79 | 79.33 | 5.9226 | 2.9324 | 0.2337 |
| 350 | −100.30 | 92.00 | 6.3761 | 2.9500 | 0.2351 |
| 400 | −128.65 | 104.74 | 6.7708 | 2.9615 | 0.2360 |
| 450 | −158.59 | 117.52 | 7.1201 | 2.9695 | 0.2367 |
| 500 | −189.95 | 130.32 | 7.4333 | 2.9752 | 0.2371 |
| 600 | −256.42 | 156.00 | 7.9764 | 2.9827 | 0.2377 |
| 700 | −327.18 | 181.72 | 8.4366 | 2.9872 | 0.2381 |
| 800 | −401.64 | 207.48 | 8.8357 | 2.9902 | 0.2383 |
| 900 | −479.33 | 233.25 | 9.1880 | 2.9922 | 0.2385 |
| 1000 | −559.89 | 259.05 | 9.5033 | 2.9937 | 0.2386 |

#### Stiffness

The cell was strained by ±0.6% in each of the six Voigt directions, with shears as engineering strains, and its atoms were relaxed each time. x, y and z are the Cartesian axes in which the conventional cell's unit vectors are a = (1.000, 0.004, 0.001), b = (0.439, 0.898, 0.000), c = (0.043, 0.159, 0.986). Stresses are in GPa, and positive in tension.

| Strain | xx | yy | zz | yz | xz | xy | Energy (meV/atom) | Largest shift (Å) |
| --- | --- | --- | --- | --- | --- | --- | --- | --- |
| +xx | 0.182 | 0.090 | 0.095 | −0.006 | −0.007 | 0.006 | 0.114 | 0.018 |
| −xx | −0.189 | −0.096 | −0.101 | 0.006 | 0.008 | −0.007 | 0.117 | 0.017 |
| +yy | 0.090 | 0.200 | 0.097 | 0.011 | 0.000 | −0.004 | 0.124 | 0.015 |
| −yy | −0.095 | −0.206 | −0.103 | −0.011 | 0.000 | 0.004 | 0.127 | 0.015 |
| +zz | 0.095 | 0.097 | 0.186 | 0.003 | −0.006 | 0.005 | 0.116 | 0.015 |
| −zz | −0.102 | −0.103 | −0.194 | −0.003 | 0.006 | −0.006 | 0.119 | 0.015 |
| +yz | −0.006 | 0.011 | 0.003 | 0.056 | 0.010 | −0.005 | 0.036 | 0.016 |
| −yz | 0.006 | −0.012 | −0.003 | −0.056 | −0.009 | 0.005 | 0.036 | 0.017 |
| +xz | −0.008 | 0.000 | −0.007 | 0.009 | 0.056 | −0.011 | 0.036 | 0.026 |
| −xz | 0.008 | 0.000 | 0.006 | −0.009 | −0.056 | 0.011 | 0.036 | 0.026 |
| +xy | 0.006 | −0.004 | 0.005 | −0.004 | −0.011 | 0.056 | 0.036 | 0.012 |
| −xy | −0.007 | 0.003 | −0.006 | 0.005 | 0.011 | −0.055 | 0.035 | 0.011 |

Each column of the stiffness is the difference between two such stresses over 0.012. So C₁₁ = (0.182 − (−0.189))/0.012 = 31.0 GPa. Making the matrix symmetric and giving it the relaxed structure's symmetry changes no entry by more than 0.1 GPa.

| C (GPa) | xx | yy | zz | yz | xz | xy |
| --- | --- | --- | --- | --- | --- | --- |
| xx | 31.0 | 15.4 | 16.4 | −1.0 | −1.3 | 1.1 |
| yy | 15.4 | 33.8 | 16.7 | 1.8 | 0.0 | −0.6 |
| zz | 16.4 | 16.7 | 31.7 | 0.5 | −1.0 | 0.9 |
| yz | −1.0 | 1.8 | 0.5 | 9.3 | 1.6 | −0.8 |
| xz | −1.3 | 0.0 | −1.0 | 1.6 | 9.3 | −1.9 |
| xy | 1.1 | −0.6 | 0.9 | −0.8 | −1.9 | 9.2 |

Its least eigenvalue is 7.1 GPa, so it resists every strain. Its inverse is the compliance S, and one over the sum of S's upper left nine entries is the static bulk modulus under even pressure, 21.4 GPa.

#### Grüneisen parameters

The force constants were calculated again in each of the twelve strained cells. A mode with eigenvector e and angular frequency ω then has γᵢ = −⟨e|∂D/∂εᵢ|e⟩/(2ω²) = −∂ln ω/∂εᵢ, where D is the dynamical matrix, and its volume parameter is the mean of γ along x, y and z. The optical modes at Γ are these. Modes within 0.005 THz share their mean. No separate long-range electric term is added to the phonons, so the splitting of longitudinal from transverse optical modes is missing at Γ and rough near it.

| Mode | THz | Mostly | γ xx | γ yy | γ zz | γ volume |
| --- | --- | --- | --- | --- | --- | --- |
| 4 | 0.73 | I 58% | −0.58 | −1.28 | −0.17 | −0.67 |
| 5 | 0.75 | I 61% | −0.88 | −1.04 | −0.47 | −0.80 |
| 6 | 0.77 | I 67% | −0.23 | 0.13 | −0.58 | −0.23 |
| 7 | 0.80 | I 56% | −0.24 | −0.25 | −0.28 | −0.26 |
| 8 | 0.82 | I 58% | −0.16 | −0.79 | 0.05 | −0.30 |
| 9 | 0.84 | I 55% | 0.21 | 0.01 | −0.04 | 0.06 |
| 10 | 0.87 | I 56% | 0.30 | 0.07 | 0.30 | 0.22 |
| 11 | 0.89 | I 54% | 0.03 | 0.20 | 0.19 | 0.14 |
| 12 | 0.91 | I 51% | 0.03 | 0.09 | −0.12 | 0.00 |
| 13 | 0.92 | I 56% | −0.32 | −0.25 | −0.63 | −0.40 |
| 14 | 0.95 | I 56% | 0.55 | 0.64 | 0.29 | 0.49 |
| 15 | 0.97 | I 58% | 0.49 | 0.49 | 0.35 | 0.44 |
| 16 | 0.98 | I 57% | 0.26 | 0.68 | 0.89 | 0.61 |
| 17 | 1.03 | I 57% | 0.48 | 0.99 | 0.51 | 0.66 |
| 18 | 1.06 | I 54% | 0.39 | 0.19 | 0.37 | 0.32 |
| 19 | 1.08 | I 54% | 0.92 | 0.83 | 0.91 | 0.88 |
| 20 | 1.10 | I 56% | 0.57 | 0.14 | 0.31 | 0.34 |
| 21 | 1.14 | I 65% | 0.52 | 0.37 | 0.41 | 0.43 |
| 22 | 1.17 | I 64% | 0.59 | 0.99 | 0.89 | 0.83 |
| 23 | 1.18 | I 62% | 0.72 | 0.26 | 0.56 | 0.51 |
| 24 | 1.20 | I 59% | 0.58 | 0.23 | 0.89 | 0.57 |
| 25 | 1.22 | I 62% | 0.91 | 1.17 | 0.90 | 0.99 |
| 26 | 1.23 | I 64% | 0.87 | 0.98 | 0.57 | 0.81 |
| 27 | 1.27 | I 60% | 0.83 | 0.55 | 0.42 | 0.60 |
| 28 | 1.28 | I 63% | 0.97 | 1.31 | 1.12 | 1.13 |
| 29 | 1.32 | I 61% | 0.67 | 0.83 | 0.65 | 0.72 |
| 30 | 1.41 | I 61% | 0.64 | 0.21 | 0.64 | 0.50 |
| 31 | 1.41 | I 68% | 0.55 | 1.10 | 0.87 | 0.84 |
| 32 | 1.42 | I 61% | 0.59 | 0.57 | 0.83 | 0.67 |
| 33 | 1.45 | I 61% | 0.35 | 0.58 | 0.86 | 0.60 |
| 34 | 1.46 | I 64% | 0.42 | 0.75 | 0.79 | 0.65 |
| 35 | 1.49 | I 57% | 0.86 | 0.72 | 0.85 | 0.81 |
| 36 | 1.52 | I 64% | 0.52 | 0.62 | 0.37 | 0.50 |
| 37 | 1.54 | I 63% | 0.72 | 0.60 | 0.52 | 0.61 |
| 38 | 1.57 | I 68% | 0.94 | 0.69 | 0.74 | 0.79 |
| 39 | 1.58 | I 63% | 0.39 | 0.54 | 0.71 | 0.55 |
| 40 | 1.60 | I 65% | 0.55 | 0.45 | 0.63 | 0.55 |
| 41 | 1.63 | I 64% | 0.75 | 0.44 | 0.54 | 0.58 |
| 42 | 1.67 | I 65% | 0.75 | 0.72 | 0.86 | 0.78 |
| 43 | 1.71 | I 66% | 0.62 | 0.74 | 0.51 | 0.62 |
| 44 | 1.72 | I 63% | 0.68 | 0.78 | 0.90 | 0.78 |
| 45 | 1.74 | I 71% | 0.77 | 0.96 | 1.14 | 0.96 |
| 46 | 1.76 | I 70% | 1.11 | 1.06 | 1.26 | 1.14 |
| 47 | 1.78 | I 70% | 1.22 | 1.02 | 1.02 | 1.09 |
| 48 | 1.79 | I 69% | 0.83 | 0.72 | 0.85 | 0.80 |
| 49 | 1.82 | I 63% | 0.92 | 0.99 | 0.47 | 0.79 |
| 50 | 1.85 | I 65% | 0.77 | 0.72 | 0.89 | 0.79 |
| 51 | 1.88 | I 62% | 0.81 | 0.54 | 0.70 | 0.68 |
| 52 | 1.92 | I 72% | 1.34 | 1.02 | 1.53 | 1.30 |
| 53 | 1.97 | I 73% | 1.68 | 1.40 | 1.59 | 1.56 |
| 54 | 1.98 | I 75% | 1.47 | 1.47 | 1.48 | 1.47 |
| 55 | 2.32 | I 93% | 1.69 | 1.72 | 1.84 | 1.75 |
| 56 | 2.49 | I 93% | 2.09 | 2.18 | 2.13 | 2.13 |
| 57 | 2.68 | I 86% | 1.49 | 1.59 | 1.39 | 1.49 |
| 58 | 2.76 | I 87% | 1.47 | 1.54 | 1.50 | 1.50 |
| 59 | 2.82 | I 84% | 1.30 | 1.10 | 1.36 | 1.26 |
| 60 | 2.83 | I 81% | 1.18 | 1.04 | 1.51 | 1.24 |
| 61 | 2.95 | I 73% | 1.10 | 1.08 | 1.42 | 1.20 |
| 62 | 2.98 | I 78% | 0.98 | 1.32 | 1.33 | 1.21 |
| 63 | 3.00 | I 73% | 1.09 | 1.16 | 1.66 | 1.30 |
| 64 | 3.01 | I 80% | 1.07 | 1.31 | 1.29 | 1.22 |
| 65 | 3.05 | I 78% | 1.03 | 1.25 | 1.13 | 1.14 |
| 66 | 3.11 | I 63% | 1.07 | 1.33 | 1.36 | 1.25 |
| 67 | 3.19 | I 70% | 0.82 | 1.08 | 1.19 | 1.03 |
| 68 | 3.21 | I 66% | 0.96 | 1.37 | 1.22 | 1.18 |
| 69 | 3.24 | I 64% | 1.27 | 1.23 | 1.53 | 1.34 |
| 70 | 3.28 | I 65% | 1.03 | 1.16 | 1.45 | 1.21 |
| 71 | 3.31 | I 69% | 1.10 | 1.18 | 1.08 | 1.12 |
| 72 | 3.34 | I 62% | 1.28 | 1.34 | 1.33 | 1.32 |
| 73 | 3.35 | I 64% | 1.16 | 1.21 | 1.19 | 1.19 |
| 74 | 3.36 | I 61% | 1.19 | 1.36 | 1.15 | 1.23 |
| 75 | 3.43 | I 57% | 1.34 | 1.61 | 1.21 | 1.39 |
| 76 | 3.46 | I 59% | 1.27 | 1.48 | 1.23 | 1.33 |
| 77 | 3.51 | I 59% | 1.16 | 1.59 | 1.40 | 1.38 |
| 78 | 3.54 | I 45% | 1.46 | 1.64 | 1.24 | 1.45 |
| 79 | 3.55 | I 54% | 1.51 | 1.64 | 1.07 | 1.41 |
| 80 | 3.60 | I 52% | 1.41 | 1.70 | 1.26 | 1.46 |
| 81 | 3.62 | I 54% | 1.43 | 1.80 | 1.46 | 1.56 |
| 82 | 3.65 | I 55% | 1.53 | 1.46 | 1.17 | 1.39 |
| 83 | 3.66 | I 56% | 1.57 | 1.78 | 1.21 | 1.52 |
| 84 | 3.71 | I 58% | 1.31 | 1.62 | 1.43 | 1.45 |
| 85 | 3.73 | I 55% | 1.27 | 1.42 | 1.55 | 1.42 |
| 86 | 3.73 | I 60% | 1.27 | 1.42 | 1.55 | 1.42 |
| 87 | 3.75 | I 55% | 1.29 | 1.51 | 1.30 | 1.36 |
| 88 | 3.78 | I 55% | 1.42 | 1.57 | 1.50 | 1.50 |
| 89 | 3.81 | Cu 48% | 1.37 | 1.93 | 1.49 | 1.59 |
| 90 | 3.84 | I 64% | 1.35 | 1.64 | 1.36 | 1.45 |
| 91 | 3.86 | I 60% | 1.11 | 1.63 | 1.31 | 1.35 |
| 92 | 3.89 | I 62% | 1.22 | 1.49 | 1.11 | 1.27 |
| 93 | 3.91 | I 81% | 0.95 | 1.02 | 0.95 | 0.97 |
| 94 | 3.94 | I 66% | 1.08 | 1.40 | 1.27 | 1.25 |
| 95 | 3.95 | I 57% | 1.29 | 1.57 | 1.39 | 1.42 |
| 96 | 4.00 | I 59% | 1.21 | 1.71 | 1.04 | 1.32 |
| 97 | 4.02 | I 60% | 1.38 | 1.32 | 1.18 | 1.30 |
| 98 | 4.05 | I 57% | 1.23 | 1.53 | 0.99 | 1.25 |
| 99 | 4.12 | Cu 51% | 1.06 | 1.30 | 1.16 | 1.17 |
| 100 | 4.15 | I 53% | 1.23 | 1.50 | 1.01 | 1.25 |
| 101 | 4.20 | Cu 51% | 1.38 | 1.06 | 1.39 | 1.28 |
| 102 | 4.21 | I 55% | 1.19 | 1.27 | 1.24 | 1.23 |
| 103 | 4.23 | Cu 50% | 1.25 | 0.97 | 1.44 | 1.22 |
| 104 | 4.35 | Cu 54% | 1.68 | 1.03 | 1.35 | 1.35 |
| 105 | 4.37 | Cu 55% | 1.42 | 1.19 | 1.25 | 1.29 |
| 106 | 4.97 | Na 70% | 1.31 | 1.24 | 2.01 | 1.52 |
| 107 | 5.05 | Na 59% | 1.29 | 1.64 | 1.98 | 1.64 |
| 108 | 5.11 | Zn 64% | 0.74 | 0.74 | 1.12 | 0.86 |
| 109 | 5.20 | Zn 65% | 0.95 | 0.75 | 1.17 | 0.96 |
| 110 | 5.22 | Zn 61% | 0.90 | 0.87 | 0.93 | 0.90 |
| 111 | 5.26 | Zn 64% | 0.85 | 0.98 | 0.72 | 0.85 |
| 112 | 5.28 | Zn 62% | 0.98 | 0.96 | 0.89 | 0.94 |
| 113 | 5.31 | Zn 62% | 0.89 | 0.94 | 0.88 | 0.90 |
| 114 | 5.36 | Zn 64% | 0.80 | 0.83 | 0.89 | 0.84 |
| 115 | 5.39 | Zn 67% | 0.73 | 0.96 | 0.88 | 0.86 |
| 116 | 5.41 | Zn 53% | 0.92 | 1.32 | 0.96 | 1.06 |
| 117 | 5.43 | Zn 60% | 0.84 | 0.88 | 0.89 | 0.87 |
| 118 | 5.44 | Zn 65% | 0.83 | 0.98 | 0.75 | 0.85 |
| 119 | 5.45 | Zn 60% | 0.97 | 0.86 | 0.82 | 0.88 |
| 120 | 5.54 | Zn 67% | 0.72 | 0.74 | 0.92 | 0.79 |
| 121 | 5.57 | Zn 66% | 0.71 | 1.00 | 0.86 | 0.86 |
| 122 | 5.58 | Zn 67% | 0.80 | 0.84 | 0.74 | 0.79 |
| 123 | 5.62 | Zn 60% | 0.84 | 0.89 | 0.78 | 0.83 |
| 124 | 5.62 | Zn 67% | 0.84 | 0.89 | 0.78 | 0.83 |
| 125 | 5.72 | Zn 67% | 0.79 | 0.72 | 0.74 | 0.75 |
| 126 | 5.79 | Zn 61% | 0.81 | 1.00 | 0.60 | 0.80 |

Over the whole mesh, with the branches numbered by frequency at each wave vector:

| Branch | Range (THz) | Mean γ | Its standard deviation | Heat capacity at 300 K (k) | Mostly |
| --- | --- | --- | --- | --- | --- |
| 1 | 0.10 to 0.64 | 0.17 | 0.34 | 0.994 | I 66% |
| 2 | 0.11 to 0.67 | 0.33 | 0.33 | 0.999 | I 66% |
| 3 | 0.21 to 0.71 | 0.39 | 0.81 | 0.999 | I 64% |
| 4 | 0.55 to 0.75 | 0.14 | 0.39 | 0.999 | I 62% |
| 5 | 0.68 to 0.78 | 0.00 | 0.39 | 0.999 | I 60% |
| 6 | 0.72 to 0.80 | 0.00 | 0.34 | 0.999 | I 59% |
| 7 | 0.75 to 0.83 | −0.02 | 0.28 | 0.999 | I 57% |
| 8 | 0.78 to 0.85 | 0.12 | 0.27 | 0.999 | I 58% |
| 9 | 0.79 to 0.87 | 0.16 | 0.27 | 0.998 | I 57% |
| 10 | 0.83 to 0.89 | 0.18 | 0.21 | 0.998 | I 56% |
| 11 | 0.85 to 0.91 | 0.18 | 0.22 | 0.998 | I 56% |
| 12 | 0.86 to 0.93 | 0.28 | 0.25 | 0.998 | I 57% |
| 13 | 0.91 to 0.96 | 0.31 | 0.22 | 0.998 | I 57% |
| 14 | 0.93 to 0.97 | 0.35 | 0.23 | 0.998 | I 57% |
| 15 | 0.95 to 1.00 | 0.43 | 0.21 | 0.998 | I 57% |
| 16 | 0.97 to 1.03 | 0.47 | 0.20 | 0.998 | I 57% |
| 17 | 0.99 to 1.05 | 0.54 | 0.20 | 0.998 | I 56% |
| 18 | 1.01 to 1.07 | 0.56 | 0.19 | 0.998 | I 57% |
| 19 | 1.03 to 1.09 | 0.70 | 0.17 | 0.998 | I 58% |
| 20 | 1.06 to 1.11 | 0.63 | 0.21 | 0.997 | I 59% |
| 21 | 1.08 to 1.14 | 0.71 | 0.20 | 0.997 | I 61% |
| 22 | 1.11 to 1.17 | 0.73 | 0.20 | 0.997 | I 62% |
| 23 | 1.14 to 1.19 | 0.75 | 0.18 | 0.997 | I 62% |
| 24 | 1.15 to 1.23 | 0.71 | 0.17 | 0.997 | I 62% |
| 25 | 1.18 to 1.24 | 0.68 | 0.19 | 0.997 | I 62% |
| 26 | 1.21 to 1.26 | 0.75 | 0.18 | 0.997 | I 62% |
| 27 | 1.24 to 1.29 | 0.79 | 0.19 | 0.997 | I 63% |
| 28 | 1.26 to 1.32 | 0.68 | 0.16 | 0.996 | I 63% |
| 29 | 1.29 to 1.35 | 0.68 | 0.14 | 0.996 | I 63% |
| 30 | 1.31 to 1.39 | 0.71 | 0.16 | 0.996 | I 63% |
| 31 | 1.34 to 1.41 | 0.65 | 0.13 | 0.996 | I 64% |
| 32 | 1.37 to 1.44 | 0.69 | 0.12 | 0.996 | I 63% |
| 33 | 1.40 to 1.45 | 0.64 | 0.13 | 0.996 | I 63% |
| 34 | 1.43 to 1.49 | 0.64 | 0.11 | 0.996 | I 64% |
| 35 | 1.46 to 1.50 | 0.64 | 0.10 | 0.995 | I 64% |
| 36 | 1.48 to 1.53 | 0.66 | 0.10 | 0.995 | I 64% |
| 37 | 1.50 to 1.56 | 0.65 | 0.13 | 0.995 | I 66% |
| 38 | 1.53 to 1.58 | 0.66 | 0.13 | 0.995 | I 66% |
| 39 | 1.55 to 1.61 | 0.64 | 0.11 | 0.995 | I 66% |
| 40 | 1.57 to 1.65 | 0.62 | 0.09 | 0.995 | I 65% |
| 41 | 1.59 to 1.66 | 0.61 | 0.12 | 0.994 | I 65% |
| 42 | 1.61 to 1.69 | 0.66 | 0.11 | 0.994 | I 65% |
| 43 | 1.65 to 1.71 | 0.71 | 0.13 | 0.994 | I 66% |
| 44 | 1.68 to 1.73 | 0.74 | 0.12 | 0.994 | I 65% |
| 45 | 1.71 to 1.76 | 0.78 | 0.12 | 0.994 | I 65% |
| 46 | 1.73 to 1.79 | 0.81 | 0.11 | 0.993 | I 66% |
| 47 | 1.76 to 1.81 | 0.80 | 0.14 | 0.993 | I 65% |
| 48 | 1.79 to 1.84 | 0.89 | 0.14 | 0.993 | I 66% |
| 49 | 1.80 to 1.86 | 0.91 | 0.13 | 0.993 | I 66% |
| 50 | 1.82 to 1.88 | 0.89 | 0.14 | 0.993 | I 66% |
| 51 | 1.84 to 1.90 | 0.93 | 0.17 | 0.993 | I 66% |
| 52 | 1.87 to 1.95 | 1.13 | 0.20 | 0.992 | I 69% |
| 53 | 1.91 to 1.98 | 1.24 | 0.22 | 0.992 | I 70% |
| 54 | 1.94 to 2.03 | 1.40 | 0.15 | 0.992 | I 73% |
| 55 | 2.32 to 2.35 | 1.74 | 0.06 | 0.988 | I 92% |
| 56 | 2.49 to 2.58 | 1.77 | 0.15 | 0.986 | I 90% |
| 57 | 2.58 to 2.69 | 1.55 | 0.10 | 0.985 | I 87% |
| 58 | 2.63 to 2.80 | 1.41 | 0.07 | 0.985 | I 85% |
| 59 | 2.70 to 2.83 | 1.35 | 0.04 | 0.984 | I 83% |
| 60 | 2.75 to 2.92 | 1.29 | 0.04 | 0.983 | I 82% |
| 61 | 2.89 to 2.97 | 1.27 | 0.07 | 0.982 | I 78% |
| 62 | 2.93 to 3.00 | 1.29 | 0.07 | 0.981 | I 77% |
| 63 | 2.98 to 3.04 | 1.26 | 0.05 | 0.981 | I 76% |
| 64 | 3.01 to 3.07 | 1.26 | 0.04 | 0.981 | I 77% |
| 65 | 3.03 to 3.12 | 1.26 | 0.04 | 0.980 | I 76% |
| 66 | 3.09 to 3.19 | 1.23 | 0.06 | 0.979 | I 71% |
| 67 | 3.14 to 3.21 | 1.15 | 0.08 | 0.979 | I 66% |
| 68 | 3.19 to 3.23 | 1.16 | 0.09 | 0.978 | I 66% |
| 69 | 3.21 to 3.28 | 1.17 | 0.09 | 0.978 | I 65% |
| 70 | 3.24 to 3.30 | 1.28 | 0.08 | 0.977 | I 63% |
| 71 | 3.30 to 3.34 | 1.28 | 0.07 | 0.977 | I 62% |
| 72 | 3.32 to 3.39 | 1.26 | 0.04 | 0.976 | I 63% |
| 73 | 3.35 to 3.44 | 1.22 | 0.05 | 0.976 | I 64% |
| 74 | 3.36 to 3.45 | 1.23 | 0.06 | 0.976 | I 64% |
| 75 | 3.43 to 3.47 | 1.35 | 0.05 | 0.975 | I 57% |
| 76 | 3.46 to 3.51 | 1.32 | 0.04 | 0.975 | I 57% |
| 77 | 3.50 to 3.53 | 1.31 | 0.05 | 0.974 | I 58% |
| 78 | 3.52 to 3.55 | 1.38 | 0.05 | 0.974 | I 52% |
| 79 | 3.55 to 3.59 | 1.42 | 0.04 | 0.973 | I 52% |
| 80 | 3.57 to 3.61 | 1.44 | 0.06 | 0.973 | I 52% |
| 81 | 3.61 to 3.63 | 1.46 | 0.06 | 0.973 | I 55% |
| 82 | 3.62 to 3.66 | 1.46 | 0.03 | 0.972 | I 55% |
| 83 | 3.64 to 3.68 | 1.45 | 0.04 | 0.972 | I 56% |
| 84 | 3.68 to 3.71 | 1.48 | 0.04 | 0.971 | I 58% |
| 85 | 3.70 to 3.73 | 1.40 | 0.04 | 0.971 | I 59% |
| 86 | 3.73 to 3.77 | 1.38 | 0.07 | 0.971 | I 58% |
| 87 | 3.75 to 3.79 | 1.41 | 0.06 | 0.970 | I 57% |
| 88 | 3.78 to 3.80 | 1.46 | 0.06 | 0.970 | I 55% |
| 89 | 3.80 to 3.83 | 1.50 | 0.11 | 0.970 | I 54% |
| 90 | 3.82 to 3.85 | 1.41 | 0.07 | 0.969 | I 58% |
| 91 | 3.84 to 3.89 | 1.33 | 0.07 | 0.969 | I 60% |
| 92 | 3.88 to 3.91 | 1.28 | 0.08 | 0.968 | I 65% |
| 93 | 3.90 to 3.94 | 1.32 | 0.12 | 0.968 | I 63% |
| 94 | 3.92 to 3.97 | 1.19 | 0.13 | 0.967 | I 68% |
| 95 | 3.95 to 3.99 | 1.37 | 0.11 | 0.967 | I 60% |
| 96 | 3.98 to 4.03 | 1.35 | 0.05 | 0.966 | I 60% |
| 97 | 4.01 to 4.04 | 1.17 | 0.07 | 0.966 | I 65% |
| 98 | 4.03 to 4.09 | 1.28 | 0.05 | 0.966 | I 56% |
| 99 | 4.11 to 4.13 | 1.19 | 0.01 | 0.965 | I 50% |
| 100 | 4.13 to 4.16 | 1.23 | 0.02 | 0.964 | I 53% |
| 101 | 4.20 to 4.21 | 1.28 | 0.02 | 0.963 | Cu 51% |
| 102 | 4.21 to 4.24 | 1.19 | 0.03 | 0.963 | I 54% |
| 103 | 4.23 to 4.25 | 1.22 | 0.03 | 0.963 | Cu 50% |
| 104 | 4.35 to 4.36 | 1.37 | 0.01 | 0.961 | Cu 55% |
| 105 | 4.37 to 4.38 | 1.29 | 0.00 | 0.960 | Cu 56% |
| 106 | 4.97 to 5.00 | 1.51 | 0.01 | 0.949 | Na 69% |
| 107 | 5.04 to 5.06 | 1.60 | 0.06 | 0.947 | Na 57% |
| 108 | 5.11 to 5.16 | 0.82 | 0.04 | 0.945 | Zn 65% |
| 109 | 5.18 to 5.22 | 0.96 | 0.02 | 0.944 | Zn 65% |
| 110 | 5.21 to 5.24 | 0.91 | 0.04 | 0.944 | Zn 62% |
| 111 | 5.24 to 5.28 | 0.93 | 0.05 | 0.943 | Zn 62% |
| 112 | 5.27 to 5.31 | 0.97 | 0.08 | 0.942 | Zn 57% |
| 113 | 5.29 to 5.33 | 0.88 | 0.05 | 0.942 | Zn 62% |
| 114 | 5.31 to 5.37 | 0.90 | 0.04 | 0.941 | Zn 62% |
| 115 | 5.34 to 5.40 | 0.89 | 0.04 | 0.941 | Zn 63% |
| 116 | 5.39 to 5.43 | 0.86 | 0.05 | 0.940 | Zn 63% |
| 117 | 5.41 to 5.48 | 0.92 | 0.08 | 0.939 | Zn 59% |
| 118 | 5.44 to 5.51 | 0.91 | 0.08 | 0.939 | Zn 61% |
| 119 | 5.45 to 5.53 | 0.89 | 0.06 | 0.938 | Zn 62% |
| 120 | 5.51 to 5.58 | 0.82 | 0.06 | 0.937 | Zn 65% |
| 121 | 5.54 to 5.60 | 0.84 | 0.07 | 0.936 | Zn 64% |
| 122 | 5.57 to 5.65 | 0.79 | 0.03 | 0.936 | Zn 65% |
| 123 | 5.62 to 5.69 | 0.77 | 0.03 | 0.935 | Zn 66% |
| 124 | 5.62 to 5.74 | 0.78 | 0.04 | 0.934 | Zn 65% |
| 125 | 5.68 to 5.81 | 0.78 | 0.04 | 0.932 | Zn 64% |
| 126 | 5.78 to 5.96 | 0.76 | 0.02 | 0.930 | Zn 64% |

#### Expansion to first order

Warming at a fixed cell builds up a thermal pressure, positive in compression, whose slope with temperature is Σ c·γᵢ/V over the modes, where c is a mode's heat capacity. Letting the cell yield turns that into α = S·Σ c·γ/V. At 300 K, Cv = 2.9324 k per atom and V = 32.640 Å³ per atom, so Cv/V = 1.2404 MPa/K.

| Direction | γ, weighted by heat capacity | Thermal pressure's slope (MPa/K) | α (10⁻⁶/K) |
| --- | --- | --- | --- |
| xx | 0.906 | 1.124 | 17.33 |
| yy | 0.972 | 1.205 | 18.06 |
| zz | 0.963 | 1.194 | 19.45 |
| yz | 0.034 | 0.042 | 0.74 |
| xz | 0.012 | 0.015 | 5.53 |
| xy | −0.007 | −0.009 | −2.46 |

The first three add up to a volume coefficient of 54.8×10⁻⁶/K, and the shears are engineering strains. The tensor's principal values are 14.9, 18.5, 21.4×10⁻⁶/K. Zero-point motion alone swells the static cell by 0.44% in volume. The heat capacity at constant pressure adds T·V·α·C·α, which is 0.0458 k per atom at 300 K.

| T (K) | γ = αBV/Cv | α along a (10⁻⁶/K) | along b | along c | α volume | Volume over the static one (%) | Cp (J/(K mol of atoms)) |
| --- | --- | --- | --- | --- | --- | --- | --- |
| 30 | 0.671 | 4.46 | 3.35 | 5.80 | 14.20 | 0.455 | 8.886 |
| 40 | 0.764 | 6.76 | 5.69 | 8.34 | 21.45 | 0.473 | 11.793 |
| 50 | 0.823 | 8.80 | 7.84 | 10.57 | 27.90 | 0.497 | 14.248 |
| 75 | 0.891 | 12.35 | 11.63 | 14.40 | 39.13 | 0.582 | 18.478 |
| 100 | 0.916 | 14.29 | 13.71 | 16.49 | 45.27 | 0.689 | 20.826 |
| 125 | 0.928 | 15.40 | 14.89 | 17.68 | 48.75 | 0.807 | 22.182 |
| 150 | 0.934 | 16.06 | 15.60 | 18.39 | 50.85 | 0.931 | 23.020 |
| 200 | 0.940 | 16.78 | 16.36 | 19.16 | 53.11 | 1.192 | 23.957 |
| 250 | 0.943 | 17.13 | 16.73 | 19.54 | 54.22 | 1.461 | 24.454 |
| 300 | 0.944 | 17.33 | 16.94 | 19.75 | 54.84 | 1.733 | 24.763 |
| 350 | 0.945 | 17.45 | 17.07 | 19.88 | 55.22 | 2.009 | 24.978 |
| 400 | 0.946 | 17.53 | 17.16 | 19.96 | 55.47 | 2.285 | 25.143 |
| 450 | 0.946 | 17.58 | 17.21 | 20.02 | 55.64 | 2.563 | 25.278 |
| 500 | 0.946 | 17.62 | 17.26 | 20.06 | 55.77 | 2.842 | 25.394 |
| 600 | 0.947 | 17.67 | 17.31 | 20.12 | 55.93 | 3.400 | 25.592 |
| 700 | 0.947 | 17.70 | 17.34 | 20.15 | 56.02 | 3.960 | 25.765 |
| 800 | 0.947 | 17.72 | 17.37 | 20.17 | 56.09 | 4.521 | 25.925 |
| 900 | 0.947 | 17.74 | 17.38 | 20.19 | 56.13 | 5.082 | 26.076 |

Under 30 K the mesh is too coarse for the few modes that count. By 1000 K the strain from warming has passed 1.7% in the mean or 3% in one direction, and a theory of first order gives no value.

#### The quasi-harmonic approximation over volume

At each of these volumes the cell's shape and the atoms were relaxed in the static potential, and the phonons were calculated again. Energies are in meV per atom, the static one being measured from the static minimum.

| Change (%) | Volume (Å³/atom) | Static energy | Static pressure (GPa) | Lowest mode (THz) | Mean (THz) | Phonons' free energy at 0 K | 300 K | 600 K | 900 K | In the fit |
| --- | --- | --- | --- | --- | --- | --- | --- | --- | --- | --- |
| −3.5 | 31.498 | 2.92 | 0.858 | 0.10 | 2.996 | 18.59 | −71.11 | −251.19 | −471.52 | yes |
| −2.0 | 31.987 | 0.92 | 0.462 | 0.10 | 2.945 | 18.27 | −72.27 | −253.44 | −474.88 | yes |
| −1.0 | 32.314 | 0.22 | 0.222 | 0.10 | 2.913 | 18.07 | −73.03 | −254.93 | −477.12 | yes |
| 0.0 | 32.640 | 0.00 | 0.000 | 0.10 | 2.881 | 17.88 | −73.79 | −256.42 | −479.33 | yes |
| 1.0 | 32.967 | 0.21 | −0.205 | 0.09 | 2.851 | 17.69 | −74.54 | −257.90 | −481.56 | yes |
| 2.0 | 33.293 | 0.83 | −0.394 | 0.09 | 2.822 | 17.50 | −75.28 | −259.35 | −483.72 | yes |
| 3.5 | 33.783 | 2.43 | −0.650 | 0.09 | 2.780 | 17.24 | −76.39 | −261.52 | −486.96 | yes |
| 5.0 | 34.272 | 4.77 | −0.875 | 0.09 | 2.740 | 17.00 | −77.46 | −263.64 | −490.13 | yes |
| 7.0 | 34.925 | 8.88 | −1.134 | 0.09 | 2.691 | 16.69 | −78.85 | −266.36 | −494.20 | yes |
| 9.5 | 35.741 | 15.35 | −1.399 | 0.08 | 2.635 | 16.34 | −80.50 | −269.62 | −499.08 | yes |

The static energy is fitted by a third-order Birch–Murnaghan curve, which gives the calculated pressures within 0.01 GPa, and the phonons' free energy by a parabola, which misses it at 300 K by at most 0.018 meV per atom. Their sum F is least at the equilibrium volume. There B = V·∂²F/∂V², α = (∂s/∂V)/B with s the entropy, and Cp = Cv + T·V·B·α².

| T (K) | Volume (Å³/atom) | B (GPa) | α volume (10⁻⁶/K) | The same to first order | Cp (J/(K mol of atoms)) |
| --- | --- | --- | --- | --- | --- |
| 0 | 32.7835 | 21.0 | 0.0 | 0.0 | 0.000 |
| 50 | 32.8037 | 20.9 | 28.8 | 27.9 | 14.311 |
| 75 | 32.8323 | 20.7 | 40.3 | 39.1 | 18.539 |
| 100 | 32.8684 | 20.6 | 46.8 | 45.3 | 20.880 |
| 125 | 32.9087 | 20.4 | 50.7 | 48.8 | 22.230 |
| 150 | 32.9511 | 20.3 | 53.2 | 50.9 | 23.064 |
| 200 | 33.0413 | 19.9 | 56.2 | 53.1 | 23.999 |
| 250 | 33.1368 | 19.6 | 58.1 | 54.2 | 24.498 |
| 300 | 33.2344 | 19.2 | 59.6 | 54.8 | 24.812 |
| 350 | 33.3341 | 18.9 | 60.8 | 55.2 | 25.036 |
| 400 | 33.4370 | 18.6 | 62.0 | 55.5 | 25.212 |
| 450 | 33.5420 | 18.2 | 63.0 | 55.6 | 25.361 |
| 500 | 33.6481 | 17.9 | 64.1 | 55.8 | 25.493 |
| 600 | 33.8687 | 17.2 | 66.2 | 55.9 | 25.732 |
| 700 | 34.0968 | 16.5 | 68.4 | 56.0 | 25.957 |
| 800 | 34.3344 | 15.9 | 70.7 | 56.1 | 26.179 |
| 900 | 34.5827 | 15.2 | 73.1 | 56.1 | 26.406 |
| 1000 | 34.8404 | 14.5 | 75.6 | none | 26.640 |

#### Error bars

The first-order calculation was repeated with a supercell of 126 atoms, a mesh of 6×6×4 and strains of ±1.0%. Its lowest mode is 0.11 THz. At 300 K the two runs give the following.

| Run | α along a (10⁻⁶/K) | along b | along c | α volume | γ = αBV/Cv | Static B (GPa) | Cp (J/(K mol of atoms)) | Entropy (J/(K mol of atoms)) |
| --- | --- | --- | --- | --- | --- | --- | --- | --- |
| Main | 17.33 | 16.94 | 19.75 | 54.84 | 0.94 | 21.36 | 24.76 | 49.24 |
| Repeated | 18.03 | 17.41 | 19.04 | 54.91 | 0.95 | 21.36 | 24.76 | 49.29 |

The fit over volume was repeated without an outer volume.

| Fit | B (GPa) | α volume (10⁻⁶/K) |
| --- | --- | --- |
| All volumes | 19.24 | 59.59 |
| Without the smallest | 19.29 | 59.67 |
| Without the largest | 19.16 | 59.95 |

The potential was tested against r²SCAN+rVV10 in a cell of 42 atoms of ordering F1-218, at rest and with every atom moved at random by about 0.06 Å along each axis, one way and then the opposite way. The part of the forces that changes sign is harmonic, and the part that keeps its sign is anharmonic.

| Part | DFT's rms force (eV/Å) | The potential's over DFT's, by least squares | Rms miss |
| --- | --- | --- | --- |
| Harmonic | 0.2801 | 1.02 | 5% |
| Anharmonic | 0.0653 | 1.03 | 6% |

Scaling each set of constants to match DFT gives a further row. The expansion goes as the cubic constants over the square of the harmonic ones, γ as their plain ratio, B as the harmonic ones, and the entropy as −1.5R times their logarithm.

| Value | Source | Arithmetic | Change |
| --- | --- | --- | --- |
| Volume expansion, first order (10⁻⁶/K) | supercell, mesh and strain | 54.91 − 54.84 | 0.07 |
| Volume expansion, first order (10⁻⁶/K) | the two theories | 59.59 − 54.84 | 4.75 |
| Volume expansion, first order (10⁻⁶/K) | the potential against DFT | 54.84 × (1.02²/1.03 − 1) | 0.55 |
| Volume expansion, quasi-harmonic over volume (10⁻⁶/K) | the two theories | 54.84 − 59.59 | −4.75 |
| Volume expansion, quasi-harmonic over volume (10⁻⁶/K) | the fit's range | 59.95 − 59.59 | 0.36 |
| Volume expansion, quasi-harmonic over volume (10⁻⁶/K) | the potential against DFT | 59.59 × (1.02²/1.03 − 1) | 0.60 |
| Grüneisen parameter, αBV/Cv | supercell, mesh and strain | 0.95 − 0.94 | 0.01 |
| Grüneisen parameter, αBV/Cv | the two theories | 4.75 × 0.0172, which is BV/Cv in 10⁶ K | 0.08 |
| Grüneisen parameter, αBV/Cv | the potential against DFT | 0.94 × (1.02/1.03 − 1) | −0.01 |
| Cp (J/(K mol of atoms)) | supercell, mesh and strain | 24.76 − 24.76 | 0.00 |
| Cp (J/(K mol of atoms)) | the expansion's bar | 2 × 4.78/54.84 × 0.38, which is Cp − Cv | 0.07 |
| Vibrational entropy (J/(K mol of atoms)) | supercell, mesh and strain | 49.29 − 49.24 | 0.05 |
| Vibrational entropy (J/(K mol of atoms)) | the potential against DFT | 1.5R × ln 1.02 | 0.25 |
| Static bulk modulus (GPa) | supercell, mesh and strain | 21.36 − 21.36 | 0.00 |
| Static bulk modulus (GPa) | the potential against DFT | 21.36 × (1/1.02 − 1) | −0.42 |
| Bulk modulus, quasi-harmonic over volume (GPa) | the fit's range | 19.16 − 19.24 | −0.08 |
| Bulk modulus, quasi-harmonic over volume (GPa) | the potential against DFT | 19.24 × (1/1.02 − 1) | −0.38 |

A value's bar is the root of the sum of the squares of its changes, and at least one in the last place that is printed.

### Ordering F1-615

The ordering (P1, 42 atoms) was taken from DFT and relaxed again in the learned potential, since phonons need a structure at rest in the forces that are used. Its volume went from 32.771 to 32.590 Å³ per atom, a change of −0.6%, and the furthest that an atom moved within the cell was 0.084 Å. The conventional cell is then a = 10.296, b = 11.151 and c = 13.442 Å, with α = 81.1°, β = 87.6° and γ = 63.9°.

The force constants come from moving each of the 42 atoms of the primitive cell by ±0.02 Å along three axes, in a supercell of 210 atoms whose shortest repeat is 18.6 Å. On a mesh of 8×8×6 wave vectors, which avoids Γ, the frequencies reach 5.96 THz and average 2.88 THz. The lowest is 0.09 THz, so none is imaginary.

The mesh's modes are spread as follows, per atom of the crystal. Each mode is divided among the elements by their shares of its kinetic energy.

| Frequency (THz) | All | Zn | Ag | Cu | Na | I |
| --- | --- | --- | --- | --- | --- | --- |
| 0.00 to 0.20 | 0.0011 | 0.0001 | 0.0001 | 0.0001 | 0.0000 | 0.0008 |
| 0.20 to 0.40 | 0.0099 | 0.0009 | 0.0014 | 0.0008 | 0.0001 | 0.0068 |
| 0.40 to 0.60 | 0.0360 | 0.0029 | 0.0061 | 0.0028 | 0.0004 | 0.0237 |
| 0.60 to 0.80 | 0.1003 | 0.0065 | 0.0253 | 0.0059 | 0.0016 | 0.0611 |
| 0.80 to 0.99 | 0.2083 | 0.0104 | 0.0645 | 0.0135 | 0.0022 | 0.1177 |
| 0.99 to 1.19 | 0.1987 | 0.0108 | 0.0442 | 0.0243 | 0.0019 | 0.1174 |
| 1.19 to 1.39 | 0.1832 | 0.0125 | 0.0178 | 0.0368 | 0.0012 | 0.1149 |
| 1.39 to 1.59 | 0.1865 | 0.0211 | 0.0138 | 0.0307 | 0.0008 | 0.1201 |
| 1.59 to 1.79 | 0.1922 | 0.0305 | 0.0120 | 0.0230 | 0.0010 | 0.1257 |
| 1.79 to 1.99 | 0.1538 | 0.0236 | 0.0071 | 0.0185 | 0.0007 | 0.1039 |
| 1.99 to 2.19 | 0.0157 | 0.0022 | 0.0007 | 0.0012 | 0.0001 | 0.0116 |
| 2.19 to 2.39 | 0.0213 | 0.0006 | 0.0005 | 0.0005 | 0.0000 | 0.0197 |
| 2.39 to 2.58 | 0.0263 | 0.0006 | 0.0007 | 0.0011 | 0.0000 | 0.0238 |
| 2.58 to 2.78 | 0.0625 | 0.0020 | 0.0038 | 0.0029 | 0.0001 | 0.0537 |
| 2.78 to 2.98 | 0.0685 | 0.0022 | 0.0075 | 0.0039 | 0.0001 | 0.0548 |
| 2.98 to 3.18 | 0.1163 | 0.0027 | 0.0172 | 0.0091 | 0.0001 | 0.0872 |
| 3.18 to 3.38 | 0.1574 | 0.0020 | 0.0440 | 0.0127 | 0.0001 | 0.0986 |
| 3.38 to 3.58 | 0.1518 | 0.0013 | 0.0338 | 0.0300 | 0.0001 | 0.0866 |
| 3.58 to 3.78 | 0.1594 | 0.0010 | 0.0272 | 0.0396 | 0.0001 | 0.0915 |
| 3.78 to 3.98 | 0.2310 | 0.0012 | 0.0236 | 0.0706 | 0.0003 | 0.1354 |
| 3.98 to 4.18 | 0.1008 | 0.0004 | 0.0040 | 0.0359 | 0.0003 | 0.0602 |
| 4.18 to 4.37 | 0.1190 | 0.0006 | 0.0009 | 0.0619 | 0.0001 | 0.0557 |
| 4.97 to 5.17 | 0.0733 | 0.0392 | 0.0001 | 0.0004 | 0.0119 | 0.0216 |
| 5.17 to 5.37 | 0.1500 | 0.0881 | 0.0002 | 0.0009 | 0.0155 | 0.0453 |
| 5.37 to 5.57 | 0.1415 | 0.0792 | 0.0003 | 0.0007 | 0.0220 | 0.0394 |
| 5.57 to 5.77 | 0.0970 | 0.0615 | 0.0002 | 0.0005 | 0.0080 | 0.0268 |
| 5.77 to 5.96 | 0.0382 | 0.0246 | 0.0001 | 0.0002 | 0.0030 | 0.0103 |

#### Heat capacity and entropy

With x = hν/kT, a mode adds k·x²eˣ/(eˣ − 1)² to the heat capacity, k[x/(eˣ − 1) − ln(1 − e⁻ˣ)] to the entropy, and hν/2 + kT ln(1 − e⁻ˣ) to the free energy. These are averaged over the mesh, and given per atom. The mean square frequency is 10.81 THz², which corresponds to a Debye temperature of (h/k)·√(5⟨ν²⟩/3) = 204 K.

| T (K) | Free energy (meV) | Energy (meV) | Entropy (k) | Cv (k) | Cv (J/(g K)) |
| --- | --- | --- | --- | --- | --- |
| 0 | 17.88 | 17.88 | 0.0000 | 0.0000 | 0.0000 |
| 30 | 17.27 | 19.04 | 0.6839 | 1.0662 | 0.0850 |
| 40 | 16.53 | 20.11 | 1.0398 | 1.4161 | 0.1129 |
| 50 | 15.48 | 21.46 | 1.3885 | 1.7108 | 0.1364 |
| 75 | 11.61 | 25.75 | 2.1878 | 2.2163 | 0.1766 |
| 100 | 6.14 | 30.85 | 2.8673 | 2.4942 | 0.1988 |
| 125 | −0.67 | 36.41 | 3.4425 | 2.6526 | 0.2114 |
| 150 | −8.63 | 42.24 | 3.9353 | 2.7488 | 0.2191 |
| 200 | −27.40 | 54.33 | 4.7422 | 2.8526 | 0.2273 |
| 250 | −49.26 | 66.75 | 5.3848 | 2.9037 | 0.2314 |
| 300 | −73.64 | 79.32 | 5.9170 | 2.9323 | 0.2337 |
| 350 | −100.14 | 92.00 | 6.3704 | 2.9499 | 0.2351 |
| 400 | −128.45 | 104.73 | 6.7651 | 2.9614 | 0.2360 |
| 450 | −158.37 | 117.51 | 7.1144 | 2.9694 | 0.2367 |
| 500 | −189.71 | 130.32 | 7.4276 | 2.9751 | 0.2371 |
| 600 | −256.13 | 155.99 | 7.9707 | 2.9826 | 0.2377 |
| 700 | −326.85 | 181.71 | 8.4309 | 2.9871 | 0.2381 |
| 800 | −401.25 | 207.47 | 8.8299 | 2.9901 | 0.2383 |
| 900 | −478.89 | 233.24 | 9.1822 | 2.9921 | 0.2385 |
| 1000 | −559.40 | 259.03 | 9.4976 | 2.9935 | 0.2386 |

#### Stiffness

The cell was strained by ±0.6% in each of the six Voigt directions, with shears as engineering strains, and its atoms were relaxed each time. x, y and z are the Cartesian axes in which the conventional cell's unit vectors are a = (1.000, 0.001, 0.000), b = (0.438, 0.899, −0.004), c = (0.042, 0.156, 0.987). Stresses are in GPa, and positive in tension.

| Strain | xx | yy | zz | yz | xz | xy | Energy (meV/atom) | Largest shift (Å) |
| --- | --- | --- | --- | --- | --- | --- | --- | --- |
| +xx | 0.184 | 0.087 | 0.096 | −0.007 | −0.011 | 0.006 | 0.115 | 0.014 |
| −xx | −0.191 | −0.093 | −0.102 | 0.007 | 0.012 | −0.007 | 0.118 | 0.014 |
| +yy | 0.088 | 0.202 | 0.097 | 0.014 | 0.001 | −0.001 | 0.126 | 0.017 |
| −yy | −0.093 | −0.209 | −0.103 | −0.015 | −0.001 | 0.001 | 0.129 | 0.018 |
| +zz | 0.096 | 0.096 | 0.186 | 0.002 | −0.008 | 0.007 | 0.116 | 0.015 |
| −zz | −0.102 | −0.103 | −0.193 | −0.001 | 0.008 | −0.008 | 0.119 | 0.015 |
| +yz | −0.007 | 0.014 | 0.002 | 0.054 | 0.008 | −0.004 | 0.035 | 0.017 |
| −yz | 0.007 | −0.015 | −0.001 | −0.054 | −0.008 | 0.004 | 0.035 | 0.017 |
| +xz | −0.012 | 0.001 | −0.009 | 0.008 | 0.062 | −0.010 | 0.040 | 0.020 |
| −xz | 0.011 | −0.001 | 0.008 | −0.008 | −0.063 | 0.009 | 0.040 | 0.020 |
| +xy | 0.006 | −0.002 | 0.007 | −0.003 | −0.010 | 0.051 | 0.033 | 0.016 |
| −xy | −0.007 | 0.001 | −0.008 | 0.004 | 0.009 | −0.050 | 0.032 | 0.016 |

Each column of the stiffness is the difference between two such stresses over 0.012. So C₁₁ = (0.184 − (−0.191))/0.012 = 31.2 GPa. Making the matrix symmetric and giving it the relaxed structure's symmetry changes no entry by more than 0.1 GPa.

| C (GPa) | xx | yy | zz | yz | xz | xy |
| --- | --- | --- | --- | --- | --- | --- |
| xx | 31.2 | 15.1 | 16.5 | −1.2 | −2.0 | 1.0 |
| yy | 15.1 | 34.3 | 16.6 | 2.4 | 0.2 | −0.2 |
| zz | 16.5 | 16.6 | 31.6 | 0.3 | −1.4 | 1.2 |
| yz | −1.2 | 2.4 | 0.3 | 9.0 | 1.3 | −0.6 |
| xz | −2.0 | 0.2 | −1.4 | 1.3 | 10.5 | −1.6 |
| xy | 1.0 | −0.2 | 1.2 | −0.6 | −1.6 | 8.5 |

Its least eigenvalue is 7.5 GPa, so it resists every strain. Its inverse is the compliance S, and one over the sum of S's upper left nine entries is the static bulk modulus under even pressure, 21.3 GPa.

#### Grüneisen parameters

The force constants were calculated again in each of the twelve strained cells. A mode with eigenvector e and angular frequency ω then has γᵢ = −⟨e|∂D/∂εᵢ|e⟩/(2ω²) = −∂ln ω/∂εᵢ, where D is the dynamical matrix, and its volume parameter is the mean of γ along x, y and z. The optical modes at Γ are these. Modes within 0.005 THz share their mean. No separate long-range electric term is added to the phonons, so the splitting of longitudinal from transverse optical modes is missing at Γ and rough near it.

| Mode | THz | Mostly | γ xx | γ yy | γ zz | γ volume |
| --- | --- | --- | --- | --- | --- | --- |
| 4 | 0.73 | I 63% | −1.29 | −0.68 | −0.54 | −0.84 |
| 5 | 0.76 | I 58% | −0.06 | −0.64 | 0.50 | −0.07 |
| 6 | 0.79 | I 58% | −0.16 | −0.98 | −0.11 | −0.42 |
| 7 | 0.81 | I 59% | −0.12 | −0.36 | −0.48 | −0.32 |
| 8 | 0.82 | I 54% | −0.69 | −0.70 | −0.39 | −0.59 |
| 9 | 0.85 | I 52% | −0.02 | −0.51 | −0.16 | −0.23 |
| 10 | 0.88 | I 62% | 0.14 | 0.01 | −0.30 | −0.05 |
| 11 | 0.90 | I 54% | 0.47 | −0.04 | 0.23 | 0.22 |
| 12 | 0.92 | I 58% | 0.42 | 0.52 | 0.16 | 0.37 |
| 13 | 0.94 | I 53% | 0.42 | 0.46 | 0.22 | 0.37 |
| 14 | 0.97 | I 57% | 1.03 | 0.30 | 0.67 | 0.67 |
| 15 | 0.97 | I 55% | 0.04 | 0.89 | 0.02 | 0.32 |
| 16 | 1.02 | I 57% | 0.22 | 0.08 | 0.09 | 0.13 |
| 17 | 1.03 | I 56% | −0.23 | 0.45 | −0.09 | 0.05 |
| 18 | 1.05 | I 57% | 0.43 | 0.56 | 0.32 | 0.44 |
| 19 | 1.06 | I 60% | 0.47 | 0.59 | 0.49 | 0.52 |
| 20 | 1.10 | I 61% | 0.61 | 0.67 | 0.61 | 0.63 |
| 21 | 1.14 | I 57% | 0.77 | 0.96 | 1.01 | 0.91 |
| 22 | 1.15 | I 55% | 0.68 | 1.21 | 0.39 | 0.76 |
| 23 | 1.19 | I 62% | 1.05 | 0.89 | 0.73 | 0.89 |
| 24 | 1.22 | I 62% | 0.85 | 0.70 | 0.80 | 0.78 |
| 25 | 1.24 | I 62% | 0.76 | 0.67 | 0.79 | 0.74 |
| 26 | 1.25 | I 62% | 0.76 | 0.67 | 0.79 | 0.74 |
| 27 | 1.30 | I 61% | 0.68 | 0.77 | 0.99 | 0.81 |
| 28 | 1.30 | I 63% | 1.19 | 1.17 | 0.89 | 1.09 |
| 29 | 1.33 | I 64% | 1.25 | 0.75 | 1.29 | 1.10 |
| 30 | 1.38 | I 61% | 0.97 | 0.42 | 0.86 | 0.75 |
| 31 | 1.40 | I 63% | 0.35 | 0.51 | 0.61 | 0.49 |
| 32 | 1.42 | I 60% | 0.45 | 1.01 | 0.68 | 0.71 |
| 33 | 1.45 | I 63% | 0.49 | 0.70 | 0.72 | 0.64 |
| 34 | 1.49 | I 65% | 0.67 | 0.77 | 0.60 | 0.68 |
| 35 | 1.52 | I 61% | 0.94 | 0.45 | 0.89 | 0.76 |
| 36 | 1.53 | I 63% | 0.84 | 0.90 | 0.72 | 0.82 |
| 37 | 1.54 | I 68% | 0.34 | 0.84 | 0.64 | 0.61 |
| 38 | 1.56 | I 70% | 1.14 | 0.89 | 0.96 | 1.00 |
| 39 | 1.59 | I 67% | 0.55 | 0.48 | 0.81 | 0.61 |
| 40 | 1.62 | I 62% | 0.55 | 0.65 | 0.79 | 0.66 |
| 41 | 1.63 | I 61% | 0.69 | 0.63 | 0.53 | 0.62 |
| 42 | 1.67 | I 64% | 0.51 | 0.57 | 0.50 | 0.53 |
| 43 | 1.70 | I 67% | 0.50 | 0.71 | 0.69 | 0.63 |
| 44 | 1.71 | I 64% | 0.66 | 0.48 | 0.45 | 0.53 |
| 45 | 1.73 | I 66% | 0.63 | 0.53 | 0.46 | 0.54 |
| 46 | 1.77 | I 69% | 0.70 | 0.91 | 0.95 | 0.85 |
| 47 | 1.78 | I 66% | 0.95 | 0.83 | 0.96 | 0.91 |
| 48 | 1.81 | I 66% | 1.09 | 0.80 | 0.95 | 0.95 |
| 49 | 1.85 | I 62% | 1.11 | 0.93 | 1.07 | 1.04 |
| 50 | 1.85 | I 67% | 1.11 | 0.93 | 1.07 | 1.04 |
| 51 | 1.87 | I 68% | 1.41 | 1.25 | 1.13 | 1.26 |
| 52 | 1.92 | I 74% | 1.70 | 1.64 | 1.63 | 1.66 |
| 53 | 1.94 | I 72% | 1.13 | 1.06 | 1.37 | 1.19 |
| 54 | 1.96 | I 73% | 1.44 | 1.03 | 1.32 | 1.26 |
| 55 | 2.38 | I 94% | 1.92 | 1.87 | 1.98 | 1.92 |
| 56 | 2.51 | I 93% | 2.08 | 2.07 | 2.04 | 2.07 |
| 57 | 2.70 | I 87% | 1.55 | 1.49 | 1.22 | 1.42 |
| 58 | 2.73 | I 86% | 1.42 | 1.56 | 1.29 | 1.43 |
| 59 | 2.82 | I 79% | 1.18 | 1.39 | 1.46 | 1.34 |
| 60 | 2.86 | I 83% | 1.30 | 0.99 | 1.38 | 1.22 |
| 61 | 2.91 | I 80% | 1.13 | 1.20 | 1.37 | 1.23 |
| 62 | 2.96 | I 81% | 1.11 | 1.15 | 1.25 | 1.17 |
| 63 | 3.02 | I 77% | 1.08 | 1.28 | 1.26 | 1.21 |
| 64 | 3.05 | I 77% | 1.13 | 1.10 | 1.28 | 1.17 |
| 65 | 3.09 | I 82% | 1.04 | 1.30 | 1.32 | 1.22 |
| 66 | 3.14 | I 63% | 0.92 | 1.52 | 1.42 | 1.29 |
| 67 | 3.17 | I 61% | 1.53 | 1.00 | 1.53 | 1.35 |
| 68 | 3.19 | I 60% | 1.02 | 1.25 | 1.50 | 1.26 |
| 69 | 3.23 | I 66% | 0.85 | 1.34 | 1.26 | 1.15 |
| 70 | 3.27 | I 66% | 1.02 | 1.25 | 1.54 | 1.27 |
| 71 | 3.30 | I 56% | 1.21 | 1.29 | 0.92 | 1.14 |
| 72 | 3.32 | I 62% | 1.34 | 1.40 | 1.41 | 1.38 |
| 73 | 3.35 | I 68% | 1.25 | 1.25 | 1.16 | 1.22 |
| 74 | 3.42 | I 58% | 1.31 | 1.48 | 1.22 | 1.34 |
| 75 | 3.42 | I 62% | 1.13 | 1.25 | 1.34 | 1.24 |
| 76 | 3.44 | I 53% | 1.19 | 1.40 | 1.25 | 1.28 |
| 77 | 3.49 | I 59% | 1.19 | 1.72 | 1.24 | 1.38 |
| 78 | 3.54 | I 55% | 1.47 | 1.65 | 1.48 | 1.53 |
| 79 | 3.56 | I 58% | 1.20 | 1.30 | 1.41 | 1.30 |
| 80 | 3.59 | I 52% | 1.45 | 1.67 | 1.39 | 1.50 |
| 81 | 3.61 | I 60% | 1.31 | 1.21 | 1.26 | 1.26 |
| 82 | 3.66 | I 56% | 1.75 | 1.49 | 1.25 | 1.50 |
| 83 | 3.67 | I 56% | 1.35 | 1.63 | 1.45 | 1.48 |
| 84 | 3.69 | I 55% | 1.48 | 1.32 | 1.70 | 1.50 |
| 85 | 3.70 | I 56% | 1.49 | 1.69 | 1.33 | 1.51 |
| 86 | 3.75 | I 60% | 1.14 | 1.48 | 1.44 | 1.35 |
| 87 | 3.78 | I 64% | 1.29 | 1.54 | 1.36 | 1.39 |
| 88 | 3.81 | I 54% | 1.55 | 1.43 | 1.54 | 1.51 |
| 89 | 3.83 | I 56% | 1.51 | 1.59 | 1.36 | 1.49 |
| 90 | 3.84 | I 52% | 1.51 | 1.59 | 1.36 | 1.49 |
| 91 | 3.87 | I 55% | 1.21 | 1.66 | 1.35 | 1.41 |
| 92 | 3.88 | I 65% | 1.06 | 1.46 | 1.08 | 1.20 |
| 93 | 3.90 | I 52% | 1.56 | 1.61 | 1.46 | 1.54 |
| 94 | 3.93 | I 63% | 1.14 | 1.35 | 1.11 | 1.20 |
| 95 | 3.95 | I 74% | 1.08 | 1.10 | 1.02 | 1.07 |
| 96 | 3.97 | I 64% | 1.10 | 1.36 | 1.46 | 1.31 |
| 97 | 4.00 | I 59% | 1.20 | 1.37 | 1.08 | 1.22 |
| 98 | 4.04 | I 53% | 1.18 | 1.51 | 1.54 | 1.41 |
| 99 | 4.10 | I 58% | 1.10 | 1.31 | 1.19 | 1.20 |
| 100 | 4.11 | I 60% | 1.24 | 1.29 | 1.34 | 1.29 |
| 101 | 4.19 | I 50% | 1.36 | 1.33 | 1.12 | 1.27 |
| 102 | 4.21 | Cu 53% | 1.55 | 1.61 | 1.28 | 1.48 |
| 103 | 4.25 | Cu 54% | 1.28 | 1.41 | 1.27 | 1.32 |
| 104 | 4.27 | I 49% | 1.19 | 1.30 | 1.22 | 1.23 |
| 105 | 4.34 | Cu 55% | 1.59 | 1.26 | 1.62 | 1.49 |
| 106 | 5.05 | Zn 67% | 0.69 | 0.82 | 0.86 | 0.79 |
| 107 | 5.08 | Na 43% | 0.99 | 1.00 | 1.23 | 1.07 |
| 108 | 5.14 | Zn 65% | 0.88 | 0.97 | 0.67 | 0.84 |
| 109 | 5.18 | Zn 61% | 0.80 | 1.11 | 0.98 | 0.97 |
| 110 | 5.19 | Na 37% | 0.90 | 1.50 | 1.34 | 1.25 |
| 111 | 5.25 | Zn 66% | 0.84 | 1.11 | 0.73 | 0.89 |
| 112 | 5.27 | Zn 59% | 0.92 | 0.78 | 0.90 | 0.87 |
| 113 | 5.28 | Zn 67% | 0.68 | 0.96 | 0.82 | 0.82 |
| 114 | 5.33 | Zn 67% | 0.74 | 0.95 | 0.88 | 0.86 |
| 115 | 5.36 | Zn 63% | 0.69 | 0.83 | 0.90 | 0.81 |
| 116 | 5.38 | Zn 45% | 0.95 | 0.87 | 1.44 | 1.08 |
| 117 | 5.41 | Na 39% | 1.28 | 1.50 | 0.67 | 1.15 |
| 118 | 5.47 | Zn 63% | 1.00 | 0.67 | 0.78 | 0.82 |
| 119 | 5.50 | Zn 63% | 0.84 | 1.14 | 0.93 | 0.97 |
| 120 | 5.51 | Zn 55% | 0.89 | 1.03 | 0.99 | 0.97 |
| 121 | 5.56 | Zn 68% | 0.74 | 0.79 | 0.84 | 0.79 |
| 122 | 5.60 | Zn 68% | 0.78 | 0.84 | 0.72 | 0.78 |
| 123 | 5.64 | Zn 57% | 0.85 | 0.90 | 1.05 | 0.93 |
| 124 | 5.68 | Zn 68% | 0.64 | 0.77 | 0.73 | 0.71 |
| 125 | 5.75 | Zn 63% | 0.86 | 0.65 | 0.94 | 0.82 |
| 126 | 5.78 | Zn 59% | 0.86 | 1.04 | 0.63 | 0.85 |

Over the whole mesh, with the branches numbered by frequency at each wave vector:

| Branch | Range (THz) | Mean γ | Its standard deviation | Heat capacity at 300 K (k) | Mostly |
| --- | --- | --- | --- | --- | --- |
| 1 | 0.09 to 0.63 | 0.25 | 0.35 | 0.989 | I 66% |
| 2 | 0.11 to 0.67 | 0.40 | 0.32 | 0.999 | I 66% |
| 3 | 0.21 to 0.72 | 0.46 | 0.80 | 0.999 | I 64% |
| 4 | 0.55 to 0.75 | 0.09 | 0.44 | 0.999 | I 62% |
| 5 | 0.68 to 0.78 | 0.08 | 0.46 | 0.999 | I 60% |
| 6 | 0.72 to 0.81 | 0.01 | 0.29 | 0.999 | I 58% |
| 7 | 0.75 to 0.83 | −0.04 | 0.26 | 0.999 | I 57% |
| 8 | 0.79 to 0.86 | 0.08 | 0.27 | 0.999 | I 57% |
| 9 | 0.80 to 0.88 | 0.14 | 0.26 | 0.998 | I 57% |
| 10 | 0.84 to 0.90 | 0.22 | 0.24 | 0.998 | I 57% |
| 11 | 0.86 to 0.93 | 0.27 | 0.21 | 0.998 | I 56% |
| 12 | 0.88 to 0.94 | 0.29 | 0.19 | 0.998 | I 56% |
| 13 | 0.92 to 0.96 | 0.31 | 0.17 | 0.998 | I 56% |
| 14 | 0.94 to 0.99 | 0.41 | 0.18 | 0.998 | I 56% |
| 15 | 0.96 to 1.01 | 0.47 | 0.21 | 0.998 | I 57% |
| 16 | 0.98 to 1.03 | 0.47 | 0.21 | 0.998 | I 57% |
| 17 | 1.01 to 1.05 | 0.54 | 0.21 | 0.998 | I 57% |
| 18 | 1.02 to 1.07 | 0.60 | 0.17 | 0.998 | I 58% |
| 19 | 1.04 to 1.09 | 0.66 | 0.21 | 0.998 | I 59% |
| 20 | 1.06 to 1.12 | 0.74 | 0.20 | 0.997 | I 60% |
| 21 | 1.09 to 1.14 | 0.79 | 0.20 | 0.997 | I 59% |
| 22 | 1.11 to 1.17 | 0.80 | 0.18 | 0.997 | I 60% |
| 23 | 1.15 to 1.20 | 0.80 | 0.18 | 0.997 | I 62% |
| 24 | 1.17 to 1.22 | 0.72 | 0.18 | 0.997 | I 63% |
| 25 | 1.20 to 1.25 | 0.69 | 0.15 | 0.997 | I 63% |
| 26 | 1.22 to 1.28 | 0.71 | 0.14 | 0.997 | I 63% |
| 27 | 1.25 to 1.30 | 0.77 | 0.16 | 0.997 | I 64% |
| 28 | 1.27 to 1.32 | 0.79 | 0.13 | 0.996 | I 63% |
| 29 | 1.29 to 1.35 | 0.79 | 0.14 | 0.996 | I 63% |
| 30 | 1.31 to 1.38 | 0.71 | 0.17 | 0.996 | I 62% |
| 31 | 1.34 to 1.41 | 0.72 | 0.14 | 0.996 | I 62% |
| 32 | 1.38 to 1.43 | 0.77 | 0.16 | 0.996 | I 63% |
| 33 | 1.41 to 1.46 | 0.83 | 0.14 | 0.996 | I 63% |
| 34 | 1.43 to 1.49 | 0.71 | 0.17 | 0.995 | I 64% |
| 35 | 1.46 to 1.51 | 0.68 | 0.13 | 0.995 | I 64% |
| 36 | 1.48 to 1.53 | 0.68 | 0.14 | 0.995 | I 64% |
| 37 | 1.52 to 1.56 | 0.65 | 0.14 | 0.995 | I 65% |
| 38 | 1.53 to 1.61 | 0.72 | 0.12 | 0.995 | I 66% |
| 39 | 1.55 to 1.62 | 0.70 | 0.15 | 0.995 | I 65% |
| 40 | 1.57 to 1.64 | 0.67 | 0.13 | 0.995 | I 65% |
| 41 | 1.60 to 1.67 | 0.63 | 0.11 | 0.994 | I 65% |
| 42 | 1.63 to 1.69 | 0.67 | 0.08 | 0.994 | I 66% |
| 43 | 1.65 to 1.71 | 0.70 | 0.10 | 0.994 | I 66% |
| 44 | 1.67 to 1.74 | 0.72 | 0.11 | 0.994 | I 66% |
| 45 | 1.69 to 1.77 | 0.76 | 0.11 | 0.994 | I 65% |
| 46 | 1.72 to 1.79 | 0.79 | 0.11 | 0.993 | I 65% |
| 47 | 1.75 to 1.81 | 0.83 | 0.13 | 0.993 | I 65% |
| 48 | 1.78 to 1.83 | 0.87 | 0.15 | 0.993 | I 64% |
| 49 | 1.79 to 1.85 | 0.84 | 0.13 | 0.993 | I 64% |
| 50 | 1.81 to 1.88 | 0.96 | 0.17 | 0.993 | I 66% |
| 51 | 1.82 to 1.91 | 1.07 | 0.21 | 0.993 | I 69% |
| 52 | 1.86 to 1.96 | 1.08 | 0.21 | 0.992 | I 69% |
| 53 | 1.90 to 2.00 | 1.31 | 0.19 | 0.992 | I 72% |
| 54 | 1.96 to 2.05 | 1.40 | 0.16 | 0.992 | I 73% |
| 55 | 2.34 to 2.40 | 1.78 | 0.07 | 0.988 | I 92% |
| 56 | 2.51 to 2.60 | 1.79 | 0.14 | 0.986 | I 91% |
| 57 | 2.57 to 2.71 | 1.53 | 0.09 | 0.985 | I 88% |
| 58 | 2.63 to 2.82 | 1.40 | 0.07 | 0.985 | I 85% |
| 59 | 2.71 to 2.85 | 1.33 | 0.04 | 0.984 | I 83% |
| 60 | 2.76 to 2.91 | 1.30 | 0.05 | 0.983 | I 82% |
| 61 | 2.86 to 2.97 | 1.30 | 0.05 | 0.982 | I 78% |
| 62 | 2.94 to 3.00 | 1.31 | 0.07 | 0.981 | I 77% |
| 63 | 2.99 to 3.05 | 1.26 | 0.05 | 0.981 | I 78% |
| 64 | 3.03 to 3.11 | 1.26 | 0.04 | 0.980 | I 78% |
| 65 | 3.06 to 3.16 | 1.24 | 0.03 | 0.980 | I 76% |
| 66 | 3.10 to 3.18 | 1.26 | 0.04 | 0.979 | I 71% |
| 67 | 3.14 to 3.22 | 1.26 | 0.03 | 0.979 | I 67% |
| 68 | 3.19 to 3.26 | 1.23 | 0.03 | 0.978 | I 64% |
| 69 | 3.22 to 3.29 | 1.23 | 0.05 | 0.978 | I 60% |
| 70 | 3.26 to 3.31 | 1.25 | 0.06 | 0.977 | I 63% |
| 71 | 3.29 to 3.33 | 1.24 | 0.05 | 0.977 | I 62% |
| 72 | 3.31 to 3.36 | 1.20 | 0.07 | 0.977 | I 62% |
| 73 | 3.33 to 3.39 | 1.24 | 0.06 | 0.976 | I 62% |
| 74 | 3.36 to 3.44 | 1.26 | 0.04 | 0.976 | I 59% |
| 75 | 3.42 to 3.46 | 1.30 | 0.06 | 0.975 | I 58% |
| 76 | 3.45 to 3.50 | 1.29 | 0.08 | 0.975 | I 58% |
| 77 | 3.48 to 3.52 | 1.37 | 0.07 | 0.974 | I 58% |
| 78 | 3.50 to 3.54 | 1.38 | 0.08 | 0.974 | I 57% |
| 79 | 3.55 to 3.57 | 1.45 | 0.06 | 0.973 | I 53% |
| 80 | 3.56 to 3.59 | 1.42 | 0.04 | 0.973 | I 56% |
| 81 | 3.60 to 3.64 | 1.40 | 0.08 | 0.973 | I 59% |
| 82 | 3.62 to 3.66 | 1.45 | 0.05 | 0.972 | I 55% |
| 83 | 3.65 to 3.68 | 1.42 | 0.04 | 0.972 | I 57% |
| 84 | 3.69 to 3.71 | 1.46 | 0.04 | 0.971 | I 58% |
| 85 | 3.70 to 3.75 | 1.43 | 0.06 | 0.971 | I 56% |
| 86 | 3.74 to 3.79 | 1.39 | 0.06 | 0.970 | I 59% |
| 87 | 3.77 to 3.80 | 1.42 | 0.04 | 0.970 | I 58% |
| 88 | 3.80 to 3.82 | 1.44 | 0.05 | 0.970 | I 56% |
| 89 | 3.82 to 3.84 | 1.44 | 0.05 | 0.969 | I 57% |
| 90 | 3.83 to 3.86 | 1.45 | 0.03 | 0.969 | I 55% |
| 91 | 3.85 to 3.88 | 1.44 | 0.05 | 0.969 | I 55% |
| 92 | 3.88 to 3.90 | 1.36 | 0.09 | 0.968 | I 59% |
| 93 | 3.89 to 3.93 | 1.37 | 0.09 | 0.968 | I 60% |
| 94 | 3.91 to 3.95 | 1.22 | 0.10 | 0.968 | I 65% |
| 95 | 3.94 to 3.97 | 1.34 | 0.07 | 0.967 | I 59% |
| 96 | 3.96 to 3.98 | 1.27 | 0.05 | 0.967 | I 64% |
| 97 | 3.99 to 4.01 | 1.17 | 0.05 | 0.967 | I 65% |
| 98 | 4.02 to 4.05 | 1.29 | 0.09 | 0.966 | I 61% |
| 99 | 4.08 to 4.10 | 1.25 | 0.03 | 0.965 | I 55% |
| 100 | 4.11 to 4.14 | 1.26 | 0.03 | 0.965 | I 56% |
| 101 | 4.18 to 4.20 | 1.32 | 0.04 | 0.963 | Cu 51% |
| 102 | 4.20 to 4.22 | 1.42 | 0.03 | 0.963 | Cu 52% |
| 103 | 4.24 to 4.28 | 1.31 | 0.03 | 0.962 | Cu 52% |
| 104 | 4.27 to 4.28 | 1.26 | 0.01 | 0.962 | Cu 51% |
| 105 | 4.33 to 4.35 | 1.48 | 0.01 | 0.961 | Cu 54% |
| 106 | 5.04 to 5.08 | 0.91 | 0.07 | 0.947 | Zn 52% |
| 107 | 5.07 to 5.11 | 0.96 | 0.07 | 0.946 | Zn 49% |
| 108 | 5.13 to 5.16 | 0.90 | 0.05 | 0.945 | Zn 61% |
| 109 | 5.16 to 5.20 | 1.11 | 0.10 | 0.945 | Zn 47% |
| 110 | 5.19 to 5.23 | 0.98 | 0.07 | 0.944 | Zn 56% |
| 111 | 5.21 to 5.25 | 0.88 | 0.05 | 0.944 | Zn 63% |
| 112 | 5.25 to 5.28 | 0.88 | 0.03 | 0.943 | Zn 63% |
| 113 | 5.27 to 5.31 | 0.91 | 0.04 | 0.942 | Zn 60% |
| 114 | 5.30 to 5.35 | 0.91 | 0.05 | 0.942 | Zn 62% |
| 115 | 5.35 to 5.40 | 0.90 | 0.06 | 0.941 | Zn 59% |
| 116 | 5.37 to 5.43 | 0.96 | 0.10 | 0.940 | Zn 55% |
| 117 | 5.41 to 5.48 | 1.01 | 0.07 | 0.939 | Zn 49% |
| 118 | 5.46 to 5.49 | 0.96 | 0.12 | 0.938 | Zn 56% |
| 119 | 5.48 to 5.52 | 0.97 | 0.08 | 0.938 | Zn 55% |
| 120 | 5.50 to 5.55 | 0.89 | 0.06 | 0.937 | Zn 60% |
| 121 | 5.54 to 5.60 | 0.82 | 0.04 | 0.936 | Zn 65% |
| 122 | 5.59 to 5.65 | 0.82 | 0.06 | 0.935 | Zn 64% |
| 123 | 5.63 to 5.69 | 0.85 | 0.06 | 0.934 | Zn 62% |
| 124 | 5.67 to 5.76 | 0.80 | 0.06 | 0.933 | Zn 63% |
| 125 | 5.71 to 5.82 | 0.75 | 0.05 | 0.932 | Zn 65% |
| 126 | 5.78 to 5.96 | 0.76 | 0.05 | 0.930 | Zn 64% |

#### Expansion to first order

Warming at a fixed cell builds up a thermal pressure, positive in compression, whose slope with temperature is Σ c·γᵢ/V over the modes, where c is a mode's heat capacity. Letting the cell yield turns that into α = S·Σ c·γ/V. At 300 K, Cv = 2.9323 k per atom and V = 32.590 Å³ per atom, so Cv/V = 1.2422 MPa/K.

| Direction | γ, weighted by heat capacity | Thermal pressure's slope (MPa/K) | α (10⁻⁶/K) |
| --- | --- | --- | --- |
| xx | 0.937 | 1.163 | 18.87 |
| yy | 0.979 | 1.216 | 17.75 |
| zz | 0.972 | 1.207 | 19.38 |
| yz | 0.024 | 0.030 | −0.53 |
| xz | 0.003 | 0.004 | 5.77 |
| xy | 0.004 | 0.005 | −3.12 |

The first three add up to a volume coefficient of 56.0×10⁻⁶/K, and the shears are engineering strains. The tensor's principal values are 15.7, 17.9, 22.4×10⁻⁶/K. Zero-point motion alone swells the static cell by 0.44% in volume. The heat capacity at constant pressure adds T·V·α·C·α, which is 0.0474 k per atom at 300 K.

| T (K) | γ = αBV/Cv | α along a (10⁻⁶/K) | along b | along c | α volume | Volume over the static one (%) | Cp (J/(K mol of atoms)) |
| --- | --- | --- | --- | --- | --- | --- | --- |
| 30 | 0.704 | 5.50 | 3.16 | 5.46 | 14.94 | 0.460 | 8.867 |
| 40 | 0.793 | 7.99 | 5.44 | 8.01 | 22.35 | 0.478 | 11.782 |
| 50 | 0.848 | 10.15 | 7.54 | 10.25 | 28.89 | 0.504 | 14.242 |
| 75 | 0.912 | 13.82 | 11.32 | 14.12 | 40.22 | 0.592 | 18.478 |
| 100 | 0.935 | 15.80 | 13.42 | 16.22 | 46.40 | 0.701 | 20.828 |
| 125 | 0.945 | 16.92 | 14.62 | 17.40 | 49.89 | 0.821 | 22.185 |
| 150 | 0.950 | 17.59 | 15.34 | 18.12 | 52.00 | 0.949 | 23.025 |
| 200 | 0.956 | 18.31 | 16.13 | 18.89 | 54.27 | 1.215 | 23.964 |
| 250 | 0.958 | 18.67 | 16.51 | 19.26 | 55.38 | 1.490 | 24.464 |
| 300 | 0.959 | 18.86 | 16.73 | 19.47 | 56.00 | 1.768 | 24.774 |
| 350 | 0.960 | 18.99 | 16.86 | 19.60 | 56.38 | 2.049 | 24.992 |
| 400 | 0.961 | 19.06 | 16.95 | 19.69 | 56.63 | 2.332 | 25.160 |
| 450 | 0.961 | 19.12 | 17.01 | 19.75 | 56.80 | 2.616 | 25.297 |
| 500 | 0.961 | 19.16 | 17.05 | 19.79 | 56.93 | 2.900 | 25.415 |
| 600 | 0.962 | 19.21 | 17.11 | 19.84 | 57.09 | 3.470 | 25.618 |
| 700 | 0.962 | 19.24 | 17.14 | 19.88 | 57.19 | 4.042 | 25.795 |
| 800 | 0.962 | 19.26 | 17.16 | 19.90 | 57.25 | 4.614 | 25.959 |
| 900 | 0.962 | 19.28 | 17.18 | 19.91 | 57.30 | 5.187 | 26.115 |

Under 30 K the mesh is too coarse for the few modes that count. By 1000 K the strain from warming has passed 1.7% in the mean or 3% in one direction, and a theory of first order gives no value.

#### The quasi-harmonic approximation over volume

At each of these volumes the cell's shape and the atoms were relaxed in the static potential, and the phonons were calculated again. Energies are in meV per atom, the static one being measured from the static minimum.

| Change (%) | Volume (Å³/atom) | Static energy | Static pressure (GPa) | Lowest mode (THz) | Mean (THz) | Phonons' free energy at 0 K | 300 K | 600 K | 900 K | In the fit |
| --- | --- | --- | --- | --- | --- | --- | --- | --- | --- | --- |
| −3.5 | 31.449 | 2.91 | 0.856 | 0.10 | 2.998 | 18.60 | −70.97 | −250.89 | −471.06 | yes |
| −2.0 | 31.938 | 0.91 | 0.461 | 0.10 | 2.947 | 18.28 | −72.10 | −253.10 | −474.37 | yes |
| −1.0 | 32.264 | 0.22 | 0.222 | 0.09 | 2.915 | 18.08 | −72.87 | −254.60 | −476.62 | yes |
| 0.0 | 32.590 | 0.00 | 0.000 | 0.09 | 2.883 | 17.88 | −73.64 | −256.13 | −478.89 | yes |
| 1.0 | 32.916 | 0.21 | −0.205 | 0.09 | 2.853 | 17.70 | −74.40 | −257.61 | −481.11 | yes |
| 2.0 | 33.242 | 0.82 | −0.393 | 0.09 | 2.823 | 17.51 | −75.16 | −259.10 | −483.34 | yes |
| 3.5 | 33.731 | 2.42 | −0.647 | 0.09 | 2.782 | 17.26 | −76.25 | −261.25 | −486.55 | yes |
| 5.0 | 34.219 | 4.74 | −0.871 | 0.09 | 2.743 | 17.02 | −77.30 | −263.31 | −489.64 | yes |
| 7.0 | 34.871 | 8.82 | −1.127 | 0.08 | 2.695 | 16.72 | −78.66 | −266.00 | −493.65 | yes |
| 9.5 | 35.686 | 15.24 | −1.390 | 0.08 | 2.639 | 16.37 | −80.31 | −269.24 | −498.51 | yes |

The static energy is fitted by a third-order Birch–Murnaghan curve, which gives the calculated pressures within 0.01 GPa, and the phonons' free energy by a parabola, which misses it at 300 K by at most 0.031 meV per atom. Their sum F is least at the equilibrium volume. There B = V·∂²F/∂V², α = (∂s/∂V)/B with s the entropy, and Cp = Cv + T·V·B·α².

| T (K) | Volume (Å³/atom) | B (GPa) | α volume (10⁻⁶/K) | The same to first order | Cp (J/(K mol of atoms)) |
| --- | --- | --- | --- | --- | --- |
| 0 | 32.7340 | 20.9 | 0.0 | 0.0 | 0.000 |
| 50 | 32.7541 | 20.8 | 29.0 | 28.9 | 14.304 |
| 75 | 32.7827 | 20.7 | 40.7 | 40.2 | 18.537 |
| 100 | 32.8187 | 20.5 | 47.2 | 46.4 | 20.879 |
| 125 | 32.8590 | 20.4 | 51.0 | 49.9 | 22.230 |
| 150 | 32.9024 | 20.2 | 53.5 | 52.0 | 23.065 |
| 200 | 32.9935 | 19.9 | 56.5 | 54.3 | 23.999 |
| 250 | 33.0878 | 19.5 | 58.3 | 55.4 | 24.498 |
| 300 | 33.1863 | 19.2 | 59.7 | 56.0 | 24.812 |
| 350 | 33.2858 | 18.9 | 60.9 | 56.4 | 25.035 |
| 400 | 33.3886 | 18.6 | 61.9 | 56.6 | 25.210 |
| 450 | 33.4924 | 18.2 | 62.9 | 56.8 | 25.358 |
| 500 | 33.5993 | 17.9 | 63.9 | 56.9 | 25.488 |
| 600 | 33.8175 | 17.3 | 65.8 | 57.1 | 25.722 |
| 700 | 34.0442 | 16.6 | 67.7 | 57.2 | 25.938 |
| 800 | 34.2793 | 16.0 | 69.7 | 57.3 | 26.150 |
| 900 | 34.5219 | 15.4 | 71.7 | 57.3 | 26.363 |
| 1000 | 34.7740 | 14.7 | 73.9 | none | 26.579 |

#### Error bars

The first-order calculation was repeated with a supercell of 126 atoms, a mesh of 6×6×4 and strains of ±1.0%. Its lowest mode is 0.12 THz. At 300 K the two runs give the following.

| Run | α along a (10⁻⁶/K) | along b | along c | α volume | γ = αBV/Cv | Static B (GPa) | Cp (J/(K mol of atoms)) | Entropy (J/(K mol of atoms)) |
| --- | --- | --- | --- | --- | --- | --- | --- | --- |
| Main | 18.86 | 16.73 | 19.47 | 56.00 | 0.96 | 21.28 | 24.77 | 49.20 |
| Repeated | 18.85 | 16.78 | 19.17 | 55.55 | 0.95 | 21.30 | 24.77 | 49.24 |

The fit over volume was repeated without an outer volume.

| Fit | B (GPa) | α volume (10⁻⁶/K) |
| --- | --- | --- |
| All volumes | 19.21 | 59.71 |
| Without the smallest | 19.29 | 59.89 |
| Without the largest | 19.17 | 59.90 |

The potential was tested against r²SCAN+rVV10 in a cell of 42 atoms of ordering F1-615, at rest and with every atom moved at random by about 0.06 Å along each axis, one way and then the opposite way. The part of the forces that changes sign is harmonic, and the part that keeps its sign is anharmonic.

| Part | DFT's rms force (eV/Å) | The potential's over DFT's, by least squares | Rms miss |
| --- | --- | --- | --- |
| Harmonic | 0.3074 | 1.03 | 5% |
| Anharmonic | 0.0744 | 1.04 | 5% |

Scaling each set of constants to match DFT gives a further row. The expansion goes as the cubic constants over the square of the harmonic ones, γ as their plain ratio, B as the harmonic ones, and the entropy as −1.5R times their logarithm.

| Value | Source | Arithmetic | Change |
| --- | --- | --- | --- |
| Volume expansion, first order (10⁻⁶/K) | supercell, mesh and strain | 55.55 − 56.00 | −0.45 |
| Volume expansion, first order (10⁻⁶/K) | the two theories | 59.71 − 56.00 | 3.71 |
| Volume expansion, first order (10⁻⁶/K) | the potential against DFT | 56.00 × (1.03²/1.04 − 1) | 1.13 |
| Volume expansion, quasi-harmonic over volume (10⁻⁶/K) | the two theories | 56.00 − 59.71 | −3.71 |
| Volume expansion, quasi-harmonic over volume (10⁻⁶/K) | the fit's range | 59.90 − 59.71 | 0.19 |
| Volume expansion, quasi-harmonic over volume (10⁻⁶/K) | the potential against DFT | 59.71 × (1.03²/1.04 − 1) | 1.20 |
| Grüneisen parameter, αBV/Cv | supercell, mesh and strain | 0.95 − 0.96 | −0.01 |
| Grüneisen parameter, αBV/Cv | the two theories | 3.71 × 0.0171, which is BV/Cv in 10⁶ K | 0.06 |
| Grüneisen parameter, αBV/Cv | the potential against DFT | 0.96 × (1.03/1.04 − 1) | −0.01 |
| Cp (J/(K mol of atoms)) | supercell, mesh and strain | 24.77 − 24.77 | 0.00 |
| Cp (J/(K mol of atoms)) | the expansion's bar | 2 × 3.90/56.00 × 0.39, which is Cp − Cv | 0.05 |
| Vibrational entropy (J/(K mol of atoms)) | supercell, mesh and strain | 49.24 − 49.20 | 0.04 |
| Vibrational entropy (J/(K mol of atoms)) | the potential against DFT | 1.5R × ln 1.03 | 0.37 |
| Static bulk modulus (GPa) | supercell, mesh and strain | 21.30 − 21.28 | 0.02 |
| Static bulk modulus (GPa) | the potential against DFT | 21.28 × (1/1.03 − 1) | −0.62 |
| Bulk modulus, quasi-harmonic over volume (GPa) | the fit's range | 19.29 − 19.21 | 0.08 |
| Bulk modulus, quasi-harmonic over volume (GPa) | the potential against DFT | 19.21 × (1/1.03 − 1) | −0.56 |

A value's bar is the root of the sum of the squares of its changes, and at least one in the last place that is printed.

### Ordering F1-1

The ordering (P1, 42 atoms) was taken from DFT and relaxed again in the learned potential, since phonons need a structure at rest in the forces that are used. Its volume went from 32.979 to 32.744 Å³ per atom, a change of −0.7%, and the furthest that an atom moved within the cell was 0.039 Å. The conventional cell is then a = 10.263, b = 11.251 and c = 13.445 Å, with α = 80.2°, β = 88.0° and γ = 64.2°.

The force constants come from moving each of the 42 atoms of the primitive cell by ±0.02 Å along three axes, in a supercell of 210 atoms whose shortest repeat is 18.6 Å. On a mesh of 8×8×6 wave vectors, which avoids Γ, the frequencies reach 5.98 THz and average 2.88 THz. The lowest is 0.09 THz, so none is imaginary.

The mesh's modes are spread as follows, per atom of the crystal. Each mode is divided among the elements by their shares of its kinetic energy.

| Frequency (THz) | All | Na | Cu | Zn | Ag | I |
| --- | --- | --- | --- | --- | --- | --- |
| 0.00 to 0.20 | 0.0011 | 0.0000 | 0.0001 | 0.0001 | 0.0001 | 0.0008 |
| 0.20 to 0.40 | 0.0098 | 0.0001 | 0.0009 | 0.0009 | 0.0013 | 0.0067 |
| 0.40 to 0.60 | 0.0324 | 0.0003 | 0.0029 | 0.0026 | 0.0049 | 0.0216 |
| 0.60 to 0.80 | 0.1068 | 0.0016 | 0.0083 | 0.0073 | 0.0228 | 0.0668 |
| 0.80 to 1.00 | 0.1939 | 0.0016 | 0.0180 | 0.0095 | 0.0506 | 0.1142 |
| 1.00 to 1.20 | 0.2524 | 0.0019 | 0.0334 | 0.0106 | 0.0557 | 0.1508 |
| 1.20 to 1.40 | 0.2023 | 0.0014 | 0.0387 | 0.0124 | 0.0275 | 0.1223 |
| 1.40 to 1.60 | 0.1474 | 0.0013 | 0.0166 | 0.0202 | 0.0145 | 0.0948 |
| 1.60 to 1.79 | 0.1808 | 0.0010 | 0.0191 | 0.0313 | 0.0100 | 0.1194 |
| 1.79 to 1.99 | 0.1587 | 0.0007 | 0.0181 | 0.0255 | 0.0054 | 0.1090 |
| 1.99 to 2.19 | 0.0001 | 0.0000 | 0.0000 | 0.0000 | 0.0000 | 0.0001 |
| 2.19 to 2.39 | 0.0238 | 0.0000 | 0.0007 | 0.0007 | 0.0006 | 0.0218 |
| 2.39 to 2.59 | 0.0342 | 0.0000 | 0.0014 | 0.0009 | 0.0010 | 0.0309 |
| 2.59 to 2.79 | 0.0606 | 0.0001 | 0.0032 | 0.0022 | 0.0032 | 0.0521 |
| 2.79 to 2.99 | 0.0751 | 0.0001 | 0.0044 | 0.0027 | 0.0089 | 0.0591 |
| 2.99 to 3.19 | 0.1045 | 0.0001 | 0.0075 | 0.0026 | 0.0193 | 0.0750 |
| 3.19 to 3.39 | 0.1706 | 0.0001 | 0.0122 | 0.0027 | 0.0535 | 0.1021 |
| 3.39 to 3.59 | 0.1953 | 0.0002 | 0.0285 | 0.0021 | 0.0518 | 0.1127 |
| 3.59 to 3.79 | 0.1411 | 0.0002 | 0.0418 | 0.0009 | 0.0159 | 0.0823 |
| 3.79 to 3.99 | 0.1339 | 0.0002 | 0.0347 | 0.0007 | 0.0072 | 0.0911 |
| 3.99 to 4.19 | 0.1321 | 0.0002 | 0.0541 | 0.0006 | 0.0018 | 0.0753 |
| 4.19 to 4.39 | 0.0944 | 0.0002 | 0.0544 | 0.0004 | 0.0003 | 0.0391 |
| 4.39 to 4.59 | 0.0485 | 0.0001 | 0.0273 | 0.0002 | 0.0001 | 0.0208 |
| 4.99 to 5.18 | 0.0542 | 0.0248 | 0.0002 | 0.0156 | 0.0001 | 0.0135 |
| 5.18 to 5.38 | 0.1762 | 0.0190 | 0.0008 | 0.1027 | 0.0003 | 0.0536 |
| 5.38 to 5.58 | 0.1450 | 0.0112 | 0.0007 | 0.0906 | 0.0002 | 0.0423 |
| 5.58 to 5.78 | 0.0895 | 0.0037 | 0.0004 | 0.0591 | 0.0002 | 0.0262 |
| 5.78 to 5.98 | 0.0351 | 0.0014 | 0.0001 | 0.0235 | 0.0001 | 0.0100 |

#### Heat capacity and entropy

With x = hν/kT, a mode adds k·x²eˣ/(eˣ − 1)² to the heat capacity, k[x/(eˣ − 1) − ln(1 − e⁻ˣ)] to the entropy, and hν/2 + kT ln(1 − e⁻ˣ) to the free energy. These are averaged over the mesh, and given per atom. The mean square frequency is 10.86 THz², which corresponds to a Debye temperature of (h/k)·√(5⟨ν²⟩/3) = 204 K.

| T (K) | Free energy (meV) | Energy (meV) | Entropy (k) | Cv (k) | Cv (J/(g K)) |
| --- | --- | --- | --- | --- | --- |
| 0 | 17.87 | 17.87 | 0.0000 | 0.0000 | 0.0000 |
| 30 | 17.25 | 19.04 | 0.6943 | 1.0760 | 0.0858 |
| 40 | 16.49 | 20.12 | 1.0526 | 1.4224 | 0.1134 |
| 50 | 15.44 | 21.48 | 1.4024 | 1.7143 | 0.1366 |
| 75 | 11.53 | 25.76 | 2.2022 | 2.2163 | 0.1766 |
| 100 | 6.03 | 30.87 | 2.8817 | 2.4935 | 0.1987 |
| 125 | −0.81 | 36.42 | 3.4566 | 2.6519 | 0.2113 |
| 150 | −8.80 | 42.25 | 3.9493 | 2.7481 | 0.2190 |
| 200 | −27.63 | 54.34 | 4.7561 | 2.8521 | 0.2273 |
| 250 | −49.55 | 66.75 | 5.3986 | 2.9033 | 0.2314 |
| 300 | −73.99 | 79.33 | 5.9307 | 2.9321 | 0.2337 |
| 350 | −100.55 | 92.00 | 6.3841 | 2.9497 | 0.2351 |
| 400 | −128.92 | 104.74 | 6.7788 | 2.9612 | 0.2360 |
| 450 | −158.90 | 117.52 | 7.1281 | 2.9692 | 0.2366 |
| 500 | −190.29 | 130.32 | 7.4412 | 2.9750 | 0.2371 |
| 600 | −256.83 | 156.00 | 7.9844 | 2.9825 | 0.2377 |
| 700 | −327.66 | 181.72 | 8.4445 | 2.9871 | 0.2381 |
| 800 | −402.19 | 207.47 | 8.8435 | 2.9900 | 0.2383 |
| 900 | −479.95 | 233.25 | 9.1958 | 2.9921 | 0.2385 |
| 1000 | −560.57 | 259.04 | 9.5112 | 2.9935 | 0.2386 |

#### Stiffness

The cell was strained by ±0.6% in each of the six Voigt directions, with shears as engineering strains, and its atoms were relaxed each time. x, y and z are the Cartesian axes in which the conventional cell's unit vectors are a = (1.000, 0.000, 0.000), b = (0.436, 0.900, 0.000), c = (0.035, 0.173, 0.984). Stresses are in GPa, and positive in tension.

| Strain | xx | yy | zz | yz | xz | xy | Energy (meV/atom) | Largest shift (Å) |
| --- | --- | --- | --- | --- | --- | --- | --- | --- |
| +xx | 0.183 | 0.090 | 0.099 | −0.007 | −0.007 | 0.004 | 0.115 | 0.015 |
| −xx | −0.191 | −0.097 | −0.105 | 0.007 | 0.008 | −0.006 | 0.118 | 0.014 |
| +yy | 0.090 | 0.189 | 0.088 | 0.001 | 0.002 | −0.005 | 0.118 | 0.013 |
| −yy | −0.096 | −0.195 | −0.094 | −0.001 | −0.003 | 0.005 | 0.121 | 0.014 |
| +zz | 0.099 | 0.088 | 0.186 | 0.000 | −0.004 | 0.005 | 0.116 | 0.012 |
| −zz | −0.105 | −0.094 | −0.192 | 0.001 | 0.004 | −0.005 | 0.119 | 0.012 |
| +yz | −0.007 | 0.000 | 0.000 | 0.050 | 0.010 | −0.005 | 0.033 | 0.014 |
| −yz | 0.007 | −0.001 | 0.000 | −0.051 | −0.010 | 0.005 | 0.033 | 0.014 |
| +xz | −0.008 | 0.002 | −0.005 | 0.010 | 0.063 | −0.009 | 0.040 | 0.022 |
| −xz | 0.007 | −0.003 | 0.003 | −0.010 | −0.063 | 0.009 | 0.040 | 0.022 |
| +xy | 0.005 | −0.005 | 0.005 | −0.005 | −0.009 | 0.054 | 0.035 | 0.019 |
| −xy | −0.005 | 0.004 | −0.005 | 0.005 | 0.009 | −0.054 | 0.034 | 0.018 |

Each column of the stiffness is the difference between two such stresses over 0.012. So C₁₁ = (0.183 − (−0.191))/0.012 = 31.2 GPa. Making the matrix symmetric and giving it the relaxed structure's symmetry changes no entry by more than 0.1 GPa.

| C (GPa) | xx | yy | zz | yz | xz | xy |
| --- | --- | --- | --- | --- | --- | --- |
| xx | 31.2 | 15.5 | 17.0 | −1.2 | −1.2 | 0.8 |
| yy | 15.5 | 32.0 | 15.2 | 0.1 | 0.4 | −0.8 |
| zz | 17.0 | 15.2 | 31.5 | −0.1 | −0.7 | 0.8 |
| yz | −1.2 | 0.1 | −0.1 | 8.4 | 1.7 | −0.8 |
| xz | −1.2 | 0.4 | −0.7 | 1.7 | 10.5 | −1.5 |
| xy | 0.8 | −0.8 | 0.8 | −0.8 | −1.5 | 9.0 |

Its least eigenvalue is 7.5 GPa, so it resists every strain. Its inverse is the compliance S, and one over the sum of S's upper left nine entries is the static bulk modulus under even pressure, 21.1 GPa.

#### Grüneisen parameters

The force constants were calculated again in each of the twelve strained cells. A mode with eigenvector e and angular frequency ω then has γᵢ = −⟨e|∂D/∂εᵢ|e⟩/(2ω²) = −∂ln ω/∂εᵢ, where D is the dynamical matrix, and its volume parameter is the mean of γ along x, y and z. The optical modes at Γ are these. Modes within 0.005 THz share their mean. No separate long-range electric term is added to the phonons, so the splitting of longitudinal from transverse optical modes is missing at Γ and rough near it.

| Mode | THz | Mostly | γ xx | γ yy | γ zz | γ volume |
| --- | --- | --- | --- | --- | --- | --- |
| 4 | 0.72 | I 65% | −0.14 | 0.33 | −0.38 | −0.06 |
| 5 | 0.76 | I 58% | −0.28 | −0.57 | −0.03 | −0.29 |
| 6 | 0.79 | I 63% | −0.19 | −0.22 | 0.49 | 0.03 |
| 7 | 0.81 | I 58% | 0.04 | 0.31 | −0.17 | 0.06 |
| 8 | 0.82 | I 61% | −0.18 | 0.44 | 0.44 | 0.23 |
| 9 | 0.87 | I 56% | 0.26 | 0.03 | 0.20 | 0.17 |
| 10 | 0.89 | I 58% | 0.84 | 0.27 | 0.51 | 0.54 |
| 11 | 0.90 | I 70% | 0.86 | −0.05 | 0.43 | 0.41 |
| 12 | 0.91 | I 58% | −0.29 | 0.02 | −0.25 | −0.17 |
| 13 | 0.93 | I 59% | 1.23 | 0.15 | 0.35 | 0.58 |
| 14 | 0.95 | I 55% | 0.80 | 0.11 | 0.46 | 0.45 |
| 15 | 1.02 | I 61% | 0.82 | 1.13 | 0.70 | 0.88 |
| 16 | 1.02 | I 59% | 0.82 | 1.13 | 0.70 | 0.88 |
| 17 | 1.03 | I 60% | 0.74 | 0.67 | 0.63 | 0.68 |
| 18 | 1.07 | I 57% | 0.52 | 0.99 | 0.67 | 0.73 |
| 19 | 1.08 | I 59% | 0.53 | 1.24 | 0.84 | 0.87 |
| 20 | 1.12 | I 53% | 0.18 | 0.46 | 0.36 | 0.33 |
| 21 | 1.12 | I 60% | 0.74 | 0.65 | 0.57 | 0.65 |
| 22 | 1.14 | I 61% | 0.66 | 0.95 | 0.49 | 0.70 |
| 23 | 1.14 | I 53% | 0.45 | 0.40 | 0.26 | 0.37 |
| 24 | 1.18 | I 63% | 0.82 | 0.56 | 0.85 | 0.74 |
| 25 | 1.20 | I 59% | 0.72 | 0.59 | 0.55 | 0.62 |
| 26 | 1.21 | I 57% | 0.70 | 1.07 | 0.74 | 0.83 |
| 27 | 1.22 | I 55% | 0.78 | 1.15 | 0.61 | 0.84 |
| 28 | 1.25 | I 60% | 0.06 | 0.33 | 0.41 | 0.27 |
| 29 | 1.28 | I 56% | 0.61 | 0.83 | 0.70 | 0.71 |
| 30 | 1.29 | I 63% | 0.24 | 0.46 | 0.41 | 0.37 |
| 31 | 1.36 | I 61% | 0.80 | 0.70 | 1.05 | 0.85 |
| 32 | 1.38 | I 60% | 1.02 | 0.47 | 0.54 | 0.68 |
| 33 | 1.40 | I 61% | 0.75 | 0.20 | 0.92 | 0.63 |
| 34 | 1.42 | I 58% | 0.73 | 0.63 | 0.60 | 0.65 |
| 35 | 1.44 | I 59% | 1.35 | 0.77 | 0.89 | 1.01 |
| 36 | 1.49 | I 63% | 0.82 | 1.04 | 1.14 | 1.00 |
| 37 | 1.52 | I 64% | 0.58 | 0.81 | 0.71 | 0.70 |
| 38 | 1.56 | I 66% | 0.59 | 0.61 | 0.88 | 0.69 |
| 39 | 1.57 | I 59% | 0.62 | 0.92 | 0.71 | 0.75 |
| 40 | 1.59 | I 65% | 0.65 | 0.30 | 0.94 | 0.63 |
| 41 | 1.61 | I 65% | 0.64 | 0.40 | 0.69 | 0.58 |
| 42 | 1.66 | I 66% | 0.58 | 0.61 | 0.54 | 0.58 |
| 43 | 1.68 | I 68% | 0.70 | 0.72 | 0.68 | 0.70 |
| 44 | 1.70 | I 70% | 0.60 | 0.66 | 0.93 | 0.73 |
| 45 | 1.72 | I 70% | 1.11 | 1.00 | 1.43 | 1.18 |
| 46 | 1.73 | I 71% | 1.09 | 0.96 | 1.16 | 1.07 |
| 47 | 1.74 | I 73% | 1.20 | 0.96 | 1.09 | 1.08 |
| 48 | 1.78 | I 74% | 1.13 | 1.01 | 0.87 | 1.00 |
| 49 | 1.80 | I 73% | 1.20 | 0.94 | 1.10 | 1.08 |
| 50 | 1.84 | I 56% | 0.71 | 0.17 | 0.90 | 0.59 |
| 51 | 1.86 | I 61% | 0.95 | 0.85 | 0.73 | 0.84 |
| 52 | 1.88 | I 65% | 0.62 | 0.65 | 0.69 | 0.65 |
| 53 | 1.94 | I 76% | 1.79 | 1.54 | 1.63 | 1.65 |
| 54 | 1.96 | I 76% | 1.71 | 1.65 | 1.43 | 1.60 |
| 55 | 2.32 | I 92% | 1.94 | 1.97 | 1.95 | 1.95 |
| 56 | 2.47 | I 93% | 2.12 | 2.13 | 1.98 | 2.08 |
| 57 | 2.65 | I 87% | 1.55 | 1.55 | 1.27 | 1.46 |
| 58 | 2.72 | I 87% | 1.41 | 1.55 | 1.34 | 1.43 |
| 59 | 2.81 | I 84% | 1.32 | 1.28 | 1.35 | 1.32 |
| 60 | 2.83 | I 85% | 1.33 | 1.28 | 1.42 | 1.34 |
| 61 | 2.94 | I 76% | 1.09 | 1.25 | 1.21 | 1.18 |
| 62 | 2.95 | I 76% | 1.07 | 1.20 | 1.23 | 1.17 |
| 63 | 2.99 | I 71% | 1.31 | 1.15 | 1.41 | 1.29 |
| 64 | 3.03 | I 76% | 1.11 | 1.33 | 1.33 | 1.26 |
| 65 | 3.07 | I 78% | 1.18 | 1.31 | 1.13 | 1.21 |
| 66 | 3.17 | I 60% | 1.32 | 1.24 | 1.42 | 1.33 |
| 67 | 3.20 | I 56% | 1.33 | 1.45 | 1.21 | 1.33 |
| 68 | 3.22 | I 69% | 1.34 | 1.20 | 1.17 | 1.24 |
| 69 | 3.23 | I 67% | 1.08 | 1.12 | 1.15 | 1.12 |
| 70 | 3.25 | I 61% | 1.18 | 1.30 | 1.25 | 1.24 |
| 71 | 3.25 | I 61% | 1.13 | 1.22 | 1.43 | 1.26 |
| 72 | 3.29 | I 68% | 1.05 | 1.32 | 1.24 | 1.20 |
| 73 | 3.34 | I 57% | 1.34 | 1.41 | 1.45 | 1.40 |
| 74 | 3.37 | I 57% | 1.51 | 1.50 | 1.20 | 1.40 |
| 75 | 3.38 | I 52% | 1.39 | 1.85 | 1.26 | 1.50 |
| 76 | 3.43 | I 55% | 1.09 | 1.74 | 1.30 | 1.38 |
| 77 | 3.47 | I 52% | 1.14 | 1.35 | 1.60 | 1.36 |
| 78 | 3.52 | I 61% | 1.11 | 1.74 | 1.35 | 1.40 |
| 79 | 3.52 | I 59% | 1.11 | 1.74 | 1.35 | 1.40 |
| 80 | 3.54 | I 56% | 1.15 | 1.24 | 1.49 | 1.29 |
| 81 | 3.57 | I 58% | 1.02 | 1.41 | 1.44 | 1.29 |
| 82 | 3.59 | I 58% | 1.36 | 1.42 | 1.27 | 1.35 |
| 83 | 3.61 | I 58% | 1.34 | 1.33 | 1.36 | 1.34 |
| 84 | 3.62 | I 56% | 1.07 | 1.61 | 1.38 | 1.35 |
| 85 | 3.63 | I 59% | 1.38 | 1.50 | 1.33 | 1.40 |
| 86 | 3.63 | I 55% | 1.15 | 1.35 | 1.46 | 1.32 |
| 87 | 3.67 | I 53% | 1.16 | 1.50 | 1.06 | 1.24 |
| 88 | 3.79 | I 70% | 1.15 | 1.16 | 1.01 | 1.11 |
| 89 | 3.80 | I 70% | 1.06 | 1.08 | 1.11 | 1.08 |
| 90 | 3.84 | I 64% | 1.04 | 1.31 | 1.18 | 1.18 |
| 91 | 3.87 | I 63% | 1.14 | 1.27 | 1.17 | 1.19 |
| 92 | 3.89 | I 66% | 1.19 | 1.19 | 1.10 | 1.16 |
| 93 | 3.94 | I 95% | 0.75 | 0.70 | 0.75 | 0.73 |
| 94 | 3.98 | Cu 49% | 1.26 | 1.51 | 1.18 | 1.32 |
| 95 | 4.00 | I 49% | 1.34 | 1.28 | 1.13 | 1.25 |
| 96 | 4.04 | I 52% | 1.20 | 1.23 | 1.20 | 1.21 |
| 97 | 4.10 | I 61% | 1.16 | 1.13 | 0.87 | 1.06 |
| 98 | 4.12 | I 64% | 1.02 | 1.14 | 0.87 | 1.01 |
| 99 | 4.18 | I 61% | 1.27 | 1.17 | 1.12 | 1.19 |
| 100 | 4.29 | Cu 60% | 1.43 | 1.02 | 1.42 | 1.29 |
| 101 | 4.32 | Cu 59% | 1.45 | 0.94 | 1.34 | 1.24 |
| 102 | 4.34 | Cu 60% | 1.50 | 1.09 | 1.34 | 1.31 |
| 103 | 4.36 | Cu 62% | 1.53 | 1.00 | 1.37 | 1.30 |
| 104 | 4.44 | Cu 53% | 1.31 | 1.02 | 1.28 | 1.21 |
| 105 | 4.45 | Cu 54% | 1.53 | 0.95 | 1.31 | 1.26 |
| 106 | 5.05 | Na 71% | 1.77 | 2.16 | 1.19 | 1.71 |
| 107 | 5.14 | Zn 64% | 0.84 | 0.62 | 0.98 | 0.81 |
| 108 | 5.18 | Na 49% | 1.41 | 1.21 | 1.45 | 1.36 |
| 109 | 5.23 | Zn 40% | 1.08 | 1.33 | 1.34 | 1.25 |
| 110 | 5.24 | Zn 58% | 0.86 | 0.86 | 1.10 | 0.94 |
| 111 | 5.29 | Zn 62% | 1.05 | 0.80 | 0.98 | 0.94 |
| 112 | 5.31 | Zn 62% | 0.93 | 0.65 | 0.96 | 0.85 |
| 113 | 5.33 | Zn 67% | 0.90 | 0.54 | 0.83 | 0.76 |
| 114 | 5.34 | Zn 64% | 0.91 | 0.81 | 0.66 | 0.79 |
| 115 | 5.39 | Zn 64% | 0.93 | 0.90 | 0.81 | 0.88 |
| 116 | 5.42 | Zn 66% | 0.91 | 0.54 | 0.96 | 0.80 |
| 117 | 5.44 | Zn 64% | 0.82 | 0.96 | 0.92 | 0.90 |
| 118 | 5.47 | Zn 59% | 0.96 | 0.71 | 0.84 | 0.84 |
| 119 | 5.49 | Zn 62% | 0.92 | 0.81 | 0.97 | 0.90 |
| 120 | 5.51 | Zn 68% | 0.79 | 0.89 | 0.74 | 0.81 |
| 121 | 5.55 | Zn 56% | 0.97 | 0.88 | 0.91 | 0.92 |
| 122 | 5.61 | Zn 67% | 0.89 | 0.89 | 0.77 | 0.85 |
| 123 | 5.68 | Zn 67% | 0.71 | 0.99 | 0.84 | 0.85 |
| 124 | 5.69 | Zn 68% | 0.72 | 0.93 | 0.80 | 0.82 |
| 125 | 5.71 | Zn 66% | 0.70 | 0.96 | 0.88 | 0.85 |
| 126 | 5.77 | Zn 67% | 0.71 | 0.95 | 0.74 | 0.80 |

Over the whole mesh, with the branches numbered by frequency at each wave vector:

| Branch | Range (THz) | Mean γ | Its standard deviation | Heat capacity at 300 K (k) | Mostly |
| --- | --- | --- | --- | --- | --- |
| 1 | 0.09 to 0.66 | 0.27 | 0.29 | 0.989 | I 67% |
| 2 | 0.11 to 0.69 | 0.60 | 0.30 | 0.999 | I 66% |
| 3 | 0.22 to 0.73 | 0.58 | 0.81 | 0.999 | I 65% |
| 4 | 0.55 to 0.77 | 0.44 | 0.35 | 0.999 | I 64% |
| 5 | 0.70 to 0.79 | 0.29 | 0.38 | 0.999 | I 61% |
| 6 | 0.72 to 0.81 | 0.33 | 0.37 | 0.999 | I 61% |
| 7 | 0.74 to 0.84 | 0.36 | 0.31 | 0.999 | I 59% |
| 8 | 0.75 to 0.88 | 0.42 | 0.29 | 0.999 | I 59% |
| 9 | 0.77 to 0.89 | 0.42 | 0.24 | 0.998 | I 59% |
| 10 | 0.82 to 0.91 | 0.51 | 0.25 | 0.998 | I 59% |
| 11 | 0.83 to 0.93 | 0.59 | 0.23 | 0.998 | I 59% |
| 12 | 0.87 to 0.96 | 0.57 | 0.24 | 0.998 | I 58% |
| 13 | 0.91 to 0.98 | 0.56 | 0.29 | 0.998 | I 58% |
| 14 | 0.93 to 1.01 | 0.59 | 0.29 | 0.998 | I 59% |
| 15 | 0.95 to 1.04 | 0.66 | 0.28 | 0.998 | I 59% |
| 16 | 0.98 to 1.05 | 0.64 | 0.21 | 0.998 | I 59% |
| 17 | 1.01 to 1.06 | 0.63 | 0.22 | 0.998 | I 59% |
| 18 | 1.02 to 1.07 | 0.69 | 0.20 | 0.998 | I 59% |
| 19 | 1.03 to 1.09 | 0.74 | 0.17 | 0.998 | I 60% |
| 20 | 1.04 to 1.12 | 0.77 | 0.19 | 0.998 | I 60% |
| 21 | 1.06 to 1.14 | 0.80 | 0.21 | 0.997 | I 60% |
| 22 | 1.07 to 1.15 | 0.77 | 0.23 | 0.997 | I 60% |
| 23 | 1.09 to 1.18 | 0.75 | 0.23 | 0.997 | I 60% |
| 24 | 1.11 to 1.20 | 0.76 | 0.24 | 0.997 | I 60% |
| 25 | 1.14 to 1.21 | 0.71 | 0.24 | 0.997 | I 60% |
| 26 | 1.18 to 1.25 | 0.71 | 0.21 | 0.997 | I 61% |
| 27 | 1.21 to 1.27 | 0.71 | 0.21 | 0.997 | I 60% |
| 28 | 1.23 to 1.29 | 0.74 | 0.19 | 0.997 | I 60% |
| 29 | 1.25 to 1.31 | 0.68 | 0.16 | 0.997 | I 61% |
| 30 | 1.27 to 1.33 | 0.65 | 0.15 | 0.996 | I 62% |
| 31 | 1.29 to 1.37 | 0.73 | 0.16 | 0.996 | I 61% |
| 32 | 1.31 to 1.39 | 0.66 | 0.14 | 0.996 | I 60% |
| 33 | 1.33 to 1.40 | 0.65 | 0.15 | 0.996 | I 60% |
| 34 | 1.37 to 1.43 | 0.66 | 0.15 | 0.996 | I 59% |
| 35 | 1.39 to 1.45 | 0.66 | 0.16 | 0.996 | I 60% |
| 36 | 1.42 to 1.50 | 0.72 | 0.16 | 0.995 | I 62% |
| 37 | 1.47 to 1.57 | 0.69 | 0.17 | 0.995 | I 68% |
| 38 | 1.49 to 1.58 | 0.66 | 0.12 | 0.995 | I 66% |
| 39 | 1.53 to 1.60 | 0.73 | 0.18 | 0.995 | I 67% |
| 40 | 1.55 to 1.62 | 0.67 | 0.15 | 0.995 | I 66% |
| 41 | 1.57 to 1.64 | 0.70 | 0.15 | 0.994 | I 67% |
| 42 | 1.60 to 1.67 | 0.75 | 0.22 | 0.994 | I 67% |
| 43 | 1.62 to 1.74 | 0.65 | 0.11 | 0.994 | I 67% |
| 44 | 1.65 to 1.76 | 0.67 | 0.12 | 0.994 | I 66% |
| 45 | 1.68 to 1.77 | 0.69 | 0.14 | 0.994 | I 66% |
| 46 | 1.70 to 1.79 | 0.72 | 0.15 | 0.993 | I 65% |
| 47 | 1.74 to 1.81 | 0.76 | 0.13 | 0.993 | I 65% |
| 48 | 1.76 to 1.82 | 0.86 | 0.20 | 0.993 | I 67% |
| 49 | 1.79 to 1.84 | 0.89 | 0.17 | 0.993 | I 67% |
| 50 | 1.81 to 1.86 | 0.95 | 0.24 | 0.993 | I 67% |
| 51 | 1.81 to 1.90 | 1.00 | 0.28 | 0.993 | I 67% |
| 52 | 1.85 to 1.93 | 1.03 | 0.25 | 0.992 | I 68% |
| 53 | 1.88 to 1.96 | 1.32 | 0.26 | 0.992 | I 72% |
| 54 | 1.90 to 1.99 | 1.51 | 0.23 | 0.992 | I 74% |
| 55 | 2.31 to 2.34 | 1.83 | 0.08 | 0.989 | I 92% |
| 56 | 2.47 to 2.56 | 1.78 | 0.16 | 0.987 | I 91% |
| 57 | 2.54 to 2.68 | 1.55 | 0.08 | 0.986 | I 88% |
| 58 | 2.61 to 2.79 | 1.42 | 0.06 | 0.985 | I 86% |
| 59 | 2.69 to 2.83 | 1.35 | 0.03 | 0.984 | I 84% |
| 60 | 2.74 to 2.91 | 1.31 | 0.05 | 0.983 | I 83% |
| 61 | 2.89 to 2.97 | 1.24 | 0.06 | 0.982 | I 77% |
| 62 | 2.94 to 3.01 | 1.29 | 0.07 | 0.981 | I 76% |
| 63 | 2.97 to 3.05 | 1.27 | 0.05 | 0.981 | I 76% |
| 64 | 3.00 to 3.06 | 1.26 | 0.05 | 0.981 | I 75% |
| 65 | 3.02 to 3.12 | 1.28 | 0.06 | 0.980 | I 74% |
| 66 | 3.07 to 3.19 | 1.29 | 0.07 | 0.979 | I 70% |
| 67 | 3.15 to 3.22 | 1.35 | 0.05 | 0.979 | I 58% |
| 68 | 3.18 to 3.27 | 1.35 | 0.06 | 0.978 | I 60% |
| 69 | 3.20 to 3.30 | 1.36 | 0.07 | 0.978 | I 59% |
| 70 | 3.24 to 3.33 | 1.33 | 0.07 | 0.977 | I 61% |
| 71 | 3.26 to 3.34 | 1.31 | 0.07 | 0.977 | I 60% |
| 72 | 3.28 to 3.36 | 1.30 | 0.07 | 0.977 | I 59% |
| 73 | 3.32 to 3.38 | 1.29 | 0.05 | 0.976 | I 62% |
| 74 | 3.37 to 3.41 | 1.37 | 0.07 | 0.976 | I 58% |
| 75 | 3.38 to 3.43 | 1.33 | 0.06 | 0.976 | I 59% |
| 76 | 3.41 to 3.45 | 1.31 | 0.07 | 0.975 | I 56% |
| 77 | 3.47 to 3.50 | 1.37 | 0.03 | 0.975 | I 55% |
| 78 | 3.48 to 3.52 | 1.38 | 0.04 | 0.974 | I 58% |
| 79 | 3.51 to 3.54 | 1.36 | 0.03 | 0.974 | I 58% |
| 80 | 3.54 to 3.57 | 1.32 | 0.03 | 0.974 | I 59% |
| 81 | 3.56 to 3.58 | 1.29 | 0.03 | 0.973 | I 58% |
| 82 | 3.58 to 3.59 | 1.30 | 0.03 | 0.973 | I 58% |
| 83 | 3.59 to 3.62 | 1.31 | 0.04 | 0.973 | I 57% |
| 84 | 3.60 to 3.63 | 1.34 | 0.04 | 0.973 | I 57% |
| 85 | 3.61 to 3.65 | 1.33 | 0.04 | 0.972 | I 56% |
| 86 | 3.63 to 3.68 | 1.30 | 0.04 | 0.972 | I 57% |
| 87 | 3.67 to 3.72 | 1.27 | 0.03 | 0.972 | I 56% |
| 88 | 3.75 to 3.80 | 1.08 | 0.04 | 0.970 | I 68% |
| 89 | 3.79 to 3.83 | 1.10 | 0.05 | 0.970 | I 69% |
| 90 | 3.81 to 3.86 | 1.15 | 0.05 | 0.969 | I 67% |
| 91 | 3.83 to 3.89 | 1.13 | 0.05 | 0.969 | I 67% |
| 92 | 3.87 to 3.93 | 1.09 | 0.07 | 0.968 | I 69% |
| 93 | 3.89 to 3.95 | 1.00 | 0.09 | 0.968 | I 75% |
| 94 | 3.97 to 4.03 | 1.25 | 0.04 | 0.967 | I 53% |
| 95 | 4.00 to 4.05 | 1.22 | 0.05 | 0.966 | I 54% |
| 96 | 4.04 to 4.09 | 1.17 | 0.02 | 0.966 | I 56% |
| 97 | 4.08 to 4.11 | 1.10 | 0.04 | 0.965 | I 60% |
| 98 | 4.11 to 4.13 | 1.07 | 0.03 | 0.965 | I 60% |
| 99 | 4.14 to 4.17 | 1.18 | 0.02 | 0.964 | I 56% |
| 100 | 4.29 to 4.34 | 1.27 | 0.01 | 0.961 | Cu 58% |
| 101 | 4.32 to 4.35 | 1.26 | 0.03 | 0.961 | Cu 57% |
| 102 | 4.34 to 4.36 | 1.26 | 0.03 | 0.961 | Cu 57% |
| 103 | 4.36 to 4.39 | 1.24 | 0.02 | 0.960 | Cu 58% |
| 104 | 4.41 to 4.44 | 1.26 | 0.02 | 0.959 | Cu 57% |
| 105 | 4.43 to 4.46 | 1.27 | 0.02 | 0.959 | Cu 56% |
| 106 | 5.05 to 5.07 | 1.73 | 0.01 | 0.947 | Na 72% |
| 107 | 5.14 to 5.19 | 1.05 | 0.16 | 0.945 | Zn 47% |
| 108 | 5.17 to 5.21 | 1.11 | 0.17 | 0.945 | Zn 44% |
| 109 | 5.21 to 5.24 | 1.10 | 0.12 | 0.944 | Zn 48% |
| 110 | 5.24 to 5.27 | 1.03 | 0.10 | 0.943 | Zn 52% |
| 111 | 5.27 to 5.32 | 0.88 | 0.07 | 0.942 | Zn 63% |
| 112 | 5.29 to 5.34 | 0.83 | 0.04 | 0.942 | Zn 64% |
| 113 | 5.32 to 5.35 | 0.83 | 0.04 | 0.942 | Zn 64% |
| 114 | 5.33 to 5.38 | 0.84 | 0.04 | 0.941 | Zn 64% |
| 115 | 5.36 to 5.40 | 0.86 | 0.05 | 0.940 | Zn 63% |
| 116 | 5.38 to 5.43 | 0.85 | 0.04 | 0.940 | Zn 64% |
| 117 | 5.41 to 5.47 | 0.89 | 0.07 | 0.939 | Zn 60% |
| 118 | 5.45 to 5.51 | 0.91 | 0.07 | 0.938 | Zn 60% |
| 119 | 5.48 to 5.53 | 0.86 | 0.05 | 0.938 | Zn 63% |
| 120 | 5.51 to 5.58 | 0.84 | 0.03 | 0.937 | Zn 65% |
| 121 | 5.54 to 5.61 | 0.85 | 0.04 | 0.936 | Zn 64% |
| 122 | 5.57 to 5.66 | 0.82 | 0.03 | 0.935 | Zn 67% |
| 123 | 5.62 to 5.72 | 0.81 | 0.03 | 0.934 | Zn 66% |
| 124 | 5.66 to 5.77 | 0.82 | 0.02 | 0.933 | Zn 66% |
| 125 | 5.70 to 5.87 | 0.81 | 0.02 | 0.932 | Zn 67% |
| 126 | 5.76 to 5.98 | 0.79 | 0.02 | 0.930 | Zn 67% |

#### Expansion to first order

Warming at a fixed cell builds up a thermal pressure, positive in compression, whose slope with temperature is Σ c·γᵢ/V over the modes, where c is a mode's heat capacity. Letting the cell yield turns that into α = S·Σ c·γ/V. At 300 K, Cv = 2.9321 k per atom and V = 32.744 Å³ per atom, so Cv/V = 1.2363 MPa/K.

| Direction | γ, weighted by heat capacity | Thermal pressure's slope (MPa/K) | α (10⁻⁶/K) |
| --- | --- | --- | --- |
| xx | 0.960 | 1.187 | 18.18 |
| yy | 0.974 | 1.204 | 19.58 |
| zz | 0.977 | 1.207 | 19.11 |
| yz | 0.025 | 0.031 | 5.62 |
| xz | 0.001 | 0.002 | 1.56 |
| xy | −0.005 | −0.006 | −1.59 |

The first three add up to a volume coefficient of 56.9×10⁻⁶/K, and the shears are engineering strains. The tensor's principal values are 16.0, 18.7, 22.2×10⁻⁶/K. Zero-point motion alone swells the static cell by 0.44% in volume. The heat capacity at constant pressure adds T·V·α·C·α, which is 0.0487 k per atom at 300 K.

| T (K) | γ = αBV/Cv | α along a (10⁻⁶/K) | along b | along c | α volume | Volume over the static one (%) | Cp (J/(K mol of atoms)) |
| --- | --- | --- | --- | --- | --- | --- | --- |
| 30 | 0.764 | 5.29 | 4.95 | 6.27 | 16.43 | 0.459 | 8.950 |
| 40 | 0.836 | 7.58 | 7.43 | 8.85 | 23.75 | 0.479 | 11.836 |
| 50 | 0.881 | 9.60 | 9.63 | 11.06 | 30.17 | 0.506 | 14.272 |
| 75 | 0.933 | 13.14 | 13.44 | 14.86 | 41.29 | 0.597 | 18.481 |
| 100 | 0.951 | 15.10 | 15.50 | 16.92 | 47.38 | 0.709 | 20.826 |
| 125 | 0.960 | 16.22 | 16.66 | 18.08 | 50.83 | 0.832 | 22.184 |
| 150 | 0.964 | 16.89 | 17.36 | 18.79 | 52.91 | 0.962 | 23.024 |
| 200 | 0.968 | 17.62 | 18.12 | 19.54 | 55.16 | 1.232 | 23.968 |
| 250 | 0.970 | 17.98 | 18.49 | 19.92 | 56.26 | 1.511 | 24.470 |
| 300 | 0.971 | 18.18 | 18.69 | 20.12 | 56.88 | 1.794 | 24.783 |
| 350 | 0.972 | 18.31 | 18.82 | 20.25 | 57.26 | 2.080 | 25.004 |
| 400 | 0.972 | 18.39 | 18.90 | 20.34 | 57.51 | 2.367 | 25.173 |
| 450 | 0.973 | 18.44 | 18.96 | 20.39 | 57.68 | 2.655 | 25.312 |
| 500 | 0.973 | 18.48 | 19.00 | 20.44 | 57.80 | 2.943 | 25.432 |
| 600 | 0.973 | 18.54 | 19.05 | 20.49 | 57.96 | 3.522 | 25.639 |
| 700 | 0.973 | 18.57 | 19.09 | 20.52 | 58.06 | 4.102 | 25.820 |
| 800 | 0.973 | 18.59 | 19.11 | 20.54 | 58.12 | 4.683 | 25.988 |
| 900 | 0.973 | 18.60 | 19.12 | 20.56 | 58.17 | 5.265 | 26.147 |

Under 30 K the mesh is too coarse for the few modes that count. By 1000 K the strain from warming has passed 1.7% in the mean or 3% in one direction, and a theory of first order gives no value.

#### The quasi-harmonic approximation over volume

At each of these volumes the cell's shape and the atoms were relaxed in the static potential, and the phonons were calculated again. Energies are in meV per atom, the static one being measured from the static minimum.

| Change (%) | Volume (Å³/atom) | Static energy | Static pressure (GPa) | Lowest mode (THz) | Mean (THz) | Phonons' free energy at 0 K | 300 K | 600 K | 900 K | In the fit |
| --- | --- | --- | --- | --- | --- | --- | --- | --- | --- | --- |
| −3.5 | 31.598 | 2.91 | 0.851 | 0.10 | 2.994 | 18.57 | −71.31 | −251.58 | −472.10 | yes |
| −2.0 | 32.089 | 0.91 | 0.458 | 0.10 | 2.944 | 18.26 | −72.45 | −253.80 | −475.43 | yes |
| −1.0 | 32.417 | 0.22 | 0.220 | 0.09 | 2.912 | 18.06 | −73.21 | −255.30 | −477.67 | yes |
| 0.0 | 32.744 | 0.00 | 0.000 | 0.09 | 2.881 | 17.87 | −73.99 | −256.83 | −479.94 | yes |
| 1.0 | 33.071 | 0.21 | −0.203 | 0.09 | 2.850 | 17.68 | −74.76 | −258.34 | −482.21 | yes |
| 2.0 | 33.399 | 0.82 | −0.389 | 0.09 | 2.822 | 17.50 | −75.52 | −259.84 | −484.45 | yes |
| 3.5 | 33.890 | 2.40 | −0.640 | 0.09 | 2.780 | 17.25 | −76.63 | −262.02 | −487.72 | yes |
| 5.0 | 34.381 | 4.71 | −0.860 | 0.09 | 2.742 | 17.01 | −77.71 | −264.13 | −490.87 | yes |
| 7.0 | 35.036 | 8.75 | −1.110 | 0.08 | 2.695 | 16.72 | −79.04 | −266.77 | −494.81 | yes |
| 9.5 | 35.855 | 15.11 | −1.368 | 0.08 | 2.642 | 16.39 | −80.59 | −269.82 | −499.38 | yes |

The static energy is fitted by a third-order Birch–Murnaghan curve, which gives the calculated pressures within 0.01 GPa, and the phonons' free energy by a parabola, which misses it at 300 K by at most 0.055 meV per atom. Their sum F is least at the equilibrium volume. There B = V·∂²F/∂V², α = (∂s/∂V)/B with s the entropy, and Cp = Cv + T·V·B·α².

| T (K) | Volume (Å³/atom) | B (GPa) | α volume (10⁻⁶/K) | The same to first order | Cp (J/(K mol of atoms)) |
| --- | --- | --- | --- | --- | --- |
| 0 | 32.8877 | 20.8 | 0.0 | 0.0 | 0.000 |
| 50 | 32.9090 | 20.6 | 30.2 | 30.2 | 14.334 |
| 75 | 32.9388 | 20.5 | 41.6 | 41.3 | 18.539 |
| 100 | 32.9761 | 20.4 | 48.0 | 47.4 | 20.876 |
| 125 | 33.0176 | 20.2 | 51.7 | 50.8 | 22.227 |
| 150 | 33.0612 | 20.1 | 54.1 | 52.9 | 23.063 |
| 200 | 33.1538 | 19.8 | 57.0 | 55.2 | 24.000 |
| 250 | 33.2496 | 19.4 | 58.7 | 56.3 | 24.500 |
| 300 | 33.3485 | 19.1 | 60.0 | 56.9 | 24.813 |
| 350 | 33.4496 | 18.8 | 61.0 | 57.3 | 25.036 |
| 400 | 33.5518 | 18.5 | 61.9 | 57.5 | 25.210 |
| 450 | 33.6571 | 18.2 | 62.7 | 57.7 | 25.355 |
| 500 | 33.7636 | 17.9 | 63.5 | 57.8 | 25.482 |
| 600 | 33.9806 | 17.3 | 65.0 | 58.0 | 25.707 |
| 700 | 34.2052 | 16.7 | 66.5 | 58.1 | 25.911 |
| 800 | 34.4361 | 16.1 | 68.0 | 58.1 | 26.106 |
| 900 | 34.6734 | 15.6 | 69.4 | 58.2 | 26.296 |
| 1000 | 34.9182 | 15.0 | 70.9 | none | 26.484 |

#### Error bars

The first-order calculation was repeated with a supercell of 126 atoms, a mesh of 6×6×4 and strains of ±1.0%. Its lowest mode is 0.09 THz. At 300 K the two runs give the following.

| Run | α along a (10⁻⁶/K) | along b | along c | α volume | γ = αBV/Cv | Static B (GPa) | Cp (J/(K mol of atoms)) | Entropy (J/(K mol of atoms)) |
| --- | --- | --- | --- | --- | --- | --- | --- | --- |
| Main | 18.18 | 18.69 | 20.12 | 56.88 | 0.97 | 21.11 | 24.78 | 49.31 |
| Repeated | 18.12 | 18.80 | 19.74 | 56.72 | 0.97 | 21.11 | 24.78 | 49.35 |

The fit over volume was repeated without an outer volume.

| Fit | B (GPa) | α volume (10⁻⁶/K) |
| --- | --- | --- |
| All volumes | 19.13 | 59.96 |
| Without the smallest | 19.26 | 60.24 |
| Without the largest | 18.93 | 60.88 |

The potential was tested against r²SCAN+rVV10 in a cell of 42 atoms of ordering F1-1, at rest and with every atom moved at random by about 0.06 Å along each axis, one way and then the opposite way. The part of the forces that changes sign is harmonic, and the part that keeps its sign is anharmonic.

| Part | DFT's rms force (eV/Å) | The potential's over DFT's, by least squares | Rms miss |
| --- | --- | --- | --- |
| Harmonic | 0.2970 | 1.02 | 4% |
| Anharmonic | 0.0753 | 1.02 | 6% |

Scaling each set of constants to match DFT gives a further row. The expansion goes as the cubic constants over the square of the harmonic ones, γ as their plain ratio, B as the harmonic ones, and the entropy as −1.5R times their logarithm.

| Value | Source | Arithmetic | Change |
| --- | --- | --- | --- |
| Volume expansion, first order (10⁻⁶/K) | supercell, mesh and strain | 56.72 − 56.88 | −0.16 |
| Volume expansion, first order (10⁻⁶/K) | the two theories | 59.96 − 56.88 | 3.08 |
| Volume expansion, first order (10⁻⁶/K) | the potential against DFT | 56.88 × (1.02²/1.02 − 1) | 1.14 |
| Volume expansion, quasi-harmonic over volume (10⁻⁶/K) | the two theories | 56.88 − 59.96 | −3.08 |
| Volume expansion, quasi-harmonic over volume (10⁻⁶/K) | the fit's range | 60.88 − 59.96 | 0.92 |
| Volume expansion, quasi-harmonic over volume (10⁻⁶/K) | the potential against DFT | 59.96 × (1.02²/1.02 − 1) | 1.20 |
| Grüneisen parameter, αBV/Cv | supercell, mesh and strain | 0.97 − 0.97 | 0.00 |
| Grüneisen parameter, αBV/Cv | the two theories | 3.08 × 0.0171, which is BV/Cv in 10⁶ K | 0.05 |
| Grüneisen parameter, αBV/Cv | the potential against DFT | 0.97 × (1.02/1.02 − 1) | 0.00 |
| Cp (J/(K mol of atoms)) | supercell, mesh and strain | 24.78 − 24.78 | 0.00 |
| Cp (J/(K mol of atoms)) | the expansion's bar | 2 × 3.29/56.88 × 0.40, which is Cp − Cv | 0.05 |
| Vibrational entropy (J/(K mol of atoms)) | supercell, mesh and strain | 49.35 − 49.31 | 0.04 |
| Vibrational entropy (J/(K mol of atoms)) | the potential against DFT | 1.5R × ln 1.02 | 0.25 |
| Static bulk modulus (GPa) | supercell, mesh and strain | 21.11 − 21.11 | 0.00 |
| Static bulk modulus (GPa) | the potential against DFT | 21.11 × (1/1.02 − 1) | −0.41 |
| Bulk modulus, quasi-harmonic over volume (GPa) | the fit's range | 18.93 − 19.13 | −0.20 |
| Bulk modulus, quasi-harmonic over volume (GPa) | the potential against DFT | 19.13 × (1/1.02 − 1) | −0.38 |

A value's bar is the root of the sum of the squares of its changes, and at least one in the last place that is printed.

### Ordering F1-1151

The ordering (P1, 42 atoms) was taken from DFT and relaxed again in the learned potential, since phonons need a structure at rest in the forces that are used. Its volume went from 33.027 to 32.888 Å³ per atom, a change of −0.4%, and the furthest that an atom moved within the cell was 0.073 Å. The conventional cell is then a = 10.293, b = 11.206 and c = 13.497 Å, with α = 80.4°, β = 88.0° and γ = 64.3°.

The force constants come from moving each of the 42 atoms of the primitive cell by ±0.02 Å along three axes, in a supercell of 210 atoms whose shortest repeat is 18.7 Å. On a mesh of 8×8×6 wave vectors, which avoids Γ, the frequencies reach 5.85 THz and average 2.88 THz. The lowest is 0.09 THz, so none is imaginary.

The mesh's modes are spread as follows, per atom of the crystal. Each mode is divided among the elements by their shares of its kinetic energy.

| Frequency (THz) | All | Cu | Zn | Ag | Na | I |
| --- | --- | --- | --- | --- | --- | --- |
| 0.00 to 0.19 | 0.0011 | 0.0001 | 0.0001 | 0.0001 | 0.0000 | 0.0008 |
| 0.19 to 0.39 | 0.0107 | 0.0009 | 0.0009 | 0.0014 | 0.0001 | 0.0073 |
| 0.39 to 0.58 | 0.0357 | 0.0027 | 0.0030 | 0.0060 | 0.0003 | 0.0237 |
| 0.58 to 0.78 | 0.1048 | 0.0063 | 0.0070 | 0.0252 | 0.0015 | 0.0648 |
| 0.78 to 0.97 | 0.1895 | 0.0128 | 0.0112 | 0.0520 | 0.0019 | 0.1114 |
| 0.97 to 1.17 | 0.2067 | 0.0195 | 0.0121 | 0.0472 | 0.0016 | 0.1263 |
| 1.17 to 1.36 | 0.2103 | 0.0319 | 0.0158 | 0.0268 | 0.0012 | 0.1346 |
| 1.36 to 1.56 | 0.1913 | 0.0375 | 0.0176 | 0.0157 | 0.0013 | 0.1192 |
| 1.56 to 1.75 | 0.1610 | 0.0253 | 0.0220 | 0.0100 | 0.0012 | 0.1025 |
| 1.75 to 1.95 | 0.1414 | 0.0142 | 0.0236 | 0.0058 | 0.0006 | 0.0972 |
| 1.95 to 2.14 | 0.0332 | 0.0024 | 0.0058 | 0.0008 | 0.0001 | 0.0242 |
| 2.14 to 2.34 | 0.0238 | 0.0007 | 0.0008 | 0.0005 | 0.0000 | 0.0219 |
| 2.34 to 2.53 | 0.0249 | 0.0006 | 0.0008 | 0.0007 | 0.0000 | 0.0228 |
| 2.53 to 2.73 | 0.0468 | 0.0020 | 0.0021 | 0.0021 | 0.0001 | 0.0406 |
| 2.73 to 2.92 | 0.0717 | 0.0045 | 0.0030 | 0.0049 | 0.0001 | 0.0592 |
| 2.92 to 3.12 | 0.0852 | 0.0048 | 0.0028 | 0.0148 | 0.0001 | 0.0627 |
| 3.12 to 3.31 | 0.1275 | 0.0108 | 0.0020 | 0.0343 | 0.0001 | 0.0802 |
| 3.31 to 3.51 | 0.1355 | 0.0150 | 0.0016 | 0.0384 | 0.0001 | 0.0804 |
| 3.51 to 3.70 | 0.1303 | 0.0250 | 0.0010 | 0.0304 | 0.0001 | 0.0738 |
| 3.70 to 3.90 | 0.1734 | 0.0462 | 0.0009 | 0.0244 | 0.0002 | 0.1016 |
| 3.90 to 4.09 | 0.1885 | 0.0669 | 0.0009 | 0.0116 | 0.0004 | 0.1087 |
| 4.09 to 4.29 | 0.1610 | 0.0725 | 0.0007 | 0.0028 | 0.0003 | 0.0847 |
| 4.29 to 4.48 | 0.0458 | 0.0230 | 0.0002 | 0.0004 | 0.0001 | 0.0220 |
| 4.87 to 5.07 | 0.0712 | 0.0004 | 0.0351 | 0.0001 | 0.0138 | 0.0217 |
| 5.07 to 5.26 | 0.1057 | 0.0006 | 0.0583 | 0.0002 | 0.0139 | 0.0326 |
| 5.26 to 5.46 | 0.1122 | 0.0005 | 0.0674 | 0.0002 | 0.0111 | 0.0329 |
| 5.46 to 5.65 | 0.1094 | 0.0005 | 0.0682 | 0.0002 | 0.0102 | 0.0302 |
| 5.65 to 5.85 | 0.1016 | 0.0006 | 0.0637 | 0.0002 | 0.0108 | 0.0263 |

#### Heat capacity and entropy

With x = hν/kT, a mode adds k·x²eˣ/(eˣ − 1)² to the heat capacity, k[x/(eˣ − 1) − ln(1 − e⁻ˣ)] to the entropy, and hν/2 + kT ln(1 − e⁻ˣ) to the free energy. These are averaged over the mesh, and given per atom. The mean square frequency is 10.86 THz², which corresponds to a Debye temperature of (h/k)·√(5⟨ν²⟩/3) = 204 K.

| T (K) | Free energy (meV) | Energy (meV) | Entropy (k) | Cv (k) | Cv (J/(g K)) |
| --- | --- | --- | --- | --- | --- |
| 0 | 17.89 | 17.89 | 0.0000 | 0.0000 | 0.0000 |
| 30 | 17.25 | 19.07 | 0.7018 | 1.0745 | 0.0856 |
| 40 | 16.49 | 20.14 | 1.0592 | 1.4184 | 0.1130 |
| 50 | 15.43 | 21.49 | 1.4081 | 1.7101 | 0.1363 |
| 75 | 11.51 | 25.77 | 2.2066 | 2.2139 | 0.1764 |
| 100 | 6.01 | 30.87 | 2.8855 | 2.4923 | 0.1986 |
| 125 | −0.84 | 36.43 | 3.4603 | 2.6512 | 0.2113 |
| 150 | −8.84 | 42.25 | 3.9529 | 2.7477 | 0.2190 |
| 200 | −27.68 | 54.34 | 4.7595 | 2.8519 | 0.2273 |
| 250 | −49.62 | 66.75 | 5.4020 | 2.9033 | 0.2314 |
| 300 | −74.08 | 79.33 | 5.9341 | 2.9320 | 0.2337 |
| 350 | −100.65 | 92.00 | 6.3875 | 2.9496 | 0.2351 |
| 400 | −129.04 | 104.74 | 6.7822 | 2.9612 | 0.2360 |
| 450 | −159.03 | 117.52 | 7.1315 | 2.9692 | 0.2366 |
| 500 | −190.44 | 130.32 | 7.4446 | 2.9750 | 0.2371 |
| 600 | −257.00 | 156.00 | 7.9878 | 2.9825 | 0.2377 |
| 700 | −327.87 | 181.72 | 8.4479 | 2.9870 | 0.2381 |
| 800 | −402.43 | 207.47 | 8.8470 | 2.9900 | 0.2383 |
| 900 | −480.21 | 233.25 | 9.1993 | 2.9921 | 0.2385 |
| 1000 | −560.87 | 259.04 | 9.5146 | 2.9935 | 0.2386 |

#### Stiffness

The cell was strained by ±0.6% in each of the six Voigt directions, with shears as engineering strains, and its atoms were relaxed each time. x, y and z are the Cartesian axes in which the conventional cell's unit vectors are a = (1.000, 0.000, −0.003), b = (0.435, 0.901, 0.002), c = (0.038, 0.165, 0.986). Stresses are in GPa, and positive in tension.

| Strain | xx | yy | zz | yz | xz | xy | Energy (meV/atom) | Largest shift (Å) |
| --- | --- | --- | --- | --- | --- | --- | --- | --- |
| +xx | 0.188 | 0.086 | 0.102 | −0.011 | −0.007 | 0.004 | 0.119 | 0.017 |
| −xx | −0.195 | −0.092 | −0.108 | 0.011 | 0.009 | −0.005 | 0.121 | 0.016 |
| +yy | 0.087 | 0.166 | 0.081 | −0.009 | 0.003 | −0.004 | 0.104 | 0.017 |
| −yy | −0.091 | −0.172 | −0.087 | 0.008 | −0.003 | 0.004 | 0.107 | 0.017 |
| +zz | 0.102 | 0.081 | 0.183 | −0.006 | −0.004 | 0.004 | 0.115 | 0.014 |
| −zz | −0.108 | −0.087 | −0.190 | 0.007 | 0.005 | −0.004 | 0.118 | 0.014 |
| +yz | −0.011 | −0.009 | −0.006 | 0.044 | 0.007 | −0.006 | 0.029 | 0.013 |
| −yz | 0.011 | 0.008 | 0.006 | −0.045 | −0.007 | 0.005 | 0.029 | 0.012 |
| +xz | −0.008 | 0.002 | −0.005 | 0.007 | 0.062 | −0.011 | 0.040 | 0.023 |
| −xz | 0.008 | −0.003 | 0.004 | −0.007 | −0.062 | 0.011 | 0.040 | 0.022 |
| +xy | 0.005 | −0.004 | 0.004 | −0.005 | −0.011 | 0.053 | 0.034 | 0.018 |
| −xy | −0.005 | 0.004 | −0.004 | 0.006 | 0.011 | −0.053 | 0.034 | 0.018 |

Each column of the stiffness is the difference between two such stresses over 0.012. So C₁₁ = (0.188 − (−0.195))/0.012 = 32.0 GPa. Making the matrix symmetric and giving it the relaxed structure's symmetry changes no entry by more than 0.1 GPa.

| C (GPa) | xx | yy | zz | yz | xz | xy |
| --- | --- | --- | --- | --- | --- | --- |
| xx | 32.0 | 14.8 | 17.5 | −1.8 | −1.3 | 0.8 |
| yy | 14.8 | 28.1 | 14.0 | −1.4 | 0.4 | −0.6 |
| zz | 17.5 | 14.0 | 31.0 | −1.1 | −0.7 | 0.7 |
| yz | −1.8 | −1.4 | −1.1 | 7.5 | 1.2 | −0.9 |
| xz | −1.3 | 0.4 | −0.7 | 1.2 | 10.3 | −1.8 |
| xy | 0.8 | −0.6 | 0.7 | −0.9 | −1.8 | 8.8 |

Its least eigenvalue is 6.8 GPa, so it resists every strain. Its inverse is the compliance S, and one over the sum of S's upper left nine entries is the static bulk modulus under even pressure, 19.9 GPa.

#### Grüneisen parameters

The force constants were calculated again in each of the twelve strained cells. A mode with eigenvector e and angular frequency ω then has γᵢ = −⟨e|∂D/∂εᵢ|e⟩/(2ω²) = −∂ln ω/∂εᵢ, where D is the dynamical matrix, and its volume parameter is the mean of γ along x, y and z. The optical modes at Γ are these. Modes within 0.005 THz share their mean. No separate long-range electric term is added to the phonons, so the splitting of longitudinal from transverse optical modes is missing at Γ and rough near it.

| Mode | THz | Mostly | γ xx | γ yy | γ zz | γ volume |
| --- | --- | --- | --- | --- | --- | --- |
| 4 | 0.65 | I 62% | −1.17 | −0.14 | −0.89 | −0.73 |
| 5 | 0.73 | I 63% | −0.98 | −0.78 | −0.71 | −0.82 |
| 6 | 0.76 | I 58% | −0.47 | −0.02 | −0.39 | −0.29 |
| 7 | 0.79 | I 62% | −0.28 | 0.42 | 0.79 | 0.31 |
| 8 | 0.84 | I 51% | 0.48 | 0.15 | −0.10 | 0.18 |
| 9 | 0.85 | I 62% | 0.56 | 0.29 | 0.28 | 0.38 |
| 10 | 0.87 | I 53% | 0.03 | −0.38 | 0.09 | −0.09 |
| 11 | 0.90 | I 53% | −0.25 | 0.33 | 0.01 | 0.03 |
| 12 | 0.93 | I 59% | 0.01 | 0.44 | 0.30 | 0.25 |
| 13 | 0.95 | I 55% | 0.46 | −0.11 | 0.32 | 0.22 |
| 14 | 0.99 | I 69% | 1.21 | 0.70 | 0.57 | 0.82 |
| 15 | 1.00 | I 66% | 0.74 | 0.87 | 0.94 | 0.85 |
| 16 | 1.01 | I 58% | 0.45 | 0.67 | 0.77 | 0.63 |
| 17 | 1.03 | I 70% | 0.58 | 0.39 | 0.53 | 0.50 |
| 18 | 1.04 | I 62% | 0.87 | 0.51 | 0.30 | 0.56 |
| 19 | 1.06 | I 58% | 0.69 | 0.45 | 0.39 | 0.51 |
| 20 | 1.09 | I 59% | 0.35 | 0.57 | 0.15 | 0.35 |
| 21 | 1.12 | I 60% | 1.06 | 0.99 | 0.18 | 0.74 |
| 22 | 1.14 | I 61% | 1.26 | 0.68 | 0.74 | 0.90 |
| 23 | 1.18 | I 54% | 0.25 | 0.74 | 0.29 | 0.42 |
| 24 | 1.20 | I 60% | 0.69 | 0.67 | 0.29 | 0.55 |
| 25 | 1.23 | I 63% | 0.89 | 1.07 | 1.06 | 1.01 |
| 26 | 1.24 | I 65% | 0.95 | 1.32 | 1.13 | 1.14 |
| 27 | 1.26 | I 63% | 0.89 | 0.73 | 0.93 | 0.85 |
| 28 | 1.27 | I 61% | 0.91 | 0.58 | 0.99 | 0.83 |
| 29 | 1.29 | I 59% | 0.73 | 0.65 | 0.40 | 0.59 |
| 30 | 1.32 | I 64% | 0.96 | 0.62 | 1.50 | 1.03 |
| 31 | 1.35 | I 63% | 0.26 | 0.90 | 0.64 | 0.60 |
| 32 | 1.37 | I 59% | 0.66 | 0.74 | 0.67 | 0.69 |
| 33 | 1.39 | I 66% | 0.89 | 1.01 | 1.00 | 0.97 |
| 34 | 1.40 | I 64% | 0.79 | 1.15 | 0.64 | 0.86 |
| 35 | 1.44 | I 67% | 0.63 | 0.81 | 0.65 | 0.70 |
| 36 | 1.46 | I 59% | 0.85 | 0.97 | 0.64 | 0.82 |
| 37 | 1.47 | I 57% | 0.68 | 0.80 | 0.98 | 0.82 |
| 38 | 1.50 | I 64% | 0.85 | 1.04 | 0.92 | 0.94 |
| 39 | 1.51 | I 69% | 1.30 | 1.62 | 1.63 | 1.52 |
| 40 | 1.53 | I 61% | 0.65 | 0.55 | 0.55 | 0.58 |
| 41 | 1.61 | I 57% | 0.43 | 0.37 | 0.81 | 0.54 |
| 42 | 1.64 | I 59% | 0.37 | 0.39 | 0.31 | 0.36 |
| 43 | 1.65 | I 68% | 0.62 | 0.82 | 0.73 | 0.72 |
| 44 | 1.66 | I 69% | 0.57 | 0.91 | 0.88 | 0.79 |
| 45 | 1.69 | I 65% | 0.75 | 0.50 | 0.70 | 0.65 |
| 46 | 1.69 | I 65% | 0.79 | 0.92 | 0.66 | 0.79 |
| 47 | 1.72 | I 68% | 0.75 | 0.69 | 0.69 | 0.71 |
| 48 | 1.78 | I 65% | 0.84 | 0.64 | 0.99 | 0.82 |
| 49 | 1.82 | I 73% | 0.99 | 0.67 | 0.83 | 0.83 |
| 50 | 1.84 | I 72% | 0.90 | 0.86 | 1.19 | 0.98 |
| 51 | 1.87 | I 64% | 0.72 | 0.60 | 0.71 | 0.68 |
| 52 | 1.89 | I 76% | 1.39 | 1.12 | 1.10 | 1.20 |
| 53 | 1.94 | I 74% | 1.29 | 1.09 | 1.28 | 1.22 |
| 54 | 2.04 | I 70% | 0.44 | 0.68 | 0.63 | 0.58 |
| 55 | 2.32 | I 92% | 1.89 | 1.52 | 1.68 | 1.70 |
| 56 | 2.47 | I 94% | 2.07 | 1.96 | 1.95 | 1.99 |
| 57 | 2.64 | I 86% | 1.49 | 1.33 | 1.32 | 1.38 |
| 58 | 2.67 | I 88% | 1.51 | 1.43 | 1.33 | 1.42 |
| 59 | 2.78 | I 84% | 1.27 | 1.19 | 1.36 | 1.27 |
| 60 | 2.88 | I 82% | 1.35 | 1.28 | 1.45 | 1.36 |
| 61 | 2.91 | I 77% | 1.17 | 1.14 | 1.47 | 1.26 |
| 62 | 2.92 | I 77% | 1.41 | 1.15 | 1.41 | 1.32 |
| 63 | 3.02 | I 65% | 1.15 | 1.19 | 1.10 | 1.14 |
| 64 | 3.07 | I 78% | 1.21 | 1.21 | 1.23 | 1.22 |
| 65 | 3.10 | I 71% | 1.26 | 1.15 | 1.42 | 1.28 |
| 66 | 3.16 | I 69% | 1.33 | 1.33 | 1.12 | 1.26 |
| 67 | 3.19 | I 62% | 1.52 | 0.84 | 1.16 | 1.17 |
| 68 | 3.25 | I 59% | 1.29 | 1.07 | 1.37 | 1.24 |
| 69 | 3.29 | I 59% | 1.41 | 1.23 | 1.52 | 1.39 |
| 70 | 3.30 | I 64% | 1.47 | 1.21 | 1.38 | 1.35 |
| 71 | 3.33 | I 65% | 1.41 | 1.12 | 1.23 | 1.25 |
| 72 | 3.37 | I 57% | 1.69 | 1.13 | 1.33 | 1.38 |
| 73 | 3.38 | I 67% | 1.01 | 1.23 | 1.49 | 1.24 |
| 74 | 3.41 | I 63% | 1.27 | 1.16 | 1.28 | 1.24 |
| 75 | 3.46 | I 57% | 1.48 | 1.52 | 1.07 | 1.35 |
| 76 | 3.49 | I 62% | 1.37 | 1.00 | 1.56 | 1.31 |
| 77 | 3.54 | I 49% | 1.48 | 1.46 | 1.56 | 1.50 |
| 78 | 3.55 | I 61% | 1.23 | 1.55 | 1.43 | 1.40 |
| 79 | 3.57 | I 53% | 1.40 | 1.22 | 1.48 | 1.37 |
| 80 | 3.66 | I 51% | 1.81 | 1.37 | 1.32 | 1.50 |
| 81 | 3.68 | I 58% | 1.60 | 1.53 | 1.28 | 1.47 |
| 82 | 3.70 | I 49% | 1.60 | 1.14 | 1.60 | 1.44 |
| 83 | 3.75 | I 52% | 1.44 | 1.19 | 1.56 | 1.40 |
| 84 | 3.76 | I 53% | 1.59 | 1.39 | 1.52 | 1.50 |
| 85 | 3.77 | I 59% | 1.50 | 0.96 | 1.52 | 1.33 |
| 86 | 3.81 | I 69% | 1.22 | 1.01 | 1.37 | 1.20 |
| 87 | 3.85 | I 69% | 1.18 | 0.96 | 1.26 | 1.13 |
| 88 | 3.85 | I 53% | 1.44 | 1.23 | 1.48 | 1.38 |
| 89 | 3.89 | I 58% | 1.47 | 1.26 | 1.14 | 1.29 |
| 90 | 3.92 | I 58% | 1.35 | 1.16 | 1.34 | 1.28 |
| 91 | 3.96 | I 66% | 1.23 | 1.29 | 1.26 | 1.26 |
| 92 | 3.99 | I 53% | 1.20 | 1.17 | 1.53 | 1.30 |
| 93 | 4.02 | I 54% | 1.52 | 1.18 | 1.15 | 1.28 |
| 94 | 4.04 | I 53% | 1.58 | 1.24 | 1.04 | 1.29 |
| 95 | 4.06 | I 60% | 1.26 | 1.04 | 1.13 | 1.14 |
| 96 | 4.09 | I 54% | 1.33 | 1.24 | 1.28 | 1.28 |
| 97 | 4.10 | I 63% | 1.26 | 1.03 | 1.15 | 1.15 |
| 98 | 4.12 | I 55% | 1.43 | 1.38 | 1.09 | 1.30 |
| 99 | 4.15 | I 53% | 1.53 | 1.24 | 1.80 | 1.53 |
| 100 | 4.17 | I 51% | 1.40 | 1.28 | 1.34 | 1.34 |
| 101 | 4.20 | I 50% | 1.24 | 1.21 | 0.94 | 1.13 |
| 102 | 4.23 | I 55% | 1.45 | 1.01 | 1.29 | 1.25 |
| 103 | 4.27 | I 51% | 1.31 | 1.40 | 1.39 | 1.37 |
| 104 | 4.29 | Cu 50% | 1.36 | 1.53 | 1.46 | 1.45 |
| 105 | 4.38 | I 50% | 1.16 | 1.88 | 1.74 | 1.59 |
| 106 | 4.97 | Na 47% | 1.16 | 0.23 | 1.39 | 0.93 |
| 107 | 4.98 | Zn 56% | 0.75 | 0.62 | 0.61 | 0.66 |
| 108 | 5.06 | Zn 64% | 0.34 | 0.67 | 0.60 | 0.54 |
| 109 | 5.10 | Zn 53% | 0.74 | 0.78 | 0.52 | 0.68 |
| 110 | 5.12 | Zn 63% | 0.55 | 0.42 | 0.53 | 0.50 |
| 111 | 5.13 | Zn 58% | 0.60 | 0.78 | 0.68 | 0.69 |
| 112 | 5.19 | Zn 43% | 1.09 | 1.04 | 0.79 | 0.97 |
| 113 | 5.25 | Zn 64% | 0.86 | 0.70 | 0.69 | 0.75 |
| 114 | 5.30 | Zn 48% | 1.10 | 0.95 | 0.65 | 0.90 |
| 115 | 5.36 | Zn 61% | 0.84 | 0.73 | 0.91 | 0.83 |
| 116 | 5.38 | Zn 66% | 0.75 | 0.70 | 0.83 | 0.76 |
| 117 | 5.42 | Zn 66% | 0.98 | 0.62 | 0.84 | 0.81 |
| 118 | 5.45 | Zn 67% | 0.79 | 0.53 | 0.79 | 0.70 |
| 119 | 5.46 | Zn 65% | 0.73 | 0.42 | 0.66 | 0.61 |
| 120 | 5.51 | Zn 68% | 0.80 | 0.56 | 0.89 | 0.75 |
| 121 | 5.60 | Zn 39% | 1.19 | 1.41 | 1.38 | 1.33 |
| 122 | 5.66 | Zn 67% | 0.82 | 0.57 | 0.75 | 0.71 |
| 123 | 5.68 | Zn 68% | 0.98 | 0.39 | 0.69 | 0.69 |
| 124 | 5.69 | Zn 55% | 0.95 | 0.84 | 1.10 | 0.96 |
| 125 | 5.73 | Zn 70% | 0.89 | 0.45 | 0.71 | 0.68 |
| 126 | 5.79 | Zn 61% | 0.97 | 0.88 | 0.67 | 0.84 |

Over the whole mesh, with the branches numbered by frequency at each wave vector:

| Branch | Range (THz) | Mean γ | Its standard deviation | Heat capacity at 300 K (k) | Mostly |
| --- | --- | --- | --- | --- | --- |
| 1 | 0.09 to 0.61 | 0.01 | 0.48 | 0.989 | I 67% |
| 2 | 0.11 to 0.66 | 0.36 | 0.35 | 0.999 | I 66% |
| 3 | 0.20 to 0.69 | 0.20 | 0.86 | 0.999 | I 65% |
| 4 | 0.52 to 0.72 | 0.09 | 0.44 | 0.999 | I 63% |
| 5 | 0.67 to 0.76 | 0.06 | 0.50 | 0.999 | I 61% |
| 6 | 0.69 to 0.79 | 0.12 | 0.29 | 0.999 | I 60% |
| 7 | 0.74 to 0.82 | 0.21 | 0.27 | 0.999 | I 60% |
| 8 | 0.77 to 0.84 | 0.29 | 0.23 | 0.999 | I 59% |
| 9 | 0.80 to 0.86 | 0.28 | 0.26 | 0.999 | I 58% |
| 10 | 0.82 to 0.89 | 0.36 | 0.25 | 0.998 | I 58% |
| 11 | 0.85 to 0.92 | 0.42 | 0.24 | 0.998 | I 58% |
| 12 | 0.87 to 0.95 | 0.42 | 0.24 | 0.998 | I 58% |
| 13 | 0.88 to 0.96 | 0.51 | 0.24 | 0.998 | I 59% |
| 14 | 0.91 to 0.99 | 0.54 | 0.20 | 0.998 | I 60% |
| 15 | 0.95 to 1.01 | 0.57 | 0.19 | 0.998 | I 60% |
| 16 | 0.97 to 1.02 | 0.61 | 0.22 | 0.998 | I 60% |
| 17 | 0.99 to 1.05 | 0.65 | 0.17 | 0.998 | I 61% |
| 18 | 1.02 to 1.07 | 0.72 | 0.18 | 0.998 | I 61% |
| 19 | 1.04 to 1.09 | 0.72 | 0.20 | 0.998 | I 62% |
| 20 | 1.05 to 1.12 | 0.76 | 0.21 | 0.997 | I 60% |
| 21 | 1.08 to 1.13 | 0.84 | 0.18 | 0.997 | I 61% |
| 22 | 1.10 to 1.16 | 0.85 | 0.16 | 0.997 | I 61% |
| 23 | 1.13 to 1.18 | 0.83 | 0.16 | 0.997 | I 62% |
| 24 | 1.16 to 1.20 | 0.86 | 0.16 | 0.997 | I 63% |
| 25 | 1.19 to 1.23 | 0.89 | 0.18 | 0.997 | I 64% |
| 26 | 1.20 to 1.25 | 0.90 | 0.19 | 0.997 | I 64% |
| 27 | 1.23 to 1.27 | 0.82 | 0.17 | 0.997 | I 64% |
| 28 | 1.25 to 1.29 | 0.77 | 0.16 | 0.997 | I 65% |
| 29 | 1.26 to 1.32 | 0.82 | 0.17 | 0.996 | I 65% |
| 30 | 1.29 to 1.34 | 0.82 | 0.16 | 0.996 | I 64% |
| 31 | 1.31 to 1.36 | 0.80 | 0.16 | 0.996 | I 63% |
| 32 | 1.33 to 1.38 | 0.77 | 0.17 | 0.996 | I 63% |
| 33 | 1.35 to 1.41 | 0.78 | 0.16 | 0.996 | I 63% |
| 34 | 1.37 to 1.42 | 0.74 | 0.14 | 0.996 | I 63% |
| 35 | 1.40 to 1.45 | 0.75 | 0.15 | 0.996 | I 63% |
| 36 | 1.42 to 1.48 | 0.73 | 0.14 | 0.996 | I 62% |
| 37 | 1.44 to 1.50 | 0.75 | 0.16 | 0.995 | I 62% |
| 38 | 1.46 to 1.52 | 0.76 | 0.17 | 0.995 | I 62% |
| 39 | 1.49 to 1.55 | 0.71 | 0.17 | 0.995 | I 62% |
| 40 | 1.52 to 1.57 | 0.69 | 0.17 | 0.995 | I 62% |
| 41 | 1.56 to 1.62 | 0.58 | 0.11 | 0.995 | I 62% |
| 42 | 1.58 to 1.64 | 0.60 | 0.10 | 0.995 | I 62% |
| 43 | 1.60 to 1.66 | 0.64 | 0.12 | 0.994 | I 63% |
| 44 | 1.63 to 1.68 | 0.69 | 0.16 | 0.994 | I 65% |
| 45 | 1.65 to 1.71 | 0.77 | 0.18 | 0.994 | I 65% |
| 46 | 1.66 to 1.75 | 0.73 | 0.12 | 0.994 | I 64% |
| 47 | 1.70 to 1.79 | 0.72 | 0.12 | 0.994 | I 64% |
| 48 | 1.76 to 1.82 | 0.78 | 0.10 | 0.993 | I 65% |
| 49 | 1.81 to 1.85 | 0.72 | 0.12 | 0.993 | I 68% |
| 50 | 1.84 to 1.88 | 0.76 | 0.16 | 0.993 | I 69% |
| 51 | 1.85 to 1.90 | 0.81 | 0.18 | 0.993 | I 70% |
| 52 | 1.88 to 1.94 | 0.86 | 0.24 | 0.992 | I 71% |
| 53 | 1.91 to 2.00 | 0.99 | 0.26 | 0.992 | I 72% |
| 54 | 1.94 to 2.07 | 0.92 | 0.22 | 0.991 | I 73% |
| 55 | 2.28 to 2.33 | 1.65 | 0.06 | 0.989 | I 92% |
| 56 | 2.45 to 2.55 | 1.70 | 0.14 | 0.987 | I 92% |
| 57 | 2.51 to 2.66 | 1.49 | 0.09 | 0.986 | I 88% |
| 58 | 2.60 to 2.79 | 1.40 | 0.07 | 0.985 | I 86% |
| 59 | 2.67 to 2.86 | 1.33 | 0.05 | 0.984 | I 84% |
| 60 | 2.75 to 2.90 | 1.32 | 0.05 | 0.983 | I 82% |
| 61 | 2.83 to 2.96 | 1.32 | 0.05 | 0.982 | I 82% |
| 62 | 2.91 to 3.02 | 1.29 | 0.05 | 0.981 | I 79% |
| 63 | 2.94 to 3.09 | 1.29 | 0.06 | 0.981 | I 74% |
| 64 | 2.98 to 3.15 | 1.28 | 0.05 | 0.980 | I 72% |
| 65 | 3.06 to 3.17 | 1.27 | 0.04 | 0.980 | I 68% |
| 66 | 3.13 to 3.20 | 1.29 | 0.04 | 0.979 | I 68% |
| 67 | 3.18 to 3.23 | 1.30 | 0.05 | 0.978 | I 62% |
| 68 | 3.21 to 3.26 | 1.29 | 0.05 | 0.978 | I 62% |
| 69 | 3.25 to 3.29 | 1.29 | 0.05 | 0.978 | I 60% |
| 70 | 3.28 to 3.33 | 1.30 | 0.04 | 0.977 | I 59% |
| 71 | 3.30 to 3.35 | 1.31 | 0.04 | 0.977 | I 59% |
| 72 | 3.34 to 3.39 | 1.30 | 0.04 | 0.976 | I 60% |
| 73 | 3.37 to 3.42 | 1.31 | 0.05 | 0.976 | I 62% |
| 74 | 3.41 to 3.46 | 1.34 | 0.04 | 0.975 | I 60% |
| 75 | 3.45 to 3.49 | 1.36 | 0.03 | 0.975 | I 58% |
| 76 | 3.48 to 3.54 | 1.37 | 0.04 | 0.974 | I 58% |
| 77 | 3.51 to 3.59 | 1.40 | 0.05 | 0.974 | I 57% |
| 78 | 3.54 to 3.60 | 1.38 | 0.05 | 0.973 | I 58% |
| 79 | 3.57 to 3.62 | 1.35 | 0.04 | 0.973 | I 57% |
| 80 | 3.63 to 3.67 | 1.41 | 0.04 | 0.972 | I 55% |
| 81 | 3.66 to 3.70 | 1.40 | 0.04 | 0.972 | I 56% |
| 82 | 3.70 to 3.72 | 1.41 | 0.05 | 0.971 | I 54% |
| 83 | 3.73 to 3.77 | 1.40 | 0.05 | 0.971 | I 52% |
| 84 | 3.76 to 3.80 | 1.38 | 0.07 | 0.970 | I 56% |
| 85 | 3.77 to 3.82 | 1.33 | 0.08 | 0.970 | I 61% |
| 86 | 3.81 to 3.84 | 1.29 | 0.09 | 0.969 | I 61% |
| 87 | 3.84 to 3.88 | 1.22 | 0.08 | 0.969 | I 63% |
| 88 | 3.86 to 3.89 | 1.27 | 0.08 | 0.969 | I 61% |
| 89 | 3.88 to 3.92 | 1.34 | 0.07 | 0.968 | I 58% |
| 90 | 3.91 to 3.94 | 1.34 | 0.05 | 0.968 | I 58% |
| 91 | 3.93 to 3.97 | 1.28 | 0.05 | 0.967 | I 60% |
| 92 | 3.95 to 3.99 | 1.30 | 0.06 | 0.967 | I 56% |
| 93 | 3.98 to 4.02 | 1.27 | 0.04 | 0.967 | I 56% |
| 94 | 4.01 to 4.05 | 1.25 | 0.03 | 0.966 | I 56% |
| 95 | 4.04 to 4.08 | 1.23 | 0.05 | 0.966 | I 57% |
| 96 | 4.06 to 4.09 | 1.20 | 0.06 | 0.965 | I 59% |
| 97 | 4.08 to 4.13 | 1.21 | 0.08 | 0.965 | I 58% |
| 98 | 4.11 to 4.16 | 1.29 | 0.08 | 0.964 | I 54% |
| 99 | 4.14 to 4.19 | 1.32 | 0.08 | 0.964 | I 54% |
| 100 | 4.17 to 4.22 | 1.33 | 0.06 | 0.963 | I 51% |
| 101 | 4.21 to 4.24 | 1.27 | 0.07 | 0.963 | I 51% |
| 102 | 4.22 to 4.25 | 1.32 | 0.07 | 0.963 | I 52% |
| 103 | 4.25 to 4.28 | 1.34 | 0.04 | 0.962 | I 50% |
| 104 | 4.28 to 4.31 | 1.38 | 0.02 | 0.962 | Cu 51% |
| 105 | 4.37 to 4.38 | 1.58 | 0.02 | 0.960 | Cu 50% |
| 106 | 4.96 to 4.98 | 0.83 | 0.10 | 0.949 | Zn 37% |
| 107 | 4.98 to 5.03 | 0.69 | 0.06 | 0.948 | Zn 53% |
| 108 | 5.03 to 5.08 | 0.59 | 0.03 | 0.947 | Zn 59% |
| 109 | 5.06 to 5.11 | 0.61 | 0.05 | 0.947 | Zn 57% |
| 110 | 5.09 to 5.14 | 0.62 | 0.05 | 0.946 | Zn 56% |
| 111 | 5.13 to 5.19 | 0.70 | 0.09 | 0.945 | Zn 57% |
| 112 | 5.19 to 5.25 | 0.92 | 0.08 | 0.944 | Zn 48% |
| 113 | 5.24 to 5.29 | 0.82 | 0.08 | 0.943 | Zn 60% |
| 114 | 5.28 to 5.32 | 0.90 | 0.08 | 0.942 | Zn 51% |
| 115 | 5.31 to 5.38 | 0.83 | 0.07 | 0.941 | Zn 59% |
| 116 | 5.37 to 5.44 | 0.76 | 0.07 | 0.940 | Zn 64% |
| 117 | 5.40 to 5.46 | 0.75 | 0.05 | 0.939 | Zn 66% |
| 118 | 5.44 to 5.52 | 0.72 | 0.09 | 0.938 | Zn 65% |
| 119 | 5.46 to 5.55 | 0.67 | 0.05 | 0.938 | Zn 66% |
| 120 | 5.51 to 5.58 | 0.83 | 0.10 | 0.937 | Zn 62% |
| 121 | 5.59 to 5.64 | 0.96 | 0.19 | 0.935 | Zn 56% |
| 122 | 5.62 to 5.69 | 0.75 | 0.10 | 0.935 | Zn 65% |
| 123 | 5.65 to 5.73 | 0.82 | 0.11 | 0.934 | Zn 62% |
| 124 | 5.69 to 5.76 | 0.84 | 0.11 | 0.933 | Zn 60% |
| 125 | 5.70 to 5.83 | 0.79 | 0.11 | 0.932 | Zn 63% |
| 126 | 5.77 to 5.85 | 0.78 | 0.06 | 0.931 | Zn 64% |

#### Expansion to first order

Warming at a fixed cell builds up a thermal pressure, positive in compression, whose slope with temperature is Σ c·γᵢ/V over the modes, where c is a mode's heat capacity. Letting the cell yield turns that into α = S·Σ c·γ/V. At 300 K, Cv = 2.9320 k per atom and V = 32.888 Å³ per atom, so Cv/V = 1.2309 MPa/K.

| Direction | γ, weighted by heat capacity | Thermal pressure's slope (MPa/K) | α (10⁻⁶/K) |
| --- | --- | --- | --- |
| xx | 0.960 | 1.182 | 17.25 |
| yy | 0.903 | 1.111 | 21.09 |
| zz | 0.958 | 1.179 | 19.10 |
| yz | −0.030 | −0.037 | 5.18 |
| xz | 0.021 | 0.026 | 4.51 |
| xy | −0.004 | −0.005 | −0.67 |

The first three add up to a volume coefficient of 57.4×10⁻⁶/K, and the shears are engineering strains. The tensor's principal values are 15.2, 19.2, 23.1×10⁻⁶/K. Zero-point motion alone swells the static cell by 0.44% in volume. The heat capacity at constant pressure adds T·V·α·C·α, which is 0.0474 k per atom at 300 K.

| T (K) | γ = αBV/Cv | α along a (10⁻⁶/K) | along b | along c | α volume | Volume over the static one (%) | Cp (J/(K mol of atoms)) |
| --- | --- | --- | --- | --- | --- | --- | --- |
| 30 | 0.721 | 3.54 | 6.77 | 6.36 | 16.33 | 0.462 | 8.937 |
| 40 | 0.796 | 5.87 | 9.31 | 8.89 | 23.78 | 0.483 | 11.802 |
| 50 | 0.843 | 8.01 | 11.49 | 11.10 | 30.35 | 0.510 | 14.236 |
| 75 | 0.895 | 11.82 | 15.16 | 14.92 | 41.71 | 0.601 | 18.459 |
| 100 | 0.912 | 13.93 | 17.12 | 16.98 | 47.89 | 0.714 | 20.813 |
| 125 | 0.920 | 15.13 | 18.22 | 18.14 | 51.37 | 0.838 | 22.175 |
| 150 | 0.924 | 15.85 | 18.88 | 18.84 | 53.46 | 0.970 | 23.016 |
| 200 | 0.927 | 16.64 | 19.58 | 19.59 | 55.72 | 1.243 | 23.959 |
| 250 | 0.929 | 17.02 | 19.93 | 19.95 | 56.82 | 1.525 | 24.460 |
| 300 | 0.930 | 17.24 | 20.12 | 20.16 | 57.44 | 1.811 | 24.772 |
| 350 | 0.931 | 17.37 | 20.24 | 20.28 | 57.81 | 2.099 | 24.990 |
| 400 | 0.931 | 17.45 | 20.31 | 20.36 | 58.06 | 2.389 | 25.158 |
| 450 | 0.931 | 17.51 | 20.37 | 20.42 | 58.23 | 2.679 | 25.295 |
| 500 | 0.931 | 17.56 | 20.41 | 20.46 | 58.36 | 2.971 | 25.413 |
| 600 | 0.931 | 17.61 | 20.46 | 20.51 | 58.52 | 3.555 | 25.615 |
| 700 | 0.932 | 17.65 | 20.49 | 20.55 | 58.61 | 4.141 | 25.793 |
| 800 | 0.932 | 17.67 | 20.51 | 20.57 | 58.68 | 4.728 | 25.957 |
| 900 | 0.932 | 17.68 | 20.52 | 20.58 | 58.72 | 5.315 | 26.112 |

Under 30 K the mesh is too coarse for the few modes that count. By 1000 K the strain from warming has passed 1.7% in the mean or 3% in one direction, and a theory of first order gives no value.

#### The quasi-harmonic approximation over volume

At each of these volumes the cell's shape and the atoms were relaxed in the static potential, and the phonons were calculated again. Energies are in meV per atom, the static one being measured from the static minimum.

| Change (%) | Volume (Å³/atom) | Static energy | Static pressure (GPa) | Lowest mode (THz) | Mean (THz) | Phonons' free energy at 0 K | 300 K | 600 K | 900 K | In the fit |
| --- | --- | --- | --- | --- | --- | --- | --- | --- | --- | --- |
| −3.5 | 31.737 | 2.74 | 0.798 | 0.09 | 2.991 | 18.56 | −71.48 | −251.91 | −472.60 | yes |
| −2.0 | 32.231 | 0.86 | 0.431 | 0.09 | 2.944 | 18.26 | −72.58 | −254.07 | −475.83 | yes |
| −1.0 | 32.559 | 0.21 | 0.207 | 0.09 | 2.913 | 18.07 | −73.35 | −255.57 | −478.07 | yes |
| 0.0 | 32.888 | 0.00 | 0.000 | 0.09 | 2.883 | 17.89 | −74.08 | −257.00 | −480.21 | yes |
| 1.0 | 33.217 | 0.20 | −0.192 | 0.09 | 2.854 | 17.71 | −74.83 | −258.47 | −482.40 | yes |
| 2.0 | 33.546 | 0.78 | −0.369 | 0.09 | 2.826 | 17.53 | −75.57 | −259.93 | −484.58 | yes |
| 3.5 | 34.039 | 2.29 | −0.609 | 0.09 | 2.786 | 17.28 | −76.66 | −262.08 | −487.80 | yes |
| 5.0 | 34.533 | 4.50 | −0.821 | 0.09 | 2.748 | 17.05 | −77.72 | −264.17 | −490.92 | yes |
| 7.0 | 35.191 | 8.39 | −1.066 | 0.08 | 2.701 | 16.75 | −79.07 | −266.82 | −494.89 | yes |
| 9.5 | 36.013 | 14.53 | −1.319 | 0.08 | 2.646 | 16.41 | −80.68 | −270.01 | −499.66 | yes |

The static energy is fitted by a third-order Birch–Murnaghan curve, which gives the calculated pressures within 0.01 GPa, and the phonons' free energy by a parabola, which misses it at 300 K by at most 0.035 meV per atom. Their sum F is least at the equilibrium volume. There B = V·∂²F/∂V², α = (∂s/∂V)/B with s the entropy, and Cp = Cv + T·V·B·α².

| T (K) | Volume (Å³/atom) | B (GPa) | α volume (10⁻⁶/K) | The same to first order | Cp (J/(K mol of atoms)) |
| --- | --- | --- | --- | --- | --- |
| 0 | 33.0349 | 19.6 | 0.0 | 0.0 | 0.000 |
| 50 | 33.0573 | 19.5 | 31.3 | 30.4 | 14.299 |
| 75 | 33.0883 | 19.3 | 43.0 | 41.7 | 18.520 |
| 100 | 33.1268 | 19.2 | 49.6 | 47.9 | 20.867 |
| 125 | 33.1695 | 19.0 | 53.4 | 51.4 | 22.223 |
| 150 | 33.2144 | 18.9 | 55.9 | 53.5 | 23.061 |
| 200 | 33.3106 | 18.6 | 59.0 | 55.7 | 24.001 |
| 250 | 33.4111 | 18.3 | 61.0 | 56.8 | 24.504 |
| 300 | 33.5137 | 17.9 | 62.4 | 57.4 | 24.822 |
| 350 | 33.6195 | 17.6 | 63.7 | 57.8 | 25.049 |
| 400 | 33.7286 | 17.3 | 64.9 | 58.1 | 25.228 |
| 450 | 33.8386 | 17.0 | 66.0 | 58.2 | 25.379 |
| 500 | 33.9519 | 16.7 | 67.0 | 58.4 | 25.514 |
| 600 | 34.1839 | 16.0 | 69.2 | 58.5 | 25.757 |
| 700 | 34.4244 | 15.4 | 71.4 | 58.6 | 25.986 |
| 800 | 34.6756 | 14.8 | 73.7 | 58.7 | 26.211 |
| 900 | 34.9353 | 14.2 | 76.1 | 58.7 | 26.440 |
| 1000 | 35.2068 | 13.6 | 78.6 | none | 26.676 |

#### Error bars

The first-order calculation was repeated with a supercell of 126 atoms, a mesh of 6×6×4 and strains of ±1.0%. Its lowest mode is 0.10 THz. At 300 K the two runs give the following.

| Run | α along a (10⁻⁶/K) | along b | along c | α volume | γ = αBV/Cv | Static B (GPa) | Cp (J/(K mol of atoms)) | Entropy (J/(K mol of atoms)) |
| --- | --- | --- | --- | --- | --- | --- | --- | --- |
| Main | 17.24 | 20.12 | 20.16 | 57.44 | 0.93 | 19.93 | 24.77 | 49.34 |
| Repeated | 16.22 | 20.85 | 20.32 | 57.57 | 0.93 | 19.93 | 24.78 | 49.39 |

The fit over volume was repeated without an outer volume.

| Fit | B (GPa) | α volume (10⁻⁶/K) |
| --- | --- | --- |
| All volumes | 17.95 | 62.43 |
| Without the smallest | 18.04 | 62.58 |
| Without the largest | 17.83 | 63.06 |

The potential was tested against r²SCAN+rVV10 in a cell of 42 atoms of ordering F1-1151, at rest and with every atom moved at random by about 0.06 Å along each axis, one way and then the opposite way. The part of the forces that changes sign is harmonic, and the part that keeps its sign is anharmonic.

| Part | DFT's rms force (eV/Å) | The potential's over DFT's, by least squares | Rms miss |
| --- | --- | --- | --- |
| Harmonic | 0.2775 | 1.03 | 5% |
| Anharmonic | 0.0617 | 1.04 | 5% |

Scaling each set of constants to match DFT gives a further row. The expansion goes as the cubic constants over the square of the harmonic ones, γ as their plain ratio, B as the harmonic ones, and the entropy as −1.5R times their logarithm.

| Value | Source | Arithmetic | Change |
| --- | --- | --- | --- |
| Volume expansion, first order (10⁻⁶/K) | supercell, mesh and strain | 57.57 − 57.44 | 0.13 |
| Volume expansion, first order (10⁻⁶/K) | the two theories | 62.43 − 57.44 | 4.99 |
| Volume expansion, first order (10⁻⁶/K) | the potential against DFT | 57.44 × (1.03²/1.04 − 1) | 1.15 |
| Volume expansion, quasi-harmonic over volume (10⁻⁶/K) | the two theories | 57.44 − 62.43 | −4.99 |
| Volume expansion, quasi-harmonic over volume (10⁻⁶/K) | the fit's range | 63.06 − 62.43 | 0.63 |
| Volume expansion, quasi-harmonic over volume (10⁻⁶/K) | the potential against DFT | 62.43 × (1.03²/1.04 − 1) | 1.25 |
| Grüneisen parameter, αBV/Cv | supercell, mesh and strain | 0.93 − 0.93 | 0.00 |
| Grüneisen parameter, αBV/Cv | the two theories | 4.99 × 0.0162, which is BV/Cv in 10⁶ K | 0.08 |
| Grüneisen parameter, αBV/Cv | the potential against DFT | 0.93 × (1.03/1.04 − 1) | −0.01 |
| Cp (J/(K mol of atoms)) | supercell, mesh and strain | 24.78 − 24.77 | 0.01 |
| Cp (J/(K mol of atoms)) | the expansion's bar | 2 × 5.12/57.44 × 0.39, which is Cp − Cv | 0.07 |
| Vibrational entropy (J/(K mol of atoms)) | supercell, mesh and strain | 49.39 − 49.34 | 0.05 |
| Vibrational entropy (J/(K mol of atoms)) | the potential against DFT | 1.5R × ln 1.03 | 0.37 |
| Static bulk modulus (GPa) | supercell, mesh and strain | 19.93 − 19.93 | 0.00 |
| Static bulk modulus (GPa) | the potential against DFT | 19.93 × (1/1.03 − 1) | −0.58 |
| Bulk modulus, quasi-harmonic over volume (GPa) | the fit's range | 17.83 − 17.95 | −0.12 |
| Bulk modulus, quasi-harmonic over volume (GPa) | the potential against DFT | 17.95 × (1/1.03 − 1) | −0.52 |

A value's bar is the root of the sum of the squares of its changes, and at least one in the last place that is printed.

### The polymorph's values

| At 300 K | Value | Error bar | The bar covers | Spread among orderings |
| --- | --- | --- | --- | --- |
| Volume expansion, first order (10⁻⁶/K) | 55.6 | ±4.4 | supercell, mesh and strain; the two theories; the potential against DFT | 0.9 |
| Volume expansion, quasi-harmonic over volume (10⁻⁶/K) | 59.9 | ±4.5 | the two theories; the fit's range; the potential against DFT | 0.8 |
| Grüneisen parameter, αBV/Cv | 0.95 | ±0.07 | supercell, mesh and strain; the two theories; the potential against DFT | 0.01 |
| Cp (J/(K mol of atoms)) | 24.77 | ±0.06 | supercell, mesh and strain; the expansion's bar | 0.01 |
| Vibrational entropy (J/(K mol of atoms)) | 49.27 | ±0.32 | supercell, mesh and strain; the potential against DFT | 0.05 |
| Static bulk modulus (GPa) | 21.1 | ±0.5 | supercell, mesh and strain; the potential against DFT | 0.4 |
| Bulk modulus, quasi-harmonic over volume (GPa) | 19.0 | ±0.5 | the fit's range; the potential against DFT | 0.3 |
| Cp (J/(g K)) | 0.237 | ±0.001 | supercell, mesh and strain; the expansion's bar | 0.000 |
| Debye temperature of the hot limit, from the mean square frequency (K) | 204 | not calculated | nothing | 0 |

The linear expansion of ordering F1-45 at 300 K, to first order and in 10⁻⁶/K, is:

| Run | Along a | Along b | Along c | Least principal value | Middle | Greatest |
| --- | --- | --- | --- | --- | --- | --- |
| Main | 16.8 | 19.5 | 18.2 | 15.4 | 19.1 | 20.3 |
| Repeated with other settings | 17.1 | 19.2 | 18.4 | 15.7 | 19.1 | 20.2 |

As a test, six supercells were drawn from the harmonic phonons' own distribution of displacements, with zero-point motion. This is the rms force that the harmonic constants miss in them, as a share of the whole, at the first of 100, 300 and 600 K where it passes 40%. A large share need not shift an element's mean frequency much.

| T (K) | All atoms of ordering F1-45 | Zn | Cu | Ag | Na | I |
| --- | --- | --- | --- | --- | --- | --- |
| 300 | 37% | 28% | 52% | 45% | 41% | 34% |
| 600 | 46% | 42% | 57% | 56% | 45% | 43% |

| T (K) | All atoms of ordering F1-218 | Na | Ag | Cu | Zn | I |
| --- | --- | --- | --- | --- | --- | --- |
| 300 | 37% | 52% | 45% | 49% | 31% | 34% |
| 600 | 49% | 55% | 62% | 60% | 40% | 46% |

| T (K) | All atoms of ordering F1-615 | Zn | Ag | Cu | Na | I |
| --- | --- | --- | --- | --- | --- | --- |
| 300 | 37% | 33% | 46% | 51% | 40% | 34% |
| 600 | 50% | 40% | 58% | 63% | 42% | 46% |

| T (K) | All atoms of ordering F1-1 | Na | Cu | Zn | Ag | I |
| --- | --- | --- | --- | --- | --- | --- |
| 300 | 38% | 40% | 50% | 31% | 47% | 35% |
| 600 | 50% | 44% | 63% | 40% | 64% | 46% |

| T (K) | All atoms of ordering F1-1151 | Cu | Zn | Ag | Na | I |
| --- | --- | --- | --- | --- | --- | --- |
| 300 | 37% | 50% | 29% | 46% | 40% | 34% |
| 600 | 48% | 59% | 39% | 57% | 45% | 45% |

Each error bar is the weighted mean of the orderings' own. No bar covers anharmonicity beyond the quasi-harmonic level or the functional's error. The test against DFT enters only as overall ratios of the forces in a fixed cell, and strains nothing, so the potential's error can be far over these bars, most of all in the bulk modulus. In ordering F1-45 46% of the rms force at 600 K isn't harmonic, so its values at that temperature and above are rough. For Cu in ordering F1-45 52% of the rms force isn't harmonic at 300 K, so that element's motion is rough from there. In ordering F1-218 49% of the rms force at 600 K isn't harmonic, so its values at that temperature and above are rough. For Na in ordering F1-218 52% of the rms force isn't harmonic at 300 K, so that element's motion is rough from there. In ordering F1-615 50% of the rms force at 600 K isn't harmonic, so its values at that temperature and above are rough. For Cu in ordering F1-615 51% of the rms force isn't harmonic at 300 K, so that element's motion is rough from there. In ordering F1-1 50% of the rms force at 600 K isn't harmonic, so its values at that temperature and above are rough. For Cu in ordering F1-1 50% of the rms force isn't harmonic at 300 K, so that element's motion is rough from there. In ordering F1-1151 48% of the rms force at 600 K isn't harmonic, so its values at that temperature and above are rough. For Cu in ordering F1-1151 50% of the rms force isn't harmonic at 300 K, so that element's motion is rough from there. No separate long-range electric term is added to the phonons, so the splitting of longitudinal from transverse optical modes is missing at Γ and rough near it. Values above room temperature assume that the phase survives.

## Thermal conductivity of the lattice of polymorph F1

The phonons here are calculated in the learned interatomic potential that was used for the structure search.

Phonons carry heat in two ways. Each mode travels as a particle until it is scattered, which gives κ = Σ c·v·v·τ/V from its heat capacity c, group velocity v and lifetime τ. Where branches lie closer together than their widths, heat also passes between them like a wave. That second part, the coherence, comes from the terms of the Green–Kubo formula that join two different branches at one wave vector, each weighted by a Lorentzian of their difference in frequency with the sum of their widths. It is negligible in simple crystals, but its share grows with temperature, and it can dominate in large or soft cells. Both need the modes' widths, and so the cubic part of the energy.

Polymorph F1 is an ensemble of orderings. The values are for ordering F1-45 (P1, 42 atoms), ordering F1-218 (P1, 42 atoms), ordering F1-615 (P1, 42 atoms), ordering F1-1 (P1, 42 atoms) and ordering F1-1151 (P1, 42 atoms), which stand for 31%, 26%, 17%, 15% and 8% of its weight at 300 K, each for itself and for any uncalculated orderings that are assigned to it. Its values are their averages with those weights, scaled to add up to one, at every temperature, and a spread is their weighted standard deviation. Each is a periodic ordering, so disorder within a crystal isn't included.

### Ordering F1-45

The structure (42 atoms in the primitive cell) is at rest in the potential, and its harmonic constants come from a supercell of 210 atoms.

#### How anharmonic it is

Six supercells were drawn at each temperature from the harmonic phonons' own distribution of displacements, with zero-point motion and without modes under 0.3 THz. The measure is the rms of the force that the harmonic constants miss, over the rms of the whole force. Perturbation theory is taken here to be rough where that passes 0.4.

| T (K) | All atoms | Zn | Cu | Ag | Na | I |
| --- | --- | --- | --- | --- | --- | --- |
| 100 | 0.231 | 0.206 | 0.339 | 0.272 | 0.309 | 0.212 |
| 300 | 0.369 | 0.285 | 0.522 | 0.453 | 0.410 | 0.343 |
| 600 | 0.465 | 0.423 | 0.574 | 0.561 | 0.455 | 0.434 |

#### Third-order force constants

Each atom of the primitive cell was moved by ±0.03 Å along each axis, together with each atom within 6.97 Å of it, in a supercell of 126 atoms. That took 63,144 supercells. From the force F on a third atom, Φ = −[F(+,+) − F(+,−) − F(−,+) + F(−,−)]/(4h²), where h is the step. The constants were kept for the 35,796 ordered sets of three atoms, the first in the primitive cell, that all lie within that range of one another. They should not depend on the order of the three, and averaging over the orders changed them by 0.62%. They should also sum to zero over any one atom, since moving the whole crystal costs nothing. The cut-off breaks that rule slightly, and restoring it changed them by 0.55%.

#### Widths

A mode decays into two others, or merges with one, at a rate given by the golden rule, and its width is that rate over 2π. The sum runs over a mesh of 120 wave vectors, of which 62 are distinct, with tetrahedra for the conservation of energy. Natural isotopes add a width that doesn't depend on temperature. Widths here are full widths in THz, and a lifetime is τ = 1/(2π × width). These are the optical modes at Γ. The rule fails for a mode that is wider than its frequency, and overstates the isotopes' width in a flat branch. No separate long-range electric term is added to the phonons, so the splitting of longitudinal from transverse optical modes is missing at Γ and rough near it.

| Mode | THz | Width at 100 K | 300 K | 600 K | From isotopes | Lifetime at 300 K (ps) |
| --- | --- | --- | --- | --- | --- | --- |
| 4 | 0.74 | 0.0044 | 0.0143 | 0.0289 | 0.0000 | 11.1 |
| 5 | 0.76 | 0.0053 | 0.0177 | 0.0358 | 0.0000 | 8.99 |
| 6 | 0.77 | 0.0047 | 0.0155 | 0.0313 | 0.0000 | 10.2 |
| 7 | 0.80 | 0.0050 | 0.0164 | 0.0330 | 0.0001 | 9.70 |
| 8 | 0.83 | 0.0041 | 0.0133 | 0.0268 | 0.0000 | 12.0 |
| 9 | 0.84 | 0.0047 | 0.0155 | 0.0312 | 0.0000 | 10.3 |
| 10 | 0.88 | 0.0059 | 0.0188 | 0.0378 | 0.0000 | 8.45 |
| 11 | 0.90 | 0.0051 | 0.0166 | 0.0334 | 0.0000 | 9.58 |
| 12 | 0.91 | 0.0036 | 0.0117 | 0.0236 | 0.0001 | 13.5 |
| 13 | 0.93 | 0.0045 | 0.0143 | 0.0288 | 0.0000 | 11.1 |
| 14 | 0.96 | 0.0038 | 0.0122 | 0.0246 | 0.0001 | 13.0 |
| 15 | 0.97 | 0.0040 | 0.0131 | 0.0263 | 0.0000 | 12.1 |
| 16 | 1.02 | 0.0042 | 0.0136 | 0.0273 | 0.0000 | 11.7 |
| 17 | 1.03 | 0.0051 | 0.0168 | 0.0339 | 0.0001 | 9.45 |
| 18 | 1.04 | 0.0041 | 0.0136 | 0.0274 | 0.0001 | 11.7 |
| 19 | 1.07 | 0.0051 | 0.0166 | 0.0335 | 0.0001 | 9.54 |
| 20 | 1.11 | 0.0046 | 0.0149 | 0.0300 | 0.0001 | 10.6 |
| 21 | 1.13 | 0.0039 | 0.0125 | 0.0252 | 0.0001 | 12.7 |
| 22 | 1.14 | 0.0035 | 0.0115 | 0.0232 | 0.0001 | 13.8 |
| 23 | 1.15 | 0.0063 | 0.0204 | 0.0412 | 0.0001 | 7.75 |
| 24 | 1.18 | 0.0044 | 0.0144 | 0.0289 | 0.0001 | 11.0 |
| 25 | 1.19 | 0.0037 | 0.0120 | 0.0243 | 0.0001 | 13.1 |
| 26 | 1.21 | 0.0050 | 0.0162 | 0.0327 | 0.0001 | 9.77 |
| 27 | 1.23 | 0.0053 | 0.0172 | 0.0347 | 0.0001 | 9.20 |
| 28 | 1.30 | 0.0046 | 0.0151 | 0.0304 | 0.0001 | 10.5 |
| 29 | 1.32 | 0.0048 | 0.0155 | 0.0313 | 0.0001 | 10.2 |
| 30 | 1.34 | 0.0060 | 0.0195 | 0.0392 | 0.0001 | 8.15 |
| 31 | 1.37 | 0.0052 | 0.0167 | 0.0336 | 0.0001 | 9.48 |
| 32 | 1.39 | 0.0058 | 0.0188 | 0.0379 | 0.0001 | 8.41 |
| 33 | 1.42 | 0.0059 | 0.0191 | 0.0384 | 0.0001 | 8.31 |
| 34 | 1.44 | 0.0068 | 0.0216 | 0.0435 | 0.0001 | 7.32 |
| 35 | 1.47 | 0.0054 | 0.0172 | 0.0347 | 0.0001 | 9.19 |
| 36 | 1.48 | 0.0088 | 0.0283 | 0.0569 | 0.0001 | 5.60 |
| 37 | 1.53 | 0.0073 | 0.0234 | 0.0470 | 0.0001 | 6.77 |
| 38 | 1.54 | 0.0071 | 0.0228 | 0.0459 | 0.0003 | 6.89 |
| 39 | 1.56 | 0.0075 | 0.0238 | 0.0479 | 0.0003 | 6.62 |
| 40 | 1.60 | 0.0099 | 0.0315 | 0.0633 | 0.0002 | 5.02 |
| 41 | 1.62 | 0.0120 | 0.0382 | 0.0768 | 0.0002 | 4.14 |
| 42 | 1.66 | 0.0104 | 0.0332 | 0.0669 | 0.0002 | 4.76 |
| 43 | 1.69 | 0.0112 | 0.0356 | 0.0716 | 0.0003 | 4.44 |
| 44 | 1.71 | 0.0138 | 0.0436 | 0.0877 | 0.0002 | 3.64 |
| 45 | 1.72 | 0.0129 | 0.0410 | 0.0825 | 0.0002 | 3.86 |
| 46 | 1.75 | 0.0136 | 0.0437 | 0.0880 | 0.0002 | 3.62 |
| 47 | 1.77 | 0.0187 | 0.0585 | 0.1174 | 0.0002 | 2.71 |
| 48 | 1.81 | 0.0209 | 0.0658 | 0.1323 | 0.0004 | 2.40 |
| 49 | 1.83 | 0.0188 | 0.0594 | 0.1195 | 0.0004 | 2.66 |
| 50 | 1.85 | 0.0161 | 0.0508 | 0.1022 | 0.0002 | 3.12 |
| 51 | 1.88 | 0.0245 | 0.0774 | 0.1556 | 0.0002 | 2.05 |
| 52 | 1.89 | 0.0168 | 0.0528 | 0.1061 | 0.0004 | 2.99 |
| 53 | 1.91 | 0.0179 | 0.0563 | 0.1131 | 0.0002 | 2.82 |
| 54 | 1.94 | 0.0167 | 0.0522 | 0.1049 | 0.0003 | 3.03 |
| 55 | 2.34 | 0.0667 | 0.2015 | 0.4034 | 0.0000 | 0.790 |
| 56 | 2.48 | 0.0602 | 0.1850 | 0.3709 | 0.0000 | 0.860 |
| 57 | 2.69 | 0.0434 | 0.1340 | 0.2688 | 0.0000 | 1.19 |
| 58 | 2.73 | 0.0446 | 0.1382 | 0.2773 | 0.0000 | 1.15 |
| 59 | 2.81 | 0.0441 | 0.1372 | 0.2754 | 0.0000 | 1.16 |
| 60 | 2.84 | 0.0348 | 0.1079 | 0.2166 | 0.0000 | 1.47 |
| 61 | 2.92 | 0.0393 | 0.1210 | 0.2427 | 0.0002 | 1.31 |
| 62 | 2.98 | 0.0374 | 0.1144 | 0.2292 | 0.0001 | 1.39 |
| 63 | 2.99 | 0.0360 | 0.1109 | 0.2223 | 0.0001 | 1.44 |
| 64 | 2.99 | 0.0375 | 0.1154 | 0.2315 | 0.0001 | 1.38 |
| 65 | 3.04 | 0.0301 | 0.0922 | 0.1847 | 0.0001 | 1.73 |
| 66 | 3.13 | 0.0346 | 0.1058 | 0.2120 | 0.0003 | 1.50 |
| 67 | 3.17 | 0.0306 | 0.0933 | 0.1869 | 0.0003 | 1.70 |
| 68 | 3.20 | 0.0296 | 0.0897 | 0.1797 | 0.0003 | 1.77 |
| 69 | 3.24 | 0.0216 | 0.0656 | 0.1313 | 0.0002 | 2.42 |
| 70 | 3.26 | 0.0316 | 0.0965 | 0.1934 | 0.0004 | 1.64 |
| 71 | 3.31 | 0.0280 | 0.0847 | 0.1696 | 0.0003 | 1.87 |
| 72 | 3.33 | 0.0293 | 0.0882 | 0.1765 | 0.0006 | 1.79 |
| 73 | 3.35 | 0.0236 | 0.0704 | 0.1408 | 0.0008 | 2.23 |
| 74 | 3.36 | 0.0289 | 0.0872 | 0.1746 | 0.0005 | 1.81 |
| 75 | 3.44 | 0.0281 | 0.0835 | 0.1668 | 0.0005 | 1.89 |
| 76 | 3.46 | 0.0231 | 0.0692 | 0.1384 | 0.0021 | 2.23 |
| 77 | 3.51 | 0.0296 | 0.0874 | 0.1746 | 0.0010 | 1.80 |
| 78 | 3.52 | 0.0310 | 0.0918 | 0.1833 | 0.0019 | 1.70 |
| 79 | 3.53 | 0.0342 | 0.1011 | 0.2020 | 0.0003 | 1.57 |
| 80 | 3.54 | 0.0348 | 0.1036 | 0.2071 | 0.0059 | 1.45 |
| 81 | 3.58 | 0.0380 | 0.1131 | 0.2261 | 0.0064 | 1.33 |
| 82 | 3.58 | 0.0490 | 0.1472 | 0.2946 | 0.0028 | 1.06 |
| 83 | 3.60 | 0.0361 | 0.1073 | 0.2145 | 0.0044 | 1.42 |
| 84 | 3.63 | 0.0331 | 0.0972 | 0.1940 | 0.0025 | 1.60 |
| 85 | 3.66 | 0.0334 | 0.0983 | 0.1963 | 0.0000 | 1.62 |
| 86 | 3.70 | 0.0333 | 0.0976 | 0.1948 | 0.0051 | 1.55 |
| 87 | 3.74 | 0.0299 | 0.0869 | 0.1734 | 0.0341 | 1.31 |
| 88 | 3.80 | 0.0345 | 0.1010 | 0.2015 | 0.0011 | 1.56 |
| 89 | 3.82 | 0.0311 | 0.0917 | 0.1831 | 0.0044 | 1.66 |
| 90 | 3.84 | 0.0293 | 0.0863 | 0.1724 | 0.0006 | 1.83 |
| 91 | 3.90 | 0.0382 | 0.1109 | 0.2211 | 0.0029 | 1.40 |
| 92 | 3.90 | 0.0257 | 0.0763 | 0.1524 | 0.0044 | 1.97 |
| 93 | 3.91 | 0.0239 | 0.0709 | 0.1417 | 0.0009 | 2.22 |
| 94 | 3.93 | 0.0302 | 0.0879 | 0.1754 | 0.0022 | 1.77 |
| 95 | 3.97 | 0.0343 | 0.1002 | 0.2000 | 0.0031 | 1.54 |
| 96 | 4.00 | 0.0336 | 0.0981 | 0.1957 | 0.0037 | 1.56 |
| 97 | 4.06 | 0.0265 | 0.0778 | 0.1554 | 0.0097 | 1.82 |
| 98 | 4.10 | 0.0345 | 0.1014 | 0.2023 | 0.0228 | 1.28 |
| 99 | 4.11 | 0.0339 | 0.0991 | 0.1978 | 0.0104 | 1.45 |
| 100 | 4.17 | 0.0337 | 0.0985 | 0.1965 | 0.0024 | 1.58 |
| 101 | 4.26 | 0.0368 | 0.1059 | 0.2110 | 0.0000 | 1.50 |
| 102 | 4.32 | 0.0589 | 0.1685 | 0.3354 | 0.0109 | 0.888 |
| 103 | 4.33 | 0.0621 | 0.1784 | 0.3553 | 0.0183 | 0.809 |
| 104 | 4.38 | 0.0643 | 0.1843 | 0.3669 | 0.0360 | 0.723 |
| 105 | 4.43 | 0.0785 | 0.2245 | 0.4470 | 0.1089 | 0.477 |
| 106 | 5.10 | 0.0333 | 0.1013 | 0.2028 | 0.0280 | 1.23 |
| 107 | 5.13 | 0.0226 | 0.0658 | 0.1313 | 0.0000 | 2.42 |
| 108 | 5.17 | 0.0244 | 0.0722 | 0.1442 | 0.0089 | 1.96 |
| 109 | 5.20 | 0.0160 | 0.0453 | 0.0900 | 0.0775 | 1.30 |
| 110 | 5.23 | 0.0173 | 0.0498 | 0.0992 | 0.0467 | 1.65 |
| 111 | 5.25 | 0.0147 | 0.0418 | 0.0831 | 0.0090 | 3.13 |
| 112 | 5.30 | 0.0122 | 0.0342 | 0.0680 | 0.0310 | 2.44 |
| 113 | 5.34 | 0.0140 | 0.0397 | 0.0789 | 0.0189 | 2.72 |
| 114 | 5.36 | 0.0119 | 0.0330 | 0.0655 | 0.0343 | 2.36 |
| 115 | 5.38 | 0.0117 | 0.0329 | 0.0653 | 0.0586 | 1.74 |
| 116 | 5.40 | 0.0122 | 0.0336 | 0.0666 | 0.0232 | 2.80 |
| 117 | 5.42 | 0.0112 | 0.0309 | 0.0612 | 0.0114 | 3.76 |
| 118 | 5.46 | 0.0118 | 0.0328 | 0.0650 | 0.0520 | 1.88 |
| 119 | 5.50 | 0.0097 | 0.0268 | 0.0532 | 0.0269 | 2.96 |
| 120 | 5.53 | 0.0139 | 0.0386 | 0.0766 | 0.0650 | 1.54 |
| 121 | 5.58 | 0.0126 | 0.0345 | 0.0683 | 0.0638 | 1.62 |
| 122 | 5.58 | 0.0127 | 0.0350 | 0.0694 | 0.0540 | 1.79 |
| 123 | 5.63 | 0.0173 | 0.0477 | 0.0945 | 0.0197 | 2.36 |
| 124 | 5.68 | 0.0147 | 0.0406 | 0.0805 | 0.0276 | 2.34 |
| 125 | 5.76 | 0.0184 | 0.0509 | 0.1010 | 0.0272 | 2.04 |
| 126 | 5.76 | 0.0241 | 0.0673 | 0.1337 | 0.0180 | 1.87 |

Over the whole mesh at 300 K, with the branches numbered by frequency and the means weighted by heat capacity:

| Branch | Mean THz | Heat capacity (kJ/(m³ K)) | Mean speed (km/s) | Mean width (THz) | Particle conductivity (mW/(m K)) |
| --- | --- | --- | --- | --- | --- |
| 1 | 0.47 | 10.0 | 0.873 | 0.0074 | 87.0 |
| 2 | 0.51 | 10.0 | 0.884 | 0.0075 | 96.6 |
| 3 | 0.63 | 10.0 | 0.686 | 0.0102 | 62.5 |
| 4 | 0.69 | 10.0 | 0.423 | 0.0124 | 13.8 |
| 5 | 0.73 | 10.0 | 0.293 | 0.0142 | 4.9 |
| 6 | 0.77 | 10.0 | 0.233 | 0.0146 | 2.6 |
| 7 | 0.79 | 10.0 | 0.191 | 0.0145 | 1.9 |
| 8 | 0.82 | 10.0 | 0.208 | 0.0146 | 2.1 |
| 9 | 0.85 | 10.0 | 0.220 | 0.0147 | 2.4 |
| 10 | 0.87 | 10.0 | 0.177 | 0.0151 | 1.6 |
| 11 | 0.89 | 10.0 | 0.189 | 0.0145 | 1.8 |
| 12 | 0.91 | 10.0 | 0.182 | 0.0146 | 1.5 |
| 13 | 0.94 | 10.0 | 0.155 | 0.0145 | 1.1 |
| 14 | 0.96 | 10.0 | 0.140 | 0.0147 | 0.9 |
| 15 | 0.98 | 10.0 | 0.143 | 0.0147 | 0.9 |
| 16 | 1.01 | 10.0 | 0.157 | 0.0143 | 1.1 |
| 17 | 1.03 | 10.0 | 0.147 | 0.0137 | 1.1 |
| 18 | 1.05 | 10.0 | 0.153 | 0.0143 | 1.1 |
| 19 | 1.07 | 10.0 | 0.132 | 0.0143 | 0.8 |
| 20 | 1.09 | 10.0 | 0.149 | 0.0139 | 1.0 |
| 21 | 1.11 | 10.0 | 0.152 | 0.0135 | 1.1 |
| 22 | 1.13 | 10.0 | 0.140 | 0.0145 | 0.9 |
| 23 | 1.15 | 10.0 | 0.134 | 0.0146 | 0.8 |
| 24 | 1.17 | 10.0 | 0.137 | 0.0157 | 0.8 |
| 25 | 1.19 | 10.0 | 0.135 | 0.0159 | 0.7 |
| 26 | 1.21 | 10.0 | 0.156 | 0.0163 | 1.0 |
| 27 | 1.24 | 10.0 | 0.133 | 0.0168 | 0.7 |
| 28 | 1.26 | 10.0 | 0.165 | 0.0172 | 1.0 |
| 29 | 1.29 | 10.0 | 0.141 | 0.0164 | 0.8 |
| 30 | 1.31 | 10.0 | 0.139 | 0.0166 | 0.8 |
| 31 | 1.34 | 10.0 | 0.137 | 0.0170 | 0.7 |
| 32 | 1.36 | 10.0 | 0.155 | 0.0181 | 0.8 |
| 33 | 1.39 | 10.0 | 0.153 | 0.0192 | 0.8 |
| 34 | 1.42 | 10.0 | 0.137 | 0.0203 | 0.6 |
| 35 | 1.45 | 10.0 | 0.119 | 0.0220 | 0.4 |
| 36 | 1.48 | 10.0 | 0.137 | 0.0230 | 0.5 |
| 37 | 1.52 | 10.0 | 0.161 | 0.0258 | 0.7 |
| 38 | 1.55 | 10.0 | 0.153 | 0.0266 | 0.6 |
| 39 | 1.57 | 10.0 | 0.162 | 0.0284 | 0.6 |
| 40 | 1.60 | 10.0 | 0.162 | 0.0320 | 0.5 |
| 41 | 1.62 | 10.0 | 0.149 | 0.0334 | 0.4 |
| 42 | 1.65 | 10.0 | 0.166 | 0.0356 | 0.5 |
| 43 | 1.68 | 10.0 | 0.182 | 0.0384 | 0.5 |
| 44 | 1.70 | 10.0 | 0.155 | 0.0420 | 0.4 |
| 45 | 1.73 | 10.0 | 0.189 | 0.0459 | 0.5 |
| 46 | 1.75 | 10.0 | 0.153 | 0.0487 | 0.3 |
| 47 | 1.78 | 10.0 | 0.144 | 0.0522 | 0.3 |
| 48 | 1.80 | 10.0 | 0.139 | 0.0524 | 0.2 |
| 49 | 1.82 | 10.0 | 0.128 | 0.0540 | 0.2 |
| 50 | 1.84 | 10.0 | 0.136 | 0.0546 | 0.2 |
| 51 | 1.86 | 10.0 | 0.130 | 0.0568 | 0.2 |
| 52 | 1.89 | 10.0 | 0.155 | 0.0571 | 0.3 |
| 53 | 1.93 | 10.0 | 0.181 | 0.0615 | 0.3 |
| 54 | 1.97 | 10.0 | 0.196 | 0.0668 | 0.4 |
| 55 | 2.34 | 9.9 | 0.100 | 0.1662 | 0.0 |
| 56 | 2.51 | 9.9 | 0.153 | 0.1792 | 0.1 |
| 57 | 2.61 | 9.9 | 0.270 | 0.1523 | 0.3 |
| 58 | 2.69 | 9.9 | 0.316 | 0.1431 | 0.4 |
| 59 | 2.76 | 9.9 | 0.292 | 0.1319 | 0.4 |
| 60 | 2.83 | 9.9 | 0.276 | 0.1199 | 0.4 |
| 61 | 2.93 | 9.9 | 0.158 | 0.1166 | 0.1 |
| 62 | 2.97 | 9.9 | 0.167 | 0.1094 | 0.2 |
| 63 | 3.00 | 9.9 | 0.136 | 0.1028 | 0.1 |
| 64 | 3.03 | 9.8 | 0.172 | 0.0961 | 0.2 |
| 65 | 3.07 | 9.8 | 0.230 | 0.0978 | 0.4 |
| 66 | 3.14 | 9.8 | 0.214 | 0.0967 | 0.3 |
| 67 | 3.19 | 9.8 | 0.160 | 0.0977 | 0.2 |
| 68 | 3.22 | 9.8 | 0.130 | 0.0893 | 0.1 |
| 69 | 3.26 | 9.8 | 0.143 | 0.0843 | 0.1 |
| 70 | 3.29 | 9.8 | 0.128 | 0.0865 | 0.1 |
| 71 | 3.32 | 9.8 | 0.135 | 0.0895 | 0.1 |
| 72 | 3.34 | 9.8 | 0.100 | 0.0872 | 0.1 |
| 73 | 3.36 | 9.8 | 0.087 | 0.0803 | 0.1 |
| 74 | 3.39 | 9.8 | 0.104 | 0.0838 | 0.1 |
| 75 | 3.42 | 9.8 | 0.092 | 0.0862 | 0.1 |
| 76 | 3.46 | 9.8 | 0.064 | 0.0846 | 0.0 |
| 77 | 3.49 | 9.8 | 0.093 | 0.0949 | 0.1 |
| 78 | 3.52 | 9.8 | 0.085 | 0.1007 | 0.0 |
| 79 | 3.54 | 9.8 | 0.062 | 0.1098 | 0.0 |
| 80 | 3.56 | 9.8 | 0.056 | 0.1152 | 0.0 |
| 81 | 3.57 | 9.8 | 0.058 | 0.1252 | 0.0 |
| 82 | 3.59 | 9.8 | 0.057 | 0.1179 | 0.0 |
| 83 | 3.61 | 9.8 | 0.057 | 0.1097 | 0.0 |
| 84 | 3.64 | 9.8 | 0.094 | 0.1058 | 0.0 |
| 85 | 3.67 | 9.8 | 0.051 | 0.1077 | 0.0 |
| 86 | 3.70 | 9.8 | 0.047 | 0.1102 | 0.0 |
| 87 | 3.74 | 9.7 | 0.034 | 0.1101 | 0.0 |
| 88 | 3.78 | 9.7 | 0.087 | 0.0990 | 0.0 |
| 89 | 3.82 | 9.7 | 0.068 | 0.0903 | 0.0 |
| 90 | 3.84 | 9.7 | 0.102 | 0.0891 | 0.1 |
| 91 | 3.88 | 9.7 | 0.113 | 0.0905 | 0.1 |
| 92 | 3.91 | 9.7 | 0.058 | 0.0955 | 0.0 |
| 93 | 3.93 | 9.7 | 0.061 | 0.0918 | 0.0 |
| 94 | 3.96 | 9.7 | 0.091 | 0.1098 | 0.1 |
| 95 | 3.99 | 9.7 | 0.124 | 0.1038 | 0.1 |
| 96 | 4.01 | 9.7 | 0.128 | 0.0943 | 0.1 |
| 97 | 4.06 | 9.7 | 0.061 | 0.0941 | 0.0 |
| 98 | 4.09 | 9.7 | 0.050 | 0.1192 | 0.0 |
| 99 | 4.12 | 9.7 | 0.058 | 0.1134 | 0.0 |
| 100 | 4.15 | 9.7 | 0.077 | 0.1038 | 0.0 |
| 101 | 4.28 | 9.7 | 0.047 | 0.1922 | 0.0 |
| 102 | 4.33 | 9.7 | 0.038 | 0.2414 | 0.0 |
| 103 | 4.35 | 9.6 | 0.049 | 0.2130 | 0.0 |
| 104 | 4.37 | 9.6 | 0.041 | 0.2315 | 0.0 |
| 105 | 4.43 | 9.6 | 0.023 | 0.3820 | 0.0 |
| 106 | 5.10 | 9.5 | 0.045 | 0.1313 | 0.0 |
| 107 | 5.15 | 9.5 | 0.065 | 0.1393 | 0.0 |
| 108 | 5.18 | 9.5 | 0.073 | 0.1300 | 0.0 |
| 109 | 5.21 | 9.5 | 0.087 | 0.1040 | 0.0 |
| 110 | 5.24 | 9.5 | 0.061 | 0.1103 | 0.0 |
| 111 | 5.26 | 9.5 | 0.071 | 0.0746 | 0.0 |
| 112 | 5.29 | 9.5 | 0.070 | 0.0973 | 0.0 |
| 113 | 5.32 | 9.5 | 0.074 | 0.0859 | 0.0 |
| 114 | 5.35 | 9.5 | 0.125 | 0.0678 | 0.2 |
| 115 | 5.39 | 9.4 | 0.091 | 0.0837 | 0.1 |
| 116 | 5.41 | 9.4 | 0.075 | 0.0757 | 0.1 |
| 117 | 5.44 | 9.4 | 0.107 | 0.0662 | 0.1 |
| 118 | 5.48 | 9.4 | 0.134 | 0.0706 | 0.2 |
| 119 | 5.52 | 9.4 | 0.139 | 0.0666 | 0.2 |
| 120 | 5.55 | 9.4 | 0.115 | 0.0797 | 0.1 |
| 121 | 5.58 | 9.4 | 0.123 | 0.0836 | 0.1 |
| 122 | 5.61 | 9.4 | 0.173 | 0.0694 | 0.3 |
| 123 | 5.66 | 9.4 | 0.183 | 0.0755 | 0.3 |
| 124 | 5.71 | 9.4 | 0.201 | 0.0823 | 0.3 |
| 125 | 5.77 | 9.4 | 0.266 | 0.0930 | 0.5 |
| 126 | 5.87 | 9.3 | 0.369 | 0.1351 | 0.6 |

The heat capacity comes to 1.24 MJ/(m³ K), and the last column to 0.315 W/(m K). The mean mode moves at 0.15 km/s and has a width of 0.074 THz, against a mean spacing between branches of 5.98/126 = 0.047 THz. Weighted by the particle conductivity, the median speed is 1.12 km/s, the median lifetime 25 ps and the median mean free path 31 nm.

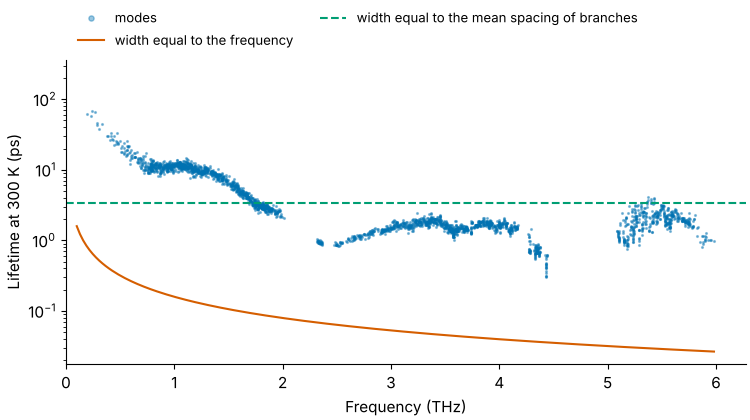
The lifetimes at 300 K of 2,500 modes of ordering F1-45, picked at random from the mesh's distinct wave vectors. Modes below the dashed line overlap their neighbours, as do some above it where branches crowd. Below the solid line a mode would hardly oscillate, and none of those drawn lies there.

#### The conductivity

Conductivities are in W/(m K). x, y and z are the Cartesian axes in which the conventional cell's unit vectors are a = (1.000, 0.002, −0.002), b = (0.437, 0.900, 0.003), c = (0.040, 0.165, 0.985).

| T (K) | xx | yy | zz | yz | xz | xy | Mean as particles | Mean between branches | Mean in total | Width ÷ frequency, capped at 100%, mean by heat capacity |
| --- | --- | --- | --- | --- | --- | --- | --- | --- | --- | --- |
| 50 | 2.493 | 2.453 | 2.454 | −0.035 | 0.058 | −0.080 | 2.440 | 0.027 | 2.467 | 0.3% |
| 100 | 1.079 | 1.072 | 1.071 | −0.011 | 0.020 | −0.029 | 1.014 | 0.060 | 1.074 | 0.7% |
| 150 | 0.725 | 0.725 | 0.722 | −0.005 | 0.011 | −0.018 | 0.647 | 0.077 | 0.724 | 1.1% |
| 200 | 0.565 | 0.568 | 0.565 | −0.002 | 0.007 | −0.013 | 0.477 | 0.089 | 0.566 | 1.5% |
| 300 | 0.415 | 0.421 | 0.417 | 0.001 | 0.004 | −0.008 | 0.315 | 0.103 | 0.418 | 2.2% |
| 400 | 0.344 | 0.351 | 0.347 | 0.002 | 0.002 | −0.006 | 0.235 | 0.112 | 0.347 | 3.0% |
| 500 | 0.303 | 0.310 | 0.307 | 0.003 | 0.002 | −0.005 | 0.188 | 0.118 | 0.307 | 3.7% |
| 600 | 0.276 | 0.284 | 0.281 | 0.004 | 0.001 | −0.005 | 0.157 | 0.123 | 0.280 | 4.5% |
| 750 | 0.250 | 0.258 | 0.255 | 0.004 | 0.001 | −0.004 | 0.125 | 0.129 | 0.254 | 5.6% |
| 900 | 0.233 | 0.241 | 0.239 | 0.005 | 0.001 | −0.004 | 0.104 | 0.134 | 0.238 | 6.7% |

At 300 K the principal values are 0.408, 0.419 and 0.427, and the terms between branches give 25% of the mean. From 300 to 600 K the mean goes as T to the power −0.58, where particles with a classical heat capacity would give −1. The value at 50 K hangs on few modes, and is the least sure.

With the heat capacity C, the mean conductivity gives the diffusivity κ/C, which sets how fast a change of temperature spreads, and the effusivity √(κC), which sets how much heat a surface takes up.

| T (K) | κ (W/(m K)) | C (MJ/(m³ K)) | Diffusivity (mm²/s) | Effusivity (W √s/(m² K)) |
| --- | --- | --- | --- | --- |
| 100 | 1.07 | 1.05 | 1.02 | 1060 |
| 300 | 0.418 | 1.24 | 0.338 | 720 |
| 600 | 0.280 | 1.26 | 0.223 | 590 |

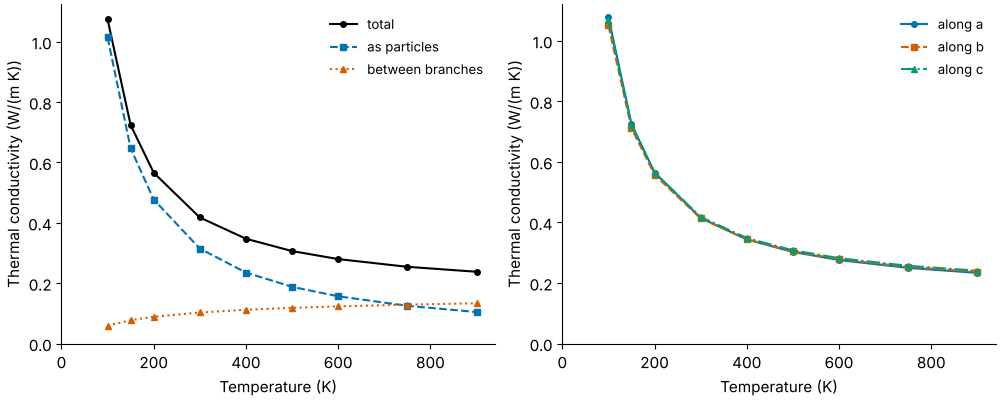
The lattice's thermal conductivity of ordering F1-45, from the first run (on a mesh, with Lorentzian lines), as the mean over directions with its two parts (left), and in total along the conventional cell's axes (right).

#### Which phonons carry it

| Frequency (THz) | Particle conductivity at 300 K (mW/(m K)) |
| --- | --- |
| 0.00 to 0.30 | 62.9 |
| 0.30 to 0.60 | 168.3 |
| 0.60 to 0.90 | 45.6 |
| 0.90 to 1.20 | 14.3 |
| 1.20 to 1.50 | 8.4 |
| 1.50 to 1.79 | 5.4 |
| 1.79 to 2.09 | 1.8 |
| 2.09 to 2.39 | 0.0 |
| 2.39 to 2.69 | 0.6 |
| 2.69 to 2.99 | 1.4 |
| 2.99 to 3.29 | 1.5 |
| 3.29 to 3.59 | 0.6 |
| 3.59 to 3.89 | 0.4 |
| 3.89 to 4.19 | 0.4 |
| 4.19 to 4.49 | 0.0 |
| 4.49 to 4.79 | 0.0 |
| 4.79 to 5.08 | 0.0 |
| 5.08 to 5.38 | 0.4 |
| 5.38 to 5.68 | 1.3 |
| 5.68 to 5.98 | 1.4 |

| Mean free path up to (nm) | Share of the particle conductivity |
| --- | --- |
| 0.24 | 0.5% |
| 0.48 | 1.9% |
| 0.96 | 4.2% |
| 1.9 | 8.3% |
| 3.9 | 14.5% |
| 7.7 | 19.1% |
| 15 | 27.6% |
| 31 | 48.5% |
| 62 | 75.6% |

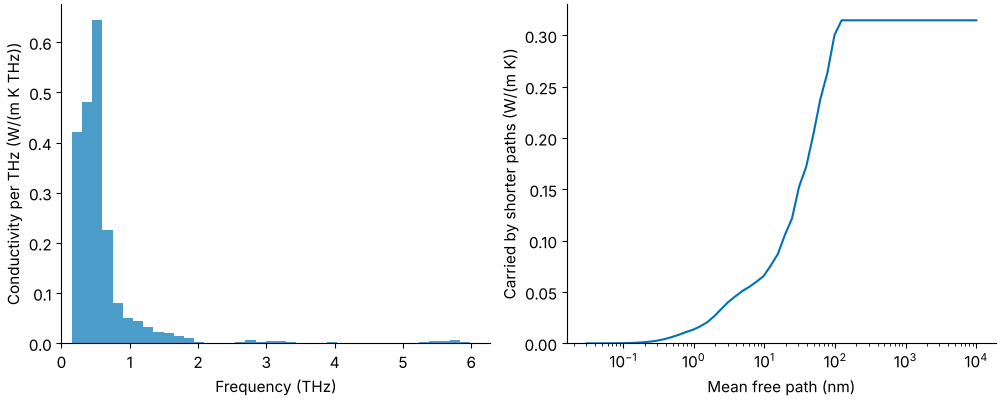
Which phonons of ordering F1-45 carry the particle part of the conductivity at 300 K, by frequency (left) and accumulated over mean free path (right). Half of it comes from under 0.5 THz, and half from paths shorter than 31 nm.

Walls a distance L apart add a rate of about v/L to each mode. This is the mean conductivity with them, taking the terms between branches as unchanged, beside that of an isotopically pure crystal.

| T (K) | Large crystal | L = 10 nm | L = 30 nm | L = 100 nm | L = 1,000 nm | No isotopes |
| --- | --- | --- | --- | --- | --- | --- |
| 100 | 1.07 | 0.236 | 0.376 | 0.593 | 0.964 | 1.08 |
| 300 | 0.418 | 0.208 | 0.270 | 0.340 | 0.406 | 0.420 |
| 600 | 0.280 | 0.195 | 0.228 | 0.257 | 0.277 | 0.281 |

#### Convergence

At 300 K, as means over directions in W/(m K):

| Run | Wave vectors | Range of the constants (Å) | As particles | Between branches | Total |
| --- | --- | --- | --- | --- | --- |
| Main | 120 | 6.97 | 0.315 | 0.103 | 0.418 |
| Coarser mesh | 48 | 6.97 | 0.285 | 0.102 | 0.387 |
| Coarser mesh and shorter range | 48 | 5.70 | 0.254 | 0.104 | 0.358 |

The bar below also uses the test against r²SCAN+rVV10 that was made for the thermal expansion, in which the potential's harmonic forces were 1.03 times DFT's, and its anharmonic ones 1.04 times.

The runs' differences give an error bar on the mean at 300 K. Where the finer mesh gives more, what a mesh misses is taken to go as its spacing. The particle part goes as the harmonic constants to the power 3.5, over the square of the cubic ones, and the coherence roughly as the root of the harmonic ones. Scaling each set to match DFT's forces gives the last two rows.

| Source | Arithmetic | Change (W/(m K)) |
| --- | --- | --- |
| Mesh, carried on to an endless one | (0.418 − 0.387)/(∛(120/48) − 1) | 0.087 |
| Range of the constants | 0.358 − 0.387 | −0.029 |
| The potential against DFT, in the particle part | 0.315 × (1.04²/1.03^3.5 − 1) | −0.008 |
| The potential against DFT, in the coherence | 0.103 × (1/√1.03 − 1) | −0.002 |

The root of the sum of their squares is 0.092 W/(m K).

A finite mesh misses the longest sound waves, and relaxation times treat collisions that keep the crystal momentum as if they resisted the flow. Both tend to make the value too low, and leaving out four-phonon scattering and defects makes it too high.

### Ordering F1-218

The structure (42 atoms in the primitive cell) is at rest in the potential, and its harmonic constants come from a supercell of 210 atoms.

#### How anharmonic it is

Six supercells were drawn at each temperature from the harmonic phonons' own distribution of displacements, with zero-point motion and without modes under 0.3 THz. The measure is the rms of the force that the harmonic constants miss, over the rms of the whole force. Perturbation theory is taken here to be rough where that passes 0.4.

| T (K) | All atoms | Na | Ag | Cu | Zn | I |
| --- | --- | --- | --- | --- | --- | --- |
| 100 | 0.225 | 0.225 | 0.281 | 0.311 | 0.191 | 0.210 |
| 300 | 0.373 | 0.523 | 0.451 | 0.490 | 0.307 | 0.344 |
| 600 | 0.495 | 0.555 | 0.623 | 0.598 | 0.398 | 0.464 |

#### Third-order force constants

Each atom of the primitive cell was moved by ±0.03 Å along each axis, together with each atom within 7.06 Å of it, in a supercell of 126 atoms. That took 64,296 supercells. From the force F on a third atom, Φ = −[F(+,+) − F(+,−) − F(−,+) + F(−,−)]/(4h²), where h is the step. The constants were kept for the 37,374 ordered sets of three atoms, the first in the primitive cell, that all lie within that range of one another. They should not depend on the order of the three, and averaging over the orders changed them by 0.64%. They should also sum to zero over any one atom, since moving the whole crystal costs nothing. The cut-off breaks that rule slightly, and restoring it changed them by 0.54%.

#### Widths

A mode decays into two others, or merges with one, at a rate given by the golden rule, and its width is that rate over 2π. The sum runs over a mesh of 120 wave vectors, of which 62 are distinct, with tetrahedra for the conservation of energy. Natural isotopes add a width that doesn't depend on temperature. Widths here are full widths in THz, and a lifetime is τ = 1/(2π × width). These are the optical modes at Γ. The rule fails for a mode that is wider than its frequency, and overstates the isotopes' width in a flat branch. No separate long-range electric term is added to the phonons, so the splitting of longitudinal from transverse optical modes is missing at Γ and rough near it.

| Mode | THz | Width at 100 K | 300 K | 600 K | From isotopes | Lifetime at 300 K (ps) |
| --- | --- | --- | --- | --- | --- | --- |
| 4 | 0.73 | 0.0044 | 0.0146 | 0.0296 | 0.0000 | 10.9 |
| 5 | 0.75 | 0.0049 | 0.0161 | 0.0325 | 0.0000 | 9.89 |
| 6 | 0.77 | 0.0055 | 0.0184 | 0.0371 | 0.0000 | 8.66 |
| 7 | 0.80 | 0.0050 | 0.0163 | 0.0330 | 0.0000 | 9.72 |
| 8 | 0.82 | 0.0039 | 0.0128 | 0.0258 | 0.0000 | 12.4 |
| 9 | 0.84 | 0.0049 | 0.0165 | 0.0334 | 0.0000 | 9.63 |
| 10 | 0.87 | 0.0053 | 0.0173 | 0.0348 | 0.0000 | 9.20 |
| 11 | 0.89 | 0.0056 | 0.0182 | 0.0367 | 0.0001 | 8.69 |
| 12 | 0.91 | 0.0047 | 0.0156 | 0.0314 | 0.0001 | 10.2 |
| 13 | 0.92 | 0.0044 | 0.0143 | 0.0289 | 0.0000 | 11.1 |
| 14 | 0.95 | 0.0042 | 0.0135 | 0.0272 | 0.0001 | 11.7 |
| 15 | 0.97 | 0.0048 | 0.0153 | 0.0309 | 0.0001 | 10.3 |
| 16 | 0.98 | 0.0049 | 0.0159 | 0.0321 | 0.0000 | 9.97 |
| 17 | 1.03 | 0.0050 | 0.0161 | 0.0325 | 0.0000 | 9.84 |
| 18 | 1.06 | 0.0046 | 0.0149 | 0.0301 | 0.0001 | 10.6 |
| 19 | 1.08 | 0.0055 | 0.0178 | 0.0359 | 0.0001 | 8.91 |
| 20 | 1.10 | 0.0048 | 0.0158 | 0.0319 | 0.0001 | 10.1 |
| 21 | 1.14 | 0.0057 | 0.0188 | 0.0378 | 0.0001 | 8.45 |
| 22 | 1.17 | 0.0042 | 0.0139 | 0.0280 | 0.0001 | 11.4 |
| 23 | 1.18 | 0.0048 | 0.0157 | 0.0316 | 0.0001 | 10.1 |
| 24 | 1.20 | 0.0048 | 0.0155 | 0.0313 | 0.0001 | 10.2 |
| 25 | 1.22 | 0.0055 | 0.0177 | 0.0357 | 0.0001 | 8.95 |
| 26 | 1.23 | 0.0052 | 0.0168 | 0.0338 | 0.0001 | 9.43 |
| 27 | 1.27 | 0.0046 | 0.0148 | 0.0298 | 0.0000 | 10.8 |
| 28 | 1.28 | 0.0060 | 0.0194 | 0.0391 | 0.0001 | 8.16 |
| 29 | 1.32 | 0.0057 | 0.0185 | 0.0373 | 0.0001 | 8.56 |
| 30 | 1.41 | 0.0049 | 0.0159 | 0.0321 | 0.0001 | 9.93 |
| 31 | 1.41 | 0.0057 | 0.0185 | 0.0372 | 0.0001 | 8.59 |
| 32 | 1.42 | 0.0058 | 0.0186 | 0.0375 | 0.0001 | 8.50 |
| 33 | 1.45 | 0.0063 | 0.0206 | 0.0414 | 0.0001 | 7.69 |
| 34 | 1.46 | 0.0055 | 0.0179 | 0.0360 | 0.0001 | 8.86 |
| 35 | 1.49 | 0.0069 | 0.0220 | 0.0443 | 0.0002 | 7.18 |
| 36 | 1.52 | 0.0078 | 0.0252 | 0.0507 | 0.0001 | 6.31 |
| 37 | 1.54 | 0.0071 | 0.0227 | 0.0456 | 0.0002 | 6.95 |
| 38 | 1.57 | 0.0104 | 0.0332 | 0.0669 | 0.0002 | 4.76 |
| 39 | 1.58 | 0.0095 | 0.0305 | 0.0615 | 0.0002 | 5.18 |
| 40 | 1.60 | 0.0088 | 0.0280 | 0.0564 | 0.0001 | 5.66 |
| 41 | 1.63 | 0.0082 | 0.0263 | 0.0530 | 0.0003 | 5.99 |
| 42 | 1.67 | 0.0142 | 0.0450 | 0.0904 | 0.0002 | 3.53 |
| 43 | 1.71 | 0.0156 | 0.0496 | 0.0999 | 0.0001 | 3.20 |
| 44 | 1.72 | 0.0124 | 0.0399 | 0.0803 | 0.0002 | 3.97 |
| 45 | 1.74 | 0.0144 | 0.0452 | 0.0908 | 0.0002 | 3.51 |
| 46 | 1.76 | 0.0158 | 0.0498 | 0.1002 | 0.0002 | 3.18 |
| 47 | 1.78 | 0.0183 | 0.0577 | 0.1158 | 0.0002 | 2.75 |
| 48 | 1.79 | 0.0128 | 0.0404 | 0.0812 | 0.0002 | 3.92 |
| 49 | 1.82 | 0.0191 | 0.0605 | 0.1217 | 0.0003 | 2.62 |
| 50 | 1.85 | 0.0186 | 0.0587 | 0.1179 | 0.0006 | 2.68 |
| 51 | 1.88 | 0.0200 | 0.0638 | 0.1284 | 0.0007 | 2.47 |
| 52 | 1.92 | 0.0248 | 0.0776 | 0.1559 | 0.0003 | 2.04 |
| 53 | 1.97 | 0.0218 | 0.0683 | 0.1371 | 0.0001 | 2.33 |
| 54 | 1.98 | 0.0207 | 0.0647 | 0.1299 | 0.0002 | 2.45 |
| 55 | 2.32 | 0.0555 | 0.1690 | 0.3386 | 0.0000 | 0.941 |
| 56 | 2.49 | 0.0492 | 0.1525 | 0.3061 | 0.0000 | 1.04 |
| 57 | 2.68 | 0.0532 | 0.1648 | 0.3306 | 0.0000 | 0.966 |
| 58 | 2.76 | 0.0463 | 0.1426 | 0.2859 | 0.0000 | 1.12 |
| 59 | 2.82 | 0.0495 | 0.1544 | 0.3099 | 0.0000 | 1.03 |
| 60 | 2.83 | 0.0475 | 0.1470 | 0.2951 | 0.0000 | 1.08 |
| 61 | 2.95 | 0.0448 | 0.1382 | 0.2772 | 0.0001 | 1.15 |
| 62 | 2.98 | 0.0396 | 0.1219 | 0.2444 | 0.0001 | 1.31 |
| 63 | 3.00 | 0.0412 | 0.1262 | 0.2529 | 0.0000 | 1.26 |
| 64 | 3.01 | 0.0363 | 0.1107 | 0.2218 | 0.0002 | 1.44 |
| 65 | 3.05 | 0.0286 | 0.0879 | 0.1761 | 0.0001 | 1.81 |
| 66 | 3.11 | 0.0394 | 0.1205 | 0.2415 | 0.0001 | 1.32 |
| 67 | 3.19 | 0.0296 | 0.0897 | 0.1797 | 0.0006 | 1.76 |
| 68 | 3.21 | 0.0296 | 0.0891 | 0.1782 | 0.0009 | 1.77 |
| 69 | 3.24 | 0.0265 | 0.0809 | 0.1620 | 0.0005 | 1.96 |
| 70 | 3.28 | 0.0300 | 0.0900 | 0.1801 | 0.0004 | 1.76 |
| 71 | 3.31 | 0.0278 | 0.0828 | 0.1655 | 0.0004 | 1.91 |
| 72 | 3.34 | 0.0305 | 0.0915 | 0.1830 | 0.0008 | 1.72 |
| 73 | 3.35 | 0.0288 | 0.0863 | 0.1725 | 0.0004 | 1.84 |
| 74 | 3.36 | 0.0263 | 0.0779 | 0.1557 | 0.0005 | 2.03 |
| 75 | 3.43 | 0.0289 | 0.0858 | 0.1715 | 0.0002 | 1.85 |
| 76 | 3.46 | 0.0311 | 0.0922 | 0.1843 | 0.0011 | 1.70 |
| 77 | 3.51 | 0.0282 | 0.0831 | 0.1658 | 0.0023 | 1.86 |
| 78 | 3.54 | 0.0348 | 0.1020 | 0.2035 | 0.0061 | 1.47 |
| 79 | 3.55 | 0.0429 | 0.1261 | 0.2517 | 0.0004 | 1.26 |
| 80 | 3.60 | 0.0379 | 0.1108 | 0.2210 | 0.0004 | 1.43 |
| 81 | 3.62 | 0.0369 | 0.1077 | 0.2149 | 0.0112 | 1.34 |
| 82 | 3.65 | 0.0333 | 0.0971 | 0.1937 | 0.0018 | 1.61 |
| 83 | 3.66 | 0.0417 | 0.1217 | 0.2427 | 0.0028 | 1.28 |
| 84 | 3.71 | 0.0332 | 0.0969 | 0.1933 | 0.0009 | 1.63 |
| 85 | 3.73 | 0.0358 | 0.1043 | 0.2080 | 0.0000 | 1.53 |
| 86 | 3.73 | 0.0402 | 0.1169 | 0.2331 | 0.0000 | 1.36 |
| 87 | 3.75 | 0.0402 | 0.1167 | 0.2327 | 0.0017 | 1.34 |
| 88 | 3.78 | 0.0352 | 0.1021 | 0.2036 | 0.0031 | 1.51 |
| 89 | 3.81 | 0.0267 | 0.0779 | 0.1554 | 0.0125 | 1.76 |
| 90 | 3.84 | 0.0306 | 0.0901 | 0.1800 | 0.0042 | 1.69 |
| 91 | 3.86 | 0.0303 | 0.0893 | 0.1784 | 0.0019 | 1.75 |
| 92 | 3.89 | 0.0359 | 0.1051 | 0.2097 | 0.0051 | 1.44 |
| 93 | 3.91 | 0.0217 | 0.0652 | 0.1304 | 0.0010 | 2.40 |
| 94 | 3.94 | 0.0276 | 0.0815 | 0.1627 | 0.0013 | 1.92 |
| 95 | 3.95 | 0.0408 | 0.1185 | 0.2364 | 0.0035 | 1.30 |
| 96 | 4.00 | 0.0271 | 0.0804 | 0.1606 | 0.0082 | 1.80 |
| 97 | 4.02 | 0.0366 | 0.1075 | 0.2147 | 0.0042 | 1.42 |
| 98 | 4.05 | 0.0322 | 0.0946 | 0.1888 | 0.0049 | 1.60 |
| 99 | 4.12 | 0.0300 | 0.0872 | 0.1738 | 0.0342 | 1.31 |
| 100 | 4.15 | 0.0335 | 0.0976 | 0.1947 | 0.0259 | 1.29 |
| 101 | 4.20 | 0.0289 | 0.0837 | 0.1668 | 0.0407 | 1.28 |
| 102 | 4.21 | 0.0340 | 0.0987 | 0.1968 | 0.0116 | 1.44 |
| 103 | 4.23 | 0.0327 | 0.0946 | 0.1885 | 0.0791 | 0.916 |
| 104 | 4.35 | 0.0492 | 0.1414 | 0.2817 | 0.2763 | 0.381 |
| 105 | 4.37 | 0.0416 | 0.1192 | 0.2373 | 0.0000 | 1.34 |
| 106 | 4.97 | 0.0595 | 0.1850 | 0.3715 | 0.0005 | 0.858 |
| 107 | 5.05 | 0.0351 | 0.1071 | 0.2146 | 0.0218 | 1.24 |
| 108 | 5.11 | 0.0218 | 0.0640 | 0.1279 | 0.0000 | 2.49 |
| 109 | 5.20 | 0.0176 | 0.0503 | 0.1001 | 0.1524 | 0.785 |
| 110 | 5.22 | 0.0181 | 0.0520 | 0.1036 | 0.0407 | 1.72 |
| 111 | 5.26 | 0.0131 | 0.0371 | 0.0738 | 0.0353 | 2.20 |
| 112 | 5.28 | 0.0145 | 0.0412 | 0.0819 | 0.0420 | 1.91 |
| 113 | 5.31 | 0.0151 | 0.0423 | 0.0841 | 0.0993 | 1.12 |
| 114 | 5.36 | 0.0136 | 0.0377 | 0.0748 | 0.0421 | 1.99 |
| 115 | 5.39 | 0.0130 | 0.0358 | 0.0710 | 0.0109 | 3.41 |
| 116 | 5.41 | 0.0192 | 0.0544 | 0.1082 | 0.0382 | 1.72 |
| 117 | 5.43 | 0.0150 | 0.0419 | 0.0833 | 0.0213 | 2.52 |
| 118 | 5.44 | 0.0129 | 0.0360 | 0.0715 | 0.0484 | 1.89 |
| 119 | 5.45 | 0.0168 | 0.0469 | 0.0931 | 0.0237 | 2.26 |
| 120 | 5.54 | 0.0172 | 0.0475 | 0.0942 | 0.0903 | 1.16 |
| 121 | 5.57 | 0.0182 | 0.0501 | 0.0993 | 0.0578 | 1.47 |
| 122 | 5.58 | 0.0160 | 0.0441 | 0.0874 | 0.0667 | 1.44 |
| 123 | 5.62 | 0.0232 | 0.0644 | 0.1278 | 0.0260 | 1.76 |
| 124 | 5.62 | 0.0171 | 0.0472 | 0.0937 | 0.0298 | 2.07 |
| 125 | 5.72 | 0.0239 | 0.0665 | 0.1321 | 0.0570 | 1.29 |
| 126 | 5.79 | 0.0498 | 0.1403 | 0.2788 | 0.0150 | 1.02 |

Over the whole mesh at 300 K, with the branches numbered by frequency and the means weighted by heat capacity:

| Branch | Mean THz | Heat capacity (kJ/(m³ K)) | Mean speed (km/s) | Mean width (THz) | Particle conductivity (mW/(m K)) |
| --- | --- | --- | --- | --- | --- |
| 1 | 0.47 | 10.0 | 0.860 | 0.0079 | 82.2 |
| 2 | 0.51 | 10.0 | 0.857 | 0.0081 | 89.0 |
| 3 | 0.63 | 10.0 | 0.640 | 0.0108 | 61.0 |
| 4 | 0.69 | 10.1 | 0.422 | 0.0123 | 12.3 |
| 5 | 0.73 | 10.1 | 0.288 | 0.0139 | 4.7 |
| 6 | 0.77 | 10.1 | 0.234 | 0.0148 | 2.6 |
| 7 | 0.80 | 10.1 | 0.201 | 0.0150 | 2.0 |
| 8 | 0.82 | 10.1 | 0.198 | 0.0147 | 1.8 |
| 9 | 0.85 | 10.1 | 0.185 | 0.0150 | 1.8 |
| 10 | 0.87 | 10.1 | 0.173 | 0.0156 | 1.5 |
| 11 | 0.89 | 10.1 | 0.145 | 0.0156 | 0.9 |
| 12 | 0.91 | 10.1 | 0.162 | 0.0155 | 1.2 |
| 13 | 0.93 | 10.1 | 0.150 | 0.0155 | 1.0 |
| 14 | 0.95 | 10.1 | 0.132 | 0.0157 | 0.8 |
| 15 | 0.98 | 10.1 | 0.144 | 0.0155 | 1.0 |
| 16 | 1.00 | 10.0 | 0.160 | 0.0154 | 1.1 |
| 17 | 1.02 | 10.0 | 0.138 | 0.0154 | 0.9 |
| 18 | 1.04 | 10.0 | 0.155 | 0.0149 | 1.1 |
| 19 | 1.07 | 10.0 | 0.139 | 0.0150 | 0.9 |
| 20 | 1.09 | 10.0 | 0.157 | 0.0148 | 1.1 |
| 21 | 1.12 | 10.0 | 0.154 | 0.0153 | 1.0 |
| 22 | 1.14 | 10.0 | 0.163 | 0.0157 | 1.1 |
| 23 | 1.16 | 10.0 | 0.151 | 0.0162 | 0.9 |
| 24 | 1.19 | 10.0 | 0.159 | 0.0163 | 1.0 |
| 25 | 1.21 | 10.0 | 0.141 | 0.0157 | 0.8 |
| 26 | 1.23 | 10.0 | 0.148 | 0.0162 | 0.9 |
| 27 | 1.26 | 10.0 | 0.148 | 0.0170 | 0.9 |
| 28 | 1.29 | 10.0 | 0.152 | 0.0169 | 0.9 |
| 29 | 1.32 | 10.0 | 0.156 | 0.0168 | 1.0 |
| 30 | 1.34 | 10.0 | 0.174 | 0.0175 | 1.2 |
| 31 | 1.37 | 10.0 | 0.144 | 0.0181 | 0.8 |
| 32 | 1.40 | 10.0 | 0.146 | 0.0192 | 0.8 |
| 33 | 1.43 | 10.0 | 0.149 | 0.0202 | 0.7 |
| 34 | 1.45 | 10.0 | 0.143 | 0.0215 | 0.6 |
| 35 | 1.48 | 10.0 | 0.130 | 0.0221 | 0.5 |
| 36 | 1.50 | 10.0 | 0.138 | 0.0242 | 0.5 |
| 37 | 1.53 | 10.0 | 0.139 | 0.0273 | 0.5 |
| 38 | 1.56 | 10.0 | 0.134 | 0.0297 | 0.4 |
| 39 | 1.58 | 10.0 | 0.144 | 0.0307 | 0.5 |
| 40 | 1.60 | 10.0 | 0.149 | 0.0321 | 0.4 |
| 41 | 1.63 | 10.0 | 0.162 | 0.0348 | 0.5 |
| 42 | 1.66 | 10.0 | 0.159 | 0.0387 | 0.4 |
| 43 | 1.68 | 10.0 | 0.151 | 0.0413 | 0.4 |
| 44 | 1.70 | 10.0 | 0.144 | 0.0447 | 0.3 |
| 45 | 1.74 | 10.0 | 0.137 | 0.0483 | 0.3 |
| 46 | 1.76 | 10.0 | 0.122 | 0.0507 | 0.2 |
| 47 | 1.78 | 10.0 | 0.122 | 0.0515 | 0.2 |
| 48 | 1.81 | 10.0 | 0.118 | 0.0530 | 0.2 |
| 49 | 1.83 | 10.0 | 0.123 | 0.0554 | 0.2 |
| 50 | 1.85 | 10.0 | 0.123 | 0.0562 | 0.2 |
| 51 | 1.87 | 10.0 | 0.118 | 0.0571 | 0.2 |
| 52 | 1.91 | 10.0 | 0.158 | 0.0596 | 0.3 |
| 53 | 1.94 | 10.0 | 0.151 | 0.0632 | 0.2 |
| 54 | 1.99 | 10.0 | 0.194 | 0.0722 | 0.3 |
| 55 | 2.34 | 10.0 | 0.070 | 0.1763 | 0.0 |
| 56 | 2.53 | 9.9 | 0.153 | 0.1723 | 0.1 |
| 57 | 2.63 | 9.9 | 0.229 | 0.1661 | 0.2 |
| 58 | 2.70 | 9.9 | 0.300 | 0.1584 | 0.4 |
| 59 | 2.77 | 9.9 | 0.290 | 0.1569 | 0.3 |
| 60 | 2.84 | 9.9 | 0.293 | 0.1450 | 0.4 |
| 61 | 2.93 | 9.9 | 0.160 | 0.1293 | 0.1 |
| 62 | 2.97 | 9.9 | 0.152 | 0.1221 | 0.1 |
| 63 | 3.01 | 9.9 | 0.137 | 0.1122 | 0.1 |
| 64 | 3.04 | 9.9 | 0.135 | 0.1038 | 0.1 |
| 65 | 3.08 | 9.9 | 0.177 | 0.1014 | 0.2 |
| 66 | 3.13 | 9.9 | 0.200 | 0.0994 | 0.2 |
| 67 | 3.18 | 9.9 | 0.124 | 0.1061 | 0.1 |
| 68 | 3.22 | 9.9 | 0.086 | 0.1028 | 0.1 |
| 69 | 3.24 | 9.8 | 0.126 | 0.0922 | 0.1 |
| 70 | 3.28 | 9.8 | 0.134 | 0.0875 | 0.1 |
| 71 | 3.32 | 9.8 | 0.107 | 0.0821 | 0.1 |
| 72 | 3.35 | 9.8 | 0.113 | 0.0827 | 0.1 |
| 73 | 3.38 | 9.8 | 0.135 | 0.0796 | 0.2 |
| 74 | 3.41 | 9.8 | 0.143 | 0.0799 | 0.2 |
| 75 | 3.45 | 9.8 | 0.072 | 0.0875 | 0.0 |
| 76 | 3.48 | 9.8 | 0.095 | 0.0973 | 0.1 |
| 77 | 3.51 | 9.8 | 0.067 | 0.0951 | 0.0 |
| 78 | 3.53 | 9.8 | 0.057 | 0.1079 | 0.0 |
| 79 | 3.57 | 9.8 | 0.075 | 0.1085 | 0.0 |
| 80 | 3.59 | 9.8 | 0.076 | 0.1097 | 0.0 |
| 81 | 3.62 | 9.8 | 0.051 | 0.1118 | 0.0 |
| 82 | 3.64 | 9.8 | 0.071 | 0.1136 | 0.0 |
| 83 | 3.66 | 9.8 | 0.075 | 0.1094 | 0.0 |
| 84 | 3.69 | 9.8 | 0.067 | 0.1087 | 0.0 |
| 85 | 3.72 | 9.8 | 0.060 | 0.1095 | 0.0 |
| 86 | 3.75 | 9.8 | 0.069 | 0.1101 | 0.0 |
| 87 | 3.77 | 9.8 | 0.066 | 0.1045 | 0.0 |
| 88 | 3.79 | 9.8 | 0.049 | 0.1055 | 0.0 |
| 89 | 3.81 | 9.8 | 0.061 | 0.1028 | 0.0 |
| 90 | 3.83 | 9.8 | 0.069 | 0.1110 | 0.0 |
| 91 | 3.86 | 9.8 | 0.100 | 0.0953 | 0.1 |
| 92 | 3.89 | 9.8 | 0.059 | 0.1025 | 0.0 |
| 93 | 3.92 | 9.7 | 0.073 | 0.0949 | 0.0 |
| 94 | 3.95 | 9.7 | 0.089 | 0.0998 | 0.1 |
| 95 | 3.97 | 9.7 | 0.083 | 0.0987 | 0.0 |
| 96 | 4.01 | 9.7 | 0.062 | 0.0936 | 0.0 |
| 97 | 4.03 | 9.7 | 0.062 | 0.1049 | 0.0 |
| 98 | 4.06 | 9.7 | 0.092 | 0.0926 | 0.1 |
| 99 | 4.12 | 9.7 | 0.043 | 0.0981 | 0.0 |
| 100 | 4.15 | 9.7 | 0.042 | 0.1054 | 0.0 |
| 101 | 4.20 | 9.7 | 0.024 | 0.1315 | 0.0 |
| 102 | 4.22 | 9.7 | 0.046 | 0.1129 | 0.0 |
| 103 | 4.24 | 9.7 | 0.033 | 0.1305 | 0.0 |
| 104 | 4.35 | 9.7 | 0.016 | 0.3297 | 0.0 |
| 105 | 4.38 | 9.7 | 0.015 | 0.3671 | 0.0 |
| 106 | 4.98 | 9.6 | 0.047 | 0.1816 | 0.0 |
| 107 | 5.05 | 9.5 | 0.039 | 0.1329 | 0.0 |
| 108 | 5.14 | 9.5 | 0.077 | 0.2734 | 0.0 |
| 109 | 5.20 | 9.5 | 0.066 | 0.1850 | 0.0 |
| 110 | 5.23 | 9.5 | 0.060 | 0.1795 | 0.0 |
| 111 | 5.27 | 9.5 | 0.077 | 0.0965 | 0.0 |
| 112 | 5.29 | 9.5 | 0.082 | 0.0969 | 0.0 |
| 113 | 5.31 | 9.5 | 0.092 | 0.0995 | 0.1 |
| 114 | 5.34 | 9.5 | 0.114 | 0.0779 | 0.1 |
| 115 | 5.37 | 9.5 | 0.109 | 0.0771 | 0.1 |
| 116 | 5.41 | 9.5 | 0.107 | 0.0857 | 0.1 |
| 117 | 5.44 | 9.5 | 0.120 | 0.0776 | 0.1 |
| 118 | 5.46 | 9.5 | 0.138 | 0.0780 | 0.2 |
| 119 | 5.50 | 9.4 | 0.150 | 0.0771 | 0.2 |
| 120 | 5.54 | 9.4 | 0.122 | 0.0997 | 0.1 |
| 121 | 5.57 | 9.4 | 0.114 | 0.1021 | 0.1 |
| 122 | 5.61 | 9.4 | 0.153 | 0.0925 | 0.2 |
| 123 | 5.65 | 9.4 | 0.138 | 0.0944 | 0.1 |
| 124 | 5.69 | 9.4 | 0.188 | 0.1119 | 0.2 |
| 125 | 5.75 | 9.4 | 0.227 | 0.1298 | 0.3 |
| 126 | 5.85 | 9.4 | 0.307 | 0.1661 | 0.3 |

The heat capacity comes to 1.24 MJ/(m³ K), and the last column to 0.294 W/(m K). The mean mode moves at 0.15 km/s and has a width of 0.079 THz, against a mean spacing between branches of 5.96/126 = 0.047 THz. Weighted by the particle conductivity, the median speed is 1.13 km/s, the median lifetime 25 ps and the median mean free path 31 nm.

#### The conductivity

Conductivities are in W/(m K). x, y and z are the Cartesian axes in which the conventional cell's unit vectors are a = (1.000, 0.004, 0.001), b = (0.439, 0.898, 0.000), c = (0.043, 0.159, 0.986).

| T (K) | xx | yy | zz | yz | xz | xy | Mean as particles | Mean between branches | Mean in total | Width ÷ frequency, capped at 100%, mean by heat capacity |
| --- | --- | --- | --- | --- | --- | --- | --- | --- | --- | --- |
| 50 | 2.467 | 2.716 | 1.922 | 0.033 | 0.040 | 0.029 | 2.341 | 0.028 | 2.368 | 0.3% |
| 100 | 1.052 | 1.168 | 0.834 | 0.020 | 0.010 | 0.015 | 0.957 | 0.061 | 1.018 | 0.8% |
| 150 | 0.704 | 0.786 | 0.569 | 0.016 | 0.003 | 0.011 | 0.607 | 0.079 | 0.686 | 1.1% |
| 200 | 0.549 | 0.614 | 0.450 | 0.014 | 0.001 | 0.009 | 0.447 | 0.091 | 0.538 | 1.5% |
| 300 | 0.403 | 0.454 | 0.341 | 0.012 | −0.002 | 0.007 | 0.294 | 0.105 | 0.399 | 2.3% |
| 400 | 0.335 | 0.377 | 0.289 | 0.011 | −0.003 | 0.006 | 0.220 | 0.114 | 0.334 | 3.1% |
| 500 | 0.295 | 0.333 | 0.260 | 0.011 | −0.003 | 0.005 | 0.176 | 0.120 | 0.296 | 3.8% |
| 600 | 0.269 | 0.304 | 0.241 | 0.010 | −0.003 | 0.005 | 0.146 | 0.125 | 0.271 | 4.6% |
| 750 | 0.245 | 0.276 | 0.223 | 0.010 | −0.003 | 0.004 | 0.117 | 0.131 | 0.248 | 5.8% |
| 900 | 0.229 | 0.257 | 0.212 | 0.009 | −0.003 | 0.004 | 0.097 | 0.135 | 0.233 | 6.9% |

At 300 K the principal values are 0.339, 0.403 and 0.456, and the terms between branches give 26% of the mean. From 300 to 600 K the mean goes as T to the power −0.56, where particles with a classical heat capacity would give −1. The value at 50 K hangs on few modes, and is the least sure.

With the heat capacity C, the mean conductivity gives the diffusivity κ/C, which sets how fast a change of temperature spreads, and the effusivity √(κC), which sets how much heat a surface takes up.

| T (K) | κ (W/(m K)) | C (MJ/(m³ K)) | Diffusivity (mm²/s) | Effusivity (W √s/(m² K)) |
| --- | --- | --- | --- | --- |
| 100 | 1.02 | 1.05 | 0.965 | 1040 |
| 300 | 0.399 | 1.24 | 0.322 | 700 |
| 600 | 0.271 | 1.26 | 0.215 | 590 |

#### Which phonons carry it

| Frequency (THz) | Particle conductivity at 300 K (mW/(m K)) |
| --- | --- |
| 0.00 to 0.30 | 58.2 |
| 0.30 to 0.60 | 158.5 |
| 0.60 to 0.89 | 43.0 |
| 0.89 to 1.19 | 12.8 |
| 1.19 to 1.49 | 9.4 |
| 1.49 to 1.79 | 4.5 |
| 1.79 to 2.09 | 1.7 |
| 2.09 to 2.39 | 0.0 |
| 2.39 to 2.68 | 0.4 |
| 2.68 to 2.98 | 1.2 |
| 2.98 to 3.28 | 1.0 |
| 3.28 to 3.58 | 0.7 |
| 3.58 to 3.88 | 0.3 |
| 3.88 to 4.17 | 0.3 |
| 4.17 to 4.47 | 0.0 |
| 4.47 to 4.77 | 0.0 |
| 4.77 to 5.07 | 0.0 |
| 5.07 to 5.37 | 0.4 |
| 5.37 to 5.67 | 1.2 |
| 5.67 to 5.96 | 0.8 |

| Mean free path up to (nm) | Share of the particle conductivity |
| --- | --- |
| 0.24 | 0.7% |
| 0.48 | 2.1% |
| 0.96 | 3.9% |
| 1.9 | 8.1% |
| 3.9 | 14.5% |
| 7.7 | 18.9% |
| 15 | 29.2% |
| 31 | 50.2% |
| 62 | 71.0% |

Walls a distance L apart add a rate of about v/L to each mode. This is the mean conductivity with them, taking the terms between branches as unchanged, beside that of an isotopically pure crystal.

| T (K) | Large crystal | L = 10 nm | L = 30 nm | L = 100 nm | L = 1,000 nm | No isotopes |
| --- | --- | --- | --- | --- | --- | --- |
| 100 | 1.02 | 0.227 | 0.358 | 0.562 | 0.912 | 1.02 |
| 300 | 0.399 | 0.203 | 0.261 | 0.326 | 0.388 | 0.401 |
| 600 | 0.271 | 0.192 | 0.222 | 0.249 | 0.269 | 0.272 |

#### Convergence

At 300 K, as means over directions in W/(m K):

| Run | Wave vectors | Range of the constants (Å) | As particles | Between branches | Total |
| --- | --- | --- | --- | --- | --- |
| Main | 120 | 7.06 | 0.294 | 0.105 | 0.399 |
| Coarser mesh | 48 | 7.06 | 0.260 | 0.104 | 0.365 |
| Coarser mesh and shorter range | 48 | 5.80 | 0.232 | 0.106 | 0.338 |

The bar below also uses the test against r²SCAN+rVV10 that was made for the thermal expansion, in which the potential's harmonic forces were 1.02 times DFT's, and its anharmonic ones 1.03 times.

The runs' differences give an error bar on the mean at 300 K. Where the finer mesh gives more, what a mesh misses is taken to go as its spacing. The particle part goes as the harmonic constants to the power 3.5, over the square of the cubic ones, and the coherence roughly as the root of the harmonic ones. Scaling each set to match DFT's forces gives the last two rows.

| Source | Arithmetic | Change (W/(m K)) |
| --- | --- | --- |
| Mesh, carried on to an endless one | (0.399 − 0.365)/(∛(120/48) − 1) | 0.095 |
| Range of the constants | 0.338 − 0.365 | −0.027 |
| The potential against DFT, in the particle part | 0.294 × (1.03²/1.02^3.5 − 1) | −0.003 |
| The potential against DFT, in the coherence | 0.105 × (1/√1.02 − 1) | −0.001 |

The root of the sum of their squares is 0.099 W/(m K).

A finite mesh misses the longest sound waves, and relaxation times treat collisions that keep the crystal momentum as if they resisted the flow. Both tend to make the value too low, and leaving out four-phonon scattering and defects makes it too high.

### Ordering F1-615

The structure (42 atoms in the primitive cell) is at rest in the potential, and its harmonic constants come from a supercell of 210 atoms.

#### How anharmonic it is

Six supercells were drawn at each temperature from the harmonic phonons' own distribution of displacements, with zero-point motion and without modes under 0.3 THz. The measure is the rms of the force that the harmonic constants miss, over the rms of the whole force. Perturbation theory is taken here to be rough where that passes 0.4.

| T (K) | All atoms | Zn | Ag | Cu | Na | I |
| --- | --- | --- | --- | --- | --- | --- |
| 100 | 0.230 | 0.196 | 0.299 | 0.333 | 0.261 | 0.210 |
| 300 | 0.374 | 0.330 | 0.459 | 0.513 | 0.398 | 0.341 |
| 600 | 0.498 | 0.401 | 0.577 | 0.628 | 0.424 | 0.464 |

#### Third-order force constants

Each atom of the primitive cell was moved by ±0.03 Å along each axis, together with each atom within 6.97 Å of it, in a supercell of 126 atoms. That took 63,432 supercells. From the force F on a third atom, Φ = −[F(+,+) − F(+,−) − F(−,+) + F(−,−)]/(4h²), where h is the step. The constants were kept for the 36,162 ordered sets of three atoms, the first in the primitive cell, that all lie within that range of one another. They should not depend on the order of the three, and averaging over the orders changed them by 0.63%. They should also sum to zero over any one atom, since moving the whole crystal costs nothing. The cut-off breaks that rule slightly, and restoring it changed them by 0.54%.

#### Widths

A mode decays into two others, or merges with one, at a rate given by the golden rule, and its width is that rate over 2π. The sum runs over a mesh of 120 wave vectors, of which 62 are distinct, with tetrahedra for the conservation of energy. Natural isotopes add a width that doesn't depend on temperature. Widths here are full widths in THz, and a lifetime is τ = 1/(2π × width). These are the optical modes at Γ. The rule fails for a mode that is wider than its frequency, and overstates the isotopes' width in a flat branch. No separate long-range electric term is added to the phonons, so the splitting of longitudinal from transverse optical modes is missing at Γ and rough near it.

| Mode | THz | Width at 100 K | 300 K | 600 K | From isotopes | Lifetime at 300 K (ps) |
| --- | --- | --- | --- | --- | --- | --- |
| 4 | 0.73 | 0.0051 | 0.0166 | 0.0336 | 0.0000 | 9.56 |
| 5 | 0.76 | 0.0050 | 0.0166 | 0.0336 | 0.0000 | 9.55 |
| 6 | 0.79 | 0.0044 | 0.0144 | 0.0289 | 0.0000 | 11.1 |
| 7 | 0.81 | 0.0051 | 0.0166 | 0.0336 | 0.0000 | 9.55 |
| 8 | 0.82 | 0.0045 | 0.0146 | 0.0294 | 0.0000 | 10.9 |
| 9 | 0.85 | 0.0055 | 0.0184 | 0.0373 | 0.0000 | 8.61 |
| 10 | 0.88 | 0.0042 | 0.0136 | 0.0275 | 0.0000 | 11.7 |
| 11 | 0.90 | 0.0046 | 0.0150 | 0.0303 | 0.0001 | 10.5 |
| 12 | 0.92 | 0.0053 | 0.0172 | 0.0347 | 0.0001 | 9.21 |
| 13 | 0.94 | 0.0054 | 0.0174 | 0.0350 | 0.0001 | 9.12 |
| 14 | 0.97 | 0.0048 | 0.0154 | 0.0310 | 0.0001 | 10.3 |
| 15 | 0.97 | 0.0051 | 0.0164 | 0.0330 | 0.0000 | 9.71 |
| 16 | 1.02 | 0.0053 | 0.0170 | 0.0342 | 0.0001 | 9.35 |
| 17 | 1.03 | 0.0038 | 0.0123 | 0.0248 | 0.0001 | 12.9 |
| 18 | 1.05 | 0.0044 | 0.0142 | 0.0286 | 0.0001 | 11.2 |
| 19 | 1.06 | 0.0043 | 0.0142 | 0.0287 | 0.0001 | 11.2 |
| 20 | 1.10 | 0.0051 | 0.0163 | 0.0328 | 0.0000 | 9.72 |
| 21 | 1.14 | 0.0043 | 0.0139 | 0.0281 | 0.0001 | 11.4 |
| 22 | 1.15 | 0.0047 | 0.0154 | 0.0310 | 0.0001 | 10.3 |
| 23 | 1.19 | 0.0052 | 0.0169 | 0.0340 | 0.0001 | 9.41 |
| 24 | 1.22 | 0.0046 | 0.0151 | 0.0304 | 0.0001 | 10.5 |
| 25 | 1.24 | 0.0047 | 0.0151 | 0.0305 | 0.0001 | 10.4 |
| 26 | 1.25 | 0.0051 | 0.0166 | 0.0334 | 0.0001 | 9.56 |
| 27 | 1.30 | 0.0052 | 0.0170 | 0.0342 | 0.0001 | 9.32 |
| 28 | 1.30 | 0.0046 | 0.0151 | 0.0304 | 0.0001 | 10.5 |
| 29 | 1.33 | 0.0053 | 0.0172 | 0.0347 | 0.0001 | 9.20 |
| 30 | 1.38 | 0.0059 | 0.0191 | 0.0385 | 0.0001 | 8.29 |
| 31 | 1.40 | 0.0048 | 0.0156 | 0.0315 | 0.0001 | 10.2 |
| 32 | 1.42 | 0.0054 | 0.0175 | 0.0352 | 0.0001 | 9.05 |
| 33 | 1.45 | 0.0065 | 0.0207 | 0.0417 | 0.0001 | 7.63 |
| 34 | 1.49 | 0.0096 | 0.0304 | 0.0611 | 0.0002 | 5.22 |
| 35 | 1.52 | 0.0066 | 0.0212 | 0.0427 | 0.0001 | 7.48 |
| 36 | 1.53 | 0.0075 | 0.0239 | 0.0482 | 0.0001 | 6.63 |
| 37 | 1.54 | 0.0084 | 0.0267 | 0.0537 | 0.0003 | 5.90 |
| 38 | 1.56 | 0.0087 | 0.0278 | 0.0560 | 0.0001 | 5.69 |
| 39 | 1.59 | 0.0087 | 0.0276 | 0.0555 | 0.0002 | 5.72 |
| 40 | 1.62 | 0.0090 | 0.0289 | 0.0581 | 0.0002 | 5.47 |
| 41 | 1.63 | 0.0118 | 0.0375 | 0.0754 | 0.0002 | 4.22 |
| 42 | 1.67 | 0.0116 | 0.0374 | 0.0753 | 0.0002 | 4.23 |
| 43 | 1.70 | 0.0132 | 0.0421 | 0.0847 | 0.0003 | 3.76 |
| 44 | 1.71 | 0.0117 | 0.0373 | 0.0750 | 0.0002 | 4.25 |
| 45 | 1.73 | 0.0117 | 0.0375 | 0.0755 | 0.0001 | 4.23 |
| 46 | 1.77 | 0.0134 | 0.0424 | 0.0852 | 0.0002 | 3.73 |
| 47 | 1.78 | 0.0164 | 0.0523 | 0.1052 | 0.0004 | 3.02 |
| 48 | 1.81 | 0.0179 | 0.0570 | 0.1147 | 0.0003 | 2.78 |
| 49 | 1.85 | 0.0175 | 0.0551 | 0.1107 | 0.0005 | 2.87 |
| 50 | 1.85 | 0.0258 | 0.0804 | 0.1615 | 0.0003 | 1.97 |
| 51 | 1.87 | 0.0251 | 0.0790 | 0.1587 | 0.0003 | 2.01 |
| 52 | 1.92 | 0.0220 | 0.0689 | 0.1384 | 0.0001 | 2.31 |
| 53 | 1.94 | 0.0180 | 0.0565 | 0.1135 | 0.0003 | 2.81 |
| 54 | 1.96 | 0.0193 | 0.0606 | 0.1217 | 0.0002 | 2.62 |
| 55 | 2.38 | 0.0656 | 0.1997 | 0.4001 | 0.0000 | 0.797 |
| 56 | 2.51 | 0.0535 | 0.1649 | 0.3306 | 0.0000 | 0.965 |
| 57 | 2.70 | 0.0455 | 0.1407 | 0.2822 | 0.0000 | 1.13 |
| 58 | 2.73 | 0.0548 | 0.1691 | 0.3391 | 0.0000 | 0.941 |
| 59 | 2.82 | 0.0452 | 0.1400 | 0.2809 | 0.0000 | 1.14 |
| 60 | 2.86 | 0.0462 | 0.1437 | 0.2884 | 0.0000 | 1.11 |
| 61 | 2.91 | 0.0390 | 0.1204 | 0.2416 | 0.0001 | 1.32 |
| 62 | 2.96 | 0.0365 | 0.1126 | 0.2260 | 0.0000 | 1.41 |
| 63 | 3.02 | 0.0345 | 0.1063 | 0.2131 | 0.0001 | 1.50 |
| 64 | 3.05 | 0.0343 | 0.1053 | 0.2112 | 0.0002 | 1.51 |
| 65 | 3.09 | 0.0277 | 0.0847 | 0.1698 | 0.0001 | 1.88 |
| 66 | 3.14 | 0.0411 | 0.1250 | 0.2503 | 0.0003 | 1.27 |
| 67 | 3.17 | 0.0477 | 0.1461 | 0.2927 | 0.0002 | 1.09 |
| 68 | 3.19 | 0.0399 | 0.1218 | 0.2440 | 0.0006 | 1.30 |
| 69 | 3.23 | 0.0350 | 0.1063 | 0.2130 | 0.0003 | 1.49 |
| 70 | 3.27 | 0.0278 | 0.0834 | 0.1669 | 0.0005 | 1.90 |
| 71 | 3.30 | 0.0283 | 0.0842 | 0.1683 | 0.0017 | 1.85 |
| 72 | 3.32 | 0.0361 | 0.1081 | 0.2162 | 0.0006 | 1.46 |
| 73 | 3.35 | 0.0260 | 0.0775 | 0.1550 | 0.0004 | 2.04 |
| 74 | 3.42 | 0.0304 | 0.0905 | 0.1809 | 0.0006 | 1.75 |
| 75 | 3.42 | 0.0302 | 0.0891 | 0.1779 | 0.0002 | 1.78 |
| 76 | 3.44 | 0.0326 | 0.0961 | 0.1919 | 0.0005 | 1.65 |
| 77 | 3.49 | 0.0357 | 0.1046 | 0.2088 | 0.0007 | 1.51 |
| 78 | 3.54 | 0.0491 | 0.1445 | 0.2885 | 0.0001 | 1.10 |
| 79 | 3.56 | 0.0309 | 0.0902 | 0.1800 | 0.0036 | 1.70 |
| 80 | 3.59 | 0.0378 | 0.1103 | 0.2200 | 0.0001 | 1.44 |
| 81 | 3.61 | 0.0354 | 0.1037 | 0.2070 | 0.0025 | 1.50 |
| 82 | 3.66 | 0.0434 | 0.1255 | 0.2500 | 0.0022 | 1.25 |
| 83 | 3.67 | 0.0369 | 0.1071 | 0.2136 | 0.0019 | 1.46 |
| 84 | 3.69 | 0.0268 | 0.0782 | 0.1561 | 0.0070 | 1.87 |
| 85 | 3.70 | 0.0244 | 0.0711 | 0.1419 | 0.0022 | 2.17 |
| 86 | 3.75 | 0.0288 | 0.0846 | 0.1689 | 0.0026 | 1.82 |
| 87 | 3.78 | 0.0363 | 0.1060 | 0.2116 | 0.0012 | 1.48 |
| 88 | 3.81 | 0.0399 | 0.1158 | 0.2308 | 0.0035 | 1.33 |
| 89 | 3.83 | 0.0345 | 0.1002 | 0.1997 | 0.0018 | 1.56 |
| 90 | 3.84 | 0.0252 | 0.0732 | 0.1461 | 0.0028 | 2.09 |
| 91 | 3.87 | 0.0255 | 0.0748 | 0.1493 | 0.0021 | 2.07 |
| 92 | 3.88 | 0.0244 | 0.0719 | 0.1436 | 0.0000 | 2.21 |
| 93 | 3.90 | 0.0277 | 0.0804 | 0.1602 | 0.0059 | 1.85 |
| 94 | 3.93 | 0.0480 | 0.1400 | 0.2794 | 0.0027 | 1.11 |
| 95 | 3.95 | 0.0228 | 0.0686 | 0.1372 | 0.0056 | 2.14 |
| 96 | 3.97 | 0.0347 | 0.1017 | 0.2030 | 0.0026 | 1.53 |
| 97 | 4.00 | 0.0266 | 0.0785 | 0.1567 | 0.0012 | 2.00 |
| 98 | 4.04 | 0.0352 | 0.1022 | 0.2038 | 0.0258 | 1.24 |
| 99 | 4.10 | 0.0362 | 0.1056 | 0.2106 | 0.0015 | 1.49 |
| 100 | 4.11 | 0.0326 | 0.0953 | 0.1901 | 0.0046 | 1.59 |
| 101 | 4.19 | 0.0300 | 0.0871 | 0.1737 | 0.0163 | 1.54 |
| 102 | 4.21 | 0.0313 | 0.0901 | 0.1795 | 0.0520 | 1.12 |
| 103 | 4.25 | 0.0395 | 0.1138 | 0.2268 | 0.0243 | 1.15 |
| 104 | 4.27 | 0.0340 | 0.0982 | 0.1957 | 0.1824 | 0.567 |
| 105 | 4.34 | 0.0709 | 0.2029 | 0.4040 | 0.1056 | 0.516 |
| 106 | 5.05 | 0.0200 | 0.0590 | 0.1178 | 0.2036 | 0.606 |
| 107 | 5.08 | 0.0362 | 0.1100 | 0.2204 | 0.0058 | 1.37 |
| 108 | 5.14 | 0.0169 | 0.0489 | 0.0974 | 0.3452 | 0.404 |
| 109 | 5.18 | 0.0172 | 0.0495 | 0.0986 | 0.0800 | 1.23 |
| 110 | 5.19 | 0.0265 | 0.0791 | 0.1583 | 0.0065 | 1.86 |
| 111 | 5.25 | 0.0153 | 0.0433 | 0.0860 | 0.0027 | 3.46 |
| 112 | 5.27 | 0.0162 | 0.0460 | 0.0915 | 0.0962 | 1.12 |
| 113 | 5.28 | 0.0138 | 0.0390 | 0.0774 | 0.0349 | 2.16 |
| 114 | 5.33 | 0.0126 | 0.0353 | 0.0702 | 0.0753 | 1.44 |
| 115 | 5.36 | 0.0137 | 0.0383 | 0.0759 | 0.0398 | 2.04 |
| 116 | 5.38 | 0.0149 | 0.0424 | 0.0843 | 0.0297 | 2.21 |
| 117 | 5.41 | 0.0159 | 0.0453 | 0.0901 | 0.0053 | 3.15 |
| 118 | 5.47 | 0.0132 | 0.0363 | 0.0720 | 0.1257 | 0.982 |
| 119 | 5.50 | 0.0117 | 0.0323 | 0.0641 | 0.0548 | 1.83 |
| 120 | 5.51 | 0.0147 | 0.0411 | 0.0815 | 0.0398 | 1.97 |
| 121 | 5.56 | 0.0141 | 0.0388 | 0.0769 | 0.0428 | 1.95 |
| 122 | 5.60 | 0.0141 | 0.0389 | 0.0771 | 0.0432 | 1.94 |
| 123 | 5.64 | 0.0229 | 0.0642 | 0.1274 | 0.0340 | 1.62 |
| 124 | 5.68 | 0.0202 | 0.0558 | 0.1106 | 0.0615 | 1.36 |
| 125 | 5.75 | 0.0256 | 0.0718 | 0.1427 | 0.0664 | 1.15 |
| 126 | 5.78 | 0.0414 | 0.1162 | 0.2308 | 0.0180 | 1.19 |

Over the whole mesh at 300 K, with the branches numbered by frequency and the means weighted by heat capacity:

| Branch | Mean THz | Heat capacity (kJ/(m³ K)) | Mean speed (km/s) | Mean width (THz) | Particle conductivity (mW/(m K)) |
| --- | --- | --- | --- | --- | --- |
| 1 | 0.46 | 10.0 | 0.851 | 0.0078 | 84.3 |
| 2 | 0.51 | 10.0 | 0.862 | 0.0082 | 87.4 |
| 3 | 0.63 | 10.0 | 0.689 | 0.0110 | 61.6 |
| 4 | 0.69 | 10.1 | 0.382 | 0.0130 | 10.2 |
| 5 | 0.74 | 10.1 | 0.305 | 0.0141 | 5.0 |
| 6 | 0.77 | 10.1 | 0.229 | 0.0144 | 2.7 |
| 7 | 0.80 | 10.1 | 0.185 | 0.0150 | 1.6 |
| 8 | 0.83 | 10.1 | 0.187 | 0.0153 | 1.5 |
| 9 | 0.85 | 10.1 | 0.176 | 0.0153 | 1.8 |
| 10 | 0.87 | 10.1 | 0.173 | 0.0148 | 1.3 |
| 11 | 0.90 | 10.1 | 0.154 | 0.0153 | 1.1 |
| 12 | 0.92 | 10.1 | 0.160 | 0.0159 | 1.1 |
| 13 | 0.94 | 10.1 | 0.161 | 0.0160 | 1.1 |
| 14 | 0.96 | 10.1 | 0.147 | 0.0157 | 0.9 |
| 15 | 0.99 | 10.1 | 0.145 | 0.0152 | 0.9 |
| 16 | 1.01 | 10.1 | 0.136 | 0.0150 | 0.9 |
| 17 | 1.03 | 10.1 | 0.122 | 0.0148 | 0.7 |
| 18 | 1.05 | 10.1 | 0.128 | 0.0148 | 0.7 |
| 19 | 1.07 | 10.1 | 0.132 | 0.0156 | 0.8 |
| 20 | 1.09 | 10.1 | 0.142 | 0.0150 | 0.9 |
| 21 | 1.12 | 10.1 | 0.142 | 0.0146 | 1.0 |
| 22 | 1.14 | 10.1 | 0.166 | 0.0147 | 1.2 |
| 23 | 1.17 | 10.1 | 0.166 | 0.0157 | 1.2 |
| 24 | 1.20 | 10.1 | 0.158 | 0.0165 | 1.0 |
| 25 | 1.23 | 10.1 | 0.159 | 0.0151 | 1.1 |
| 26 | 1.25 | 10.1 | 0.161 | 0.0162 | 1.1 |
| 27 | 1.28 | 10.1 | 0.138 | 0.0173 | 0.8 |
| 28 | 1.30 | 10.1 | 0.143 | 0.0165 | 0.9 |
| 29 | 1.32 | 10.0 | 0.153 | 0.0165 | 0.9 |
| 30 | 1.35 | 10.0 | 0.144 | 0.0172 | 0.8 |
| 31 | 1.38 | 10.0 | 0.140 | 0.0173 | 0.7 |
| 32 | 1.41 | 10.0 | 0.124 | 0.0189 | 0.5 |
| 33 | 1.43 | 10.0 | 0.131 | 0.0222 | 0.5 |
| 34 | 1.46 | 10.0 | 0.127 | 0.0222 | 0.5 |
| 35 | 1.48 | 10.0 | 0.136 | 0.0226 | 0.6 |
| 36 | 1.51 | 10.0 | 0.143 | 0.0242 | 0.6 |
| 37 | 1.54 | 10.0 | 0.149 | 0.0260 | 0.5 |
| 38 | 1.56 | 10.0 | 0.146 | 0.0283 | 0.5 |
| 39 | 1.58 | 10.0 | 0.155 | 0.0302 | 0.5 |
| 40 | 1.61 | 10.0 | 0.150 | 0.0325 | 0.5 |
| 41 | 1.63 | 10.0 | 0.150 | 0.0360 | 0.4 |
| 42 | 1.66 | 10.0 | 0.158 | 0.0378 | 0.4 |
| 43 | 1.68 | 10.0 | 0.163 | 0.0419 | 0.4 |
| 44 | 1.70 | 10.0 | 0.165 | 0.0435 | 0.4 |
| 45 | 1.74 | 10.0 | 0.146 | 0.0499 | 0.3 |
| 46 | 1.76 | 10.0 | 0.137 | 0.0514 | 0.2 |
| 47 | 1.78 | 10.0 | 0.129 | 0.0513 | 0.2 |
| 48 | 1.80 | 10.0 | 0.134 | 0.0595 | 0.2 |
| 49 | 1.83 | 10.0 | 0.118 | 0.0588 | 0.2 |
| 50 | 1.85 | 10.0 | 0.126 | 0.0579 | 0.2 |
| 51 | 1.88 | 10.0 | 0.167 | 0.0600 | 0.3 |
| 52 | 1.90 | 10.0 | 0.168 | 0.0575 | 0.3 |
| 53 | 1.95 | 10.0 | 0.181 | 0.0645 | 0.3 |
| 54 | 2.00 | 10.0 | 0.172 | 0.0665 | 0.3 |
| 55 | 2.37 | 10.0 | 0.097 | 0.1850 | 0.0 |
| 56 | 2.55 | 9.9 | 0.156 | 0.1727 | 0.1 |
| 57 | 2.63 | 9.9 | 0.268 | 0.1585 | 0.3 |
| 58 | 2.71 | 9.9 | 0.293 | 0.1525 | 0.4 |
| 59 | 2.77 | 9.9 | 0.275 | 0.1453 | 0.3 |
| 60 | 2.85 | 9.9 | 0.275 | 0.1393 | 0.4 |
| 61 | 2.92 | 9.9 | 0.205 | 0.1223 | 0.2 |
| 62 | 2.98 | 9.9 | 0.153 | 0.1188 | 0.1 |
| 63 | 3.02 | 9.9 | 0.151 | 0.1059 | 0.1 |
| 64 | 3.06 | 9.9 | 0.156 | 0.1017 | 0.2 |
| 65 | 3.10 | 9.9 | 0.200 | 0.1011 | 0.3 |
| 66 | 3.14 | 9.9 | 0.164 | 0.1072 | 0.2 |
| 67 | 3.19 | 9.9 | 0.146 | 0.1229 | 0.1 |
| 68 | 3.23 | 9.9 | 0.123 | 0.1087 | 0.1 |
| 69 | 3.26 | 9.9 | 0.120 | 0.1120 | 0.1 |
| 70 | 3.29 | 9.9 | 0.094 | 0.1011 | 0.1 |
| 71 | 3.31 | 9.9 | 0.089 | 0.0980 | 0.0 |
| 72 | 3.34 | 9.8 | 0.095 | 0.0946 | 0.1 |
| 73 | 3.36 | 9.8 | 0.105 | 0.0887 | 0.1 |
| 74 | 3.41 | 9.8 | 0.118 | 0.0944 | 0.1 |
| 75 | 3.44 | 9.8 | 0.078 | 0.0966 | 0.0 |
| 76 | 3.47 | 9.8 | 0.100 | 0.0945 | 0.1 |
| 77 | 3.50 | 9.8 | 0.084 | 0.0997 | 0.0 |
| 78 | 3.53 | 9.8 | 0.087 | 0.1050 | 0.0 |
| 79 | 3.56 | 9.8 | 0.058 | 0.1077 | 0.0 |
| 80 | 3.58 | 9.8 | 0.059 | 0.1125 | 0.0 |
| 81 | 3.61 | 9.8 | 0.070 | 0.1088 | 0.0 |
| 82 | 3.65 | 9.8 | 0.070 | 0.1071 | 0.0 |
| 83 | 3.67 | 9.8 | 0.056 | 0.1011 | 0.0 |
| 84 | 3.70 | 9.8 | 0.047 | 0.0871 | 0.0 |
| 85 | 3.73 | 9.8 | 0.106 | 0.0887 | 0.1 |
| 86 | 3.76 | 9.8 | 0.080 | 0.0904 | 0.0 |
| 87 | 3.79 | 9.8 | 0.067 | 0.0961 | 0.0 |
| 88 | 3.81 | 9.8 | 0.062 | 0.1073 | 0.0 |
| 89 | 3.83 | 9.8 | 0.055 | 0.1059 | 0.0 |
| 90 | 3.85 | 9.8 | 0.059 | 0.1076 | 0.0 |
| 91 | 3.86 | 9.8 | 0.057 | 0.0937 | 0.0 |
| 92 | 3.89 | 9.8 | 0.049 | 0.0990 | 0.0 |
| 93 | 3.91 | 9.8 | 0.069 | 0.0918 | 0.0 |
| 94 | 3.93 | 9.8 | 0.093 | 0.1093 | 0.1 |
| 95 | 3.95 | 9.8 | 0.055 | 0.0961 | 0.0 |
| 96 | 3.97 | 9.8 | 0.060 | 0.1094 | 0.0 |
| 97 | 4.00 | 9.7 | 0.039 | 0.0948 | 0.0 |
| 98 | 4.04 | 9.7 | 0.045 | 0.0964 | 0.0 |
| 99 | 4.09 | 9.7 | 0.062 | 0.1081 | 0.0 |
| 100 | 4.12 | 9.7 | 0.078 | 0.1135 | 0.0 |
| 101 | 4.19 | 9.7 | 0.044 | 0.1149 | 0.0 |
| 102 | 4.21 | 9.7 | 0.031 | 0.1344 | 0.0 |
| 103 | 4.26 | 9.7 | 0.065 | 0.1427 | 0.0 |
| 104 | 4.28 | 9.7 | 0.026 | 0.1883 | 0.0 |
| 105 | 4.34 | 9.7 | 0.029 | 0.2983 | 0.0 |
| 106 | 5.06 | 9.6 | 0.064 | 0.1725 | 0.0 |
| 107 | 5.09 | 9.5 | 0.072 | 0.1378 | 0.0 |
| 108 | 5.14 | 9.5 | 0.049 | 0.2449 | 0.0 |
| 109 | 5.18 | 9.5 | 0.058 | 0.1226 | 0.0 |
| 110 | 5.21 | 9.5 | 0.087 | 0.0943 | 0.1 |
| 111 | 5.23 | 9.5 | 0.087 | 0.0908 | 0.1 |
| 112 | 5.27 | 9.5 | 0.080 | 0.1028 | 0.0 |
| 113 | 5.29 | 9.5 | 0.108 | 0.0761 | 0.1 |
| 114 | 5.33 | 9.5 | 0.095 | 0.0934 | 0.1 |
| 115 | 5.37 | 9.5 | 0.096 | 0.0778 | 0.1 |
| 116 | 5.40 | 9.5 | 0.087 | 0.0812 | 0.1 |
| 117 | 5.45 | 9.5 | 0.113 | 0.0628 | 0.1 |
| 118 | 5.48 | 9.5 | 0.074 | 0.1004 | 0.0 |
| 119 | 5.50 | 9.5 | 0.094 | 0.0785 | 0.1 |
| 120 | 5.53 | 9.5 | 0.112 | 0.0721 | 0.1 |
| 121 | 5.57 | 9.4 | 0.118 | 0.0907 | 0.1 |
| 122 | 5.62 | 9.4 | 0.130 | 0.0920 | 0.1 |
| 123 | 5.66 | 9.4 | 0.147 | 0.0915 | 0.1 |
| 124 | 5.71 | 9.4 | 0.191 | 0.1023 | 0.2 |
| 125 | 5.77 | 9.4 | 0.207 | 0.1203 | 0.2 |
| 126 | 5.86 | 9.4 | 0.309 | 0.1451 | 0.4 |

The heat capacity comes to 1.24 MJ/(m³ K), and the last column to 0.292 W/(m K). The mean mode moves at 0.14 km/s and has a width of 0.076 THz, against a mean spacing between branches of 5.96/126 = 0.047 THz. Weighted by the particle conductivity, the median speed is 1.13 km/s, the median lifetime 25 ps and the median mean free path 31 nm.

#### The conductivity

Conductivities are in W/(m K). x, y and z are the Cartesian axes in which the conventional cell's unit vectors are a = (1.000, 0.001, 0.000), b = (0.438, 0.899, −0.004), c = (0.042, 0.156, 0.987).

| T (K) | xx | yy | zz | yz | xz | xy | Mean as particles | Mean between branches | Mean in total | Width ÷ frequency, capped at 100%, mean by heat capacity |
| --- | --- | --- | --- | --- | --- | --- | --- | --- | --- | --- |
| 50 | 2.431 | 2.603 | 2.034 | 0.084 | −0.007 | −0.087 | 2.329 | 0.027 | 2.356 | 0.3% |
| 100 | 1.035 | 1.121 | 0.880 | 0.043 | −0.009 | −0.031 | 0.952 | 0.060 | 1.012 | 0.8% |
| 150 | 0.692 | 0.755 | 0.597 | 0.033 | −0.008 | −0.018 | 0.603 | 0.078 | 0.682 | 1.1% |
| 200 | 0.539 | 0.592 | 0.471 | 0.028 | −0.008 | −0.011 | 0.444 | 0.090 | 0.534 | 1.5% |
| 300 | 0.397 | 0.439 | 0.354 | 0.023 | −0.007 | −0.006 | 0.292 | 0.104 | 0.396 | 2.3% |
| 400 | 0.329 | 0.366 | 0.299 | 0.020 | −0.007 | −0.003 | 0.218 | 0.113 | 0.331 | 3.1% |
| 500 | 0.290 | 0.324 | 0.268 | 0.018 | −0.007 | −0.002 | 0.174 | 0.120 | 0.294 | 3.8% |
| 600 | 0.265 | 0.297 | 0.247 | 0.017 | −0.007 | −0.001 | 0.145 | 0.125 | 0.270 | 4.6% |
| 750 | 0.241 | 0.270 | 0.228 | 0.016 | −0.006 | 0.000 | 0.116 | 0.130 | 0.246 | 5.7% |
| 900 | 0.226 | 0.253 | 0.216 | 0.015 | −0.006 | 0.000 | 0.097 | 0.135 | 0.232 | 6.9% |

At 300 K the principal values are 0.347, 0.396 and 0.445, and the terms between branches give 26% of the mean. From 300 to 600 K the mean goes as T to the power −0.56, where particles with a classical heat capacity would give −1. The value at 50 K hangs on few modes, and is the least sure.

With the heat capacity C, the mean conductivity gives the diffusivity κ/C, which sets how fast a change of temperature spreads, and the effusivity √(κC), which sets how much heat a surface takes up.

| T (K) | κ (W/(m K)) | C (MJ/(m³ K)) | Diffusivity (mm²/s) | Effusivity (W √s/(m² K)) |
| --- | --- | --- | --- | --- |
| 100 | 1.01 | 1.06 | 0.958 | 1030 |
| 300 | 0.396 | 1.24 | 0.319 | 700 |
| 600 | 0.270 | 1.26 | 0.214 | 580 |

#### Which phonons carry it

| Frequency (THz) | Particle conductivity at 300 K (mW/(m K)) |
| --- | --- |
| 0.00 to 0.30 | 65.2 |
| 0.30 to 0.60 | 151.7 |
| 0.60 to 0.90 | 41.1 |
| 0.90 to 1.19 | 12.4 |
| 1.19 to 1.49 | 9.0 |
| 1.49 to 1.79 | 5.0 |
| 1.79 to 2.09 | 1.8 |
| 2.09 to 2.39 | 0.0 |
| 2.39 to 2.69 | 0.4 |
| 2.69 to 2.99 | 1.3 |
| 2.99 to 3.28 | 1.1 |
| 3.28 to 3.58 | 0.6 |
| 3.58 to 3.88 | 0.3 |
| 3.88 to 4.18 | 0.2 |
| 4.18 to 4.48 | 0.0 |
| 4.48 to 4.78 | 0.0 |
| 4.78 to 5.08 | 0.0 |
| 5.08 to 5.37 | 0.4 |
| 5.37 to 5.67 | 0.8 |
| 5.67 to 5.97 | 0.8 |

| Mean free path up to (nm) | Share of the particle conductivity |
| --- | --- |
| 0.24 | 0.7% |
| 0.48 | 2.1% |
| 0.96 | 3.9% |
| 1.9 | 8.4% |
| 3.9 | 13.9% |
| 7.7 | 19.4% |
| 15 | 28.6% |
| 31 | 47.9% |
| 62 | 70.7% |

Walls a distance L apart add a rate of about v/L to each mode. This is the mean conductivity with them, taking the terms between branches as unchanged, beside that of an isotopically pure crystal.

| T (K) | Large crystal | L = 10 nm | L = 30 nm | L = 100 nm | L = 1,000 nm | No isotopes |
| --- | --- | --- | --- | --- | --- | --- |
| 100 | 1.01 | 0.224 | 0.355 | 0.557 | 0.906 | 1.02 |
| 300 | 0.396 | 0.202 | 0.259 | 0.323 | 0.385 | 0.398 |
| 600 | 0.270 | 0.191 | 0.221 | 0.248 | 0.267 | 0.270 |

#### Convergence

At 300 K, as means over directions in W/(m K):

| Run | Wave vectors | Range of the constants (Å) | As particles | Between branches | Total |
| --- | --- | --- | --- | --- | --- |
| Main | 120 | 6.97 | 0.292 | 0.104 | 0.396 |
| Coarser mesh | 48 | 6.97 | 0.269 | 0.103 | 0.372 |
| Coarser mesh and shorter range | 48 | 5.65 | 0.240 | 0.105 | 0.345 |

The bar below also uses the test against r²SCAN+rVV10 that was made for the thermal expansion, in which the potential's harmonic forces were 1.03 times DFT's, and its anharmonic ones 1.04 times.

The runs' differences give an error bar on the mean at 300 K. Where the finer mesh gives more, what a mesh misses is taken to go as its spacing. The particle part goes as the harmonic constants to the power 3.5, over the square of the cubic ones, and the coherence roughly as the root of the harmonic ones. Scaling each set to match DFT's forces gives the last two rows.

| Source | Arithmetic | Change (W/(m K)) |
| --- | --- | --- |
| Mesh, carried on to an endless one | (0.396 − 0.372)/(∛(120/48) − 1) | 0.067 |
| Range of the constants | 0.345 − 0.372 | −0.027 |
| The potential against DFT, in the particle part | 0.292 × (1.04²/1.03^3.5 − 1) | −0.007 |
| The potential against DFT, in the coherence | 0.104 × (1/√1.03 − 1) | −0.002 |

The root of the sum of their squares is 0.073 W/(m K).

A finite mesh misses the longest sound waves, and relaxation times treat collisions that keep the crystal momentum as if they resisted the flow. Both tend to make the value too low, and leaving out four-phonon scattering and defects makes it too high.

### Ordering F1-1

The structure (42 atoms in the primitive cell) is at rest in the potential, and its harmonic constants come from a supercell of 210 atoms.

#### How anharmonic it is

Six supercells were drawn at each temperature from the harmonic phonons' own distribution of displacements, with zero-point motion and without modes under 0.3 THz. The measure is the rms of the force that the harmonic constants miss, over the rms of the whole force. Perturbation theory is taken here to be rough where that passes 0.4.

| T (K) | All atoms | Na | Cu | Zn | Ag | I |
| --- | --- | --- | --- | --- | --- | --- |
| 100 | 0.221 | 0.246 | 0.285 | 0.202 | 0.313 | 0.201 |
| 300 | 0.378 | 0.401 | 0.501 | 0.306 | 0.471 | 0.351 |
| 600 | 0.497 | 0.444 | 0.625 | 0.403 | 0.637 | 0.463 |

#### Third-order force constants

Each atom of the primitive cell was moved by ±0.03 Å along each axis, together with each atom within 6.95 Å of it, in a supercell of 126 atoms. That took 62,928 supercells. From the force F on a third atom, Φ = −[F(+,+) − F(+,−) − F(−,+) + F(−,−)]/(4h²), where h is the step. The constants were kept for the 35,460 ordered sets of three atoms, the first in the primitive cell, that all lie within that range of one another. They should not depend on the order of the three, and averaging over the orders changed them by 0.62%. They should also sum to zero over any one atom, since moving the whole crystal costs nothing. The cut-off breaks that rule slightly, and restoring it changed them by 0.55%.

#### Widths

A mode decays into two others, or merges with one, at a rate given by the golden rule, and its width is that rate over 2π. The sum runs over a mesh of 120 wave vectors, of which 62 are distinct, with tetrahedra for the conservation of energy. Natural isotopes add a width that doesn't depend on temperature. Widths here are full widths in THz, and a lifetime is τ = 1/(2π × width). These are the optical modes at Γ. The rule fails for a mode that is wider than its frequency, and overstates the isotopes' width in a flat branch. No separate long-range electric term is added to the phonons, so the splitting of longitudinal from transverse optical modes is missing at Γ and rough near it.

| Mode | THz | Width at 100 K | 300 K | 600 K | From isotopes | Lifetime at 300 K (ps) |
| --- | --- | --- | --- | --- | --- | --- |
| 4 | 0.72 | 0.0049 | 0.0162 | 0.0328 | 0.0000 | 9.79 |
| 5 | 0.76 | 0.0044 | 0.0145 | 0.0292 | 0.0000 | 11.0 |
| 6 | 0.79 | 0.0049 | 0.0160 | 0.0323 | 0.0000 | 9.93 |
| 7 | 0.81 | 0.0044 | 0.0151 | 0.0307 | 0.0000 | 10.5 |
| 8 | 0.82 | 0.0038 | 0.0124 | 0.0251 | 0.0000 | 12.8 |
| 9 | 0.87 | 0.0047 | 0.0156 | 0.0316 | 0.0000 | 10.2 |
| 10 | 0.89 | 0.0042 | 0.0138 | 0.0279 | 0.0000 | 11.5 |
| 11 | 0.90 | 0.0053 | 0.0173 | 0.0349 | 0.0000 | 9.18 |
| 12 | 0.91 | 0.0042 | 0.0137 | 0.0276 | 0.0000 | 11.6 |
| 13 | 0.93 | 0.0045 | 0.0145 | 0.0292 | 0.0000 | 11.0 |
| 14 | 0.95 | 0.0041 | 0.0134 | 0.0270 | 0.0001 | 11.8 |
| 15 | 1.02 | 0.0047 | 0.0153 | 0.0309 | 0.0001 | 10.4 |
| 16 | 1.02 | 0.0043 | 0.0141 | 0.0285 | 0.0001 | 11.2 |
| 17 | 1.03 | 0.0052 | 0.0169 | 0.0341 | 0.0001 | 9.37 |
| 18 | 1.07 | 0.0038 | 0.0127 | 0.0256 | 0.0001 | 12.5 |
| 19 | 1.08 | 0.0044 | 0.0145 | 0.0293 | 0.0001 | 10.9 |
| 20 | 1.12 | 0.0038 | 0.0124 | 0.0249 | 0.0001 | 12.8 |
| 21 | 1.12 | 0.0042 | 0.0138 | 0.0279 | 0.0001 | 11.5 |
| 22 | 1.14 | 0.0040 | 0.0133 | 0.0269 | 0.0001 | 11.9 |
| 23 | 1.14 | 0.0034 | 0.0112 | 0.0226 | 0.0001 | 14.1 |
| 24 | 1.18 | 0.0049 | 0.0160 | 0.0322 | 0.0000 | 9.93 |
| 25 | 1.20 | 0.0048 | 0.0156 | 0.0315 | 0.0001 | 10.1 |
| 26 | 1.21 | 0.0042 | 0.0139 | 0.0280 | 0.0001 | 11.4 |
| 27 | 1.22 | 0.0052 | 0.0173 | 0.0350 | 0.0001 | 9.16 |
| 28 | 1.25 | 0.0042 | 0.0137 | 0.0276 | 0.0001 | 11.5 |
| 29 | 1.28 | 0.0050 | 0.0161 | 0.0325 | 0.0001 | 9.82 |
| 30 | 1.29 | 0.0055 | 0.0176 | 0.0355 | 0.0001 | 9.00 |
| 31 | 1.36 | 0.0051 | 0.0167 | 0.0336 | 0.0001 | 9.50 |
| 32 | 1.38 | 0.0052 | 0.0171 | 0.0344 | 0.0001 | 9.29 |
| 33 | 1.40 | 0.0049 | 0.0161 | 0.0325 | 0.0001 | 9.80 |
| 34 | 1.42 | 0.0062 | 0.0200 | 0.0404 | 0.0001 | 7.90 |
| 35 | 1.44 | 0.0053 | 0.0172 | 0.0346 | 0.0000 | 9.25 |
| 36 | 1.49 | 0.0080 | 0.0256 | 0.0515 | 0.0000 | 6.21 |
| 37 | 1.52 | 0.0079 | 0.0251 | 0.0505 | 0.0002 | 6.30 |
| 38 | 1.56 | 0.0089 | 0.0284 | 0.0571 | 0.0002 | 5.57 |
| 39 | 1.57 | 0.0098 | 0.0313 | 0.0629 | 0.0003 | 5.05 |
| 40 | 1.59 | 0.0089 | 0.0285 | 0.0574 | 0.0003 | 5.53 |
| 41 | 1.61 | 0.0084 | 0.0269 | 0.0541 | 0.0002 | 5.88 |
| 42 | 1.66 | 0.0100 | 0.0321 | 0.0646 | 0.0001 | 4.94 |
| 43 | 1.68 | 0.0118 | 0.0377 | 0.0759 | 0.0001 | 4.21 |
| 44 | 1.70 | 0.0115 | 0.0367 | 0.0737 | 0.0001 | 4.32 |
| 45 | 1.72 | 0.0136 | 0.0433 | 0.0871 | 0.0002 | 3.66 |
| 46 | 1.73 | 0.0135 | 0.0430 | 0.0865 | 0.0002 | 3.68 |
| 47 | 1.74 | 0.0146 | 0.0460 | 0.0925 | 0.0002 | 3.44 |
| 48 | 1.78 | 0.0145 | 0.0463 | 0.0931 | 0.0003 | 3.42 |
| 49 | 1.80 | 0.0176 | 0.0550 | 0.1106 | 0.0004 | 2.87 |
| 50 | 1.84 | 0.0164 | 0.0523 | 0.1051 | 0.0006 | 3.01 |
| 51 | 1.86 | 0.0265 | 0.0842 | 0.1694 | 0.0001 | 1.89 |
| 52 | 1.88 | 0.0161 | 0.0507 | 0.1018 | 0.0003 | 3.12 |
| 53 | 1.94 | 0.0178 | 0.0553 | 0.1110 | 0.0002 | 2.87 |
| 54 | 1.96 | 0.0193 | 0.0602 | 0.1207 | 0.0002 | 2.64 |
| 55 | 2.32 | 0.0550 | 0.1676 | 0.3358 | 0.0000 | 0.949 |
| 56 | 2.47 | 0.0625 | 0.1916 | 0.3841 | 0.0000 | 0.831 |
| 57 | 2.65 | 0.0424 | 0.1312 | 0.2634 | 0.0000 | 1.21 |
| 58 | 2.72 | 0.0404 | 0.1247 | 0.2502 | 0.0000 | 1.28 |
| 59 | 2.81 | 0.0380 | 0.1176 | 0.2360 | 0.0000 | 1.35 |
| 60 | 2.83 | 0.0338 | 0.1042 | 0.2089 | 0.0000 | 1.53 |
| 61 | 2.94 | 0.0313 | 0.0959 | 0.1922 | 0.0001 | 1.66 |
| 62 | 2.95 | 0.0328 | 0.1000 | 0.2005 | 0.0000 | 1.59 |
| 63 | 2.99 | 0.0382 | 0.1172 | 0.2351 | 0.0002 | 1.36 |
| 64 | 3.03 | 0.0305 | 0.0937 | 0.1879 | 0.0002 | 1.70 |
| 65 | 3.07 | 0.0289 | 0.0885 | 0.1774 | 0.0001 | 1.80 |
| 66 | 3.17 | 0.0266 | 0.0809 | 0.1622 | 0.0001 | 1.96 |
| 67 | 3.20 | 0.0282 | 0.0859 | 0.1721 | 0.0004 | 1.84 |
| 68 | 3.22 | 0.0251 | 0.0760 | 0.1522 | 0.0002 | 2.09 |
| 69 | 3.23 | 0.0233 | 0.0713 | 0.1428 | 0.0004 | 2.22 |
| 70 | 3.25 | 0.0250 | 0.0762 | 0.1527 | 0.0003 | 2.08 |
| 71 | 3.25 | 0.0248 | 0.0758 | 0.1519 | 0.0004 | 2.09 |
| 72 | 3.29 | 0.0261 | 0.0794 | 0.1592 | 0.0004 | 1.99 |
| 73 | 3.34 | 0.0282 | 0.0851 | 0.1703 | 0.0008 | 1.85 |
| 74 | 3.37 | 0.0274 | 0.0825 | 0.1652 | 0.0003 | 1.92 |
| 75 | 3.38 | 0.0291 | 0.0874 | 0.1749 | 0.0007 | 1.81 |
| 76 | 3.43 | 0.0229 | 0.0685 | 0.1370 | 0.0010 | 2.29 |
| 77 | 3.47 | 0.0372 | 0.1119 | 0.2239 | 0.0000 | 1.42 |
| 78 | 3.52 | 0.0275 | 0.0811 | 0.1620 | 0.0006 | 1.95 |
| 79 | 3.52 | 0.0275 | 0.0816 | 0.1630 | 0.0007 | 1.93 |
| 80 | 3.54 | 0.0348 | 0.1047 | 0.2095 | 0.0013 | 1.50 |
| 81 | 3.57 | 0.0364 | 0.1092 | 0.2184 | 0.0079 | 1.36 |
| 82 | 3.59 | 0.0384 | 0.1150 | 0.2301 | 0.0070 | 1.30 |
| 83 | 3.61 | 0.0365 | 0.1080 | 0.2156 | 0.0047 | 1.41 |
| 84 | 3.62 | 0.0428 | 0.1266 | 0.2529 | 0.0046 | 1.21 |
| 85 | 3.63 | 0.0370 | 0.1095 | 0.2188 | 0.0046 | 1.39 |
| 86 | 3.63 | 0.0411 | 0.1222 | 0.2442 | 0.0083 | 1.22 |
| 87 | 3.67 | 0.0347 | 0.1027 | 0.2051 | 0.0137 | 1.37 |
| 88 | 3.79 | 0.0288 | 0.0849 | 0.1696 | 0.0015 | 1.84 |
| 89 | 3.80 | 0.0306 | 0.0904 | 0.1806 | 0.0015 | 1.73 |
| 90 | 3.84 | 0.0307 | 0.0901 | 0.1799 | 0.0021 | 1.73 |
| 91 | 3.87 | 0.0285 | 0.0839 | 0.1676 | 0.0015 | 1.86 |
| 92 | 3.89 | 0.0277 | 0.0816 | 0.1629 | 0.0022 | 1.90 |
| 93 | 3.94 | 0.0165 | 0.0506 | 0.1014 | 0.0001 | 3.14 |
| 94 | 3.98 | 0.0277 | 0.0810 | 0.1617 | 0.0079 | 1.79 |
| 95 | 4.00 | 0.0290 | 0.0844 | 0.1683 | 0.0033 | 1.81 |
| 96 | 4.04 | 0.0357 | 0.1039 | 0.2071 | 0.0033 | 1.49 |
| 97 | 4.10 | 0.0338 | 0.0994 | 0.1983 | 0.0135 | 1.41 |
| 98 | 4.12 | 0.0302 | 0.0886 | 0.1769 | 0.0066 | 1.67 |
| 99 | 4.18 | 0.0294 | 0.0859 | 0.1713 | 0.0000 | 1.85 |
| 100 | 4.29 | 0.0547 | 0.1577 | 0.3142 | 0.0000 | 1.01 |
| 101 | 4.32 | 0.0539 | 0.1546 | 0.3079 | 0.0171 | 0.927 |
| 102 | 4.34 | 0.0729 | 0.2084 | 0.4148 | 0.0189 | 0.700 |
| 103 | 4.36 | 0.0677 | 0.1937 | 0.3856 | 0.0170 | 0.755 |
| 104 | 4.44 | 0.0863 | 0.2469 | 0.4916 | 0.0191 | 0.598 |
| 105 | 4.45 | 0.0756 | 0.2166 | 0.4313 | 0.0352 | 0.632 |
| 106 | 5.05 | 0.0435 | 0.1330 | 0.2665 | 0.0023 | 1.18 |
| 107 | 5.14 | 0.0201 | 0.0584 | 0.1165 | 0.0000 | 2.72 |
| 108 | 5.18 | 0.0222 | 0.0655 | 0.1309 | 0.0170 | 1.93 |
| 109 | 5.23 | 0.0195 | 0.0570 | 0.1137 | 0.0516 | 1.47 |
| 110 | 5.24 | 0.0149 | 0.0419 | 0.0832 | 0.0028 | 3.56 |
| 111 | 5.29 | 0.0120 | 0.0337 | 0.0669 | 0.0621 | 1.66 |
| 112 | 5.31 | 0.0128 | 0.0357 | 0.0709 | 0.0570 | 1.72 |
| 113 | 5.33 | 0.0122 | 0.0341 | 0.0677 | 0.0448 | 2.02 |
| 114 | 5.34 | 0.0113 | 0.0316 | 0.0628 | 0.0495 | 1.96 |
| 115 | 5.39 | 0.0118 | 0.0328 | 0.0652 | 0.0384 | 2.23 |
| 116 | 5.42 | 0.0110 | 0.0304 | 0.0603 | 0.0247 | 2.89 |
| 117 | 5.44 | 0.0128 | 0.0355 | 0.0704 | 0.0276 | 2.52 |
| 118 | 5.47 | 0.0142 | 0.0393 | 0.0780 | 0.0285 | 2.35 |
| 119 | 5.49 | 0.0118 | 0.0327 | 0.0649 | 0.0288 | 2.59 |
| 120 | 5.51 | 0.0092 | 0.0251 | 0.0498 | 0.0600 | 1.87 |
| 121 | 5.55 | 0.0203 | 0.0570 | 0.1133 | 0.0261 | 1.91 |
| 122 | 5.61 | 0.0144 | 0.0395 | 0.0782 | 0.0477 | 1.83 |
| 123 | 5.68 | 0.0130 | 0.0358 | 0.0711 | 0.0421 | 2.04 |
| 124 | 5.69 | 0.0172 | 0.0476 | 0.0944 | 0.0487 | 1.65 |
| 125 | 5.71 | 0.0233 | 0.0650 | 0.1291 | 0.0184 | 1.91 |
| 126 | 5.77 | 0.0207 | 0.0576 | 0.1144 | 0.0200 | 2.05 |

Over the whole mesh at 300 K, with the branches numbered by frequency and the means weighted by heat capacity:

| Branch | Mean THz | Heat capacity (kJ/(m³ K)) | Mean speed (km/s) | Mean width (THz) | Particle conductivity (mW/(m K)) |
| --- | --- | --- | --- | --- | --- |
| 1 | 0.47 | 10.0 | 0.933 | 0.0070 | 99.4 |
| 2 | 0.52 | 9.9 | 0.936 | 0.0072 | 103.2 |
| 3 | 0.63 | 9.9 | 0.733 | 0.0102 | 70.2 |
| 4 | 0.70 | 10.0 | 0.467 | 0.0123 | 15.2 |
| 5 | 0.74 | 10.0 | 0.323 | 0.0140 | 5.4 |
| 6 | 0.78 | 10.0 | 0.320 | 0.0138 | 5.6 |
| 7 | 0.81 | 10.0 | 0.269 | 0.0140 | 3.6 |
| 8 | 0.83 | 10.0 | 0.273 | 0.0137 | 4.2 |
| 9 | 0.85 | 10.0 | 0.236 | 0.0133 | 3.0 |
| 10 | 0.88 | 10.0 | 0.240 | 0.0140 | 3.6 |
| 11 | 0.90 | 10.0 | 0.234 | 0.0135 | 3.5 |
| 12 | 0.92 | 10.0 | 0.183 | 0.0133 | 1.9 |
| 13 | 0.94 | 10.0 | 0.191 | 0.0134 | 1.8 |
| 14 | 0.97 | 10.0 | 0.256 | 0.0131 | 3.6 |
| 15 | 1.00 | 10.0 | 0.200 | 0.0133 | 2.1 |
| 16 | 1.01 | 10.0 | 0.164 | 0.0136 | 1.4 |
| 17 | 1.03 | 10.0 | 0.145 | 0.0138 | 1.0 |
| 18 | 1.05 | 10.0 | 0.160 | 0.0134 | 1.4 |
| 19 | 1.06 | 10.0 | 0.171 | 0.0140 | 1.4 |
| 20 | 1.08 | 10.0 | 0.176 | 0.0140 | 1.5 |
| 21 | 1.10 | 10.0 | 0.191 | 0.0136 | 1.8 |
| 22 | 1.12 | 10.0 | 0.199 | 0.0135 | 2.0 |
| 23 | 1.14 | 10.0 | 0.186 | 0.0139 | 1.7 |
| 24 | 1.16 | 10.0 | 0.192 | 0.0147 | 1.6 |
| 25 | 1.18 | 10.0 | 0.160 | 0.0146 | 1.2 |
| 26 | 1.21 | 10.0 | 0.178 | 0.0150 | 1.4 |
| 27 | 1.23 | 10.0 | 0.162 | 0.0156 | 1.2 |
| 28 | 1.25 | 10.0 | 0.181 | 0.0165 | 1.3 |
| 29 | 1.27 | 10.0 | 0.152 | 0.0166 | 0.9 |
| 30 | 1.30 | 10.0 | 0.167 | 0.0167 | 1.1 |
| 31 | 1.32 | 10.0 | 0.185 | 0.0167 | 1.3 |
| 32 | 1.34 | 10.0 | 0.187 | 0.0169 | 1.4 |
| 33 | 1.37 | 10.0 | 0.190 | 0.0177 | 1.3 |
| 34 | 1.40 | 10.0 | 0.157 | 0.0197 | 0.8 |
| 35 | 1.42 | 10.0 | 0.145 | 0.0212 | 0.6 |
| 36 | 1.46 | 10.0 | 0.193 | 0.0253 | 0.9 |
| 37 | 1.51 | 10.0 | 0.219 | 0.0252 | 1.2 |
| 38 | 1.54 | 10.0 | 0.200 | 0.0258 | 1.0 |
| 39 | 1.57 | 10.0 | 0.185 | 0.0290 | 0.8 |
| 40 | 1.59 | 10.0 | 0.177 | 0.0303 | 0.7 |
| 41 | 1.61 | 10.0 | 0.187 | 0.0311 | 0.7 |
| 42 | 1.63 | 10.0 | 0.169 | 0.0348 | 0.5 |
| 43 | 1.67 | 10.0 | 0.231 | 0.0372 | 1.0 |
| 44 | 1.70 | 10.0 | 0.252 | 0.0399 | 1.0 |
| 45 | 1.73 | 10.0 | 0.213 | 0.0436 | 0.7 |
| 46 | 1.76 | 10.0 | 0.200 | 0.0470 | 0.6 |
| 47 | 1.78 | 10.0 | 0.158 | 0.0503 | 0.3 |
| 48 | 1.80 | 10.0 | 0.137 | 0.0507 | 0.2 |
| 49 | 1.81 | 10.0 | 0.131 | 0.0513 | 0.2 |
| 50 | 1.83 | 10.0 | 0.128 | 0.0542 | 0.2 |
| 51 | 1.85 | 10.0 | 0.141 | 0.0556 | 0.3 |
| 52 | 1.89 | 10.0 | 0.178 | 0.0580 | 0.4 |
| 53 | 1.92 | 10.0 | 0.184 | 0.0585 | 0.4 |
| 54 | 1.95 | 10.0 | 0.194 | 0.0657 | 0.4 |
| 55 | 2.33 | 9.9 | 0.053 | 0.1646 | 0.0 |
| 56 | 2.51 | 9.9 | 0.163 | 0.1662 | 0.1 |
| 57 | 2.60 | 9.9 | 0.268 | 0.1554 | 0.3 |
| 58 | 2.69 | 9.9 | 0.298 | 0.1404 | 0.4 |
| 59 | 2.75 | 9.9 | 0.302 | 0.1287 | 0.4 |
| 60 | 2.83 | 9.9 | 0.303 | 0.1143 | 0.5 |
| 61 | 2.93 | 9.9 | 0.159 | 0.1041 | 0.2 |
| 62 | 2.98 | 9.9 | 0.140 | 0.0942 | 0.1 |
| 63 | 3.00 | 9.8 | 0.159 | 0.0936 | 0.2 |
| 64 | 3.03 | 9.8 | 0.162 | 0.0914 | 0.2 |
| 65 | 3.07 | 9.8 | 0.234 | 0.0900 | 0.4 |
| 66 | 3.13 | 9.8 | 0.245 | 0.0843 | 0.5 |
| 67 | 3.19 | 9.8 | 0.151 | 0.0879 | 0.2 |
| 68 | 3.23 | 9.8 | 0.170 | 0.0783 | 0.2 |
| 69 | 3.26 | 9.8 | 0.169 | 0.0780 | 0.2 |
| 70 | 3.29 | 9.8 | 0.169 | 0.0739 | 0.2 |
| 71 | 3.31 | 9.8 | 0.161 | 0.0771 | 0.2 |
| 72 | 3.33 | 9.8 | 0.139 | 0.0777 | 0.2 |
| 73 | 3.36 | 9.8 | 0.119 | 0.0733 | 0.1 |
| 74 | 3.39 | 9.8 | 0.095 | 0.0811 | 0.1 |
| 75 | 3.41 | 9.8 | 0.091 | 0.0815 | 0.1 |
| 76 | 3.43 | 9.8 | 0.067 | 0.0874 | 0.0 |
| 77 | 3.48 | 9.8 | 0.066 | 0.1034 | 0.0 |
| 78 | 3.50 | 9.8 | 0.073 | 0.0925 | 0.0 |
| 79 | 3.53 | 9.8 | 0.054 | 0.0970 | 0.0 |
| 80 | 3.55 | 9.8 | 0.055 | 0.1038 | 0.0 |
| 81 | 3.57 | 9.8 | 0.046 | 0.1116 | 0.0 |
| 82 | 3.58 | 9.8 | 0.041 | 0.1158 | 0.0 |
| 83 | 3.60 | 9.8 | 0.058 | 0.1313 | 0.0 |
| 84 | 3.62 | 9.8 | 0.054 | 0.1240 | 0.0 |
| 85 | 3.63 | 9.8 | 0.058 | 0.1261 | 0.0 |
| 86 | 3.65 | 9.8 | 0.069 | 0.1062 | 0.0 |
| 87 | 3.69 | 9.8 | 0.073 | 0.1097 | 0.0 |
| 88 | 3.78 | 9.7 | 0.072 | 0.0910 | 0.0 |
| 89 | 3.81 | 9.7 | 0.070 | 0.0866 | 0.0 |
| 90 | 3.83 | 9.7 | 0.079 | 0.0910 | 0.0 |
| 91 | 3.86 | 9.7 | 0.127 | 0.0868 | 0.1 |
| 92 | 3.89 | 9.7 | 0.124 | 0.0805 | 0.1 |
| 93 | 3.93 | 9.7 | 0.168 | 0.0733 | 0.2 |
| 94 | 3.99 | 9.7 | 0.130 | 0.0877 | 0.1 |
| 95 | 4.03 | 9.7 | 0.110 | 0.0941 | 0.1 |
| 96 | 4.06 | 9.7 | 0.106 | 0.0975 | 0.1 |
| 97 | 4.09 | 9.7 | 0.069 | 0.1027 | 0.0 |
| 98 | 4.12 | 9.7 | 0.053 | 0.1007 | 0.0 |
| 99 | 4.16 | 9.7 | 0.054 | 0.1204 | 0.0 |
| 100 | 4.32 | 9.6 | 0.077 | 0.2068 | 0.0 |
| 101 | 4.33 | 9.6 | 0.077 | 0.2104 | 0.0 |
| 102 | 4.35 | 9.6 | 0.055 | 0.2354 | 0.0 |
| 103 | 4.38 | 9.6 | 0.049 | 0.2266 | 0.0 |
| 104 | 4.42 | 9.6 | 0.058 | 0.2898 | 0.0 |
| 105 | 4.44 | 9.6 | 0.061 | 0.2669 | 0.0 |
| 106 | 5.06 | 9.5 | 0.036 | 0.1421 | 0.0 |
| 107 | 5.17 | 9.5 | 0.076 | 0.1132 | 0.0 |
| 108 | 5.19 | 9.5 | 0.086 | 0.1097 | 0.0 |
| 109 | 5.23 | 9.5 | 0.059 | 0.1188 | 0.0 |
| 110 | 5.25 | 9.5 | 0.069 | 0.1084 | 0.0 |
| 111 | 5.29 | 9.5 | 0.082 | 0.0878 | 0.0 |
| 112 | 5.31 | 9.5 | 0.095 | 0.0908 | 0.1 |
| 113 | 5.33 | 9.5 | 0.085 | 0.0959 | 0.1 |
| 114 | 5.35 | 9.4 | 0.104 | 0.0727 | 0.1 |
| 115 | 5.38 | 9.4 | 0.108 | 0.0705 | 0.1 |
| 116 | 5.41 | 9.4 | 0.115 | 0.0690 | 0.1 |
| 117 | 5.44 | 9.4 | 0.131 | 0.0606 | 0.2 |
| 118 | 5.48 | 9.4 | 0.125 | 0.0655 | 0.2 |
| 119 | 5.50 | 9.4 | 0.104 | 0.0830 | 0.1 |
| 120 | 5.54 | 9.4 | 0.135 | 0.0632 | 0.2 |
| 121 | 5.57 | 9.4 | 0.158 | 0.0661 | 0.2 |
| 122 | 5.61 | 9.4 | 0.182 | 0.0684 | 0.3 |
| 123 | 5.67 | 9.4 | 0.193 | 0.0764 | 0.3 |
| 124 | 5.71 | 9.4 | 0.221 | 0.0845 | 0.3 |
| 125 | 5.78 | 9.4 | 0.320 | 0.1049 | 0.6 |
| 126 | 5.87 | 9.3 | 0.370 | 0.1360 | 0.6 |

The heat capacity comes to 1.24 MJ/(m³ K), and the last column to 0.374 W/(m K). The mean mode moves at 0.17 km/s and has a width of 0.072 THz, against a mean spacing between branches of 5.98/126 = 0.047 THz. Weighted by the particle conductivity, the median speed is 1.12 km/s, the median lifetime 25 ps and the median mean free path 31 nm.

#### The conductivity

Conductivities are in W/(m K). x, y and z are the Cartesian axes in which the conventional cell's unit vectors are a = (1.000, 0.000, 0.000), b = (0.436, 0.900, 0.000), c = (0.035, 0.173, 0.984).

| T (K) | xx | yy | zz | yz | xz | xy | Mean as particles | Mean between branches | Mean in total | Width ÷ frequency, capped at 100%, mean by heat capacity |
| --- | --- | --- | --- | --- | --- | --- | --- | --- | --- | --- |
| 50 | 2.961 | 2.991 | 2.841 | −0.007 | 0.080 | −0.051 | 2.899 | 0.032 | 2.931 | 0.3% |
| 100 | 1.278 | 1.307 | 1.232 | 0.006 | 0.027 | −0.020 | 1.206 | 0.067 | 1.273 | 0.7% |
| 150 | 0.854 | 0.880 | 0.827 | 0.008 | 0.015 | −0.013 | 0.769 | 0.085 | 0.853 | 1.1% |
| 200 | 0.661 | 0.685 | 0.642 | 0.009 | 0.010 | −0.010 | 0.567 | 0.096 | 0.663 | 1.5% |
| 300 | 0.478 | 0.501 | 0.468 | 0.009 | 0.005 | −0.007 | 0.374 | 0.108 | 0.482 | 2.2% |
| 400 | 0.391 | 0.411 | 0.384 | 0.008 | 0.004 | −0.006 | 0.280 | 0.116 | 0.395 | 2.9% |
| 500 | 0.339 | 0.359 | 0.335 | 0.008 | 0.003 | −0.005 | 0.223 | 0.121 | 0.344 | 3.7% |
| 600 | 0.306 | 0.324 | 0.303 | 0.007 | 0.002 | −0.004 | 0.186 | 0.125 | 0.311 | 4.4% |
| 750 | 0.273 | 0.290 | 0.271 | 0.006 | 0.002 | −0.004 | 0.149 | 0.129 | 0.278 | 5.5% |
| 900 | 0.252 | 0.268 | 0.251 | 0.005 | 0.002 | −0.003 | 0.124 | 0.133 | 0.257 | 6.6% |

At 300 K the principal values are 0.463, 0.480 and 0.504, and the terms between branches give 22% of the mean. From 300 to 600 K the mean goes as T to the power −0.63, where particles with a classical heat capacity would give −1. The value at 50 K hangs on few modes, and is the least sure.

With the heat capacity C, the mean conductivity gives the diffusivity κ/C, which sets how fast a change of temperature spreads, and the effusivity √(κC), which sets how much heat a surface takes up.

| T (K) | κ (W/(m K)) | C (MJ/(m³ K)) | Diffusivity (mm²/s) | Effusivity (W √s/(m² K)) |
| --- | --- | --- | --- | --- |
| 100 | 1.27 | 1.05 | 1.21 | 1160 |
| 300 | 0.482 | 1.24 | 0.390 | 770 |
| 600 | 0.311 | 1.26 | 0.247 | 630 |

#### Which phonons carry it

| Frequency (THz) | Particle conductivity at 300 K (mW/(m K)) |
| --- | --- |
| 0.00 to 0.30 | 65.0 |
| 0.30 to 0.60 | 179.9 |
| 0.60 to 0.90 | 71.2 |
| 0.90 to 1.20 | 25.6 |
| 1.20 to 1.50 | 12.3 |
| 1.50 to 1.80 | 8.4 |
| 1.80 to 2.10 | 2.0 |
| 2.10 to 2.40 | 0.0 |
| 2.40 to 2.69 | 0.6 |
| 2.69 to 2.99 | 1.5 |
| 2.99 to 3.29 | 2.1 |
| 3.29 to 3.59 | 0.8 |
| 3.59 to 3.89 | 0.4 |
| 3.89 to 4.19 | 0.6 |
| 4.19 to 4.49 | 0.1 |
| 4.49 to 4.79 | 0.0 |
| 4.79 to 5.09 | 0.0 |
| 5.09 to 5.39 | 0.5 |
| 5.39 to 5.69 | 1.6 |
| 5.69 to 5.99 | 1.5 |

| Mean free path up to (nm) | Share of the particle conductivity |
| --- | --- |
| 0.24 | 0.4% |
| 0.48 | 1.6% |
| 0.96 | 3.7% |
| 1.9 | 7.6% |
| 3.9 | 15.0% |
| 7.7 | 22.7% |
| 15 | 32.3% |
| 31 | 51.2% |
| 62 | 74.9% |

Walls a distance L apart add a rate of about v/L to each mode. This is the mean conductivity with them, taking the terms between branches as unchanged, beside that of an isotopically pure crystal.

| T (K) | Large crystal | L = 10 nm | L = 30 nm | L = 100 nm | L = 1,000 nm | No isotopes |
| --- | --- | --- | --- | --- | --- | --- |
| 100 | 1.27 | 0.288 | 0.462 | 0.720 | 1.15 | 1.28 |
| 300 | 0.482 | 0.240 | 0.313 | 0.393 | 0.469 | 0.485 |
| 600 | 0.311 | 0.213 | 0.251 | 0.284 | 0.308 | 0.312 |

#### Convergence

At 300 K, as means over directions in W/(m K):

| Run | Wave vectors | Range of the constants (Å) | As particles | Between branches | Total |
| --- | --- | --- | --- | --- | --- |
| Main | 120 | 6.95 | 0.374 | 0.108 | 0.482 |
| Coarser mesh | 48 | 6.95 | 0.342 | 0.107 | 0.450 |
| Coarser mesh and shorter range | 48 | 5.69 | 0.299 | 0.109 | 0.409 |

The bar below also uses the test against r²SCAN+rVV10 that was made for the thermal expansion, in which the potential's harmonic forces were 1.02 times DFT's, and its anharmonic ones 1.02 times.

The runs' differences give an error bar on the mean at 300 K. Where the finer mesh gives more, what a mesh misses is taken to go as its spacing. The particle part goes as the harmonic constants to the power 3.5, over the square of the cubic ones, and the coherence roughly as the root of the harmonic ones. Scaling each set to match DFT's forces gives the last two rows.

| Source | Arithmetic | Change (W/(m K)) |
| --- | --- | --- |
| Mesh, carried on to an endless one | (0.482 − 0.450)/(∛(120/48) − 1) | 0.090 |
| Range of the constants | 0.409 − 0.450 | −0.041 |
| The potential against DFT, in the particle part | 0.374 × (1.02²/1.02^3.5 − 1) | −0.011 |
| The potential against DFT, in the coherence | 0.108 × (1/√1.02 − 1) | −0.001 |

The root of the sum of their squares is 0.100 W/(m K).

A finite mesh misses the longest sound waves, and relaxation times treat collisions that keep the crystal momentum as if they resisted the flow. Both tend to make the value too low, and leaving out four-phonon scattering and defects makes it too high.

### Ordering F1-1151

The structure (42 atoms in the primitive cell) is at rest in the potential, and its harmonic constants come from a supercell of 210 atoms.

#### How anharmonic it is

Six supercells were drawn at each temperature from the harmonic phonons' own distribution of displacements, with zero-point motion and without modes under 0.3 THz. The measure is the rms of the force that the harmonic constants miss, over the rms of the whole force. Perturbation theory is taken here to be rough where that passes 0.4.

| T (K) | All atoms | Cu | Zn | Ag | Na | I |
| --- | --- | --- | --- | --- | --- | --- |
| 100 | 0.226 | 0.303 | 0.193 | 0.302 | 0.269 | 0.208 |
| 300 | 0.371 | 0.499 | 0.293 | 0.463 | 0.402 | 0.343 |
| 600 | 0.476 | 0.593 | 0.393 | 0.566 | 0.455 | 0.452 |

#### Third-order force constants

Each atom of the primitive cell was moved by ±0.03 Å along each axis, together with each atom within 6.94 Å of it, in a supercell of 126 atoms. That took 63,360 supercells. From the force F on a third atom, Φ = −[F(+,+) − F(+,−) − F(−,+) + F(−,−)]/(4h²), where h is the step. The constants were kept for the 36,066 ordered sets of three atoms, the first in the primitive cell, that all lie within that range of one another. They should not depend on the order of the three, and averaging over the orders changed them by 0.62%. They should also sum to zero over any one atom, since moving the whole crystal costs nothing. The cut-off breaks that rule slightly, and restoring it changed them by 0.55%.

#### Widths

A mode decays into two others, or merges with one, at a rate given by the golden rule, and its width is that rate over 2π. The sum runs over a mesh of 120 wave vectors, of which 62 are distinct, with tetrahedra for the conservation of energy. Natural isotopes add a width that doesn't depend on temperature. Widths here are full widths in THz, and a lifetime is τ = 1/(2π × width). These are the optical modes at Γ. The rule fails for a mode that is wider than its frequency, and overstates the isotopes' width in a flat branch. No separate long-range electric term is added to the phonons, so the splitting of longitudinal from transverse optical modes is missing at Γ and rough near it.

| Mode | THz | Width at 100 K | 300 K | 600 K | From isotopes | Lifetime at 300 K (ps) |
| --- | --- | --- | --- | --- | --- | --- |
| 4 | 0.65 | 0.0043 | 0.0147 | 0.0297 | 0.0000 | 10.8 |
| 5 | 0.73 | 0.0047 | 0.0158 | 0.0320 | 0.0000 | 10.1 |
| 6 | 0.76 | 0.0048 | 0.0160 | 0.0324 | 0.0000 | 9.93 |
| 7 | 0.79 | 0.0059 | 0.0202 | 0.0409 | 0.0000 | 7.89 |
| 8 | 0.84 | 0.0049 | 0.0164 | 0.0332 | 0.0000 | 9.67 |
| 9 | 0.85 | 0.0057 | 0.0186 | 0.0375 | 0.0000 | 8.55 |
| 10 | 0.87 | 0.0042 | 0.0141 | 0.0285 | 0.0000 | 11.3 |
| 11 | 0.90 | 0.0036 | 0.0118 | 0.0238 | 0.0000 | 13.4 |
| 12 | 0.93 | 0.0038 | 0.0124 | 0.0251 | 0.0000 | 12.8 |
| 13 | 0.95 | 0.0050 | 0.0164 | 0.0332 | 0.0001 | 9.65 |
| 14 | 0.99 | 0.0048 | 0.0156 | 0.0315 | 0.0000 | 10.2 |
| 15 | 1.00 | 0.0044 | 0.0143 | 0.0287 | 0.0000 | 11.1 |
| 16 | 1.01 | 0.0037 | 0.0122 | 0.0246 | 0.0001 | 13.0 |
| 17 | 1.03 | 0.0047 | 0.0153 | 0.0308 | 0.0000 | 10.4 |
| 18 | 1.04 | 0.0053 | 0.0173 | 0.0348 | 0.0001 | 9.18 |
| 19 | 1.06 | 0.0045 | 0.0146 | 0.0295 | 0.0001 | 10.8 |
| 20 | 1.09 | 0.0041 | 0.0134 | 0.0270 | 0.0001 | 11.8 |
| 21 | 1.12 | 0.0039 | 0.0128 | 0.0257 | 0.0000 | 12.4 |
| 22 | 1.14 | 0.0046 | 0.0151 | 0.0304 | 0.0001 | 10.5 |
| 23 | 1.18 | 0.0045 | 0.0147 | 0.0296 | 0.0001 | 10.8 |
| 24 | 1.20 | 0.0046 | 0.0151 | 0.0304 | 0.0001 | 10.5 |
| 25 | 1.23 | 0.0048 | 0.0154 | 0.0311 | 0.0001 | 10.3 |
| 26 | 1.24 | 0.0066 | 0.0213 | 0.0428 | 0.0001 | 7.47 |
| 27 | 1.26 | 0.0063 | 0.0207 | 0.0417 | 0.0001 | 7.68 |
| 28 | 1.27 | 0.0060 | 0.0193 | 0.0388 | 0.0001 | 8.22 |
| 29 | 1.29 | 0.0073 | 0.0233 | 0.0470 | 0.0001 | 6.79 |
| 30 | 1.32 | 0.0066 | 0.0214 | 0.0432 | 0.0001 | 7.38 |
| 31 | 1.35 | 0.0060 | 0.0195 | 0.0394 | 0.0001 | 8.11 |
| 32 | 1.37 | 0.0059 | 0.0190 | 0.0382 | 0.0001 | 8.35 |
| 33 | 1.39 | 0.0077 | 0.0248 | 0.0500 | 0.0001 | 6.39 |
| 34 | 1.40 | 0.0072 | 0.0234 | 0.0472 | 0.0001 | 6.76 |
| 35 | 1.44 | 0.0075 | 0.0241 | 0.0486 | 0.0001 | 6.57 |
| 36 | 1.46 | 0.0085 | 0.0274 | 0.0552 | 0.0002 | 5.77 |
| 37 | 1.47 | 0.0087 | 0.0277 | 0.0558 | 0.0002 | 5.71 |
| 38 | 1.50 | 0.0079 | 0.0255 | 0.0513 | 0.0001 | 6.22 |
| 39 | 1.51 | 0.0088 | 0.0280 | 0.0563 | 0.0001 | 5.67 |
| 40 | 1.53 | 0.0084 | 0.0269 | 0.0542 | 0.0002 | 5.87 |
| 41 | 1.61 | 0.0101 | 0.0321 | 0.0645 | 0.0002 | 4.93 |
| 42 | 1.64 | 0.0096 | 0.0309 | 0.0623 | 0.0002 | 5.12 |
| 43 | 1.65 | 0.0125 | 0.0396 | 0.0797 | 0.0002 | 3.99 |
| 44 | 1.66 | 0.0095 | 0.0303 | 0.0609 | 0.0002 | 5.22 |
| 45 | 1.69 | 0.0113 | 0.0356 | 0.0715 | 0.0002 | 4.44 |
| 46 | 1.69 | 0.0124 | 0.0391 | 0.0786 | 0.0002 | 4.05 |
| 47 | 1.72 | 0.0115 | 0.0363 | 0.0730 | 0.0002 | 4.36 |
| 48 | 1.78 | 0.0177 | 0.0556 | 0.1117 | 0.0004 | 2.84 |
| 49 | 1.82 | 0.0157 | 0.0491 | 0.0986 | 0.0003 | 3.23 |
| 50 | 1.84 | 0.0147 | 0.0464 | 0.0932 | 0.0003 | 3.41 |
| 51 | 1.87 | 0.0132 | 0.0414 | 0.0831 | 0.0004 | 3.81 |
| 52 | 1.89 | 0.0172 | 0.0538 | 0.1081 | 0.0003 | 2.94 |
| 53 | 1.94 | 0.0195 | 0.0608 | 0.1220 | 0.0004 | 2.60 |
| 54 | 2.04 | 0.0193 | 0.0602 | 0.1208 | 0.0002 | 2.64 |
| 55 | 2.32 | 0.0616 | 0.1874 | 0.3753 | 0.0000 | 0.849 |
| 56 | 2.47 | 0.0623 | 0.1921 | 0.3854 | 0.0000 | 0.828 |
| 57 | 2.64 | 0.0548 | 0.1705 | 0.3421 | 0.0000 | 0.934 |
| 58 | 2.67 | 0.0507 | 0.1564 | 0.3137 | 0.0000 | 1.02 |
| 59 | 2.78 | 0.0453 | 0.1412 | 0.2834 | 0.0000 | 1.13 |
| 60 | 2.88 | 0.0478 | 0.1486 | 0.2983 | 0.0000 | 1.07 |
| 61 | 2.91 | 0.0416 | 0.1292 | 0.2593 | 0.0000 | 1.23 |
| 62 | 2.92 | 0.0484 | 0.1498 | 0.3005 | 0.0001 | 1.06 |
| 63 | 3.02 | 0.0573 | 0.1784 | 0.3582 | 0.0001 | 0.891 |
| 64 | 3.07 | 0.0392 | 0.1213 | 0.2434 | 0.0001 | 1.31 |
| 65 | 3.10 | 0.0456 | 0.1408 | 0.2824 | 0.0004 | 1.13 |
| 66 | 3.16 | 0.0419 | 0.1292 | 0.2591 | 0.0003 | 1.23 |
| 67 | 3.19 | 0.0426 | 0.1310 | 0.2627 | 0.0003 | 1.21 |
| 68 | 3.25 | 0.0375 | 0.1142 | 0.2288 | 0.0003 | 1.39 |
| 69 | 3.29 | 0.0347 | 0.1057 | 0.2118 | 0.0001 | 1.50 |
| 70 | 3.30 | 0.0439 | 0.1335 | 0.2674 | 0.0008 | 1.19 |
| 71 | 3.33 | 0.0297 | 0.0902 | 0.1806 | 0.0004 | 1.76 |
| 72 | 3.37 | 0.0282 | 0.0851 | 0.1704 | 0.0005 | 1.86 |
| 73 | 3.38 | 0.0260 | 0.0781 | 0.1562 | 0.0001 | 2.03 |
| 74 | 3.41 | 0.0288 | 0.0867 | 0.1735 | 0.0003 | 1.83 |
| 75 | 3.46 | 0.0277 | 0.0829 | 0.1657 | 0.0006 | 1.91 |
| 76 | 3.49 | 0.0299 | 0.0888 | 0.1775 | 0.0004 | 1.78 |
| 77 | 3.54 | 0.0346 | 0.1024 | 0.2045 | 0.0012 | 1.54 |
| 78 | 3.55 | 0.0339 | 0.0999 | 0.1995 | 0.0006 | 1.58 |
| 79 | 3.57 | 0.0316 | 0.0944 | 0.1887 | 0.0008 | 1.67 |
| 80 | 3.66 | 0.0321 | 0.0948 | 0.1893 | 0.0030 | 1.63 |
| 81 | 3.68 | 0.0417 | 0.1216 | 0.2426 | 0.0011 | 1.30 |
| 82 | 3.70 | 0.0270 | 0.0794 | 0.1585 | 0.0014 | 1.97 |
| 83 | 3.75 | 0.0377 | 0.1100 | 0.2194 | 0.0030 | 1.41 |
| 84 | 3.76 | 0.0335 | 0.0977 | 0.1949 | 0.0007 | 1.62 |
| 85 | 3.77 | 0.0352 | 0.1029 | 0.2053 | 0.0016 | 1.52 |
| 86 | 3.81 | 0.0420 | 0.1231 | 0.2456 | 0.0002 | 1.29 |
| 87 | 3.85 | 0.0331 | 0.0979 | 0.1956 | 0.0005 | 1.62 |
| 88 | 3.85 | 0.0345 | 0.1006 | 0.2008 | 0.0043 | 1.52 |
| 89 | 3.89 | 0.0400 | 0.1171 | 0.2337 | 0.0023 | 1.33 |
| 90 | 3.92 | 0.0366 | 0.1071 | 0.2136 | 0.0032 | 1.44 |
| 91 | 3.96 | 0.0461 | 0.1341 | 0.2675 | 0.0017 | 1.17 |
| 92 | 3.99 | 0.0301 | 0.0873 | 0.1741 | 0.0030 | 1.76 |
| 93 | 4.02 | 0.0350 | 0.1015 | 0.2025 | 0.0017 | 1.54 |
| 94 | 4.04 | 0.0383 | 0.1110 | 0.2212 | 0.0026 | 1.40 |
| 95 | 4.06 | 0.0500 | 0.1457 | 0.2907 | 0.0020 | 1.08 |
| 96 | 4.09 | 0.0343 | 0.0997 | 0.1988 | 0.0055 | 1.51 |
| 97 | 4.10 | 0.0443 | 0.1285 | 0.2562 | 0.0019 | 1.22 |
| 98 | 4.12 | 0.0398 | 0.1150 | 0.2292 | 0.0033 | 1.35 |
| 99 | 4.15 | 0.0321 | 0.0927 | 0.1847 | 0.0069 | 1.60 |
| 100 | 4.17 | 0.0385 | 0.1111 | 0.2215 | 0.0024 | 1.40 |
| 101 | 4.20 | 0.0346 | 0.1009 | 0.2013 | 0.0052 | 1.50 |
| 102 | 4.23 | 0.0339 | 0.0983 | 0.1960 | 0.0171 | 1.38 |
| 103 | 4.27 | 0.0474 | 0.1363 | 0.2714 | 0.0198 | 1.02 |
| 104 | 4.29 | 0.0498 | 0.1430 | 0.2847 | 0.0097 | 1.04 |
| 105 | 4.38 | 0.0481 | 0.1375 | 0.2737 | 0.0010 | 1.15 |
| 106 | 4.97 | 0.0899 | 0.2810 | 0.5645 | 0.0829 | 0.437 |
| 107 | 4.98 | 0.0392 | 0.1195 | 0.2394 | 0.0000 | 1.33 |
| 108 | 5.06 | 0.0224 | 0.0648 | 0.1292 | 0.0676 | 1.20 |
| 109 | 5.10 | 0.0333 | 0.0999 | 0.1999 | 0.0489 | 1.07 |
| 110 | 5.12 | 0.0201 | 0.0581 | 0.1158 | 0.0946 | 1.04 |
| 111 | 5.13 | 0.0252 | 0.0746 | 0.1491 | 0.0113 | 1.85 |
| 112 | 5.19 | 0.0328 | 0.0984 | 0.1969 | 0.0000 | 1.62 |
| 113 | 5.25 | 0.0163 | 0.0458 | 0.0910 | 0.0195 | 2.44 |
| 114 | 5.30 | 0.0194 | 0.0559 | 0.1113 | 0.0578 | 1.40 |
| 115 | 5.36 | 0.0185 | 0.0520 | 0.1034 | 0.0295 | 1.95 |
| 116 | 5.38 | 0.0152 | 0.0424 | 0.0843 | 0.0051 | 3.35 |
| 117 | 5.42 | 0.0154 | 0.0431 | 0.0855 | 0.1013 | 1.10 |
| 118 | 5.45 | 0.0150 | 0.0415 | 0.0823 | 0.0531 | 1.68 |
| 119 | 5.46 | 0.0160 | 0.0444 | 0.0882 | 0.0855 | 1.23 |
| 120 | 5.51 | 0.0141 | 0.0392 | 0.0778 | 0.0411 | 1.98 |
| 121 | 5.60 | 0.0593 | 0.1690 | 0.3362 | 0.0120 | 0.879 |
| 122 | 5.66 | 0.0255 | 0.0714 | 0.1419 | 0.0918 | 0.975 |
| 123 | 5.68 | 0.0208 | 0.0581 | 0.1154 | 0.0432 | 1.57 |
| 124 | 5.69 | 0.0720 | 0.2043 | 0.4062 | 0.0505 | 0.625 |
| 125 | 5.73 | 0.0290 | 0.0812 | 0.1613 | 0.0445 | 1.27 |
| 126 | 5.79 | 0.0517 | 0.1455 | 0.2890 | 0.1324 | 0.573 |

Over the whole mesh at 300 K, with the branches numbered by frequency and the means weighted by heat capacity:

| Branch | Mean THz | Heat capacity (kJ/(m³ K)) | Mean speed (km/s) | Mean width (THz) | Particle conductivity (mW/(m K)) |
| --- | --- | --- | --- | --- | --- |
| 1 | 0.45 | 9.9 | 0.837 | 0.0082 | 77.6 |
| 2 | 0.50 | 9.9 | 0.861 | 0.0088 | 77.8 |
| 3 | 0.60 | 9.9 | 0.623 | 0.0122 | 55.5 |
| 4 | 0.66 | 10.0 | 0.372 | 0.0143 | 9.7 |
| 5 | 0.72 | 10.0 | 0.290 | 0.0155 | 4.9 |
| 6 | 0.75 | 10.0 | 0.238 | 0.0158 | 2.8 |
| 7 | 0.78 | 10.0 | 0.208 | 0.0159 | 1.9 |
| 8 | 0.81 | 10.0 | 0.188 | 0.0159 | 1.7 |
| 9 | 0.84 | 10.0 | 0.201 | 0.0150 | 2.0 |
| 10 | 0.86 | 10.0 | 0.199 | 0.0146 | 2.2 |
| 11 | 0.89 | 10.0 | 0.190 | 0.0144 | 2.0 |
| 12 | 0.91 | 10.0 | 0.169 | 0.0140 | 1.4 |
| 13 | 0.93 | 10.0 | 0.154 | 0.0141 | 1.2 |
| 14 | 0.96 | 10.0 | 0.167 | 0.0150 | 1.2 |
| 15 | 0.98 | 10.0 | 0.178 | 0.0148 | 1.4 |
| 16 | 1.00 | 10.0 | 0.142 | 0.0152 | 0.9 |
| 17 | 1.02 | 10.0 | 0.146 | 0.0150 | 0.9 |
| 18 | 1.04 | 10.0 | 0.152 | 0.0150 | 1.1 |
| 19 | 1.07 | 10.0 | 0.129 | 0.0152 | 0.7 |
| 20 | 1.09 | 10.0 | 0.147 | 0.0148 | 1.0 |
| 21 | 1.11 | 10.0 | 0.149 | 0.0150 | 1.0 |
| 22 | 1.14 | 10.0 | 0.125 | 0.0156 | 0.7 |
| 23 | 1.16 | 10.0 | 0.126 | 0.0164 | 0.6 |
| 24 | 1.18 | 10.0 | 0.148 | 0.0165 | 0.9 |
| 25 | 1.20 | 10.0 | 0.139 | 0.0174 | 0.8 |
| 26 | 1.23 | 10.0 | 0.128 | 0.0187 | 0.6 |
| 27 | 1.25 | 10.0 | 0.133 | 0.0190 | 0.6 |
| 28 | 1.27 | 10.0 | 0.143 | 0.0196 | 0.7 |
| 29 | 1.29 | 10.0 | 0.142 | 0.0205 | 0.7 |
| 30 | 1.31 | 10.0 | 0.147 | 0.0203 | 0.7 |
| 31 | 1.34 | 10.0 | 0.145 | 0.0206 | 0.7 |
| 32 | 1.36 | 10.0 | 0.146 | 0.0215 | 0.6 |
| 33 | 1.38 | 10.0 | 0.149 | 0.0213 | 0.7 |
| 34 | 1.40 | 10.0 | 0.158 | 0.0219 | 0.8 |
| 35 | 1.43 | 10.0 | 0.159 | 0.0232 | 0.7 |
| 36 | 1.45 | 10.0 | 0.163 | 0.0237 | 0.8 |
| 37 | 1.47 | 9.9 | 0.158 | 0.0255 | 0.6 |
| 38 | 1.50 | 9.9 | 0.171 | 0.0265 | 0.7 |
| 39 | 1.52 | 9.9 | 0.135 | 0.0271 | 0.4 |
| 40 | 1.55 | 9.9 | 0.129 | 0.0282 | 0.4 |
| 41 | 1.58 | 9.9 | 0.139 | 0.0295 | 0.4 |
| 42 | 1.61 | 9.9 | 0.142 | 0.0311 | 0.4 |
| 43 | 1.63 | 9.9 | 0.138 | 0.0318 | 0.4 |
| 44 | 1.65 | 9.9 | 0.145 | 0.0342 | 0.4 |
| 45 | 1.68 | 9.9 | 0.148 | 0.0367 | 0.4 |
| 46 | 1.71 | 9.9 | 0.173 | 0.0391 | 0.5 |
| 47 | 1.75 | 9.9 | 0.184 | 0.0429 | 0.5 |
| 48 | 1.79 | 9.9 | 0.152 | 0.0461 | 0.3 |
| 49 | 1.83 | 9.9 | 0.106 | 0.0469 | 0.2 |
| 50 | 1.85 | 9.9 | 0.109 | 0.0464 | 0.2 |
| 51 | 1.88 | 9.9 | 0.149 | 0.0480 | 0.3 |
| 52 | 1.90 | 9.9 | 0.129 | 0.0505 | 0.2 |
| 53 | 1.95 | 9.9 | 0.211 | 0.0573 | 0.5 |
| 54 | 2.01 | 9.9 | 0.252 | 0.0603 | 0.7 |
| 55 | 2.31 | 9.9 | 0.083 | 0.1876 | 0.0 |
| 56 | 2.49 | 9.9 | 0.147 | 0.1850 | 0.1 |
| 57 | 2.58 | 9.9 | 0.279 | 0.1789 | 0.3 |
| 58 | 2.69 | 9.8 | 0.389 | 0.1656 | 0.6 |
| 59 | 2.76 | 9.8 | 0.319 | 0.1505 | 0.4 |
| 60 | 2.82 | 9.8 | 0.311 | 0.1467 | 0.4 |
| 61 | 2.89 | 9.8 | 0.266 | 0.1368 | 0.3 |
| 62 | 2.96 | 9.8 | 0.297 | 0.1327 | 0.4 |
| 63 | 3.03 | 9.8 | 0.295 | 0.1444 | 0.4 |
| 64 | 3.07 | 9.8 | 0.292 | 0.1445 | 0.4 |
| 65 | 3.11 | 9.8 | 0.214 | 0.1498 | 0.2 |
| 66 | 3.16 | 9.8 | 0.142 | 0.1355 | 0.1 |
| 67 | 3.20 | 9.8 | 0.122 | 0.1246 | 0.1 |
| 68 | 3.24 | 9.8 | 0.114 | 0.1130 | 0.1 |
| 69 | 3.27 | 9.8 | 0.100 | 0.1115 | 0.1 |
| 70 | 3.30 | 9.8 | 0.100 | 0.1105 | 0.1 |
| 71 | 3.33 | 9.8 | 0.106 | 0.1045 | 0.1 |
| 72 | 3.36 | 9.8 | 0.105 | 0.0981 | 0.1 |
| 73 | 3.40 | 9.8 | 0.100 | 0.0924 | 0.1 |
| 74 | 3.44 | 9.7 | 0.104 | 0.0905 | 0.1 |
| 75 | 3.47 | 9.7 | 0.098 | 0.0915 | 0.1 |
| 76 | 3.51 | 9.7 | 0.111 | 0.0931 | 0.1 |
| 77 | 3.55 | 9.7 | 0.137 | 0.0911 | 0.1 |
| 78 | 3.57 | 9.7 | 0.130 | 0.0929 | 0.1 |
| 79 | 3.60 | 9.7 | 0.088 | 0.0896 | 0.1 |
| 80 | 3.65 | 9.7 | 0.090 | 0.1009 | 0.1 |
| 81 | 3.68 | 9.7 | 0.082 | 0.1023 | 0.0 |
| 82 | 3.71 | 9.7 | 0.075 | 0.1005 | 0.0 |
| 83 | 3.74 | 9.7 | 0.089 | 0.1036 | 0.0 |
| 84 | 3.78 | 9.7 | 0.082 | 0.1141 | 0.0 |
| 85 | 3.80 | 9.7 | 0.090 | 0.1309 | 0.0 |
| 86 | 3.83 | 9.7 | 0.085 | 0.1235 | 0.0 |
| 87 | 3.86 | 9.7 | 0.093 | 0.1113 | 0.0 |
| 88 | 3.88 | 9.7 | 0.081 | 0.1066 | 0.0 |
| 89 | 3.90 | 9.7 | 0.082 | 0.1139 | 0.0 |
| 90 | 3.92 | 9.7 | 0.069 | 0.1168 | 0.0 |
| 91 | 3.95 | 9.7 | 0.086 | 0.1241 | 0.0 |
| 92 | 3.97 | 9.7 | 0.076 | 0.1158 | 0.0 |
| 93 | 4.00 | 9.7 | 0.079 | 0.1108 | 0.0 |
| 94 | 4.03 | 9.7 | 0.076 | 0.1153 | 0.0 |
| 95 | 4.05 | 9.7 | 0.064 | 0.1184 | 0.0 |
| 96 | 4.08 | 9.6 | 0.064 | 0.1146 | 0.0 |
| 97 | 4.10 | 9.6 | 0.087 | 0.1110 | 0.0 |
| 98 | 4.13 | 9.6 | 0.098 | 0.1057 | 0.1 |
| 99 | 4.16 | 9.6 | 0.093 | 0.1061 | 0.1 |
| 100 | 4.20 | 9.6 | 0.085 | 0.1140 | 0.0 |
| 101 | 4.22 | 9.6 | 0.065 | 0.1192 | 0.0 |
| 102 | 4.24 | 9.6 | 0.046 | 0.1302 | 0.0 |
| 103 | 4.27 | 9.6 | 0.047 | 0.1386 | 0.0 |
| 104 | 4.30 | 9.6 | 0.045 | 0.1715 | 0.0 |
| 105 | 4.37 | 9.6 | 0.016 | 0.3110 | 0.0 |
| 106 | 4.97 | 9.5 | 0.031 | 0.3101 | 0.0 |
| 107 | 5.00 | 9.5 | 0.084 | 0.2063 | 0.0 |
| 108 | 5.05 | 9.5 | 0.094 | 0.1624 | 0.0 |
| 109 | 5.09 | 9.5 | 0.127 | 0.1294 | 0.1 |
| 110 | 5.12 | 9.5 | 0.129 | 0.1183 | 0.1 |
| 111 | 5.15 | 9.4 | 0.139 | 0.1020 | 0.1 |
| 112 | 5.22 | 9.4 | 0.115 | 0.0987 | 0.1 |
| 113 | 5.27 | 9.4 | 0.099 | 0.1511 | 0.1 |
| 114 | 5.30 | 9.4 | 0.080 | 0.0953 | 0.0 |
| 115 | 5.34 | 9.4 | 0.113 | 0.0816 | 0.1 |
| 116 | 5.40 | 9.4 | 0.130 | 0.1072 | 0.1 |
| 117 | 5.44 | 9.4 | 0.108 | 0.1110 | 0.1 |
| 118 | 5.48 | 9.4 | 0.151 | 0.1060 | 0.1 |
| 119 | 5.51 | 9.4 | 0.180 | 0.0978 | 0.2 |
| 120 | 5.55 | 9.4 | 0.153 | 0.1061 | 0.1 |
| 121 | 5.61 | 9.3 | 0.112 | 0.1631 | 0.1 |
| 122 | 5.65 | 9.3 | 0.104 | 0.1806 | 0.0 |
| 123 | 5.68 | 9.3 | 0.129 | 0.1567 | 0.1 |
| 124 | 5.73 | 9.3 | 0.152 | 0.1909 | 0.1 |
| 125 | 5.78 | 9.3 | 0.184 | 0.2169 | 0.1 |
| 126 | 5.81 | 9.3 | 0.127 | 0.2247 | 0.0 |

The heat capacity comes to 1.23 MJ/(m³ K), and the last column to 0.274 W/(m K). The mean mode moves at 0.16 km/s and has a width of 0.085 THz, against a mean spacing between branches of 5.85/126 = 0.046 THz. Weighted by the particle conductivity, the median speed is 1.10 km/s, the median lifetime 24 ps and the median mean free path 28 nm.

#### The conductivity

Conductivities are in W/(m K). x, y and z are the Cartesian axes in which the conventional cell's unit vectors are a = (1.000, 0.000, −0.003), b = (0.435, 0.901, 0.002), c = (0.038, 0.165, 0.986).

| T (K) | xx | yy | zz | yz | xz | xy | Mean as particles | Mean between branches | Mean in total | Width ÷ frequency, capped at 100%, mean by heat capacity |
| --- | --- | --- | --- | --- | --- | --- | --- | --- | --- | --- |
| 50 | 2.490 | 2.187 | 1.913 | −0.187 | 0.089 | −0.094 | 2.167 | 0.029 | 2.197 | 0.4% |
| 100 | 1.074 | 0.953 | 0.842 | −0.075 | 0.034 | −0.034 | 0.892 | 0.065 | 0.956 | 0.8% |
| 150 | 0.724 | 0.647 | 0.576 | −0.048 | 0.021 | −0.021 | 0.566 | 0.083 | 0.649 | 1.2% |
| 200 | 0.567 | 0.510 | 0.457 | −0.037 | 0.015 | −0.016 | 0.417 | 0.095 | 0.511 | 1.6% |
| 300 | 0.421 | 0.382 | 0.347 | −0.026 | 0.010 | −0.011 | 0.274 | 0.109 | 0.383 | 2.5% |
| 400 | 0.352 | 0.321 | 0.295 | −0.021 | 0.008 | −0.009 | 0.205 | 0.118 | 0.323 | 3.3% |
| 500 | 0.312 | 0.286 | 0.265 | −0.018 | 0.007 | −0.008 | 0.164 | 0.124 | 0.288 | 4.1% |
| 600 | 0.287 | 0.263 | 0.246 | −0.016 | 0.006 | −0.008 | 0.136 | 0.129 | 0.265 | 5.0% |
| 750 | 0.262 | 0.241 | 0.228 | −0.015 | 0.006 | −0.007 | 0.109 | 0.135 | 0.244 | 6.2% |
| 900 | 0.246 | 0.228 | 0.217 | −0.013 | 0.005 | −0.007 | 0.091 | 0.140 | 0.230 | 7.5% |

At 300 K the principal values are 0.333, 0.389 and 0.428, and the terms between branches give 28% of the mean. From 300 to 600 K the mean goes as T to the power −0.53, where particles with a classical heat capacity would give −1. The value at 50 K hangs on few modes, and is the least sure.

With the heat capacity C, the mean conductivity gives the diffusivity κ/C, which sets how fast a change of temperature spreads, and the effusivity √(κC), which sets how much heat a surface takes up.

| T (K) | κ (W/(m K)) | C (MJ/(m³ K)) | Diffusivity (mm²/s) | Effusivity (W √s/(m² K)) |
| --- | --- | --- | --- | --- |
| 100 | 0.956 | 1.05 | 0.914 | 1000 |
| 300 | 0.383 | 1.23 | 0.311 | 690 |
| 600 | 0.265 | 1.25 | 0.212 | 580 |

#### Which phonons carry it

| Frequency (THz) | Particle conductivity at 300 K (mW/(m K)) |
| --- | --- |
| 0.00 to 0.29 | 53.3 |
| 0.29 to 0.58 | 150.0 |
| 0.58 to 0.88 | 33.6 |
| 0.88 to 1.17 | 13.2 |
| 1.17 to 1.46 | 9.3 |
| 1.46 to 1.75 | 5.0 |
| 1.75 to 2.05 | 2.4 |
| 2.05 to 2.34 | 0.0 |
| 2.34 to 2.63 | 0.4 |
| 2.63 to 2.92 | 1.7 |
| 2.92 to 3.21 | 1.7 |
| 3.21 to 3.51 | 0.6 |
| 3.51 to 3.80 | 0.6 |
| 3.80 to 4.09 | 0.4 |
| 4.09 to 4.38 | 0.2 |
| 4.38 to 4.68 | 0.0 |
| 4.68 to 4.97 | 0.0 |
| 4.97 to 5.26 | 0.4 |
| 5.26 to 5.55 | 0.8 |
| 5.55 to 5.85 | 0.5 |

| Mean free path up to (nm) | Share of the particle conductivity |
| --- | --- |
| 0.24 | 0.9% |
| 0.48 | 2.2% |
| 0.96 | 4.7% |
| 1.9 | 9.6% |
| 3.9 | 16.3% |
| 7.7 | 21.9% |
| 15 | 31.5% |
| 31 | 53.2% |
| 62 | 76.9% |

Walls a distance L apart add a rate of about v/L to each mode. This is the mean conductivity with them, taking the terms between branches as unchanged, beside that of an isotopically pure crystal.

| T (K) | Large crystal | L = 10 nm | L = 30 nm | L = 100 nm | L = 1,000 nm | No isotopes |
| --- | --- | --- | --- | --- | --- | --- |
| 100 | 0.956 | 0.233 | 0.360 | 0.552 | 0.866 | 0.962 |
| 300 | 0.383 | 0.207 | 0.260 | 0.319 | 0.374 | 0.385 |
| 600 | 0.265 | 0.194 | 0.222 | 0.246 | 0.263 | 0.266 |

#### Convergence

At 300 K, as means over directions in W/(m K):

| Run | Wave vectors | Range of the constants (Å) | As particles | Between branches | Total |
| --- | --- | --- | --- | --- | --- |
| Main | 120 | 6.94 | 0.274 | 0.109 | 0.383 |
| Coarser mesh | 48 | 6.94 | 0.245 | 0.109 | 0.354 |
| Coarser mesh and shorter range | 48 | 5.73 | 0.217 | 0.111 | 0.328 |

The bar below also uses the test against r²SCAN+rVV10 that was made for the thermal expansion, in which the potential's harmonic forces were 1.03 times DFT's, and its anharmonic ones 1.04 times.

The runs' differences give an error bar on the mean at 300 K. Where the finer mesh gives more, what a mesh misses is taken to go as its spacing. The particle part goes as the harmonic constants to the power 3.5, over the square of the cubic ones, and the coherence roughly as the root of the harmonic ones. Scaling each set to match DFT's forces gives the last two rows.

| Source | Arithmetic | Change (W/(m K)) |
| --- | --- | --- |
| Mesh, carried on to an endless one | (0.383 − 0.354)/(∛(120/48) − 1) | 0.081 |
| Range of the constants | 0.328 − 0.354 | −0.026 |
| The potential against DFT, in the particle part | 0.274 × (1.04²/1.03^3.5 − 1) | −0.007 |
| The potential against DFT, in the coherence | 0.109 × (1/√1.03 − 1) | −0.002 |

The root of the sum of their squares is 0.085 W/(m K).

A finite mesh misses the longest sound waves, and relaxation times treat collisions that keep the crystal momentum as if they resisted the flow. Both tend to make the value too low, and leaving out four-phonon scattering and defects makes it too high.

### The polymorph's values

| T (K) | Mean over directions (W/(m K)) | Share from coherence between branches | Spread among orderings |
| --- | --- | --- | --- |
| 100 | 1.07 | 6% | 0.094 |
| 200 | 0.563 | 16% | 0.046 |
| 300 | 0.416 | 25% | 0.030 |
| 600 | 0.279 | 45% | 0.014 |
| 900 | 0.238 | 57% | 0.0086 |

At 300 K the mean is 0.42 ± 0.09 W/(m K). That bar is the mean's alone, and covers the mesh and the range of the third-order constants, and the potential's difference from DFT. It doesn't cover the harmonic supercell's size, four-phonon scattering, the shift of frequencies with temperature or defects, which may matter more.

At 300 K ordering F1-45 conducts 0.415, 0.413 and 0.418 W/(m K) along its conventional axes a, b and c. Half of its particle part comes from mean free paths under 31 nm, and grains of 30 nm would bring the average over the orderings down to 0.271 W/(m K).

The error bar is the weighted mean of the orderings' own, which are 0.092 for ordering F1-45, 0.099 for ordering F1-218, 0.073 for ordering F1-615, 0.100 for ordering F1-1 and 0.085 for ordering F1-1151. In ordering F1-45 46% of the rms force at 600 K isn't harmonic, so its values at that temperature and above are rough. For Cu in ordering F1-45 52% of the rms force isn't harmonic at 300 K, so that element's motion is rough from there. In ordering F1-218 49% of the rms force at 600 K isn't harmonic, so its values at that temperature and above are rough. For Na in ordering F1-218 52% of the rms force isn't harmonic at 300 K, so that element's motion is rough from there. In ordering F1-615 50% of the rms force at 600 K isn't harmonic, so its values at that temperature and above are rough. For Cu in ordering F1-615 51% of the rms force isn't harmonic at 300 K, so that element's motion is rough from there. In ordering F1-1 50% of the rms force at 600 K isn't harmonic, so its values at that temperature and above are rough. For Cu in ordering F1-1 50% of the rms force isn't harmonic at 300 K, so that element's motion is rough from there. In ordering F1-1151 48% of the rms force at 600 K isn't harmonic, so its values at that temperature and above are rough. For Cu in ordering F1-1151 50% of the rms force isn't harmonic at 300 K, so that element's motion is rough from there. No separate long-range electric term is added to the phonons, so the splitting of longitudinal from transverse optical modes is missing at Γ and rough near it. The values are for a perfect crystal, and assume that the phase survives at each temperature.



## Inelastic neutron scattering of polymorph F1

The phonons here are calculated in the learned interatomic potential that was used for the structure search.

A neutron that creates a phonon loses that phonon's energy, so the scattering at each momentum transfer Q maps the spectrum. For one mode of angular frequency ω and eigenvector e, the strength is |Σ b·exp(−Q·U·Q/2)·(Q·e)/√m|²·(n + 1)·ħ/(2ω). Σ runs over the primitive cell's N atoms, b is the natural element's coherent scattering length in pymatgen's table, U the atom's mean square displacement, m its mass and n the mode's occupation. The dynamical matrix is taken at Q with the atoms' positions in its phases, so e already holds the phase factor through which the atoms interfere. S(Q, E) is the sum of the strengths in an energy bin, averaged over the directions of Q, and divided by N and by the bin's width. Modes under 0.1 THz are left out.

Polymorph F1 is an ensemble of orderings. This covers ordering F1-45 (P1, 42 atoms), ordering F1-218 (P1, 42 atoms), ordering F1-615 (P1, 42 atoms), ordering F1-1 (P1, 42 atoms) and ordering F1-1151 (P1, 42 atoms), which stand for 31%, 26%, 17%, 15% and 8% of its weight at 300 K, each for itself and for any uncalculated orderings that are assigned to it.

### Ordering F1-45

The phonons are the learned potential's, from a supercell of 210 atoms. In each of 40 shells of Q, 0.25 1/Å thick, 100 vectors were drawn at random. The table gives S(Q, E) in thousandths of fm² per meV and atom, averaged over ranges of Q in 1/Å. Empty rows are skipped. Below the optical modes the scattering comes from few of the vectors, and is the least sure. Warming fills the low modes, but its thermal factor also weakens every one-phonon line, so the warm spectrum can lie under the cold one at high energies.

| Energy (meV) | 20 K, Q 0 to 2 | 20 K, Q 2 to 4 | 20 K, Q 4 to 6 | 20 K, Q 6 to 8 | 20 K, Q 8 to 10 | 300 K, Q 2 to 10 |
| --- | --- | --- | --- | --- | --- | --- |
| 0.0 to 0.6 | 0.5 | 4.4 | 4.4 | 30.7 | 157.5 | 121.3 |
| 0.6 to 1.3 | 0.9 | 15.5 | 56.5 | 229.7 | 382.5 | 453.6 |
| 1.3 to 1.9 | 3.6 | 45.8 | 128.8 | 207.7 | 351.7 | 499.4 |
| 1.9 to 2.6 | 9.1 | 57.6 | 140.2 | 292.4 | 472.0 | 547.1 |
| 2.6 to 3.2 | 11.3 | 119.4 | 303.3 | 554.5 | 748.9 | 891.9 |
| 3.2 to 3.9 | 14.7 | 163.2 | 426.8 | 714.9 | 1030.7 | 1065.3 |
| 3.9 to 4.5 | 12.1 | 149.4 | 398.7 | 676.9 | 958.6 | 888.0 |
| 4.5 to 5.1 | 10.4 | 142.1 | 343.2 | 617.1 | 876.1 | 735.1 |
| 5.1 to 5.8 | 7.0 | 107.8 | 281.4 | 481.0 | 697.3 | 540.4 |
| 5.8 to 6.4 | 4.9 | 75.6 | 194.4 | 326.7 | 472.6 | 355.9 |
| 6.4 to 7.1 | 4.9 | 80.8 | 194.4 | 334.4 | 509.5 | 359.8 |
| 7.1 to 7.7 | 5.3 | 86.1 | 205.2 | 357.5 | 520.3 | 349.5 |
| 7.7 to 8.4 | 2.6 | 38.5 | 90.9 | 155.9 | 226.1 | 147.3 |
| 8.4 to 9.0 | 0.0 | 0.1 | 0.2 | 0.3 | 0.3 | 0.3 |
| 9.0 to 9.6 | 0.3 | 2.4 | 6.9 | 10.1 | 15.9 | 7.9 |
| 9.6 to 10.3 | 0.5 | 5.1 | 11.6 | 21.2 | 32.3 | 15.1 |
| 10.3 to 10.9 | 1.3 | 10.9 | 27.3 | 49.8 | 69.3 | 35.7 |
| 10.9 to 11.6 | 1.6 | 11.3 | 29.7 | 55.7 | 81.3 | 37.2 |
| 11.6 to 12.2 | 1.7 | 11.8 | 30.5 | 53.1 | 79.9 | 34.5 |
| 12.2 to 12.9 | 3.2 | 23.2 | 53.3 | 98.5 | 145.7 | 59.7 |
| 12.9 to 13.5 | 3.3 | 20.5 | 50.7 | 95.9 | 129.8 | 50.1 |
| 13.5 to 14.1 | 5.3 | 30.8 | 75.7 | 134.1 | 198.7 | 70.3 |
| 14.1 to 14.8 | 7.5 | 35.0 | 90.5 | 163.8 | 254.4 | 80.1 |
| 14.8 to 15.4 | 7.4 | 35.8 | 93.4 | 159.9 | 248.1 | 78.3 |
| 15.4 to 16.1 | 5.9 | 28.0 | 75.1 | 133.2 | 196.8 | 64.1 |
| 16.1 to 16.7 | 7.2 | 32.1 | 88.1 | 162.9 | 232.5 | 73.5 |
| 16.7 to 17.4 | 5.2 | 24.5 | 67.5 | 119.6 | 177.1 | 54.5 |
| 17.4 to 18.0 | 4.6 | 21.5 | 53.2 | 105.0 | 145.8 | 41.3 |
| 18.0 to 18.6 | 3.8 | 18.2 | 46.4 | 83.0 | 120.8 | 34.0 |
| 20.6 to 21.2 | 1.1 | 4.9 | 12.7 | 21.3 | 29.2 | 7.4 |
| 21.2 to 21.8 | 4.8 | 22.5 | 57.7 | 106.0 | 149.7 | 45.5 |
| 21.8 to 22.5 | 4.7 | 22.4 | 58.0 | 110.5 | 158.4 | 47.8 |
| 22.5 to 23.1 | 4.2 | 18.3 | 48.3 | 92.1 | 140.3 | 41.6 |
| 23.1 to 23.8 | 2.6 | 12.1 | 32.6 | 58.4 | 93.0 | 27.0 |
| 23.8 to 24.4 | 1.1 | 6.1 | 17.2 | 26.9 | 46.3 | 13.2 |
| 24.4 to 25.1 | 0.1 | 1.2 | 3.2 | 3.9 | 6.4 | 2.1 |

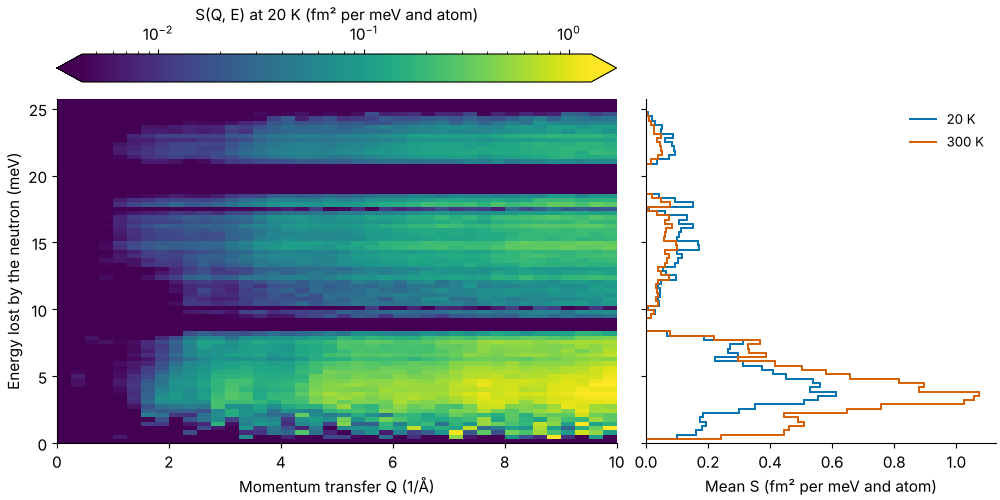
The coherent one-phonon scattering by a powder of ordering F1-45 at 20 K (left, on a logarithmic scale), and its mean over Q from 2 to 10 1/Å at two temperatures (right). The speckle comes from sampling 100 vectors in each shell of Q.

These are the peaks of the mean spectrum at 20 K. A peak is a bin, 0.32 meV wide, that stands over three combined standard errors above the dip between it and any higher one. The search starts after the first bin that lies wholly above 0.1 THz, and at most the ten highest are listed.

| Energy (meV) | THz | S (fm² per meV and atom) | Standard error of S over ten batches of directions |
| --- | --- | --- | --- |
| 3.7 | 0.89 | 0.6121 | ±0.0109 |
| 6.6 | 1.59 | 0.2953 | ±0.0025 |
| 7.6 | 1.83 | 0.3130 | ±0.0044 |
| 12.4 | 2.99 | 0.0971 | ±0.0019 |
| 14.0 | 3.38 | 0.1164 | ±0.0019 |
| 14.6 | 3.53 | 0.1711 | ±0.0022 |
| 16.2 | 3.92 | 0.1499 | ±0.0023 |
| 16.9 | 4.08 | 0.1328 | ±0.0017 |
| 17.8 | 4.31 | 0.1517 | ±0.0026 |
| 21.7 | 5.24 | 0.0927 | ±0.0006 |

### Ordering F1-218

The phonons are the learned potential's, from a supercell of 210 atoms. In each of 40 shells of Q, 0.25 1/Å thick, 100 vectors were drawn at random. The table gives S(Q, E) in thousandths of fm² per meV and atom, averaged over ranges of Q in 1/Å. Empty rows are skipped. Below the optical modes the scattering comes from few of the vectors, and is the least sure. Warming fills the low modes, but its thermal factor also weakens every one-phonon line, so the warm spectrum can lie under the cold one at high energies.

| Energy (meV) | 20 K, Q 0 to 2 | 20 K, Q 2 to 4 | 20 K, Q 4 to 6 | 20 K, Q 6 to 8 | 20 K, Q 8 to 10 | 300 K, Q 2 to 10 |
| --- | --- | --- | --- | --- | --- | --- |
| 0.0 to 0.6 | 0.3 | 0.9 | 6.7 | 31.3 | 170.3 | 99.8 |
| 0.6 to 1.3 | 0.9 | 16.7 | 38.8 | 203.9 | 396.6 | 423.5 |
| 1.3 to 1.9 | 4.2 | 46.7 | 123.6 | 191.5 | 332.3 | 478.7 |
| 1.9 to 2.6 | 8.4 | 62.8 | 163.2 | 321.7 | 437.9 | 583.7 |
| 2.6 to 3.2 | 11.4 | 108.5 | 267.2 | 523.0 | 723.0 | 819.2 |
| 3.2 to 3.8 | 14.3 | 164.1 | 406.3 | 730.2 | 1037.7 | 1047.5 |
| 3.8 to 4.5 | 11.1 | 138.8 | 386.6 | 635.8 | 927.1 | 840.9 |
| 4.5 to 5.1 | 9.6 | 132.0 | 334.9 | 569.1 | 829.5 | 715.5 |
| 5.1 to 5.8 | 6.9 | 97.9 | 250.8 | 440.7 | 637.6 | 503.2 |
| 5.8 to 6.4 | 6.1 | 98.9 | 242.8 | 418.4 | 603.5 | 459.1 |
| 6.4 to 7.0 | 5.1 | 82.6 | 206.1 | 358.8 | 519.5 | 374.7 |
| 7.0 to 7.7 | 5.0 | 83.5 | 197.8 | 334.2 | 488.6 | 336.3 |
| 7.7 to 8.3 | 3.0 | 44.0 | 110.8 | 187.3 | 269.0 | 178.7 |
| 8.3 to 9.0 | 0.1 | 1.5 | 3.5 | 6.7 | 6.8 | 5.5 |
| 9.0 to 9.6 | 0.0 | 0.3 | 1.1 | 1.3 | 2.3 | 1.1 |
| 9.6 to 10.2 | 0.7 | 6.3 | 15.3 | 24.7 | 39.6 | 18.2 |
| 10.2 to 10.9 | 1.2 | 10.4 | 24.6 | 45.1 | 67.2 | 33.3 |
| 10.9 to 11.5 | 1.7 | 12.2 | 31.5 | 59.3 | 78.8 | 39.3 |
| 11.5 to 12.2 | 1.7 | 11.4 | 27.4 | 53.8 | 80.5 | 33.7 |
| 12.2 to 12.8 | 3.1 | 23.8 | 56.2 | 101.3 | 144.2 | 61.7 |
| 12.8 to 13.5 | 3.6 | 20.9 | 51.6 | 92.5 | 136.4 | 50.8 |
| 13.5 to 14.1 | 4.4 | 25.1 | 57.9 | 110.0 | 163.5 | 56.9 |
| 14.1 to 14.7 | 5.6 | 29.1 | 73.8 | 134.7 | 196.1 | 65.3 |
| 14.7 to 15.4 | 8.5 | 38.6 | 103.9 | 184.5 | 282.4 | 89.4 |
| 15.4 to 16.0 | 8.4 | 39.2 | 101.3 | 185.3 | 262.3 | 87.0 |
| 16.0 to 16.7 | 7.1 | 33.0 | 89.7 | 162.2 | 245.4 | 77.2 |
| 16.7 to 17.3 | 5.1 | 25.3 | 64.5 | 112.5 | 171.2 | 53.4 |
| 17.3 to 17.9 | 4.7 | 21.1 | 58.7 | 102.0 | 156.4 | 47.5 |
| 17.9 to 18.6 | 3.4 | 15.0 | 39.1 | 73.6 | 104.2 | 30.2 |
| 20.5 to 21.1 | 2.2 | 9.9 | 26.6 | 44.5 | 57.4 | 12.5 |
| 21.1 to 21.8 | 3.3 | 15.1 | 37.5 | 76.8 | 107.7 | 35.0 |
| 21.8 to 22.4 | 5.1 | 23.4 | 62.7 | 117.7 | 165.1 | 52.2 |
| 22.4 to 23.1 | 4.0 | 18.6 | 47.0 | 87.5 | 139.0 | 39.2 |
| 23.1 to 23.7 | 3.0 | 14.1 | 37.6 | 67.6 | 109.9 | 31.1 |
| 23.7 to 24.3 | 1.1 | 5.9 | 17.9 | 26.9 | 46.3 | 13.0 |
| 24.3 to 25.0 | 0.1 | 1.3 | 3.3 | 4.4 | 6.5 | 2.2 |

These are the peaks of the mean spectrum at 20 K. A peak is a bin, 0.32 meV wide, that stands over three combined standard errors above the dip between it and any higher one. The search starts after the first bin that lies wholly above 0.1 THz, and at most the ten highest are listed.

| Energy (meV) | THz | S (fm² per meV and atom) | Standard error of S over ten batches of directions |
| --- | --- | --- | --- |
| 3.7 | 0.89 | 0.5920 | ±0.0107 |
| 7.5 | 1.82 | 0.2967 | ±0.0032 |
| 12.3 | 2.98 | 0.0834 | ±0.0015 |
| 13.3 | 3.21 | 0.0972 | ±0.0012 |
| 14.9 | 3.60 | 0.1757 | ±0.0020 |
| 15.5 | 3.76 | 0.1484 | ±0.0019 |
| 16.5 | 3.99 | 0.1404 | ±0.0024 |
| 17.5 | 4.22 | 0.1691 | ±0.0014 |
| 18.1 | 4.38 | 0.1160 | ±0.0018 |
| 21.9 | 5.30 | 0.0996 | ±0.0017 |

### Ordering F1-615

The phonons are the learned potential's, from a supercell of 210 atoms. In each of 40 shells of Q, 0.25 1/Å thick, 100 vectors were drawn at random. The table gives S(Q, E) in thousandths of fm² per meV and atom, averaged over ranges of Q in 1/Å. Empty rows are skipped. Below the optical modes the scattering comes from few of the vectors, and is the least sure. Warming fills the low modes, but its thermal factor also weakens every one-phonon line, so the warm spectrum can lie under the cold one at high energies.

| Energy (meV) | 20 K, Q 0 to 2 | 20 K, Q 2 to 4 | 20 K, Q 4 to 6 | 20 K, Q 6 to 8 | 20 K, Q 8 to 10 | 300 K, Q 2 to 10 |
| --- | --- | --- | --- | --- | --- | --- |
| 0.0 to 0.6 | 0.3 | 1.2 | 12.4 | 51.9 | 163.4 | 142.8 |
| 0.6 to 1.3 | 0.8 | 17.4 | 40.5 | 191.8 | 353.6 | 419.6 |
| 1.3 to 1.9 | 5.1 | 44.4 | 99.3 | 190.0 | 313.3 | 444.3 |
| 1.9 to 2.6 | 7.5 | 65.1 | 183.6 | 333.0 | 453.3 | 631.9 |
| 2.6 to 3.2 | 10.8 | 97.3 | 251.7 | 510.0 | 696.9 | 789.7 |
| 3.2 to 3.8 | 14.3 | 167.0 | 413.6 | 695.5 | 1031.3 | 1050.2 |
| 3.8 to 4.5 | 11.2 | 145.6 | 388.7 | 652.5 | 976.4 | 884.6 |
| 4.5 to 5.1 | 8.6 | 118.6 | 306.1 | 531.6 | 744.1 | 664.3 |
| 5.1 to 5.8 | 7.7 | 109.4 | 271.7 | 483.4 | 677.1 | 559.4 |
| 5.8 to 6.4 | 6.2 | 95.2 | 244.3 | 422.1 | 609.7 | 463.3 |
| 6.4 to 7.1 | 5.2 | 84.6 | 212.8 | 357.7 | 543.0 | 388.9 |
| 7.1 to 7.7 | 5.1 | 85.3 | 199.4 | 345.7 | 488.6 | 342.5 |
| 7.7 to 8.3 | 2.9 | 41.1 | 104.8 | 174.4 | 256.5 | 170.7 |
| 8.3 to 9.0 | 0.1 | 1.5 | 3.1 | 6.3 | 9.7 | 5.6 |
| 9.6 to 10.3 | 0.8 | 6.3 | 15.7 | 27.6 | 40.8 | 19.3 |
| 10.3 to 10.9 | 1.1 | 9.5 | 24.1 | 43.5 | 65.4 | 32.7 |
| 10.9 to 11.5 | 1.5 | 11.8 | 30.9 | 57.0 | 74.1 | 38.5 |
| 11.5 to 12.2 | 1.8 | 11.8 | 29.7 | 52.0 | 81.6 | 35.3 |
| 12.2 to 12.8 | 3.0 | 22.1 | 50.6 | 93.7 | 135.9 | 58.2 |
| 12.8 to 13.5 | 3.4 | 20.1 | 49.8 | 93.7 | 132.6 | 50.2 |
| 13.5 to 14.1 | 5.1 | 29.2 | 71.8 | 129.7 | 192.5 | 68.2 |
| 14.1 to 14.7 | 5.8 | 31.2 | 79.3 | 147.6 | 212.1 | 73.4 |
| 14.7 to 15.4 | 7.4 | 34.3 | 89.5 | 164.5 | 245.1 | 81.0 |
| 15.4 to 16.0 | 9.3 | 41.6 | 108.9 | 198.6 | 288.6 | 94.2 |
| 16.0 to 16.7 | 7.6 | 37.8 | 98.2 | 180.4 | 270.7 | 86.3 |
| 16.7 to 17.3 | 4.8 | 21.9 | 59.9 | 104.4 | 160.2 | 49.8 |
| 17.3 to 18.0 | 6.9 | 31.3 | 82.0 | 145.6 | 221.7 | 66.8 |
| 18.0 to 18.6 | 0.5 | 2.2 | 5.7 | 11.9 | 14.9 | 4.8 |
| 20.5 to 21.2 | 2.0 | 9.0 | 22.8 | 45.0 | 60.7 | 18.2 |
| 21.2 to 21.8 | 4.6 | 21.3 | 53.9 | 97.1 | 144.0 | 44.7 |
| 21.8 to 22.4 | 3.9 | 18.2 | 49.3 | 92.5 | 128.9 | 40.1 |
| 22.4 to 23.1 | 4.0 | 18.8 | 48.3 | 89.7 | 133.5 | 38.0 |
| 23.1 to 23.7 | 2.7 | 12.4 | 32.7 | 60.1 | 98.2 | 27.0 |
| 23.7 to 24.4 | 1.3 | 7.0 | 21.3 | 31.9 | 54.1 | 15.4 |
| 24.4 to 25.0 | 0.1 | 1.4 | 3.9 | 5.2 | 6.5 | 2.4 |

These are the peaks of the mean spectrum at 20 K. A peak is a bin, 0.32 meV wide, that stands over three combined standard errors above the dip between it and any higher one. The search starts after the first bin that lies wholly above 0.1 THz, and at most the ten highest are listed.

| Energy (meV) | THz | S (fm² per meV and atom) | Standard error of S over ten batches of directions |
| --- | --- | --- | --- |
| 3.7 | 0.89 | 0.5879 | ±0.0094 |
| 5.3 | 1.28 | 0.4434 | ±0.0056 |
| 5.9 | 1.43 | 0.3657 | ±0.0045 |
| 12.7 | 3.06 | 0.0832 | ±0.0014 |
| 13.6 | 3.30 | 0.1175 | ±0.0012 |
| 14.6 | 3.53 | 0.1315 | ±0.0020 |
| 15.2 | 3.68 | 0.1480 | ±0.0013 |
| 15.9 | 3.84 | 0.1958 | ±0.0025 |
| 17.5 | 4.23 | 0.1241 | ±0.0017 |
| 21.6 | 5.23 | 0.0889 | ±0.0012 |

### Ordering F1-1

The phonons are the learned potential's, from a supercell of 210 atoms. In each of 40 shells of Q, 0.25 1/Å thick, 100 vectors were drawn at random. The table gives S(Q, E) in thousandths of fm² per meV and atom, averaged over ranges of Q in 1/Å. Empty rows are skipped. Below the optical modes the scattering comes from few of the vectors, and is the least sure. Warming fills the low modes, but its thermal factor also weakens every one-phonon line, so the warm spectrum can lie under the cold one at high energies.

| Energy (meV) | 20 K, Q 0 to 2 | 20 K, Q 2 to 4 | 20 K, Q 4 to 6 | 20 K, Q 6 to 8 | 20 K, Q 8 to 10 | 300 K, Q 2 to 10 |
| --- | --- | --- | --- | --- | --- | --- |
| 0.0 to 0.6 | 0.4 | 3.8 | 2.9 | 22.4 | 130.1 | 89.0 |
| 0.6 to 1.3 | 1.6 | 19.9 | 45.5 | 217.4 | 317.9 | 394.8 |
| 1.3 to 1.9 | 3.5 | 41.8 | 98.3 | 221.1 | 322.1 | 445.7 |
| 1.9 to 2.6 | 8.8 | 55.0 | 146.3 | 268.4 | 431.9 | 537.3 |
| 2.6 to 3.2 | 10.6 | 117.7 | 291.6 | 542.2 | 742.5 | 887.4 |
| 3.2 to 3.9 | 16.0 | 160.8 | 433.0 | 751.4 | 1025.8 | 1100.2 |
| 3.9 to 4.5 | 12.6 | 163.7 | 438.6 | 758.7 | 1039.3 | 974.2 |
| 4.5 to 5.1 | 10.4 | 141.1 | 356.3 | 607.9 | 872.6 | 731.2 |
| 5.1 to 5.8 | 7.8 | 116.5 | 300.5 | 510.6 | 773.0 | 575.9 |
| 5.8 to 6.4 | 4.0 | 66.3 | 147.6 | 258.9 | 414.9 | 290.9 |
| 6.4 to 7.1 | 4.4 | 72.0 | 187.3 | 315.7 | 472.1 | 340.7 |
| 7.1 to 7.7 | 5.6 | 95.3 | 219.2 | 386.7 | 541.9 | 373.4 |
| 7.7 to 8.4 | 2.2 | 31.9 | 79.0 | 132.0 | 193.4 | 126.1 |
| 9.0 to 9.6 | 0.6 | 5.8 | 14.3 | 23.2 | 36.3 | 17.2 |
| 9.6 to 10.3 | 0.3 | 2.1 | 4.9 | 9.0 | 17.0 | 7.0 |
| 10.3 to 10.9 | 1.3 | 11.0 | 26.3 | 46.6 | 68.6 | 34.5 |
| 10.9 to 11.6 | 1.6 | 11.8 | 29.1 | 55.0 | 83.5 | 37.2 |
| 11.6 to 12.2 | 1.5 | 10.6 | 27.8 | 49.1 | 75.1 | 31.9 |
| 12.2 to 12.9 | 3.2 | 25.0 | 59.6 | 108.2 | 151.4 | 65.3 |
| 12.9 to 13.5 | 3.4 | 21.0 | 47.9 | 84.8 | 127.8 | 47.4 |
| 13.5 to 14.2 | 5.8 | 31.8 | 81.1 | 143.0 | 220.8 | 75.5 |
| 14.2 to 14.8 | 7.0 | 33.0 | 85.1 | 155.3 | 230.8 | 75.4 |
| 14.8 to 15.4 | 8.8 | 40.1 | 103.5 | 180.9 | 285.7 | 87.8 |
| 15.4 to 16.1 | 4.8 | 25.5 | 68.1 | 123.2 | 172.0 | 58.1 |
| 16.1 to 16.7 | 5.0 | 21.4 | 60.6 | 104.3 | 161.3 | 48.5 |
| 16.7 to 17.4 | 5.1 | 26.7 | 68.7 | 127.4 | 178.5 | 54.9 |
| 17.4 to 18.0 | 4.8 | 19.7 | 52.9 | 98.2 | 139.9 | 38.1 |
| 18.0 to 18.7 | 5.5 | 25.3 | 66.3 | 123.6 | 175.4 | 48.1 |
| 20.6 to 21.2 | 1.0 | 5.0 | 12.8 | 22.0 | 29.6 | 5.8 |
| 21.2 to 21.9 | 4.3 | 19.7 | 51.7 | 96.6 | 129.5 | 39.8 |
| 21.9 to 22.5 | 5.4 | 25.3 | 66.4 | 126.1 | 181.1 | 58.1 |
| 22.5 to 23.2 | 4.1 | 18.4 | 46.5 | 88.8 | 139.8 | 40.5 |
| 23.2 to 23.8 | 2.4 | 11.8 | 30.7 | 54.2 | 88.6 | 25.8 |
| 23.8 to 24.4 | 1.3 | 6.1 | 18.4 | 29.9 | 46.9 | 14.1 |
| 24.4 to 25.1 | 0.1 | 1.1 | 3.5 | 4.2 | 8.3 | 2.3 |

These are the peaks of the mean spectrum at 20 K. A peak is a bin, 0.32 meV wide, that stands over three combined standard errors above the dip between it and any higher one. The search starts after the first bin that lies wholly above 0.1 THz, and at most the ten highest are listed.

| Energy (meV) | THz | S (fm² per meV and atom) | Standard error of S over ten batches of directions |
| --- | --- | --- | --- |
| 3.7 | 0.89 | 0.6235 | ±0.0163 |
| 4.3 | 1.05 | 0.7026 | ±0.0076 |
| 5.3 | 1.28 | 0.4764 | ±0.0073 |
| 6.6 | 1.59 | 0.3123 | ±0.0059 |
| 7.6 | 1.83 | 0.3371 | ±0.0048 |
| 13.7 | 3.30 | 0.1228 | ±0.0025 |
| 15.0 | 3.62 | 0.2315 | ±0.0037 |
| 15.9 | 3.85 | 0.1213 | ±0.0022 |
| 16.9 | 4.08 | 0.1394 | ±0.0033 |
| 17.8 | 4.32 | 0.1553 | ±0.0035 |

### Ordering F1-1151

The phonons are the learned potential's, from a supercell of 210 atoms. In each of 40 shells of Q, 0.25 1/Å thick, 100 vectors were drawn at random. The table gives S(Q, E) in thousandths of fm² per meV and atom, averaged over ranges of Q in 1/Å. Empty rows are skipped. Below the optical modes the scattering comes from few of the vectors, and is the least sure. Warming fills the low modes, but its thermal factor also weakens every one-phonon line, so the warm spectrum can lie under the cold one at high energies.

| Energy (meV) | 20 K, Q 0 to 2 | 20 K, Q 2 to 4 | 20 K, Q 4 to 6 | 20 K, Q 6 to 8 | 20 K, Q 8 to 10 | 300 K, Q 2 to 10 |
| --- | --- | --- | --- | --- | --- | --- |
| 0.0 to 0.6 | 0.3 | 5.3 | 24.6 | 114.2 | 169.0 | 217.1 |
| 0.6 to 1.3 | 1.0 | 21.0 | 40.8 | 216.1 | 345.9 | 399.2 |
| 1.3 to 1.9 | 5.5 | 42.0 | 142.3 | 231.8 | 365.9 | 523.9 |
| 1.9 to 2.5 | 8.8 | 71.9 | 150.3 | 318.7 | 528.0 | 600.2 |
| 2.5 to 3.1 | 11.4 | 114.2 | 316.1 | 515.0 | 754.9 | 874.2 |
| 3.1 to 3.8 | 14.4 | 153.5 | 383.8 | 697.7 | 936.3 | 986.2 |
| 3.8 to 4.4 | 11.3 | 143.6 | 379.6 | 653.9 | 929.8 | 861.5 |
| 4.4 to 5.0 | 9.8 | 125.0 | 326.1 | 563.9 | 785.8 | 687.7 |
| 5.0 to 5.7 | 8.7 | 122.4 | 307.0 | 535.9 | 767.7 | 611.5 |
| 5.7 to 6.3 | 7.4 | 109.0 | 279.6 | 474.1 | 703.8 | 507.6 |
| 6.3 to 6.9 | 5.2 | 87.5 | 215.0 | 367.4 | 530.2 | 373.2 |
| 6.9 to 7.5 | 3.1 | 57.7 | 132.6 | 232.5 | 336.6 | 226.0 |
| 7.5 to 8.2 | 3.2 | 53.5 | 131.1 | 217.3 | 319.4 | 209.5 |
| 8.2 to 8.8 | 0.5 | 8.9 | 18.4 | 36.2 | 61.1 | 33.1 |
| 9.4 to 10.1 | 0.7 | 6.6 | 15.8 | 26.3 | 42.0 | 18.8 |
| 10.1 to 10.7 | 1.1 | 9.7 | 23.3 | 42.2 | 60.9 | 30.5 |
| 10.7 to 11.3 | 1.1 | 8.9 | 23.3 | 40.7 | 60.3 | 28.4 |
| 11.3 to 11.9 | 1.9 | 14.0 | 36.2 | 59.9 | 98.8 | 41.2 |
| 11.9 to 12.6 | 1.7 | 13.2 | 30.7 | 56.7 | 83.5 | 34.8 |
| 12.6 to 13.2 | 3.0 | 19.5 | 46.5 | 85.0 | 122.6 | 46.9 |
| 13.2 to 13.8 | 4.6 | 28.6 | 68.7 | 125.3 | 182.2 | 64.4 |
| 13.8 to 14.5 | 4.3 | 24.7 | 61.6 | 112.1 | 160.6 | 55.6 |
| 14.5 to 15.1 | 4.5 | 23.7 | 60.1 | 106.2 | 164.2 | 52.3 |
| 15.1 to 15.7 | 6.9 | 33.5 | 87.8 | 163.9 | 232.3 | 74.8 |
| 15.7 to 16.3 | 7.7 | 35.9 | 95.7 | 177.7 | 253.9 | 81.7 |
| 16.3 to 17.0 | 8.9 | 39.7 | 104.4 | 194.9 | 285.7 | 87.4 |
| 17.0 to 17.6 | 8.4 | 37.7 | 99.8 | 175.2 | 273.7 | 81.6 |
| 17.6 to 18.2 | 4.7 | 21.5 | 56.4 | 100.4 | 151.3 | 44.9 |
| 20.1 to 20.8 | 1.9 | 9.3 | 22.9 | 40.6 | 61.2 | 16.8 |
| 20.8 to 21.4 | 4.0 | 17.3 | 45.6 | 83.3 | 129.1 | 36.9 |
| 21.4 to 22.0 | 3.0 | 14.6 | 37.5 | 63.9 | 99.7 | 27.8 |
| 22.0 to 22.6 | 3.1 | 13.6 | 39.5 | 70.4 | 102.6 | 30.3 |
| 22.6 to 23.3 | 3.1 | 13.8 | 37.3 | 69.3 | 97.1 | 27.9 |
| 23.3 to 23.9 | 2.9 | 14.6 | 39.5 | 72.9 | 102.9 | 28.7 |
| 23.9 to 24.5 | 1.3 | 6.9 | 16.1 | 30.5 | 47.3 | 12.1 |

These are the peaks of the mean spectrum at 20 K. A peak is a bin, 0.31 meV wide, that stands over three combined standard errors above the dip between it and any higher one. The search starts after the first bin that lies wholly above 0.1 THz, and at most the ten highest are listed.

| Energy (meV) | THz | S (fm² per meV and atom) | Standard error of S over ten batches of directions |
| --- | --- | --- | --- |
| 3.3 | 0.80 | 0.5573 | ±0.0148 |
| 6.8 | 1.63 | 0.3289 | ±0.0063 |
| 7.7 | 1.86 | 0.2341 | ±0.0049 |
| 12.7 | 3.08 | 0.0721 | ±0.0016 |
| 13.7 | 3.31 | 0.1100 | ±0.0012 |
| 14.3 | 3.46 | 0.0946 | ±0.0021 |
| 16.8 | 4.07 | 0.1618 | ±0.0022 |
| 17.4 | 4.22 | 0.1729 | ±0.0021 |
| 21.2 | 5.13 | 0.0774 | ±0.0008 |
| 21.9 | 5.28 | 0.0711 | ±0.0013 |

### Limits

As a test, six supercells were drawn from the harmonic phonons' own distribution of displacements, with zero-point motion. This is the rms force that the harmonic constants miss in them, as a share of the whole, at the first of 100, 300 and 600 K where it passes 40%. A large share need not shift an element's mean frequency much.

| T (K) | All atoms of ordering F1-45 | Zn | Cu | Ag | Na | I |
| --- | --- | --- | --- | --- | --- | --- |
| 300 | 37% | 28% | 52% | 45% | 41% | 34% |
| 600 | 46% | 42% | 57% | 56% | 45% | 43% |

| T (K) | All atoms of ordering F1-218 | Na | Ag | Cu | Zn | I |
| --- | --- | --- | --- | --- | --- | --- |
| 300 | 37% | 52% | 45% | 49% | 31% | 34% |
| 600 | 49% | 55% | 62% | 60% | 40% | 46% |

| T (K) | All atoms of ordering F1-615 | Zn | Ag | Cu | Na | I |
| --- | --- | --- | --- | --- | --- | --- |
| 300 | 37% | 33% | 46% | 51% | 40% | 34% |
| 600 | 50% | 40% | 58% | 63% | 42% | 46% |

| T (K) | All atoms of ordering F1-1 | Na | Cu | Zn | Ag | I |
| --- | --- | --- | --- | --- | --- | --- |
| 300 | 38% | 40% | 50% | 31% | 47% | 35% |
| 600 | 50% | 44% | 63% | 40% | 64% | 46% |

| T (K) | All atoms of ordering F1-1151 | Cu | Zn | Ag | Na | I |
| --- | --- | --- | --- | --- | --- | --- |
| 300 | 37% | 50% | 29% | 46% | 40% | 34% |
| 600 | 48% | 59% | 39% | 57% | 45% | 45% |

The bars cover the sampling alone. Incoherent scattering, absorption, scattering by several phonons and the modes' widths are left out, as is which Q and E an instrument can reach. In ordering F1-45 46% of the rms force at 600 K isn't harmonic, so its values at that temperature and above are rough. For Cu in ordering F1-45 52% of the rms force isn't harmonic at 300 K, so that element's motion is rough from there. In ordering F1-218 49% of the rms force at 600 K isn't harmonic, so its values at that temperature and above are rough. For Na in ordering F1-218 52% of the rms force isn't harmonic at 300 K, so that element's motion is rough from there. In ordering F1-615 50% of the rms force at 600 K isn't harmonic, so its values at that temperature and above are rough. For Cu in ordering F1-615 51% of the rms force isn't harmonic at 300 K, so that element's motion is rough from there. In ordering F1-1 50% of the rms force at 600 K isn't harmonic, so its values at that temperature and above are rough. For Cu in ordering F1-1 50% of the rms force isn't harmonic at 300 K, so that element's motion is rough from there. In ordering F1-1151 48% of the rms force at 600 K isn't harmonic, so its values at that temperature and above are rough. For Cu in ordering F1-1151 50% of the rms force isn't harmonic at 300 K, so that element's motion is rough from there. No separate long-range electric term is added to the phonons, so the splitting of longitudinal from transverse optical modes is missing at Γ and rough near it.

## Powder patterns and thermal motion of polymorph F1

DFT here is VASP in r²SCAN+rVV10.

The phonons here are calculated in the learned interatomic potential that was used for the structure search.

A powder pattern is how a laboratory would recognise the phase. The lines' places follow from the cell by Bragg's law, λ = 2d sin θ, and their strengths from the structure factor F = Σ f·exp(−2π² g·U·g)·exp(2πi g·r), summed over the atoms. Here g is the reciprocal vector of length 1/d, r an atom's place, U its tensor of mean square displacements, and f its scattering strength. For X-rays f starts at the atomic number and falls with sin θ/λ, and for neutrons it's a fixed length, which doesn't grow with the atomic number. Both come from standard tables for neutral, natural atoms. The wavelength is set to λ = 1.5406 Å (copper Kα₁) throughout.

Polymorph F1 is an ensemble of orderings. Patterns were simulated for ordering F1-45 (P1, 42 atoms), ordering F1-218 (P1, 42 atoms), ordering F1-615 (P1, 42 atoms), ordering F1-1 (P1, 42 atoms) and ordering F1-1151 (P1, 42 atoms), which stand for 31%, 26%, 17%, 15% and 8% of its weight at 300 K, each for itself and for any uncalculated orderings that are assigned to it. The drawn pattern is their sum with those weights. Each is a periodic ordering, so disorder within a crystal isn't included.

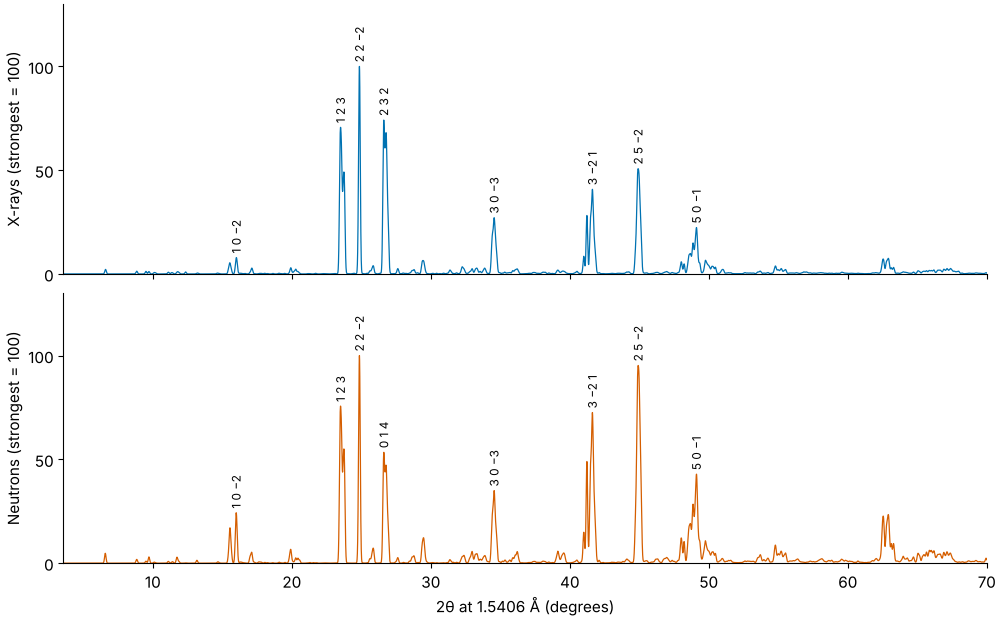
The calculated powder pattern of ordering F1-45, ordering F1-218, ordering F1-615, ordering F1-1 and ordering F1-1151, added by their weights as separate crystallites, for X-rays (top) and neutrons (bottom). Lines are given a full width of 0.12°, and some strong peaks are labelled, in the conventional cell of ordering F1-45, by the reflection that adds the most at their top.

### Ordering F1-45

DFT's static cell, in P1, has a = 10.323, b = 11.246 and c = 13.480 Å, with α = 80.3°, β = 87.8° and γ = 63.8°. The thermal strain comes from the learned potential's phonons in twelve strained cells. To first order it is the elastic compliance times Σ E·γ/V, where E is a mode's energy with its zero-point part, γ its Grüneisen tensor and V the volume. At 300 K that gives 0.53%, 0.61% and 0.58% along a, b and c. The cell then has a = 10.378, b = 11.315 and c = 13.557 Å, with α = 80.3°, β = 87.7° and γ = 63.8°, which is 1.7% larger in volume. The fractional coordinates are left as DFT's.

#### Thermal motion

An atom of mass m has U = Σ E·e·e*/(m·ω²), averaged over the mesh's wave vectors and summed over the branches, where E is a mode's energy with its zero-point part and e the atom's part of its eigenvector. These come from the learned potential's harmonic phonons, on a mesh of 8×8×6. A finite mesh misses a little of the longest waves' motion. At 300 K the distinct sites have the following, in Å², with B = 8π²U for the mean.

| Element and Wyckoff letter | x | y | z | Least U | Middle | Greatest | Mean U | B |
| --- | --- | --- | --- | --- | --- | --- | --- | --- |
| Zn a | 0.3561 | 0.9367 | 0.8187 | 0.0230 | 0.0242 | 0.0252 | 0.0241 | 1.90 |
| Cu a | 0.8711 | 0.5617 | 0.4481 | 0.0320 | 0.0346 | 0.0390 | 0.0352 | 2.78 |
| Cu a | 0.7710 | 0.6051 | 0.9050 | 0.0307 | 0.0341 | 0.0382 | 0.0344 | 2.71 |
| Cu a | 0.5404 | 0.2233 | 0.7843 | 0.0318 | 0.0368 | 0.0389 | 0.0358 | 2.83 |
| Ag a | 0.4445 | 0.2805 | 0.2346 | 0.0402 | 0.0425 | 0.0507 | 0.0445 | 3.51 |
| Cu a | 0.2147 | 0.8793 | 0.1191 | 0.0307 | 0.0365 | 0.0371 | 0.0348 | 2.74 |
| Cu a | 0.1030 | 0.9393 | 0.5676 | 0.0307 | 0.0370 | 0.0409 | 0.0362 | 2.86 |
| Ag a | 0.9624 | 0.8952 | 0.8754 | 0.0359 | 0.0400 | 0.0413 | 0.0391 | 3.08 |
| Ag a | 0.5129 | 0.6105 | 0.6472 | 0.0361 | 0.0399 | 0.0420 | 0.0393 | 3.10 |
| Cu a | 0.6396 | 0.5521 | 0.2074 | 0.0316 | 0.0328 | 0.0348 | 0.0331 | 2.61 |
| Ag a | 0.1769 | 0.2765 | 0.9799 | 0.0357 | 0.0386 | 0.0450 | 0.0398 | 3.14 |
| Na a | 0.2940 | 0.2215 | 0.5347 | 0.0479 | 0.0503 | 0.0547 | 0.0509 | 4.02 |
| Ag a | 0.8468 | 0.9436 | 0.3156 | 0.0367 | 0.0404 | 0.0447 | 0.0406 | 3.21 |
| Zn a | 0.1190 | 0.5607 | 0.7010 | 0.0227 | 0.0242 | 0.0266 | 0.0245 | 1.94 |
| Zn a | 0.0139 | 0.6125 | 0.1465 | 0.0221 | 0.0232 | 0.0263 | 0.0239 | 1.89 |
| Zn a | 0.7956 | 0.2213 | 0.0354 | 0.0231 | 0.0240 | 0.0244 | 0.0238 | 1.88 |
| Zn a | 0.6971 | 0.2781 | 0.4838 | 0.0234 | 0.0240 | 0.0261 | 0.0245 | 1.94 |
| Zn a | 0.4571 | 0.8820 | 0.3634 | 0.0230 | 0.0252 | 0.0256 | 0.0246 | 1.94 |
| I a | 0.4792 | 0.8129 | 0.1844 | 0.0200 | 0.0220 | 0.0247 | 0.0222 | 1.75 |
| I a | 0.2503 | 0.8022 | 0.9457 | 0.0194 | 0.0251 | 0.0300 | 0.0249 | 1.96 |
| I a | 0.8239 | 0.7613 | 0.0005 | 0.0208 | 0.0224 | 0.0272 | 0.0235 | 1.85 |
| I a | 0.6493 | 0.4836 | 0.0289 | 0.0186 | 0.0210 | 0.0275 | 0.0224 | 1.76 |
| I a | 0.5963 | 0.7662 | 0.7513 | 0.0201 | 0.0234 | 0.0285 | 0.0240 | 1.90 |
| I a | 0.9852 | 0.4394 | 0.8149 | 0.0193 | 0.0249 | 0.0275 | 0.0239 | 1.88 |
| I a | 0.3795 | 0.4793 | 0.7791 | 0.0210 | 0.0236 | 0.0298 | 0.0248 | 1.96 |
| I a | 0.7747 | 0.4235 | 0.5771 | 0.0200 | 0.0223 | 0.0283 | 0.0235 | 1.86 |
| I a | 0.1267 | 0.5184 | 0.5144 | 0.0213 | 0.0244 | 0.0385 | 0.0281 | 2.22 |
| I a | 0.9002 | 0.4834 | 0.2745 | 0.0184 | 0.0222 | 0.0282 | 0.0229 | 1.81 |
| I a | 0.5128 | 0.4415 | 0.3372 | 0.0214 | 0.0238 | 0.0302 | 0.0252 | 1.99 |
| I a | 0.2954 | 0.1415 | 0.3360 | 0.0223 | 0.0284 | 0.0398 | 0.0302 | 2.38 |
| I a | 0.2487 | 0.4493 | 0.0702 | 0.0212 | 0.0276 | 0.0320 | 0.0269 | 2.13 |
| I a | 0.6691 | 0.0892 | 0.1412 | 0.0209 | 0.0296 | 0.0302 | 0.0269 | 2.12 |
| I a | 0.0559 | 0.1364 | 0.1128 | 0.0202 | 0.0239 | 0.0308 | 0.0250 | 1.97 |
| I a | 0.4340 | 0.0880 | 0.9068 | 0.0192 | 0.0239 | 0.0286 | 0.0239 | 1.89 |
| I a | 0.7972 | 0.1777 | 0.8504 | 0.0201 | 0.0232 | 0.0269 | 0.0234 | 1.85 |
| I a | 0.5913 | 0.1436 | 0.6108 | 0.0207 | 0.0278 | 0.0388 | 0.0291 | 2.30 |
| I a | 0.1579 | 0.0827 | 0.6777 | 0.0217 | 0.0303 | 0.0349 | 0.0290 | 2.29 |
| I a | 0.9705 | 0.8213 | 0.6821 | 0.0204 | 0.0238 | 0.0308 | 0.0250 | 1.97 |
| I a | 0.9311 | 0.1025 | 0.4144 | 0.0201 | 0.0238 | 0.0276 | 0.0238 | 1.88 |
| I a | 0.3199 | 0.7698 | 0.4829 | 0.0186 | 0.0254 | 0.0296 | 0.0245 | 1.94 |
| I a | 0.7085 | 0.8171 | 0.4471 | 0.0214 | 0.0249 | 0.0293 | 0.0252 | 1.99 |
| I a | 0.1018 | 0.7502 | 0.2422 | 0.0197 | 0.0215 | 0.0297 | 0.0236 | 1.86 |

| T (K) | Mean U of Zn | Mean U of Cu | Mean U of Ag | Mean U of Na | Mean U of I |
| --- | --- | --- | --- | --- | --- |
| 0 | 0.0028 | 0.0038 | 0.0032 | 0.0066 | 0.0022 |
| 100 | 0.0086 | 0.0122 | 0.0139 | 0.0184 | 0.0086 |
| 200 | 0.0163 | 0.0234 | 0.0272 | 0.0344 | 0.0168 |
| 300 | 0.0242 | 0.0349 | 0.0406 | 0.0509 | 0.0251 |
| 400 | 0.0322 | 0.0464 | 0.0541 | 0.0676 | 0.0334 |
| 600 | 0.0482 | 0.0695 | 0.0811 | 0.1010 | 0.0500 |
| 900 | 0.0722 | 0.1042 | 0.1216 | 0.1513 | 0.0749 |

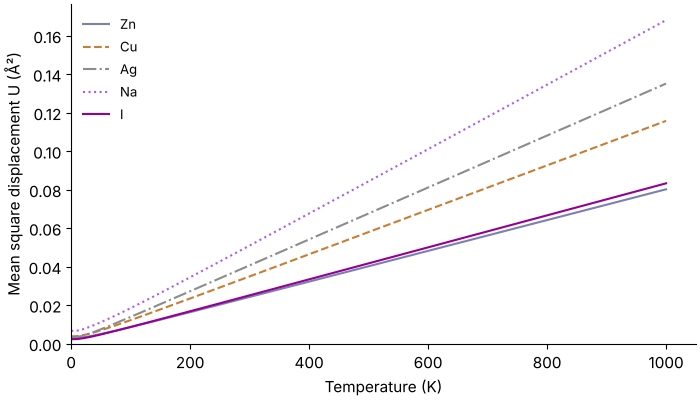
The harmonic mean square displacement along one direction in ordering F1-45, averaged over directions and over each element's atoms. What remains at 0 K is zero-point motion.

#### The strongest X-ray line, worked through

For 2 2 −2, d = 3.5749 Å, so 2θ = 24.89° and sin θ/λ = 0.1399 per Å. Each element's sum is over its atoms in the calculated cell of 42, and holds their phases and thermal factors.

| Element | f (electrons) | Sum, real part | Imaginary part |
| --- | --- | --- | --- |
| Zn | 26.49 | 5.595 | −1.424 |
| Cu | 25.72 | 5.480 | −1.540 |
| Ag | 41.75 | 4.545 | −1.204 |
| Na | 9.16 | 0.901 | −0.222 |
| I | 46.41 | 5.153 | 22.030 |

Adding f times each sum gives |F| = 1150.9 electrons. The line's strength is |F|² times the number of equivalent reflections, 2, times the Lorentz and polarisation factor (1 + cos²2θ)/(sin²θ·cos θ) = 40.2. Neutrons have the same form without the factor 1 + cos²2θ.

#### Lines

From 2θ = 3.1° to 70°, 179 distinct reflections reach 1% of the strongest for X-rays or for neutrons. These are the 150 strongest. Reflections that overlap are listed apart.

| h k l | d (Å) | 2θ (°) | Equivalents | X-ray F (electrons) | X-ray strength (strongest = 100) | Neutron F (fm) | Neutron strength (strongest = 100) |
| --- | --- | --- | --- | --- | --- | --- | --- |
| 0 0 1 | 13.3532 | 6.61 | 2 | 44.5 | 2.2 | 4.0 | 0.9 |
| 0 1 0 | 10.0114 | 8.83 | 2 | 45.0 | 1.3 | 9.1 | 2.5 |
| 1 0 0 | 9.3080 | 9.49 | 2 | 45.7 | 1.1 | 7.9 | 1.6 |
| 1 1 0 | 9.1063 | 9.70 | 2 | 47.4 | 1.2 | 8.9 | 2.0 |
| 1 1 1 | 7.9623 | 11.10 | 2 | 46.9 | 0.9 | 9.4 | 1.7 |
| 1 1 2 | 5.7069 | 15.51 | 2 | 156.7 | 4.9 | 35.8 | 12.8 |
| 1 −1 0 | 5.6815 | 15.58 | 2 | 109.3 | 2.4 | 36.5 | 13.2 |
| 1 2 0 | 5.5444 | 15.97 | 2 | 158.0 | 4.7 | 41.9 | 16.6 |
| 1 0 −2 | 5.5279 | 16.02 | 2 | 148.5 | 4.1 | 41.0 | 15.8 |
| 2 1 0 | 5.1830 | 17.09 | 2 | 104.9 | 1.8 | 13.3 | 1.5 |
| 0 1 −2 | 5.1675 | 17.15 | 2 | 107.0 | 1.9 | 13.4 | 1.5 |
| 2 2 1 | 4.4696 | 19.85 | 2 | 45.0 | 0.2 | 19.7 | 2.4 |
| 0 0 3 | 4.4511 | 19.93 | 2 | 29.7 | 0.1 | 18.2 | 2.0 |
| 2 0 −1 | 4.4487 | 19.94 | 2 | 114.8 | 1.6 | 20.2 | 2.5 |
| 0 2 −1 | 4.4475 | 19.95 | 2 | 100.4 | 1.2 | 18.1 | 2.0 |
| 0 2 2 | 4.3741 | 20.29 | 2 | 193.2 | 4.3 | 24.1 | 3.4 |
| 1 2 3 | 3.7860 | 23.48 | 2 | 774.4 | 51.2 | 110.4 | 54.4 |
| −1 2 1 | 3.7711 | 23.57 | 2 | 785.9 | 52.3 | 113.2 | 56.7 |
| 2 0 2 | 3.7502 | 23.71 | 2 | 793.9 | 52.7 | 116.6 | 59.5 |
| 2 2 −2 | 3.5749 | 24.89 | 2 | 1150.9 | 100.0 | 158.4 | 100.0 |
| 2 1 3 | 3.4525 | 25.78 | 2 | 210.4 | 3.1 | 39.5 | 5.8 |
| 2 −1 1 | 3.4412 | 25.87 | 2 | 207.5 | 3.0 | 38.8 | 5.6 |
| 2 3 2 | 3.3516 | 26.57 | 2 | 668.0 | 29.3 | 73.1 | 18.8 |
| 0 1 4 | 3.3401 | 26.67 | 2 | 654.9 | 28.0 | 80.6 | 22.7 |
| 0 3 0 | 3.3371 | 26.69 | 2 | 628.6 | 25.7 | 76.1 | 20.2 |
| −2 1 2 | 3.3341 | 26.72 | 2 | 692.4 | 31.2 | 76.1 | 20.1 |
| 3 1 1 | 3.3252 | 26.79 | 2 | 627.7 | 25.5 | 74.1 | 19.0 |
| 1 −1 3 | 3.3170 | 26.86 | 2 | 690.4 | 30.6 | 76.1 | 19.9 |
| 3 2 −1 | 3.2309 | 27.59 | 2 | 169.1 | 1.7 | 21.6 | 1.5 |
| 1 2 −3 | 3.2234 | 27.65 | 2 | 179.2 | 1.9 | 22.6 | 1.7 |
| 3 2 2 | 3.1138 | 28.64 | 2 | 149.4 | 1.3 | 35.0 | 3.7 |
| 1 −2 2 | 3.0989 | 28.79 | 2 | 156.5 | 1.4 | 27.5 | 2.3 |
| 3 3 0 | 3.0354 | 29.40 | 2 | 263.2 | 3.7 | 47.9 | 6.7 |
| 3 1 −2 | 3.0262 | 29.49 | 2 | 147.4 | 1.1 | 31.7 | 2.9 |
| 1 3 −2 | 3.0254 | 29.50 | 2 | 223.3 | 2.6 | 46.0 | 6.1 |
| 1 1 −4 | 3.0238 | 29.52 | 2 | 169.7 | 1.5 | 35.3 | 3.6 |
| 2 2 4 | 2.8534 | 31.32 | 2 | 172.9 | 1.4 | 20.0 | 1.0 |
| 2 −2 0 | 2.8407 | 31.47 | 2 | 200.0 | 1.8 | 24.4 | 1.5 |
| 2 4 0 | 2.7722 | 32.27 | 2 | 279.3 | 3.4 | 36.8 | 3.3 |
| 2 0 −4 | 2.7639 | 32.36 | 2 | 258.3 | 2.9 | 34.0 | 2.8 |
| 1 3 4 | 2.7221 | 32.88 | 2 | 175.1 | 1.3 | 44.3 | 4.6 |
| −1 3 2 | 2.7138 | 32.98 | 2 | 229.7 | 2.2 | 44.0 | 4.5 |
| 1 4 2 | 2.7030 | 33.11 | 2 | 125.3 | 0.6 | 29.9 | 2.1 |
| −1 2 4 | 2.6973 | 33.19 | 2 | 263.6 | 2.8 | 54.3 | 6.8 |
| 3 3 3 | 2.6541 | 33.74 | 2 | 191.6 | 1.4 | 26.6 | 1.6 |
| 1 1 5 | 2.6463 | 33.85 | 2 | 174.8 | 1.2 | 24.9 | 1.4 |
| −3 1 1 | 2.6403 | 33.93 | 2 | 193.0 | 1.5 | 26.3 | 1.5 |
| 3 4 1 | 2.6047 | 34.40 | 2 | 562.2 | 11.9 | 75.6 | 12.4 |
| 1 4 −1 | 2.5959 | 34.52 | 2 | 435.5 | 7.1 | 71.8 | 11.1 |
| 1 0 −5 | 2.5939 | 34.55 | 2 | 434.7 | 7.1 | 71.2 | 10.9 |
| 3 0 −3 | 2.5930 | 34.56 | 2 | 564.6 | 11.9 | 76.6 | 12.6 |
| 4 2 0 | 2.5915 | 34.58 | 2 | 445.5 | 7.4 | 75.7 | 12.3 |
| 0 2 −4 | 2.5838 | 34.69 | 2 | 563.3 | 11.8 | 78.4 | 13.1 |
| 0 2 5 | 2.5406 | 35.30 | 2 | 174.8 | 1.1 | 26.4 | 1.4 |
| 4 3 1 | 2.4884 | 36.07 | 2 | 240.3 | 2.0 | 46.6 | 4.3 |
| 4 1 −1 | 2.4812 | 36.17 | 2 | 133.4 | 0.6 | 27.5 | 1.5 |
| 0 1 −5 | 2.4786 | 36.21 | 2 | 142.8 | 0.7 | 31.0 | 1.9 |
| 0 3 −3 | 2.4773 | 36.23 | 2 | 207.5 | 1.5 | 44.0 | 3.8 |
| 4 1 2 | 2.3622 | 38.06 | 2 | 217.8 | 1.4 | 28.5 | 1.5 |
| 3 2 −4 | 2.2977 | 39.18 | 2 | 230.1 | 1.5 | 52.0 | 4.6 |
| −2 3 1 | 2.2970 | 39.19 | 2 | 108.8 | 0.3 | 29.7 | 1.5 |
| 4 2 3 | 2.2836 | 39.43 | 2 | 132.7 | 0.5 | 37.0 | 2.3 |
| 2 0 5 | 2.2785 | 39.52 | 2 | 145.1 | 0.6 | 39.1 | 2.6 |
| 4 0 1 | 2.2775 | 39.54 | 2 | 170.9 | 0.8 | 44.6 | 3.3 |
| 2 −2 3 | 2.2747 | 39.59 | 2 | 75.0 | 0.2 | 31.6 | 1.7 |
| 1 2 6 | 2.1929 | 41.13 | 2 | 209.4 | 1.1 | 36.3 | 2.1 |
| 0 4 4 | 2.1871 | 41.24 | 2 | 1224.2 | 37.9 | 205.3 | 65.6 |
| −3 2 2 | 2.1866 | 41.25 | 2 | 122.6 | 0.4 | 31.6 | 1.6 |
| 3 2 5 | 2.1748 | 41.49 | 2 | 1193.7 | 35.6 | 200.8 | 62.1 |
| 3 5 2 | 2.1698 | 41.59 | 2 | 132.3 | 0.4 | 39.2 | 2.4 |
| 3 −2 1 | 2.1664 | 41.66 | 2 | 1202.2 | 35.8 | 202.2 | 62.5 |
| 1 5 0 | 2.1634 | 41.72 | 2 | 215.4 | 1.1 | 45.0 | 3.1 |
| −1 1 6 | 2.1616 | 41.75 | 2 | 161.7 | 0.6 | 38.0 | 2.2 |
| −3 1 4 | 2.1597 | 41.79 | 2 | 143.8 | 0.5 | 32.0 | 1.6 |
| 5 2 1 | 2.0517 | 44.10 | 2 | 228.7 | 1.1 | 32.9 | 1.5 |
| 1 −2 5 | 2.0460 | 44.23 | 2 | 239.8 | 1.2 | 35.2 | 1.7 |
| 4 5 0 | 2.0207 | 44.82 | 2 | 928.5 | 18.1 | 158.1 | 33.6 |
| 2 5 −2 | 2.0157 | 44.93 | 2 | 949.2 | 18.8 | 164.8 | 36.3 |
| 5 3 −1 | 2.0142 | 44.97 | 2 | 936.6 | 18.3 | 161.6 | 34.9 |
| 4 1 −4 | 2.0137 | 44.98 | 2 | 949.1 | 18.8 | 160.8 | 34.5 |
| 2 1 −6 | 2.0132 | 44.99 | 2 | 976.7 | 19.9 | 169.8 | 38.5 |
| 1 3 −5 | 2.0088 | 45.10 | 2 | 931.7 | 18.0 | 157.2 | 32.9 |
| 5 4 0 | 1.9650 | 46.16 | 2 | 148.4 | 0.4 | 34.4 | 1.5 |
| 0 5 −1 | 1.9330 | 46.97 | 2 | 213.3 | 0.9 | 42.8 | 2.3 |
| 3 3 6 | 1.9023 | 47.77 | 2 | 210.3 | 0.8 | 36.9 | 1.6 |
| 2 4 6 | 1.8930 | 48.02 | 2 | 567.9 | 5.8 | 102.5 | 12.6 |
| −2 4 2 | 1.8856 | 48.22 | 2 | 556.3 | 5.5 | 99.0 | 11.6 |
| 4 0 4 | 1.8751 | 48.51 | 2 | 517.8 | 4.7 | 88.9 | 9.3 |
| 2 6 2 | 1.8682 | 48.70 | 2 | 816.7 | 11.6 | 136.9 | 21.8 |
| −2 2 6 | 1.8631 | 48.84 | 2 | 802.3 | 11.1 | 134.8 | 21.1 |
| 5 4 3 | 1.8614 | 48.89 | 2 | 794.1 | 10.9 | 134.3 | 20.9 |
| 1 0 7 | 1.8546 | 49.08 | 2 | 780.6 | 10.4 | 131.1 | 19.8 |
| 5 0 −1 | 1.8536 | 49.11 | 2 | 798.4 | 10.9 | 135.4 | 21.1 |
| 1 −4 3 | 1.8519 | 49.16 | 2 | 793.0 | 10.7 | 132.8 | 20.3 |
| 3 6 0 | 1.8481 | 49.27 | 2 | 156.0 | 0.4 | 38.4 | 1.7 |
| 2 2 7 | 1.8364 | 49.60 | 2 | 145.1 | 0.4 | 41.5 | 1.9 |
| 4 1 5 | 1.8352 | 49.64 | 2 | 112.6 | 0.2 | 38.6 | 1.7 |
| 3 5 5 | 1.8318 | 49.73 | 2 | 424.1 | 3.0 | 60.3 | 4.1 |
| −4 2 1 | 1.8308 | 49.76 | 2 | 177.4 | 0.5 | 43.8 | 2.2 |
| 1 3 7 | 1.8281 | 49.84 | 2 | 493.4 | 4.0 | 65.0 | 4.7 |
| −1 5 1 | 1.8237 | 49.97 | 2 | 472.0 | 3.7 | 63.2 | 4.5 |
| −3 3 3 | 1.8227 | 50.00 | 2 | 457.4 | 3.4 | 65.6 | 4.8 |
| 5 1 3 | 1.8151 | 50.22 | 2 | 440.5 | 3.1 | 59.3 | 3.9 |
| 3 −1 5 | 1.8125 | 50.30 | 2 | 434.0 | 3.0 | 67.2 | 5.0 |
| 4 4 −4 | 1.7875 | 51.06 | 2 | 371.2 | 2.2 | 10.6 | 0.1 |
| 5 3 −4 | 1.7052 | 53.71 | 2 | 212.2 | 0.6 | 48.9 | 2.4 |
| 3 3 −6 | 1.7037 | 53.76 | 2 | 201.4 | 0.6 | 44.8 | 2.0 |
| −1 4 6 | 1.6983 | 53.95 | 2 | 186.7 | 0.5 | 45.9 | 2.1 |
| 0 4 −5 | 1.6898 | 54.24 | 2 | 179.8 | 0.4 | 45.2 | 2.0 |
| 4 6 4 | 1.6758 | 54.73 | 2 | 333.6 | 1.5 | 66.4 | 4.3 |
| 0 2 8 | 1.6701 | 54.93 | 2 | 409.5 | 2.2 | 67.4 | 4.3 |
| 0 6 0 | 1.6686 | 54.99 | 2 | 433.0 | 2.5 | 70.4 | 4.7 |
| −4 2 4 | 1.6670 | 55.04 | 2 | 317.0 | 1.3 | 62.8 | 3.8 |
| 6 2 2 | 1.6626 | 55.20 | 2 | 399.7 | 2.1 | 62.0 | 3.6 |
| 2 −2 6 | 1.6585 | 55.35 | 2 | 299.1 | 1.2 | 55.8 | 2.9 |
| 2 −1 7 | 1.6303 | 56.39 | 2 | 159.4 | 0.3 | 42.4 | 1.6 |
| 2 5 7 | 1.5883 | 58.02 | 2 | 214.1 | 0.5 | 41.5 | 1.5 |
| −2 5 3 | 1.5828 | 58.24 | 2 | 216.1 | 0.5 | 44.5 | 1.7 |
| 3 7 4 | 1.5416 | 59.96 | 2 | 232.9 | 0.6 | 48.8 | 2.0 |
| 5 7 3 | 1.4853 | 62.48 | 2 | 668.1 | 4.4 | 132.2 | 13.7 |
| 0 0 9 | 1.4837 | 62.55 | 2 | 192.0 | 0.4 | 49.5 | 1.9 |
| 6 0 −3 | 1.4829 | 62.59 | 2 | 201.1 | 0.4 | 49.2 | 1.9 |
| 1 7 −1 | 1.4795 | 62.75 | 2 | 680.7 | 4.5 | 132.3 | 13.7 |
| −1 1 9 | 1.4793 | 62.76 | 2 | 704.3 | 4.9 | 135.1 | 14.2 |
| −5 1 5 | 1.4779 | 62.83 | 2 | 723.5 | 5.1 | 142.9 | 15.9 |
| 7 3 1 | 1.4758 | 62.93 | 2 | 666.1 | 4.3 | 131.5 | 13.4 |
| 1 −3 7 | 1.4715 | 63.13 | 2 | 701.3 | 4.8 | 141.4 | 15.5 |
| 4 7 5 | 1.4537 | 64.00 | 2 | 235.5 | 0.5 | 50.0 | 1.9 |
| 0 7 1 | 1.4481 | 64.27 | 2 | 192.5 | 0.3 | 46.7 | 1.6 |
| 1 6 7 | 1.4325 | 65.06 | 2 | 395.1 | 1.4 | 77.8 | 4.5 |
| −1 6 5 | 1.4300 | 65.18 | 2 | 412.9 | 1.5 | 83.9 | 5.2 |
| 4 4 8 | 1.4267 | 65.35 | 2 | 373.0 | 1.2 | 71.8 | 3.8 |
| 5 2 7 | 1.4209 | 65.65 | 2 | 402.5 | 1.4 | 85.4 | 5.3 |
| 4 −4 0 | 1.4204 | 65.68 | 2 | 391.3 | 1.4 | 77.4 | 4.4 |
| 5 −2 3 | 1.4170 | 65.86 | 2 | 398.6 | 1.4 | 84.1 | 5.2 |
| 5 4 −6 | 1.4106 | 66.20 | 2 | 255.2 | 0.6 | 57.2 | 2.4 |
| −3 2 8 | 1.4083 | 66.32 | 2 | 221.9 | 0.4 | 54.3 | 2.1 |
| 2 7 6 | 1.4055 | 66.47 | 2 | 351.5 | 1.1 | 52.6 | 2.0 |
| 0 5 8 | 1.4036 | 66.57 | 2 | 362.3 | 1.1 | 60.3 | 2.6 |
| 0 7 4 | 1.4029 | 66.61 | 2 | 324.5 | 0.9 | 51.0 | 1.9 |
| −4 4 3 | 1.4025 | 66.63 | 2 | 174.5 | 0.3 | 44.9 | 1.4 |
| −2 5 6 | 1.4016 | 66.68 | 2 | 388.3 | 1.3 | 58.4 | 2.4 |
| 5 5 7 | 1.4003 | 66.75 | 2 | 334.8 | 1.0 | 50.6 | 1.8 |
| 3 3 9 | 1.3980 | 66.87 | 2 | 344.6 | 1.0 | 59.4 | 2.5 |
| 6 3 6 | 1.3947 | 67.05 | 2 | 314.4 | 0.8 | 48.8 | 1.7 |
| −5 3 1 | 1.3932 | 67.13 | 2 | 357.0 | 1.1 | 54.2 | 2.1 |
| 3 −5 1 | 1.3931 | 67.14 | 2 | 323.3 | 0.9 | 53.9 | 2.1 |
| 4 1 8 | 1.3927 | 67.16 | 2 | 356.8 | 1.1 | 52.8 | 2.0 |
| 6 −1 2 | 1.3905 | 67.28 | 2 | 323.2 | 0.9 | 49.0 | 1.7 |
| 4 −3 4 | 1.3895 | 67.34 | 2 | 359.2 | 1.1 | 54.7 | 2.1 |

### Ordering F1-218

DFT's static cell, in P1, has a = 10.309, b = 11.211 and c = 13.545 Å, with α = 80.8°, β = 87.4° and γ = 63.5°. The thermal strain comes from the learned potential's phonons in twelve strained cells. To first order it is the elastic compliance times Σ E·γ/V, where E is a mode's energy with its zero-point part, γ its Grüneisen tensor and V the volume. At 300 K that gives 0.55%, 0.54% and 0.62% along a, b and c. The cell then has a = 10.365, b = 11.272 and c = 13.630 Å, with α = 80.8°, β = 87.3° and γ = 63.6°, which is 1.7% larger in volume. The fractional coordinates are left as DFT's.

#### Thermal motion

An atom of mass m has U = Σ E·e·e*/(m·ω²), averaged over the mesh's wave vectors and summed over the branches, where E is a mode's energy with its zero-point part and e the atom's part of its eigenvector. These come from the learned potential's harmonic phonons, on a mesh of 8×8×6. A finite mesh misses a little of the longest waves' motion. At 300 K the distinct sites have the following, in Å², with B = 8π²U for the mean.

| Element and Wyckoff letter | x | y | z | Least U | Middle | Greatest | Mean U | B |
| --- | --- | --- | --- | --- | --- | --- | --- | --- |
| Na a | 0.3579 | 0.9476 | 0.8077 | 0.0447 | 0.0527 | 0.0613 | 0.0529 | 4.18 |
| Ag a | 0.8671 | 0.5493 | 0.4504 | 0.0366 | 0.0409 | 0.0485 | 0.0420 | 3.32 |
| Ag a | 0.7677 | 0.6038 | 0.9030 | 0.0368 | 0.0413 | 0.0510 | 0.0430 | 3.40 |
| Ag a | 0.5456 | 0.2246 | 0.7830 | 0.0393 | 0.0399 | 0.0470 | 0.0421 | 3.32 |
| Cu a | 0.4375 | 0.2809 | 0.2312 | 0.0309 | 0.0331 | 0.0356 | 0.0332 | 2.62 |
| Cu a | 0.2031 | 0.8867 | 0.1213 | 0.0301 | 0.0337 | 0.0377 | 0.0339 | 2.67 |
| Cu a | 0.0964 | 0.9478 | 0.5642 | 0.0318 | 0.0361 | 0.0368 | 0.0349 | 2.75 |
| Zn a | 0.9659 | 0.8896 | 0.8768 | 0.0235 | 0.0246 | 0.0264 | 0.0248 | 1.96 |
| Zn a | 0.5141 | 0.6084 | 0.6420 | 0.0248 | 0.0260 | 0.0264 | 0.0257 | 2.03 |
| Zn a | 0.6269 | 0.5481 | 0.2010 | 0.0220 | 0.0234 | 0.0236 | 0.0230 | 1.82 |
| Zn a | 0.1867 | 0.2740 | 0.9938 | 0.0235 | 0.0251 | 0.0265 | 0.0250 | 1.98 |
| Zn a | 0.2924 | 0.2273 | 0.5256 | 0.0234 | 0.0252 | 0.0271 | 0.0252 | 1.99 |
| Zn a | 0.8525 | 0.9479 | 0.3118 | 0.0221 | 0.0224 | 0.0247 | 0.0230 | 1.82 |
| Ag a | 0.1261 | 0.5594 | 0.7055 | 0.0364 | 0.0440 | 0.0450 | 0.0418 | 3.30 |
| Cu a | 0.0112 | 0.6171 | 0.1454 | 0.0312 | 0.0331 | 0.0349 | 0.0331 | 2.61 |
| Cu a | 0.8057 | 0.2110 | 0.0464 | 0.0297 | 0.0333 | 0.0349 | 0.0327 | 2.58 |
| Cu a | 0.6782 | 0.2692 | 0.4722 | 0.0321 | 0.0335 | 0.0352 | 0.0336 | 2.65 |
| Ag a | 0.4620 | 0.8846 | 0.3696 | 0.0370 | 0.0419 | 0.0451 | 0.0413 | 3.26 |
| I a | 0.4733 | 0.8116 | 0.1775 | 0.0192 | 0.0242 | 0.0279 | 0.0238 | 1.88 |
| I a | 0.2261 | 0.8019 | 0.9509 | 0.0228 | 0.0256 | 0.0359 | 0.0281 | 2.22 |
| I a | 0.8332 | 0.7756 | 0.9990 | 0.0208 | 0.0238 | 0.0294 | 0.0247 | 1.95 |
| I a | 0.6332 | 0.4702 | 0.0276 | 0.0197 | 0.0225 | 0.0264 | 0.0229 | 1.81 |
| I a | 0.6200 | 0.7483 | 0.7180 | 0.0222 | 0.0266 | 0.0465 | 0.0317 | 2.51 |
| I a | 0.0214 | 0.4005 | 0.8337 | 0.0225 | 0.0270 | 0.0335 | 0.0277 | 2.19 |
| I a | 0.3997 | 0.5045 | 0.7848 | 0.0224 | 0.0285 | 0.0298 | 0.0269 | 2.12 |
| I a | 0.7424 | 0.4119 | 0.5797 | 0.0207 | 0.0249 | 0.0301 | 0.0252 | 1.99 |
| I a | 0.1536 | 0.4895 | 0.5117 | 0.0212 | 0.0291 | 0.0303 | 0.0269 | 2.12 |
| I a | 0.8928 | 0.4817 | 0.2566 | 0.0192 | 0.0241 | 0.0294 | 0.0242 | 1.91 |
| I a | 0.5000 | 0.4323 | 0.3274 | 0.0186 | 0.0225 | 0.0262 | 0.0224 | 1.77 |
| I a | 0.2978 | 0.1699 | 0.3453 | 0.0207 | 0.0228 | 0.0281 | 0.0239 | 1.89 |
| I a | 0.2511 | 0.4340 | 0.0828 | 0.0198 | 0.0212 | 0.0247 | 0.0219 | 1.73 |
| I a | 0.6707 | 0.0975 | 0.1636 | 0.0190 | 0.0217 | 0.0266 | 0.0224 | 1.77 |
| I a | 0.0640 | 0.1462 | 0.1151 | 0.0189 | 0.0214 | 0.0251 | 0.0218 | 1.72 |
| I a | 0.4357 | 0.0975 | 0.9385 | 0.0219 | 0.0284 | 0.0376 | 0.0293 | 2.31 |
| I a | 0.8275 | 0.1525 | 0.8651 | 0.0202 | 0.0238 | 0.0281 | 0.0240 | 1.90 |
| I a | 0.5570 | 0.1455 | 0.5947 | 0.0217 | 0.0238 | 0.0282 | 0.0246 | 1.94 |
| I a | 0.1481 | 0.1205 | 0.6404 | 0.0210 | 0.0265 | 0.0391 | 0.0289 | 2.28 |
| I a | 0.9630 | 0.8436 | 0.6919 | 0.0196 | 0.0231 | 0.0287 | 0.0238 | 1.88 |
| I a | 0.9231 | 0.0981 | 0.4084 | 0.0198 | 0.0221 | 0.0238 | 0.0219 | 1.73 |
| I a | 0.3223 | 0.7575 | 0.4980 | 0.0216 | 0.0245 | 0.0281 | 0.0247 | 1.95 |
| I a | 0.7358 | 0.8315 | 0.4438 | 0.0197 | 0.0284 | 0.0329 | 0.0270 | 2.13 |
| I a | 0.0866 | 0.7611 | 0.2447 | 0.0185 | 0.0219 | 0.0251 | 0.0218 | 1.72 |

| T (K) | Mean U of Na | Mean U of Ag | Mean U of Cu | Mean U of Zn | Mean U of I |
| --- | --- | --- | --- | --- | --- |
| 0 | 0.0067 | 0.0033 | 0.0037 | 0.0028 | 0.0022 |
| 100 | 0.0191 | 0.0143 | 0.0117 | 0.0087 | 0.0086 |
| 200 | 0.0357 | 0.0281 | 0.0225 | 0.0165 | 0.0168 |
| 300 | 0.0529 | 0.0421 | 0.0336 | 0.0245 | 0.0250 |
| 400 | 0.0702 | 0.0560 | 0.0446 | 0.0325 | 0.0333 |
| 600 | 0.1049 | 0.0839 | 0.0668 | 0.0486 | 0.0499 |
| 900 | 0.1571 | 0.1259 | 0.1001 | 0.0729 | 0.0748 |

#### The strongest X-ray line, worked through

For 2 2 −2, d = 3.5806 Å, so 2θ = 24.85° and sin θ/λ = 0.1396 per Å. Each element's sum is over its atoms in the calculated cell of 42, and holds their phases and thermal factors.

| Element | f (electrons) | Sum, real part | Imaginary part |
| --- | --- | --- | --- |
| Na | 9.16 | 0.923 | −0.025 |
| Ag | 41.76 | 4.472 | −1.410 |
| Cu | 25.73 | 5.453 | −1.599 |
| Zn | 26.50 | 5.572 | −1.398 |
| I | 46.42 | 5.108 | 21.940 |

Adding f times each sum gives |F| = 1138.2 electrons. The line's strength is |F|² times the number of equivalent reflections, 2, times the Lorentz and polarisation factor (1 + cos²2θ)/(sin²θ·cos θ) = 40.3. Neutrons have the same form without the factor 1 + cos²2θ.

#### Lines

From 2θ = 3.1° to 70°, 170 distinct reflections reach 1% of the strongest for X-rays or for neutrons. These are the 150 strongest. Reflections that overlap are listed apart.

| h k l | d (Å) | 2θ (°) | Equivalents | X-ray F (electrons) | X-ray strength (strongest = 100) | Neutron F (fm) | Neutron strength (strongest = 100) |
| --- | --- | --- | --- | --- | --- | --- | --- |
| 0 0 1 | 13.4480 | 6.57 | 2 | 36.7 | 1.6 | 11.9 | 8.0 |
| 0 1 0 | 9.9686 | 8.86 | 2 | 48.4 | 1.5 | 5.8 | 1.0 |
| 1 1 0 | 9.0983 | 9.71 | 2 | 41.6 | 0.9 | 13.0 | 4.3 |
| 0 1 1 | 8.6816 | 10.18 | 2 | 49.0 | 1.2 | 4.4 | 0.4 |
| 1 0 1 | 7.5412 | 11.73 | 2 | 54.4 | 1.1 | 14.7 | 3.8 |
| 0 0 2 | 6.7240 | 13.16 | 2 | 47.7 | 0.7 | 15.3 | 3.3 |
| 0 1 2 | 6.0268 | 14.69 | 2 | 45.3 | 0.5 | 12.8 | 1.9 |
| 1 1 2 | 5.7337 | 15.44 | 2 | 164.3 | 5.6 | 29.8 | 9.1 |
| 1 −1 0 | 5.6536 | 15.66 | 2 | 114.9 | 2.6 | 29.4 | 8.7 |
| 1 2 0 | 5.5328 | 16.01 | 2 | 158.1 | 4.8 | 34.5 | 11.4 |
| 1 0 −2 | 5.5158 | 16.06 | 2 | 152.1 | 4.4 | 33.9 | 10.9 |
| 0 1 −2 | 5.2107 | 17.00 | 2 | 92.4 | 1.4 | 23.6 | 4.7 |
| 2 1 0 | 5.1752 | 17.12 | 2 | 84.0 | 1.2 | 22.8 | 4.4 |
| 0 0 3 | 4.4827 | 19.79 | 2 | 54.2 | 0.4 | 18.5 | 2.2 |
| 2 2 1 | 4.4690 | 19.85 | 2 | 40.6 | 0.2 | 15.5 | 1.5 |
| 0 2 −1 | 4.4529 | 19.92 | 2 | 125.2 | 1.9 | 18.4 | 2.1 |
| 2 0 −1 | 4.4220 | 20.06 | 2 | 112.4 | 1.5 | 16.9 | 1.8 |
| 0 2 2 | 4.3408 | 20.44 | 2 | 129.7 | 2.0 | 30.9 | 5.7 |
| 1 2 3 | 3.7854 | 23.48 | 2 | 753.6 | 49.3 | 110.2 | 55.0 |
| 2 0 2 | 3.7706 | 23.58 | 2 | 788.0 | 53.5 | 112.5 | 56.9 |
| −1 2 1 | 3.7392 | 23.78 | 2 | 806.1 | 55.0 | 116.8 | 60.3 |
| 2 2 −2 | 3.5806 | 24.85 | 2 | 1138.2 | 100.0 | 156.9 | 100.0 |
| 2 1 3 | 3.4766 | 25.60 | 2 | 236.0 | 4.0 | 40.1 | 6.2 |
| 2 −1 1 | 3.4407 | 25.87 | 2 | 201.1 | 2.9 | 39.6 | 5.9 |
| 0 1 4 | 3.3476 | 26.61 | 2 | 679.7 | 30.9 | 74.0 | 19.5 |
| 1 −1 3 | 3.3458 | 26.62 | 2 | 627.9 | 26.3 | 74.9 | 20.0 |
| 2 3 2 | 3.3456 | 26.62 | 2 | 653.1 | 28.5 | 79.7 | 22.6 |
| 3 1 1 | 3.3270 | 26.77 | 2 | 700.3 | 32.3 | 77.8 | 21.3 |
| 0 3 0 | 3.3229 | 26.81 | 2 | 671.1 | 29.6 | 73.9 | 19.2 |
| −2 1 2 | 3.3063 | 26.95 | 2 | 632.3 | 26.0 | 76.8 | 20.5 |
| 3 2 −1 | 3.2260 | 27.63 | 2 | 100.5 | 0.6 | 20.7 | 1.4 |
| 1 0 4 | 3.1337 | 28.46 | 2 | 143.9 | 1.2 | 30.2 | 2.9 |
| 1 2 4 | 3.0967 | 28.81 | 2 | 184.4 | 1.9 | 18.5 | 1.0 |
| 3 0 0 | 3.0923 | 28.85 | 2 | 154.0 | 1.3 | 23.1 | 1.6 |
| 1 1 −4 | 3.0413 | 29.34 | 2 | 287.5 | 4.5 | 45.5 | 6.1 |
| 1 3 −2 | 3.0348 | 29.41 | 2 | 192.1 | 2.0 | 36.0 | 3.8 |
| 3 3 0 | 3.0328 | 29.43 | 2 | 235.2 | 3.0 | 40.7 | 4.9 |
| 3 1 −2 | 3.0152 | 29.60 | 2 | 222.0 | 2.6 | 43.1 | 5.4 |
| 2 4 0 | 2.7664 | 32.34 | 2 | 125.0 | 0.7 | 31.0 | 2.4 |
| 2 0 −4 | 2.7579 | 32.44 | 2 | 141.2 | 0.9 | 33.0 | 2.7 |
| 1 3 4 | 2.7147 | 32.97 | 2 | 218.5 | 2.0 | 44.2 | 4.6 |
| −1 3 2 | 2.6890 | 33.29 | 2 | 252.1 | 2.6 | 43.8 | 4.5 |
| 1 4 2 | 2.6860 | 33.33 | 2 | 288.3 | 3.4 | 49.6 | 5.7 |
| −1 2 4 | 2.6802 | 33.41 | 2 | 183.0 | 1.4 | 36.6 | 3.1 |
| 1 1 5 | 2.6644 | 33.61 | 2 | 117.8 | 0.6 | 29.2 | 2.0 |
| 3 3 3 | 2.6586 | 33.68 | 2 | 111.2 | 0.5 | 28.8 | 1.9 |
| 1 −3 1 | 2.6358 | 33.98 | 2 | 138.7 | 0.8 | 30.7 | 2.1 |
| −3 1 1 | 2.6229 | 34.16 | 2 | 107.8 | 0.5 | 28.1 | 1.8 |
| 0 2 −4 | 2.6053 | 34.39 | 2 | 431.4 | 7.2 | 71.0 | 11.1 |
| 1 0 −5 | 2.6022 | 34.44 | 2 | 548.3 | 11.5 | 76.7 | 12.9 |
| 3 4 1 | 2.6003 | 34.46 | 2 | 416.7 | 6.7 | 70.2 | 10.8 |
| 1 4 −1 | 2.5940 | 34.55 | 2 | 575.0 | 12.6 | 78.8 | 13.5 |
| 4 2 0 | 2.5876 | 34.64 | 2 | 557.1 | 11.8 | 75.5 | 12.4 |
| 3 0 −3 | 2.5783 | 34.77 | 2 | 438.9 | 7.2 | 72.4 | 11.3 |
| 3 0 3 | 2.5137 | 35.69 | 2 | 105.6 | 0.4 | 28.5 | 1.7 |
| 0 1 −5 | 2.5006 | 35.88 | 2 | 258.6 | 2.3 | 44.0 | 3.9 |
| 0 3 −3 | 2.4902 | 36.04 | 2 | 148.0 | 0.8 | 34.2 | 2.4 |
| 4 3 1 | 2.4880 | 36.07 | 2 | 168.5 | 1.0 | 32.9 | 2.2 |
| 4 1 −1 | 2.4717 | 36.32 | 2 | 209.7 | 1.5 | 41.3 | 3.4 |
| 3 4 −2 | 2.3035 | 39.07 | 2 | 215.2 | 1.3 | 41.1 | 2.9 |
| 2 0 5 | 2.2998 | 39.14 | 2 | 166.1 | 0.8 | 36.5 | 2.3 |
| 3 2 −4 | 2.2998 | 39.14 | 2 | 95.2 | 0.3 | 26.9 | 1.3 |
| 4 2 3 | 2.2919 | 39.28 | 2 | 175.8 | 0.9 | 36.0 | 2.2 |
| 2 −2 3 | 2.2853 | 39.40 | 2 | 197.8 | 1.1 | 40.1 | 2.8 |
| 4 0 1 | 2.2751 | 39.58 | 2 | 114.5 | 0.4 | 29.9 | 1.5 |
| 3 4 4 | 2.1988 | 41.02 | 2 | 221.5 | 1.3 | 33.8 | 1.8 |
| 3 2 5 | 2.1888 | 41.21 | 2 | 1187.3 | 36.4 | 199.4 | 62.9 |
| 1 −4 0 | 2.1768 | 41.45 | 2 | 135.6 | 0.5 | 28.6 | 1.3 |
| 0 4 4 | 2.1704 | 41.58 | 2 | 1190.7 | 35.9 | 201.1 | 63.0 |
| 3 5 2 | 2.1637 | 41.71 | 2 | 179.7 | 0.8 | 38.8 | 2.3 |
| −1 1 6 | 2.1628 | 41.73 | 2 | 165.8 | 0.7 | 37.6 | 2.2 |
| 3 −2 1 | 2.1620 | 41.74 | 2 | 1215.1 | 37.1 | 204.3 | 64.6 |
| 1 5 0 | 2.1557 | 41.87 | 2 | 167.0 | 0.7 | 33.8 | 1.8 |
| −3 1 4 | 2.1447 | 42.10 | 2 | 232.2 | 1.3 | 41.5 | 2.6 |
| 1 −2 5 | 2.0640 | 43.83 | 2 | 109.9 | 0.3 | 28.8 | 1.2 |
| 3 −2 2 | 2.0564 | 44.00 | 2 | 160.6 | 0.6 | 31.9 | 1.4 |
| 5 2 1 | 2.0508 | 44.12 | 2 | 132.7 | 0.4 | 32.6 | 1.5 |
| 1 3 −5 | 2.0231 | 44.76 | 2 | 936.3 | 18.8 | 162.9 | 36.3 |
| 2 1 −6 | 2.0198 | 44.84 | 2 | 926.1 | 18.3 | 155.7 | 33.1 |
| 4 5 0 | 2.0185 | 44.87 | 2 | 960.4 | 19.7 | 166.3 | 37.7 |
| 2 5 −2 | 2.0176 | 44.89 | 2 | 919.6 | 18.0 | 155.2 | 32.8 |
| 5 3 −1 | 2.0107 | 45.05 | 2 | 940.3 | 18.7 | 159.1 | 34.3 |
| 4 1 −4 | 2.0065 | 45.15 | 2 | 948.1 | 18.9 | 164.4 | 36.4 |
| 1 5 4 | 1.9653 | 46.15 | 2 | 167.5 | 0.6 | 33.4 | 1.5 |
| 4 5 3 | 1.9406 | 46.77 | 2 | 186.2 | 0.7 | 35.8 | 1.6 |
| 3 2 6 | 1.9382 | 46.84 | 2 | 201.8 | 0.8 | 40.6 | 2.1 |
| 0 5 −1 | 1.9290 | 47.07 | 2 | 165.6 | 0.5 | 33.2 | 1.4 |
| −4 1 3 | 1.9175 | 47.37 | 2 | 236.0 | 1.1 | 42.1 | 2.2 |
| 2 4 6 | 1.8927 | 48.03 | 2 | 565.5 | 5.9 | 98.2 | 11.7 |
| 4 0 4 | 1.8853 | 48.23 | 2 | 537.3 | 5.2 | 97.2 | 11.4 |
| 1 0 7 | 1.8712 | 48.62 | 2 | 781.2 | 10.9 | 132.3 | 20.8 |
| −2 4 2 | 1.8696 | 48.66 | 2 | 522.6 | 4.9 | 92.7 | 10.2 |
| 5 4 3 | 1.8639 | 48.82 | 2 | 768.9 | 10.4 | 129.2 | 19.7 |
| 2 6 2 | 1.8586 | 48.97 | 2 | 769.6 | 10.4 | 130.7 | 20.1 |
| 1 −4 3 | 1.8569 | 49.02 | 2 | 801.9 | 11.2 | 135.5 | 21.5 |
| −2 2 6 | 1.8535 | 49.11 | 2 | 789.9 | 10.9 | 134.3 | 21.1 |
| 4 1 5 | 1.8478 | 49.27 | 2 | 125.5 | 0.3 | 32.4 | 1.2 |
| 5 0 −1 | 1.8447 | 49.36 | 2 | 795.6 | 10.9 | 133.3 | 20.6 |
| 1 3 7 | 1.8302 | 49.78 | 2 | 395.1 | 2.6 | 59.4 | 4.0 |
| 3 5 5 | 1.8296 | 49.80 | 2 | 441.5 | 3.3 | 60.8 | 4.2 |
| 3 −1 5 | 1.8262 | 49.90 | 2 | 458.6 | 3.5 | 58.8 | 3.9 |
| 5 1 3 | 1.8201 | 50.08 | 2 | 462.3 | 3.6 | 68.5 | 5.3 |
| −1 5 1 | 1.8117 | 50.33 | 2 | 447.5 | 3.3 | 65.1 | 4.8 |
| −3 3 3 | 1.8063 | 50.49 | 2 | 489.7 | 3.9 | 65.9 | 4.8 |
| 1 3 −6 | 1.7912 | 50.94 | 2 | 211.3 | 0.7 | 34.7 | 1.3 |
| 4 4 −4 | 1.7903 | 50.97 | 2 | 365.3 | 2.1 | 11.0 | 0.1 |
| 3 5 −4 | 1.7103 | 53.54 | 2 | 211.4 | 0.6 | 42.9 | 1.9 |
| 5 5 −2 | 1.7074 | 53.64 | 2 | 213.0 | 0.6 | 40.4 | 1.6 |
| 0 2 8 | 1.6738 | 54.80 | 2 | 324.1 | 1.4 | 61.7 | 3.7 |
| 2 −2 6 | 1.6729 | 54.83 | 2 | 411.6 | 2.3 | 68.0 | 4.5 |
| 4 6 4 | 1.6728 | 54.84 | 2 | 403.4 | 2.2 | 63.8 | 4.0 |
| 6 2 2 | 1.6635 | 55.17 | 2 | 307.6 | 1.3 | 60.5 | 3.5 |
| 0 6 0 | 1.6614 | 55.24 | 2 | 292.1 | 1.1 | 57.9 | 3.2 |
| −4 2 4 | 1.6531 | 55.54 | 2 | 412.3 | 2.2 | 67.1 | 4.3 |
| 6 3 3 | 1.6380 | 56.10 | 2 | 183.3 | 0.4 | 41.7 | 1.6 |
| 2 5 7 | 1.5857 | 58.13 | 2 | 219.7 | 0.6 | 44.0 | 1.7 |
| −2 5 3 | 1.5687 | 58.82 | 2 | 219.6 | 0.6 | 47.1 | 1.9 |
| −1 3 8 | 1.5328 | 60.34 | 2 | 227.1 | 0.6 | 43.3 | 1.6 |
| 6 6 3 | 1.4897 | 62.28 | 2 | 177.8 | 0.3 | 39.6 | 1.3 |
| 1 −3 7 | 1.4844 | 62.52 | 2 | 667.8 | 4.5 | 127.7 | 13.0 |
| −1 1 9 | 1.4836 | 62.56 | 2 | 651.5 | 4.3 | 131.1 | 13.7 |
| 5 7 3 | 1.4826 | 62.61 | 2 | 656.7 | 4.3 | 128.3 | 13.1 |
| 1 7 −1 | 1.4762 | 62.91 | 2 | 707.0 | 5.0 | 141.3 | 15.8 |
| 7 3 1 | 1.4746 | 62.98 | 2 | 712.0 | 5.0 | 140.4 | 15.5 |
| −5 1 5 | 1.4675 | 63.32 | 2 | 701.3 | 4.8 | 136.2 | 14.5 |
| 0 3 9 | 1.4499 | 64.18 | 2 | 217.8 | 0.5 | 41.6 | 1.3 |
| −4 3 5 | 1.4339 | 64.99 | 2 | 190.4 | 0.3 | 41.0 | 1.3 |
| 4 4 8 | 1.4334 | 65.01 | 2 | 347.1 | 1.1 | 73.0 | 4.0 |
| 5 2 7 | 1.4310 | 65.14 | 2 | 409.6 | 1.5 | 79.6 | 4.8 |
| 1 6 7 | 1.4248 | 65.46 | 2 | 352.8 | 1.1 | 73.4 | 4.0 |
| 5 −2 3 | 1.4184 | 65.78 | 2 | 395.9 | 1.4 | 78.1 | 4.5 |
| −1 6 5 | 1.4173 | 65.84 | 2 | 413.5 | 1.5 | 84.3 | 5.3 |
| 5 6 −4 | 1.4138 | 66.03 | 2 | 229.0 | 0.5 | 49.2 | 1.8 |
| 4 −4 0 | 1.4134 | 66.05 | 2 | 421.8 | 1.6 | 86.9 | 5.6 |
| 2 7 −3 | 1.4126 | 66.09 | 2 | 200.6 | 0.4 | 40.1 | 1.2 |
| 4 6 7 | 1.4097 | 66.24 | 2 | 198.9 | 0.4 | 41.2 | 1.2 |
| 3 3 9 | 1.4064 | 66.42 | 2 | 338.0 | 1.0 | 49.6 | 1.8 |
| 3 8 2 | 1.4062 | 66.43 | 2 | 197.9 | 0.3 | 44.2 | 1.4 |
| 4 1 8 | 1.4047 | 66.51 | 2 | 306.2 | 0.8 | 50.0 | 1.8 |
| 5 5 7 | 1.4047 | 66.51 | 2 | 334.8 | 1.0 | 55.9 | 2.3 |
| 6 3 6 | 1.4018 | 66.67 | 2 | 351.2 | 1.1 | 53.4 | 2.1 |
| 2 7 6 | 1.3979 | 66.88 | 2 | 323.3 | 0.9 | 55.5 | 2.2 |
| 0 5 8 | 1.3969 | 66.93 | 2 | 335.8 | 1.0 | 50.9 | 1.9 |
| −2 6 1 | 1.3939 | 67.10 | 2 | 213.5 | 0.4 | 44.7 | 1.4 |
| 4 −3 4 | 1.3934 | 67.12 | 2 | 335.5 | 1.0 | 51.2 | 1.9 |
| 0 7 4 | 1.3915 | 67.23 | 2 | 336.9 | 1.0 | 52.8 | 2.0 |
| 6 −1 2 | 1.3894 | 67.34 | 2 | 393.3 | 1.3 | 60.2 | 2.6 |
| −2 5 6 | 1.3892 | 67.35 | 2 | 310.8 | 0.8 | 50.6 | 1.8 |
| 3 −5 1 | 1.3885 | 67.39 | 2 | 350.4 | 1.1 | 51.3 | 1.9 |
| −5 3 1 | 1.3848 | 67.60 | 2 | 349.1 | 1.0 | 56.4 | 2.3 |

### Ordering F1-615

DFT's static cell, in P1, has a = 10.310, b = 11.173 and c = 13.482 Å, with α = 81.4°, β = 87.7° and γ = 63.7°. The thermal strain comes from the learned potential's phonons in twelve strained cells. To first order it is the elastic compliance times Σ E·γ/V, where E is a mode's energy with its zero-point part, γ its Grüneisen tensor and V the volume. At 300 K that gives 0.59%, 0.53% and 0.61% along a, b and c. The cell then has a = 10.371, b = 11.233 and c = 13.565 Å, with α = 81.3°, β = 87.6° and γ = 63.8°, which is 1.8% larger in volume. The fractional coordinates are left as DFT's.

#### Thermal motion

An atom of mass m has U = Σ E·e·e*/(m·ω²), averaged over the mesh's wave vectors and summed over the branches, where E is a mode's energy with its zero-point part and e the atom's part of its eigenvector. These come from the learned potential's harmonic phonons, on a mesh of 8×8×6. A finite mesh misses a little of the longest waves' motion. At 300 K the distinct sites have the following, in Å², with B = 8π²U for the mean.

| Element and Wyckoff letter | x | y | z | Least U | Middle | Greatest | Mean U | B |
| --- | --- | --- | --- | --- | --- | --- | --- | --- |
| Zn a | 0.3523 | 0.9405 | 0.8089 | 0.0222 | 0.0248 | 0.0266 | 0.0245 | 1.94 |
| Ag a | 0.8764 | 0.5484 | 0.4574 | 0.0350 | 0.0406 | 0.0415 | 0.0390 | 3.08 |
| Ag a | 0.7635 | 0.6047 | 0.8971 | 0.0340 | 0.0441 | 0.0468 | 0.0416 | 3.29 |
| Ag a | 0.5456 | 0.2301 | 0.7812 | 0.0384 | 0.0414 | 0.0495 | 0.0431 | 3.40 |
| Ag a | 0.4313 | 0.2768 | 0.2406 | 0.0342 | 0.0388 | 0.0495 | 0.0408 | 3.22 |
| Cu a | 0.2103 | 0.8801 | 0.1239 | 0.0294 | 0.0355 | 0.0372 | 0.0340 | 2.69 |
| Cu a | 0.1043 | 0.9443 | 0.5621 | 0.0303 | 0.0319 | 0.0354 | 0.0325 | 2.57 |
| Ag a | 0.9723 | 0.8820 | 0.8691 | 0.0391 | 0.0394 | 0.0468 | 0.0418 | 3.30 |
| Cu a | 0.5053 | 0.6160 | 0.6403 | 0.0316 | 0.0342 | 0.0351 | 0.0336 | 2.65 |
| Cu a | 0.6342 | 0.5556 | 0.2080 | 0.0303 | 0.0345 | 0.0353 | 0.0334 | 2.63 |
| Na a | 0.1714 | 0.2830 | 0.9784 | 0.0454 | 0.0521 | 0.0631 | 0.0535 | 4.22 |
| Cu a | 0.2975 | 0.2118 | 0.5414 | 0.0298 | 0.0337 | 0.0352 | 0.0329 | 2.60 |
| Cu a | 0.8470 | 0.9485 | 0.3146 | 0.0309 | 0.0330 | 0.0346 | 0.0329 | 2.59 |
| Zn a | 0.1330 | 0.5623 | 0.6894 | 0.0232 | 0.0247 | 0.0285 | 0.0255 | 2.01 |
| Zn a | 0.0125 | 0.6192 | 0.1513 | 0.0231 | 0.0257 | 0.0261 | 0.0250 | 1.97 |
| Zn a | 0.7991 | 0.2128 | 0.0476 | 0.0238 | 0.0244 | 0.0273 | 0.0251 | 1.98 |
| Zn a | 0.6809 | 0.2750 | 0.4806 | 0.0226 | 0.0230 | 0.0246 | 0.0234 | 1.85 |
| Zn a | 0.4597 | 0.8867 | 0.3705 | 0.0214 | 0.0225 | 0.0240 | 0.0227 | 1.79 |
| I a | 0.4740 | 0.8166 | 0.1905 | 0.0187 | 0.0212 | 0.0233 | 0.0211 | 1.66 |
| I a | 0.2517 | 0.8098 | 0.9452 | 0.0181 | 0.0245 | 0.0304 | 0.0244 | 1.92 |
| I a | 0.8279 | 0.7698 | 0.0056 | 0.0221 | 0.0271 | 0.0312 | 0.0268 | 2.12 |
| I a | 0.6369 | 0.4754 | 0.0345 | 0.0202 | 0.0228 | 0.0275 | 0.0235 | 1.86 |
| I a | 0.5822 | 0.7687 | 0.7279 | 0.0212 | 0.0246 | 0.0273 | 0.0244 | 1.92 |
| I a | 0.0006 | 0.4358 | 0.7931 | 0.0211 | 0.0292 | 0.0429 | 0.0311 | 2.45 |
| I a | 0.3802 | 0.5104 | 0.7726 | 0.0225 | 0.0245 | 0.0283 | 0.0251 | 1.98 |
| I a | 0.7433 | 0.4201 | 0.5892 | 0.0197 | 0.0231 | 0.0262 | 0.0230 | 1.82 |
| I a | 0.1670 | 0.4762 | 0.5148 | 0.0206 | 0.0234 | 0.0268 | 0.0236 | 1.86 |
| I a | 0.9017 | 0.4756 | 0.2628 | 0.0201 | 0.0247 | 0.0277 | 0.0241 | 1.91 |
| I a | 0.5083 | 0.4448 | 0.3355 | 0.0196 | 0.0239 | 0.0288 | 0.0241 | 1.90 |
| I a | 0.2916 | 0.1472 | 0.3628 | 0.0192 | 0.0224 | 0.0248 | 0.0221 | 1.75 |
| I a | 0.2550 | 0.4603 | 0.0764 | 0.0215 | 0.0288 | 0.0426 | 0.0310 | 2.45 |
| I a | 0.6758 | 0.0818 | 0.1590 | 0.0209 | 0.0245 | 0.0276 | 0.0243 | 1.92 |
| I a | 0.0548 | 0.1362 | 0.1276 | 0.0225 | 0.0267 | 0.0331 | 0.0274 | 2.17 |
| I a | 0.4443 | 0.0696 | 0.9118 | 0.0217 | 0.0292 | 0.0420 | 0.0309 | 2.44 |
| I a | 0.8240 | 0.1683 | 0.8605 | 0.0208 | 0.0275 | 0.0311 | 0.0264 | 2.09 |
| I a | 0.5641 | 0.1394 | 0.5951 | 0.0189 | 0.0250 | 0.0273 | 0.0237 | 1.87 |
| I a | 0.1673 | 0.0962 | 0.6612 | 0.0198 | 0.0213 | 0.0237 | 0.0216 | 1.71 |
| I a | 0.9703 | 0.8236 | 0.6723 | 0.0208 | 0.0230 | 0.0278 | 0.0238 | 1.88 |
| I a | 0.9208 | 0.0959 | 0.4124 | 0.0186 | 0.0214 | 0.0239 | 0.0213 | 1.68 |
| I a | 0.3322 | 0.7638 | 0.4894 | 0.0182 | 0.0213 | 0.0249 | 0.0214 | 1.69 |
| I a | 0.7182 | 0.8325 | 0.4360 | 0.0191 | 0.0231 | 0.0280 | 0.0234 | 1.85 |
| I a | 0.0865 | 0.7647 | 0.2517 | 0.0204 | 0.0211 | 0.0254 | 0.0223 | 1.76 |

| T (K) | Mean U of Zn | Mean U of Ag | Mean U of Cu | Mean U of Na | Mean U of I |
| --- | --- | --- | --- | --- | --- |
| 0 | 0.0028 | 0.0033 | 0.0037 | 0.0066 | 0.0022 |
| 100 | 0.0086 | 0.0141 | 0.0116 | 0.0193 | 0.0085 |
| 200 | 0.0164 | 0.0276 | 0.0223 | 0.0361 | 0.0165 |
| 300 | 0.0244 | 0.0413 | 0.0332 | 0.0535 | 0.0246 |
| 400 | 0.0324 | 0.0549 | 0.0442 | 0.0710 | 0.0328 |
| 600 | 0.0484 | 0.0823 | 0.0661 | 0.1061 | 0.0491 |
| 900 | 0.0725 | 0.1235 | 0.0991 | 0.1590 | 0.0736 |

#### The strongest X-ray line, worked through

For 2 2 −2, d = 3.5854 Å, so 2θ = 24.81° and sin θ/λ = 0.1395 per Å. Each element's sum is over its atoms in the calculated cell of 42, and holds their phases and thermal factors.

| Element | f (electrons) | Sum, real part | Imaginary part |
| --- | --- | --- | --- |
| Zn | 26.51 | 5.550 | −1.360 |
| Ag | 41.78 | 4.479 | −1.328 |
| Cu | 25.74 | 5.459 | −1.588 |
| Na | 9.17 | 0.888 | −0.277 |
| I | 46.44 | 4.944 | 21.899 |

Adding f times each sum gives |F| = 1133.8 electrons. The line's strength is |F|² times the number of equivalent reflections, 2, times the Lorentz and polarisation factor (1 + cos²2θ)/(sin²θ·cos θ) = 40.5. Neutrons have the same form without the factor 1 + cos²2θ.

#### Lines

From 2θ = 3.1° to 70°, 172 distinct reflections reach 1% of the strongest for X-rays or for neutrons. These are the 150 strongest. Reflections that overlap are listed apart.

| h k l | d (Å) | 2θ (°) | Equivalents | X-ray F (electrons) | X-ray strength (strongest = 100) | Neutron F (fm) | Neutron strength (strongest = 100) |
| --- | --- | --- | --- | --- | --- | --- | --- |
| 0 0 1 | 13.4045 | 6.59 | 2 | 41.7 | 2.0 | 11.5 | 7.4 |
| 0 1 0 | 9.9665 | 8.87 | 2 | 39.8 | 1.0 | 9.0 | 2.5 |
| 1 0 0 | 9.3004 | 9.50 | 2 | 45.8 | 1.2 | 2.6 | 0.2 |
| 1 1 0 | 9.0853 | 9.73 | 2 | 42.1 | 0.9 | 11.7 | 3.5 |
| 1 0 −1 | 7.7418 | 11.42 | 2 | 41.9 | 0.7 | 9.1 | 1.6 |
| 1 0 1 | 7.5446 | 11.72 | 2 | 59.9 | 1.3 | 18.9 | 6.4 |
| 0 1 −1 | 7.4866 | 11.81 | 2 | 48.7 | 0.8 | 8.6 | 1.3 |
| 0 0 2 | 6.7022 | 13.20 | 2 | 40.8 | 0.5 | 12.0 | 2.0 |
| 1 1 2 | 5.6940 | 15.55 | 2 | 117.6 | 2.8 | 25.0 | 6.4 |
| 1 −1 0 | 5.6667 | 15.63 | 2 | 156.2 | 4.9 | 27.4 | 7.6 |
| 1 2 0 | 5.5212 | 16.04 | 2 | 157.3 | 4.7 | 30.8 | 9.1 |
| 1 0 −2 | 5.5099 | 16.07 | 2 | 152.5 | 4.4 | 30.4 | 8.8 |
| 0 1 −2 | 5.2167 | 16.98 | 2 | 84.5 | 1.2 | 28.8 | 7.1 |
| 2 1 0 | 5.1789 | 17.11 | 2 | 71.7 | 0.9 | 27.3 | 6.3 |
| 0 0 3 | 4.4682 | 19.85 | 2 | 114.0 | 1.6 | 18.3 | 2.1 |
| 0 2 −1 | 4.4609 | 19.89 | 2 | 58.2 | 0.4 | 15.3 | 1.5 |
| 2 2 1 | 4.4503 | 19.94 | 2 | 126.5 | 2.0 | 19.8 | 2.5 |
| 0 2 2 | 4.3154 | 20.56 | 2 | 90.2 | 0.9 | 33.7 | 6.7 |
| 2 0 2 | 3.7723 | 23.57 | 2 | 793.3 | 54.6 | 111.6 | 56.6 |
| 1 2 3 | 3.7538 | 23.68 | 2 | 771.7 | 51.1 | 113.0 | 57.5 |
| −1 2 1 | 3.7381 | 23.78 | 2 | 788.5 | 52.9 | 116.3 | 60.3 |
| 2 2 −2 | 3.5854 | 24.81 | 2 | 1133.8 | 100.0 | 155.9 | 100.0 |
| 2 1 3 | 3.4627 | 25.71 | 2 | 245.2 | 4.3 | 41.1 | 6.5 |
| 2 −1 1 | 3.4504 | 25.80 | 2 | 252.8 | 4.6 | 41.7 | 6.7 |
| 1 −1 3 | 3.3486 | 26.60 | 2 | 631.1 | 26.8 | 74.7 | 20.1 |
| 3 1 1 | 3.3286 | 26.76 | 2 | 673.0 | 30.0 | 78.9 | 22.2 |
| 0 1 4 | 3.3282 | 26.76 | 2 | 681.7 | 30.8 | 78.2 | 21.8 |
| 2 3 2 | 3.3232 | 26.81 | 2 | 646.2 | 27.6 | 74.9 | 19.9 |
| 0 3 0 | 3.3222 | 26.81 | 2 | 686.6 | 31.1 | 77.0 | 21.0 |
| −2 1 2 | 3.3074 | 26.94 | 2 | 659.1 | 28.4 | 76.6 | 20.6 |
| 3 2 −1 | 3.2292 | 27.60 | 2 | 52.2 | 0.2 | 19.2 | 1.2 |
| 1 −2 2 | 3.1183 | 28.60 | 2 | 135.6 | 1.1 | 22.5 | 1.6 |
| 3 2 2 | 3.1111 | 28.67 | 2 | 148.7 | 1.3 | 23.0 | 1.7 |
| 1 2 4 | 3.0722 | 29.04 | 2 | 162.0 | 1.5 | 16.8 | 0.9 |
| 1 1 −4 | 3.0397 | 29.36 | 2 | 244.3 | 3.3 | 40.9 | 5.0 |
| 1 3 −2 | 3.0393 | 29.36 | 2 | 293.0 | 4.7 | 44.9 | 6.0 |
| 3 3 0 | 3.0284 | 29.47 | 2 | 258.9 | 3.6 | 43.4 | 5.6 |
| 3 1 −2 | 3.0206 | 29.55 | 2 | 256.5 | 3.5 | 41.9 | 5.2 |
| 2 4 0 | 2.7606 | 32.40 | 2 | 82.5 | 0.3 | 32.6 | 2.6 |
| 2 0 −4 | 2.7550 | 32.47 | 2 | 70.2 | 0.2 | 31.1 | 2.4 |
| 1 3 4 | 2.6925 | 33.25 | 2 | 294.4 | 3.6 | 47.2 | 5.3 |
| −1 3 2 | 2.6838 | 33.36 | 2 | 231.3 | 2.2 | 40.8 | 3.9 |
| 1 4 2 | 2.6720 | 33.51 | 2 | 226.8 | 2.1 | 41.3 | 4.0 |
| −1 2 4 | 2.6682 | 33.56 | 2 | 299.7 | 3.7 | 46.4 | 5.0 |
| 1 1 5 | 2.6498 | 33.80 | 2 | 120.3 | 0.6 | 34.8 | 2.8 |
| 3 3 3 | 2.6424 | 33.90 | 2 | 87.0 | 0.3 | 31.6 | 2.3 |
| 1 −3 1 | 2.6413 | 33.91 | 2 | 113.1 | 0.5 | 34.8 | 2.8 |
| −3 1 1 | 2.6290 | 34.08 | 2 | 82.6 | 0.3 | 31.4 | 2.2 |
| 0 2 −4 | 2.6083 | 34.35 | 2 | 492.7 | 9.4 | 71.9 | 11.5 |
| 1 0 −5 | 2.5951 | 34.53 | 2 | 494.1 | 9.4 | 74.2 | 12.1 |
| 1 4 −1 | 2.5946 | 34.54 | 2 | 498.3 | 9.5 | 76.1 | 12.8 |
| 3 4 1 | 2.5904 | 34.60 | 2 | 481.4 | 8.9 | 73.8 | 12.0 |
| 4 2 0 | 2.5894 | 34.61 | 2 | 516.8 | 10.2 | 72.9 | 11.7 |
| 3 0 −3 | 2.5806 | 34.73 | 2 | 487.0 | 9.0 | 75.5 | 12.4 |
| 3 0 3 | 2.5149 | 35.67 | 2 | 81.1 | 0.2 | 31.8 | 2.1 |
| 0 1 −5 | 2.4981 | 35.92 | 2 | 172.3 | 1.0 | 34.7 | 2.5 |
| 0 3 −3 | 2.4955 | 35.96 | 2 | 248.4 | 2.2 | 41.7 | 3.6 |
| 4 3 1 | 2.4835 | 36.14 | 2 | 248.4 | 2.1 | 40.6 | 3.3 |
| 4 1 −1 | 2.4769 | 36.24 | 2 | 213.0 | 1.6 | 39.0 | 3.1 |
| 3 4 −2 | 2.3048 | 39.05 | 2 | 114.4 | 0.4 | 27.6 | 1.3 |
| 3 2 −4 | 2.3023 | 39.09 | 2 | 216.2 | 1.4 | 35.7 | 2.2 |
| 2 0 5 | 2.2954 | 39.22 | 2 | 196.0 | 1.1 | 35.5 | 2.2 |
| 2 −2 3 | 2.2908 | 39.30 | 2 | 157.0 | 0.7 | 32.5 | 1.8 |
| 4 2 3 | 2.2865 | 39.38 | 2 | 158.3 | 0.7 | 34.2 | 2.0 |
| 2 3 −4 | 2.2834 | 39.43 | 2 | 82.1 | 0.2 | 29.0 | 1.5 |
| 4 0 1 | 2.2804 | 39.49 | 2 | 180.5 | 0.9 | 32.8 | 1.9 |
| 4 3 −2 | 2.2739 | 39.60 | 2 | 86.2 | 0.2 | 28.8 | 1.4 |
| 3 2 5 | 2.1774 | 41.44 | 2 | 1207.5 | 37.4 | 202.8 | 65.2 |
| −3 2 2 | 2.1710 | 41.56 | 2 | 212.0 | 1.1 | 31.7 | 1.6 |
| 3 −2 1 | 2.1683 | 41.62 | 2 | 1223.3 | 38.0 | 205.2 | 66.2 |
| 0 4 4 | 2.1577 | 41.83 | 2 | 1198.3 | 36.1 | 202.7 | 64.0 |
| −1 1 6 | 2.1537 | 41.91 | 2 | 217.6 | 1.2 | 39.7 | 2.5 |
| 1 5 0 | 2.1533 | 41.92 | 2 | 198.0 | 1.0 | 35.5 | 2.0 |
| 3 5 2 | 2.1524 | 41.94 | 2 | 232.9 | 1.4 | 38.7 | 2.3 |
| −3 1 4 | 2.1439 | 42.11 | 2 | 194.2 | 0.9 | 38.7 | 2.3 |
| 5 2 1 | 2.0519 | 44.10 | 2 | 94.5 | 0.2 | 33.2 | 1.6 |
| 1 3 −5 | 2.0258 | 44.70 | 2 | 914.1 | 18.1 | 159.6 | 35.3 |
| 2 5 −2 | 2.0188 | 44.86 | 2 | 944.5 | 19.1 | 159.2 | 34.9 |
| 2 1 −6 | 2.0179 | 44.88 | 2 | 939.0 | 18.9 | 159.4 | 35.0 |
| 4 5 0 | 2.0146 | 44.96 | 2 | 929.4 | 18.4 | 160.6 | 35.4 |
| 5 3 −1 | 2.0125 | 45.01 | 2 | 961.6 | 19.7 | 164.7 | 37.2 |
| 4 1 −4 | 2.0089 | 45.10 | 2 | 926.7 | 18.2 | 160.2 | 35.1 |
| 0 1 7 | 1.9341 | 46.94 | 2 | 214.3 | 0.9 | 40.6 | 2.1 |
| 0 5 −1 | 1.9306 | 47.03 | 2 | 194.2 | 0.7 | 36.5 | 1.7 |
| 4 5 3 | 1.9293 | 47.06 | 2 | 207.9 | 0.8 | 37.2 | 1.8 |
| 3 2 6 | 1.9279 | 47.10 | 2 | 180.0 | 0.6 | 35.1 | 1.6 |
| −4 1 3 | 1.9200 | 47.31 | 2 | 200.7 | 0.8 | 38.0 | 1.8 |
| 4 0 4 | 1.8861 | 48.21 | 2 | 545.2 | 5.4 | 101.3 | 12.5 |
| 2 4 6 | 1.8769 | 48.46 | 2 | 546.0 | 5.4 | 95.6 | 11.0 |
| −2 4 2 | 1.8691 | 48.68 | 2 | 543.8 | 5.3 | 93.3 | 10.4 |
| 1 0 7 | 1.8655 | 48.78 | 2 | 781.4 | 10.8 | 132.1 | 20.8 |
| 1 −4 3 | 1.8614 | 48.89 | 2 | 790.7 | 11.0 | 133.2 | 21.1 |
| 5 4 3 | 1.8568 | 49.02 | 2 | 803.2 | 11.3 | 134.2 | 21.3 |
| 2 6 2 | 1.8505 | 49.20 | 2 | 792.5 | 10.9 | 134.5 | 21.3 |
| 5 0 −1 | 1.8494 | 49.23 | 2 | 807.9 | 11.3 | 134.4 | 21.2 |
| −2 2 6 | 1.8471 | 49.30 | 2 | 772.0 | 10.3 | 130.8 | 20.1 |
| 1 5 −3 | 1.8332 | 49.69 | 2 | 105.9 | 0.2 | 32.8 | 1.2 |
| 3 −1 5 | 1.8274 | 49.86 | 2 | 495.2 | 4.1 | 64.5 | 4.8 |
| 5 1 3 | 1.8208 | 50.05 | 2 | 486.5 | 4.0 | 65.9 | 5.0 |
| 1 3 7 | 1.8165 | 50.18 | 2 | 420.4 | 2.9 | 60.5 | 4.2 |
| 3 5 5 | 1.8149 | 50.23 | 2 | 454.7 | 3.4 | 65.1 | 4.8 |
| −1 5 1 | 1.8110 | 50.34 | 2 | 430.4 | 3.1 | 62.3 | 4.4 |
| −3 3 3 | 1.8063 | 50.49 | 2 | 465.6 | 3.6 | 68.0 | 5.2 |
| 4 4 −4 | 1.7927 | 50.89 | 2 | 359.6 | 2.1 | 12.2 | 0.2 |
| 3 3 −6 | 1.7120 | 53.48 | 2 | 233.4 | 0.8 | 39.4 | 1.6 |
| 5 3 −4 | 1.7059 | 53.69 | 2 | 214.2 | 0.7 | 37.6 | 1.4 |
| 2 −2 6 | 1.6743 | 54.78 | 2 | 359.6 | 1.8 | 67.9 | 4.6 |
| 6 2 2 | 1.6643 | 55.14 | 2 | 357.5 | 1.7 | 67.8 | 4.5 |
| 0 2 8 | 1.6641 | 55.15 | 2 | 335.0 | 1.5 | 59.1 | 3.4 |
| 4 6 4 | 1.6616 | 55.24 | 2 | 386.8 | 2.0 | 66.1 | 4.3 |
| 0 6 0 | 1.6611 | 55.26 | 2 | 363.0 | 1.8 | 61.3 | 3.7 |
| −4 2 4 | 1.6537 | 55.52 | 2 | 370.1 | 1.8 | 60.9 | 3.6 |
| 2 −1 7 | 1.6447 | 55.86 | 2 | 179.0 | 0.4 | 35.2 | 1.2 |
| 6 1 1 | 1.6326 | 56.31 | 2 | 177.5 | 0.4 | 36.8 | 1.3 |
| 2 5 7 | 1.5725 | 58.66 | 2 | 249.4 | 0.7 | 47.9 | 2.0 |
| −2 5 3 | 1.5668 | 58.90 | 2 | 260.3 | 0.8 | 49.4 | 2.2 |
| 3 7 4 | 1.5248 | 60.68 | 2 | 202.6 | 0.4 | 38.9 | 1.3 |
| −1 3 8 | 1.5244 | 60.71 | 2 | 199.7 | 0.4 | 38.6 | 1.3 |
| 1 7 2 | 1.5241 | 60.72 | 2 | 223.6 | 0.5 | 39.8 | 1.3 |
| −3 3 6 | 1.5198 | 60.91 | 2 | 207.7 | 0.5 | 39.3 | 1.3 |
| 1 −3 7 | 1.4860 | 62.45 | 2 | 688.2 | 4.8 | 130.5 | 13.7 |
| −1 1 9 | 1.4775 | 62.85 | 2 | 661.4 | 4.4 | 133.0 | 14.1 |
| 1 7 −1 | 1.4763 | 62.91 | 2 | 672.2 | 4.5 | 135.5 | 14.7 |
| 7 3 1 | 1.4755 | 62.94 | 2 | 709.0 | 5.0 | 137.7 | 15.1 |
| 5 7 3 | 1.4749 | 62.97 | 2 | 691.8 | 4.8 | 136.0 | 14.7 |
| −5 1 5 | 1.4685 | 63.27 | 2 | 707.6 | 4.9 | 140.5 | 15.6 |
| 4 7 5 | 1.4395 | 64.70 | 2 | 226.1 | 0.5 | 39.7 | 1.2 |
| 5 2 7 | 1.4265 | 65.37 | 2 | 404.1 | 1.5 | 76.5 | 4.4 |
| 4 4 8 | 1.4235 | 65.52 | 2 | 394.9 | 1.4 | 83.5 | 5.3 |
| 5 −2 3 | 1.4222 | 65.59 | 2 | 421.6 | 1.6 | 78.4 | 4.6 |
| 4 −4 0 | 1.4167 | 65.88 | 2 | 403.6 | 1.5 | 87.1 | 5.7 |
| 5 6 −4 | 1.4153 | 65.95 | 2 | 192.5 | 0.3 | 40.4 | 1.2 |
| 5 4 −6 | 1.4143 | 66.00 | 2 | 248.3 | 0.6 | 49.0 | 1.8 |
| 1 6 7 | 1.4143 | 66.00 | 2 | 380.3 | 1.3 | 78.2 | 4.6 |
| −1 6 5 | 1.4118 | 66.14 | 2 | 404.1 | 1.5 | 84.8 | 5.3 |
| 4 1 8 | 1.4008 | 66.72 | 2 | 321.8 | 0.9 | 50.8 | 1.9 |
| −3 2 8 | 1.3980 | 66.87 | 2 | 228.2 | 0.5 | 43.8 | 1.4 |
| 6 3 6 | 1.3974 | 66.90 | 2 | 355.3 | 1.1 | 58.4 | 2.5 |
| 3 3 9 | 1.3974 | 66.91 | 2 | 350.0 | 1.1 | 52.7 | 2.0 |
| 4 −3 4 | 1.3970 | 66.92 | 2 | 332.3 | 1.0 | 54.3 | 2.2 |
| 5 5 7 | 1.3952 | 67.03 | 2 | 340.8 | 1.0 | 52.3 | 2.0 |
| 6 −1 2 | 1.3930 | 67.14 | 2 | 354.2 | 1.1 | 57.5 | 2.4 |
| 3 −5 1 | 1.3916 | 67.22 | 2 | 389.2 | 1.3 | 56.1 | 2.3 |
| −4 4 3 | 1.3914 | 67.23 | 2 | 226.6 | 0.4 | 42.3 | 1.3 |
| −5 3 1 | 1.3880 | 67.42 | 2 | 379.2 | 1.2 | 56.8 | 2.3 |
| 2 7 6 | 1.3877 | 67.43 | 2 | 312.0 | 0.8 | 49.2 | 1.8 |
| 0 5 8 | 1.3874 | 67.45 | 2 | 343.1 | 1.0 | 56.8 | 2.3 |
| 0 7 4 | 1.3861 | 67.52 | 2 | 352.2 | 1.1 | 53.6 | 2.1 |
| −2 5 6 | 1.3843 | 67.62 | 2 | 333.7 | 1.0 | 52.9 | 2.0 |
| 3 5 −7 | 1.3438 | 69.95 | 2 | 573.1 | 2.6 | 120.3 | 10.0 |

### Ordering F1-1

DFT's static cell, in P1, has a = 10.292, b = 11.274 and c = 13.485 Å, with α = 80.2°, β = 88.1° and γ = 64.1°. The thermal strain comes from the learned potential's phonons in twelve strained cells. To first order it is the elastic compliance times Σ E·γ/V, where E is a mode's energy with its zero-point part, γ its Grüneisen tensor and V the volume. At 300 K that gives 0.57%, 0.59% and 0.63% along a, b and c. The cell then has a = 10.351, b = 11.341 and c = 13.571 Å, with α = 80.1°, β = 88.0° and γ = 64.1°, which is 1.8% larger in volume. The fractional coordinates are left as DFT's.

#### Thermal motion

An atom of mass m has U = Σ E·e·e*/(m·ω²), averaged over the mesh's wave vectors and summed over the branches, where E is a mode's energy with its zero-point part and e the atom's part of its eigenvector. These come from the learned potential's harmonic phonons, on a mesh of 8×8×6. A finite mesh misses a little of the longest waves' motion. At 300 K the distinct sites have the following, in Å², with B = 8π²U for the mean.

| Element and Wyckoff letter | x | y | z | Least U | Middle | Greatest | Mean U | B |
| --- | --- | --- | --- | --- | --- | --- | --- | --- |
| Na a | 0.0235 | 0.6053 | 0.1477 | 0.0480 | 0.0492 | 0.0558 | 0.0510 | 4.03 |
| Cu a | 0.8721 | 0.5573 | 0.4544 | 0.0311 | 0.0374 | 0.0403 | 0.0363 | 2.86 |
| Cu a | 0.7718 | 0.6077 | 0.8998 | 0.0309 | 0.0368 | 0.0385 | 0.0354 | 2.80 |
| Cu a | 0.5395 | 0.2232 | 0.7851 | 0.0313 | 0.0362 | 0.0377 | 0.0350 | 2.77 |
| Cu a | 0.4418 | 0.2695 | 0.2348 | 0.0321 | 0.0355 | 0.0398 | 0.0358 | 2.83 |
| Cu a | 0.2079 | 0.8935 | 0.1194 | 0.0338 | 0.0366 | 0.0390 | 0.0365 | 2.88 |
| Cu a | 0.1056 | 0.9424 | 0.5674 | 0.0317 | 0.0370 | 0.0375 | 0.0354 | 2.79 |
| Zn a | 0.9540 | 0.8932 | 0.8671 | 0.0230 | 0.0239 | 0.0259 | 0.0243 | 1.92 |
| Zn a | 0.5205 | 0.6072 | 0.6513 | 0.0222 | 0.0231 | 0.0249 | 0.0234 | 1.85 |
| Zn a | 0.6204 | 0.5567 | 0.2024 | 0.0229 | 0.0238 | 0.0257 | 0.0241 | 1.91 |
| Zn a | 0.1915 | 0.2709 | 0.9813 | 0.0229 | 0.0240 | 0.0260 | 0.0243 | 1.92 |
| Zn a | 0.2904 | 0.2228 | 0.5354 | 0.0222 | 0.0232 | 0.0245 | 0.0233 | 1.84 |
| Zn a | 0.8564 | 0.9431 | 0.3218 | 0.0227 | 0.0242 | 0.0263 | 0.0244 | 1.93 |
| Ag a | 0.3456 | 0.9366 | 0.8128 | 0.0374 | 0.0400 | 0.0414 | 0.0396 | 3.12 |
| Ag a | 0.1311 | 0.5498 | 0.7055 | 0.0363 | 0.0397 | 0.0412 | 0.0391 | 3.08 |
| Ag a | 0.7981 | 0.2157 | 0.0397 | 0.0357 | 0.0402 | 0.0409 | 0.0389 | 3.07 |
| Ag a | 0.6748 | 0.2795 | 0.4810 | 0.0354 | 0.0389 | 0.0424 | 0.0389 | 3.07 |
| Ag a | 0.4669 | 0.8807 | 0.3729 | 0.0363 | 0.0398 | 0.0405 | 0.0389 | 3.07 |
| I a | 0.4775 | 0.8187 | 0.1769 | 0.0204 | 0.0236 | 0.0263 | 0.0234 | 1.85 |
| I a | 0.2132 | 0.8096 | 0.9501 | 0.0212 | 0.0252 | 0.0301 | 0.0255 | 2.01 |
| I a | 0.8102 | 0.7836 | 0.9799 | 0.0198 | 0.0278 | 0.0400 | 0.0292 | 2.31 |
| I a | 0.6366 | 0.4986 | 0.0205 | 0.0190 | 0.0220 | 0.0297 | 0.0236 | 1.86 |
| I a | 0.6032 | 0.7536 | 0.7402 | 0.0205 | 0.0236 | 0.0270 | 0.0237 | 1.87 |
| I a | 0.9960 | 0.4195 | 0.8367 | 0.0205 | 0.0235 | 0.0302 | 0.0247 | 1.95 |
| I a | 0.4120 | 0.4792 | 0.7825 | 0.0183 | 0.0254 | 0.0301 | 0.0246 | 1.94 |
| I a | 0.7586 | 0.4359 | 0.5845 | 0.0194 | 0.0227 | 0.0290 | 0.0237 | 1.87 |
| I a | 0.1422 | 0.4844 | 0.5106 | 0.0200 | 0.0233 | 0.0269 | 0.0234 | 1.85 |
| I a | 0.8771 | 0.4709 | 0.2867 | 0.0221 | 0.0305 | 0.0350 | 0.0292 | 2.30 |
| I a | 0.4800 | 0.4437 | 0.3174 | 0.0195 | 0.0257 | 0.0289 | 0.0247 | 1.95 |
| I a | 0.3029 | 0.1636 | 0.3540 | 0.0191 | 0.0227 | 0.0291 | 0.0236 | 1.87 |
| I a | 0.2886 | 0.4090 | 0.0677 | 0.0215 | 0.0243 | 0.0380 | 0.0279 | 2.20 |
| I a | 0.6676 | 0.0821 | 0.1722 | 0.0212 | 0.0238 | 0.0298 | 0.0249 | 1.97 |
| I a | 0.0793 | 0.1492 | 0.1153 | 0.0196 | 0.0254 | 0.0300 | 0.0250 | 1.97 |
| I a | 0.4263 | 0.0986 | 0.9126 | 0.0199 | 0.0232 | 0.0309 | 0.0247 | 1.95 |
| I a | 0.8079 | 0.1542 | 0.8434 | 0.0204 | 0.0232 | 0.0270 | 0.0235 | 1.86 |
| I a | 0.5501 | 0.1415 | 0.6144 | 0.0205 | 0.0234 | 0.0291 | 0.0243 | 1.92 |
| I a | 0.1504 | 0.1114 | 0.6523 | 0.0187 | 0.0256 | 0.0293 | 0.0245 | 1.94 |
| I a | 0.9700 | 0.8322 | 0.6868 | 0.0199 | 0.0226 | 0.0293 | 0.0239 | 1.89 |
| I a | 0.9338 | 0.0923 | 0.4107 | 0.0211 | 0.0237 | 0.0283 | 0.0244 | 1.92 |
| I a | 0.3292 | 0.7533 | 0.5045 | 0.0200 | 0.0237 | 0.0301 | 0.0246 | 1.94 |
| I a | 0.7465 | 0.8132 | 0.4511 | 0.0185 | 0.0256 | 0.0296 | 0.0246 | 1.94 |
| I a | 0.0990 | 0.7769 | 0.2572 | 0.0206 | 0.0259 | 0.0378 | 0.0281 | 2.22 |

| T (K) | Mean U of Na | Mean U of Cu | Mean U of Zn | Mean U of Ag | Mean U of I |
| --- | --- | --- | --- | --- | --- |
| 0 | 0.0066 | 0.0038 | 0.0028 | 0.0032 | 0.0023 |
| 100 | 0.0184 | 0.0125 | 0.0085 | 0.0133 | 0.0086 |
| 200 | 0.0345 | 0.0240 | 0.0161 | 0.0261 | 0.0167 |
| 300 | 0.0510 | 0.0357 | 0.0240 | 0.0391 | 0.0250 |
| 400 | 0.0677 | 0.0475 | 0.0318 | 0.0520 | 0.0333 |
| 600 | 0.1012 | 0.0711 | 0.0476 | 0.0779 | 0.0498 |
| 900 | 0.1515 | 0.1066 | 0.0714 | 0.1169 | 0.0747 |

#### The strongest X-ray line, worked through

For 2 2 −2, d = 3.5748 Å, so 2θ = 24.89° and sin θ/λ = 0.1399 per Å. Each element's sum is over its atoms in the calculated cell of 42, and holds their phases and thermal factors.

| Element | f (electrons) | Sum, real part | Imaginary part |
| --- | --- | --- | --- |
| Na | 9.16 | 0.900 | −0.217 |
| Cu | 25.72 | 5.493 | −1.517 |
| Zn | 26.49 | 5.569 | −1.585 |
| Ag | 41.75 | 4.464 | −1.550 |
| I | 46.41 | 5.725 | 21.830 |

Adding f times each sum gives |F| = 1144.6 electrons. The line's strength is |F|² times the number of equivalent reflections, 2, times the Lorentz and polarisation factor (1 + cos²2θ)/(sin²θ·cos θ) = 40.2. Neutrons have the same form without the factor 1 + cos²2θ.

#### Lines

From 2θ = 3.1° to 70°, 192 distinct reflections reach 1% of the strongest for X-rays or for neutrons. These are the 150 strongest. Reflections that overlap are listed apart.

| h k l | d (Å) | 2θ (°) | Equivalents | X-ray F (electrons) | X-ray strength (strongest = 100) | Neutron F (fm) | Neutron strength (strongest = 100) |
| --- | --- | --- | --- | --- | --- | --- | --- |
| 0 0 1 | 13.3549 | 6.61 | 2 | 46.4 | 2.4 | 3.6 | 0.7 |
| 1 1 2 | 5.6973 | 15.54 | 2 | 149.9 | 4.5 | 40.9 | 16.7 |
| 1 −1 0 | 5.6937 | 15.55 | 2 | 115.5 | 2.7 | 38.6 | 14.9 |
| 1 2 0 | 5.5503 | 15.96 | 2 | 145.3 | 4.0 | 44.8 | 19.0 |
| 1 0 −2 | 5.5467 | 15.97 | 2 | 155.9 | 4.7 | 45.7 | 19.7 |
| 2 1 0 | 5.1706 | 17.14 | 2 | 112.7 | 2.1 | 8.2 | 0.6 |
| 0 1 −2 | 5.1612 | 17.17 | 2 | 118.2 | 2.3 | 8.9 | 0.6 |
| 2 2 1 | 4.4596 | 19.89 | 2 | 40.0 | 0.2 | 18.7 | 2.2 |
| 2 0 −1 | 4.4560 | 19.91 | 2 | 104.4 | 1.3 | 22.5 | 3.1 |
| 0 2 −1 | 4.4518 | 19.93 | 2 | 102.9 | 1.3 | 22.8 | 3.2 |
| 0 0 3 | 4.4516 | 19.93 | 2 | 33.2 | 0.1 | 17.9 | 2.0 |
| 0 2 2 | 4.3990 | 20.17 | 2 | 229.7 | 6.2 | 21.1 | 2.7 |
| 1 2 3 | 3.7920 | 23.44 | 2 | 773.2 | 51.7 | 111.3 | 55.4 |
| −1 2 1 | 3.7899 | 23.45 | 2 | 779.0 | 52.5 | 110.5 | 54.6 |
| 2 0 2 | 3.7363 | 23.80 | 2 | 803.7 | 54.2 | 119.1 | 61.6 |
| 2 2 −2 | 3.5748 | 24.89 | 2 | 1144.6 | 100.0 | 158.4 | 100.0 |
| 2 1 3 | 3.4398 | 25.88 | 2 | 227.2 | 3.6 | 40.1 | 5.9 |
| 2 −1 1 | 3.4383 | 25.89 | 2 | 211.3 | 3.1 | 39.0 | 5.6 |
| 2 3 2 | 3.3521 | 26.57 | 2 | 661.3 | 29.1 | 76.4 | 20.5 |
| −2 1 2 | 3.3490 | 26.60 | 2 | 638.7 | 27.1 | 74.0 | 19.2 |
| 0 3 0 | 3.3480 | 26.60 | 2 | 693.0 | 31.9 | 79.6 | 22.2 |
| 0 1 4 | 3.3479 | 26.60 | 2 | 683.8 | 31.0 | 77.6 | 21.1 |
| 3 1 1 | 3.3139 | 26.88 | 2 | 671.5 | 29.2 | 76.1 | 19.9 |
| 1 −1 3 | 3.3089 | 26.92 | 2 | 632.7 | 25.9 | 73.0 | 18.3 |
| 3 2 −1 | 3.2271 | 27.62 | 2 | 236.5 | 3.4 | 25.8 | 2.2 |
| 1 2 −3 | 3.2225 | 27.66 | 2 | 200.5 | 2.5 | 22.5 | 1.6 |
| 3 0 0 | 3.1003 | 28.77 | 2 | 170.6 | 1.6 | 33.7 | 3.4 |
| 1 0 4 | 3.0974 | 28.80 | 2 | 120.8 | 0.8 | 30.2 | 2.7 |
| 3 3 0 | 3.0306 | 29.45 | 2 | 146.1 | 1.1 | 30.9 | 2.8 |
| 3 1 −2 | 3.0288 | 29.47 | 2 | 240.0 | 3.1 | 48.6 | 6.8 |
| 1 3 −2 | 3.0262 | 29.49 | 2 | 154.1 | 1.3 | 30.8 | 2.7 |
| 1 1 −4 | 3.0256 | 29.50 | 2 | 262.0 | 3.7 | 50.0 | 7.2 |
| 2 2 4 | 2.8486 | 31.38 | 2 | 234.5 | 2.6 | 25.7 | 1.7 |
| 2 −2 0 | 2.8469 | 31.40 | 2 | 223.2 | 2.3 | 23.7 | 1.4 |
| 2 4 0 | 2.7752 | 32.23 | 2 | 320.9 | 4.5 | 35.1 | 3.0 |
| 2 0 −4 | 2.7733 | 32.25 | 2 | 357.4 | 5.6 | 39.6 | 3.8 |
| 1 3 4 | 2.7306 | 32.77 | 2 | 169.7 | 1.2 | 40.0 | 3.8 |
| −1 3 2 | 2.7294 | 32.79 | 2 | 219.0 | 2.0 | 47.7 | 5.4 |
| 1 4 2 | 2.7139 | 32.98 | 2 | 266.2 | 3.0 | 56.9 | 7.6 |
| −1 2 4 | 2.7127 | 32.99 | 2 | 101.6 | 0.4 | 25.6 | 1.5 |
| 3 3 3 | 2.6480 | 33.82 | 2 | 197.4 | 1.5 | 21.5 | 1.0 |
| 1 1 5 | 2.6447 | 33.87 | 2 | 223.6 | 2.0 | 25.1 | 1.4 |
| 1 −3 1 | 2.6440 | 33.88 | 2 | 230.6 | 2.1 | 25.6 | 1.5 |
| 3 4 1 | 2.6031 | 34.42 | 2 | 474.8 | 8.6 | 72.5 | 11.3 |
| 3 0 −3 | 2.6009 | 34.45 | 2 | 480.3 | 8.8 | 71.8 | 11.1 |
| 1 4 −1 | 2.6000 | 34.47 | 2 | 509.7 | 9.9 | 73.8 | 11.7 |
| 1 0 −5 | 2.5992 | 34.48 | 2 | 504.2 | 9.7 | 74.2 | 11.8 |
| 4 2 0 | 2.5853 | 34.67 | 2 | 525.7 | 10.4 | 80.0 | 13.7 |
| 0 2 −4 | 2.5806 | 34.73 | 2 | 500.0 | 9.4 | 78.3 | 13.0 |
| 2 4 3 | 2.5520 | 35.14 | 2 | 168.2 | 1.0 | 32.8 | 2.2 |
| 4 3 1 | 2.4811 | 36.18 | 2 | 134.8 | 0.6 | 28.6 | 1.6 |
| 4 1 −1 | 2.4798 | 36.19 | 2 | 226.1 | 1.7 | 46.4 | 4.2 |
| 0 3 −3 | 2.4763 | 36.25 | 2 | 137.7 | 0.6 | 28.6 | 1.6 |
| 0 1 −5 | 2.4762 | 36.25 | 2 | 247.5 | 2.1 | 48.4 | 4.6 |
| 2 −1 4 | 2.3509 | 38.25 | 2 | 259.4 | 2.0 | 33.0 | 1.9 |
| 2 3 5 | 2.3076 | 39.00 | 2 | 66.3 | 0.1 | 30.2 | 1.6 |
| 3 4 −2 | 2.3007 | 39.12 | 2 | 243.2 | 1.7 | 58.0 | 5.7 |
| 4 2 3 | 2.2741 | 39.60 | 2 | 139.3 | 0.5 | 43.5 | 3.2 |
| 4 0 1 | 2.2731 | 39.62 | 2 | 92.1 | 0.2 | 36.5 | 2.2 |
| 2 0 5 | 2.2714 | 39.65 | 2 | 79.4 | 0.2 | 35.8 | 2.1 |
| 2 −2 3 | 2.2710 | 39.66 | 2 | 142.5 | 0.6 | 43.3 | 3.1 |
| 0 4 4 | 2.1995 | 41.00 | 2 | 1244.3 | 40.2 | 207.8 | 67.9 |
| 3 4 4 | 2.1971 | 41.05 | 2 | 188.6 | 0.9 | 36.4 | 2.1 |
| 1 −4 0 | 2.1945 | 41.10 | 2 | 140.0 | 0.5 | 33.0 | 1.7 |
| 3 5 2 | 2.1713 | 41.56 | 2 | 128.6 | 0.4 | 33.3 | 1.7 |
| −3 1 4 | 2.1694 | 41.60 | 2 | 172.0 | 0.7 | 44.3 | 3.0 |
| 1 5 0 | 2.1693 | 41.60 | 2 | 160.7 | 0.6 | 36.2 | 2.0 |
| −1 1 6 | 2.1686 | 41.61 | 2 | 183.0 | 0.8 | 44.0 | 3.0 |
| 3 2 5 | 2.1681 | 41.62 | 2 | 1203.6 | 36.3 | 202.6 | 62.8 |
| 3 −2 1 | 2.1669 | 41.65 | 2 | 1202.7 | 36.2 | 202.4 | 62.6 |
| 5 2 1 | 2.0454 | 44.25 | 2 | 313.0 | 2.1 | 38.8 | 2.1 |
| 1 −2 5 | 2.0419 | 44.33 | 2 | 277.0 | 1.7 | 33.9 | 1.6 |
| 4 5 0 | 2.0191 | 44.85 | 2 | 952.7 | 19.2 | 164.1 | 36.1 |
| 4 1 −4 | 2.0178 | 44.89 | 2 | 938.7 | 18.7 | 162.5 | 35.4 |
| 2 5 −2 | 2.0171 | 44.90 | 2 | 974.8 | 20.1 | 166.6 | 37.2 |
| 2 1 −6 | 2.0164 | 44.92 | 2 | 965.5 | 19.7 | 164.4 | 36.2 |
| 5 3 −1 | 2.0109 | 45.05 | 2 | 938.2 | 18.5 | 158.7 | 33.6 |
| 1 3 −5 | 2.0076 | 45.13 | 2 | 919.1 | 17.7 | 157.5 | 33.0 |
| 5 2 −2 | 1.9600 | 46.28 | 2 | 155.1 | 0.5 | 35.2 | 1.6 |
| 1 4 −4 | 1.9574 | 46.35 | 2 | 166.8 | 0.5 | 36.1 | 1.7 |
| −4 1 3 | 1.9385 | 46.83 | 2 | 186.4 | 0.7 | 38.8 | 1.9 |
| 0 1 7 | 1.9373 | 46.86 | 2 | 183.5 | 0.6 | 40.5 | 2.0 |
| 2 4 6 | 1.8960 | 47.94 | 2 | 582.7 | 6.2 | 103.5 | 12.8 |
| −2 4 2 | 1.8949 | 47.97 | 2 | 573.4 | 6.0 | 104.7 | 13.1 |
| 2 6 2 | 1.8739 | 48.54 | 2 | 812.3 | 11.7 | 136.6 | 21.9 |
| −2 2 6 | 1.8728 | 48.58 | 2 | 828.2 | 12.1 | 138.8 | 22.6 |
| 4 0 4 | 1.8681 | 48.70 | 2 | 506.7 | 4.5 | 85.6 | 8.5 |
| 5 4 3 | 1.8554 | 49.06 | 2 | 785.6 | 10.7 | 133.8 | 20.6 |
| 5 0 −1 | 1.8541 | 49.10 | 2 | 790.6 | 10.8 | 134.2 | 20.7 |
| 1 0 7 | 1.8522 | 49.15 | 2 | 795.4 | 10.9 | 134.5 | 20.8 |
| 1 −4 3 | 1.8520 | 49.16 | 2 | 792.0 | 10.8 | 134.3 | 20.7 |
| 3 6 0 | 1.8501 | 49.21 | 2 | 178.0 | 0.5 | 42.5 | 2.1 |
| 3 0 −6 | 1.8489 | 49.24 | 2 | 204.9 | 0.7 | 49.3 | 2.8 |
| 4 4 5 | 1.8363 | 49.60 | 2 | 193.8 | 0.6 | 51.1 | 2.9 |
| 2 −4 1 | 1.8339 | 49.67 | 2 | 181.4 | 0.6 | 49.4 | 2.8 |
| 3 5 5 | 1.8333 | 49.69 | 2 | 485.1 | 4.0 | 66.4 | 5.0 |
| 1 3 7 | 1.8320 | 49.73 | 2 | 439.1 | 3.2 | 61.3 | 4.2 |
| −3 3 3 | 1.8319 | 49.73 | 2 | 477.9 | 3.8 | 64.7 | 4.7 |
| −1 5 1 | 1.8315 | 49.74 | 2 | 464.7 | 3.6 | 63.0 | 4.5 |
| 4 −1 3 | 1.8272 | 49.87 | 2 | 145.0 | 0.4 | 43.0 | 2.1 |
| 5 1 3 | 1.8083 | 50.43 | 2 | 427.1 | 3.0 | 61.9 | 4.2 |
| 3 −1 5 | 1.8067 | 50.47 | 2 | 457.6 | 3.4 | 65.9 | 4.8 |
| 4 4 −4 | 1.7874 | 51.06 | 2 | 361.4 | 2.1 | 9.5 | 0.1 |
| 1 6 4 | 1.7089 | 53.58 | 2 | 204.3 | 0.6 | 53.0 | 2.8 |
| 5 5 −2 | 1.7063 | 53.67 | 2 | 230.0 | 0.7 | 50.4 | 2.5 |
| 3 5 −4 | 1.7049 | 53.72 | 2 | 227.3 | 0.7 | 51.3 | 2.6 |
| 6 2 −1 | 1.6911 | 54.19 | 2 | 181.9 | 0.5 | 49.0 | 2.3 |
| 0 2 −7 | 1.6884 | 54.29 | 2 | 190.7 | 0.5 | 50.9 | 2.5 |
| 4 6 4 | 1.6760 | 54.72 | 2 | 399.8 | 2.2 | 69.9 | 4.7 |
| −4 2 4 | 1.6745 | 54.78 | 2 | 410.7 | 2.3 | 74.1 | 5.3 |
| 0 6 0 | 1.6740 | 54.79 | 2 | 353.7 | 1.7 | 65.8 | 4.2 |
| 0 2 8 | 1.6739 | 54.80 | 2 | 379.3 | 1.9 | 67.7 | 4.4 |
| 6 2 2 | 1.6569 | 55.41 | 2 | 313.5 | 1.3 | 53.4 | 2.7 |
| 2 −2 6 | 1.6544 | 55.50 | 2 | 355.1 | 1.6 | 58.9 | 3.3 |
| 2 5 7 | 1.5923 | 57.86 | 2 | 240.7 | 0.7 | 44.4 | 1.7 |
| −2 5 3 | 1.5915 | 57.89 | 2 | 236.0 | 0.7 | 42.9 | 1.6 |
| 2 3 −7 | 1.5848 | 58.16 | 2 | 165.3 | 0.3 | 42.6 | 1.6 |
| −3 3 6 | 1.5443 | 59.84 | 2 | 209.6 | 0.5 | 48.4 | 2.0 |
| −1 3 8 | 1.5442 | 59.85 | 2 | 224.7 | 0.6 | 48.9 | 2.0 |
| 6 6 3 | 1.4865 | 62.42 | 2 | 201.3 | 0.4 | 52.7 | 2.2 |
| 5 7 3 | 1.4848 | 62.50 | 2 | 715.9 | 5.1 | 138.6 | 15.1 |
| 0 6 −3 | 1.4839 | 62.54 | 2 | 225.9 | 0.5 | 57.3 | 2.6 |
| −5 1 5 | 1.4835 | 62.56 | 2 | 700.3 | 4.9 | 134.8 | 14.2 |
| 1 7 −1 | 1.4830 | 62.59 | 2 | 705.6 | 5.0 | 136.8 | 14.7 |
| −1 1 9 | 1.4826 | 62.60 | 2 | 682.6 | 4.6 | 134.4 | 14.1 |
| 7 3 1 | 1.4716 | 63.13 | 2 | 677.0 | 4.5 | 136.8 | 14.5 |
| 1 −3 7 | 1.4690 | 63.25 | 2 | 701.0 | 4.8 | 139.9 | 15.1 |
| −4 3 5 | 1.4540 | 63.98 | 2 | 229.4 | 0.5 | 52.3 | 2.1 |
| 0 3 9 | 1.4538 | 63.99 | 2 | 244.9 | 0.6 | 54.8 | 2.3 |
| 1 6 7 | 1.4391 | 64.72 | 2 | 410.9 | 1.6 | 83.2 | 5.2 |
| −1 6 5 | 1.4387 | 64.74 | 2 | 418.3 | 1.6 | 81.1 | 4.9 |
| 4 4 8 | 1.4243 | 65.48 | 2 | 374.0 | 1.3 | 72.9 | 3.9 |
| 4 −4 0 | 1.4234 | 65.52 | 2 | 383.9 | 1.3 | 72.3 | 3.8 |
| 3 8 2 | 1.4160 | 65.91 | 2 | 227.2 | 0.5 | 57.9 | 2.4 |
| 5 2 7 | 1.4154 | 65.95 | 2 | 413.6 | 1.5 | 88.9 | 5.7 |
| 5 −2 3 | 1.4148 | 65.97 | 2 | 408.2 | 1.5 | 89.1 | 5.8 |
| 5 6 −4 | 1.4115 | 66.15 | 2 | 272.6 | 0.7 | 62.4 | 2.8 |
| 2 7 6 | 1.4111 | 66.17 | 2 | 377.8 | 1.3 | 56.9 | 2.3 |
| 0 7 4 | 1.4105 | 66.20 | 2 | 400.3 | 1.4 | 63.1 | 2.9 |
| 0 5 8 | 1.4105 | 66.20 | 2 | 382.0 | 1.3 | 57.7 | 2.4 |
| −2 5 6 | 1.4104 | 66.21 | 2 | 344.7 | 1.0 | 51.4 | 1.9 |
| 4 6 7 | 1.4098 | 66.24 | 2 | 171.3 | 0.3 | 46.1 | 1.5 |
| 5 5 7 | 1.3974 | 66.91 | 2 | 345.1 | 1.0 | 53.9 | 2.1 |
| 3 3 9 | 1.3964 | 66.96 | 2 | 362.1 | 1.1 | 57.6 | 2.4 |
| −5 3 1 | 1.3963 | 66.96 | 2 | 325.0 | 0.9 | 50.9 | 1.8 |
| 3 −5 1 | 1.3958 | 66.99 | 2 | 369.0 | 1.2 | 60.2 | 2.6 |
| 6 3 6 | 1.3889 | 67.37 | 2 | 347.6 | 1.0 | 53.4 | 2.0 |
| 6 −1 2 | 1.3883 | 67.40 | 2 | 352.2 | 1.1 | 54.7 | 2.1 |
| 4 1 8 | 1.3879 | 67.42 | 2 | 314.6 | 0.8 | 48.2 | 1.6 |
| 4 −3 4 | 1.3875 | 67.45 | 2 | 321.5 | 0.9 | 47.3 | 1.6 |

### Ordering F1-1151

DFT's static cell, in P1, has a = 10.306, b = 11.200 and c = 13.536 Å, with α = 80.7°, β = 88.2° and γ = 64.2°. The thermal strain comes from the learned potential's phonons in twelve strained cells. To first order it is the elastic compliance times Σ E·γ/V, where E is a mode's energy with its zero-point part, γ its Grüneisen tensor and V the volume. At 300 K that gives 0.55%, 0.63% and 0.63% along a, b and c. The cell then has a = 10.362, b = 11.271 and c = 13.622 Å, with α = 80.5°, β = 88.1° and γ = 64.3°, which is 1.8% larger in volume. The fractional coordinates are left as DFT's.

#### Thermal motion

An atom of mass m has U = Σ E·e·e*/(m·ω²), averaged over the mesh's wave vectors and summed over the branches, where E is a mode's energy with its zero-point part and e the atom's part of its eigenvector. These come from the learned potential's harmonic phonons, on a mesh of 8×8×6. A finite mesh misses a little of the longest waves' motion. At 300 K the distinct sites have the following, in Å², with B = 8π²U for the mean.

| Element and Wyckoff letter | x | y | z | Least U | Middle | Greatest | Mean U | B |
| --- | --- | --- | --- | --- | --- | --- | --- | --- |
| Cu a | 0.3455 | 0.9385 | 0.8152 | 0.0322 | 0.0338 | 0.0354 | 0.0338 | 2.67 |
| Zn a | 0.8709 | 0.5645 | 0.4622 | 0.0238 | 0.0260 | 0.0299 | 0.0266 | 2.10 |
| Zn a | 0.7671 | 0.6146 | 0.8880 | 0.0225 | 0.0247 | 0.0291 | 0.0254 | 2.01 |
| Zn a | 0.5427 | 0.2182 | 0.7847 | 0.0226 | 0.0237 | 0.0270 | 0.0244 | 1.93 |
| Zn a | 0.4507 | 0.2686 | 0.2312 | 0.0243 | 0.0259 | 0.0303 | 0.0268 | 2.12 |
| Zn a | 0.2004 | 0.8996 | 0.1140 | 0.0243 | 0.0249 | 0.0307 | 0.0266 | 2.10 |
| Zn a | 0.1088 | 0.9330 | 0.5708 | 0.0228 | 0.0257 | 0.0280 | 0.0255 | 2.01 |
| Cu a | 0.9564 | 0.8945 | 0.8661 | 0.0303 | 0.0333 | 0.0369 | 0.0335 | 2.64 |
| Cu a | 0.5130 | 0.6062 | 0.6550 | 0.0304 | 0.0314 | 0.0354 | 0.0324 | 2.56 |
| Ag a | 0.6114 | 0.5623 | 0.1981 | 0.0385 | 0.0446 | 0.0508 | 0.0446 | 3.52 |
| Ag a | 0.1826 | 0.2784 | 0.9818 | 0.0343 | 0.0391 | 0.0478 | 0.0404 | 3.19 |
| Ag a | 0.2896 | 0.2229 | 0.5354 | 0.0374 | 0.0418 | 0.0435 | 0.0409 | 3.23 |
| Cu a | 0.8628 | 0.9415 | 0.3173 | 0.0314 | 0.0342 | 0.0390 | 0.0349 | 2.75 |
| Cu a | 0.1278 | 0.5581 | 0.7033 | 0.0305 | 0.0319 | 0.0362 | 0.0328 | 2.59 |
| Na a | 0.0260 | 0.5907 | 0.1463 | 0.0494 | 0.0502 | 0.0597 | 0.0531 | 4.19 |
| Cu a | 0.7907 | 0.2181 | 0.0336 | 0.0310 | 0.0336 | 0.0350 | 0.0332 | 2.62 |
| Ag a | 0.6963 | 0.2728 | 0.4862 | 0.0371 | 0.0412 | 0.0432 | 0.0405 | 3.20 |
| Ag a | 0.4606 | 0.8803 | 0.3679 | 0.0339 | 0.0398 | 0.0483 | 0.0406 | 3.21 |
| I a | 0.4672 | 0.8437 | 0.1654 | 0.0219 | 0.0274 | 0.0307 | 0.0266 | 2.10 |
| I a | 0.2167 | 0.8232 | 0.9381 | 0.0213 | 0.0220 | 0.0300 | 0.0244 | 1.93 |
| I a | 0.8215 | 0.7774 | 0.9795 | 0.0224 | 0.0280 | 0.0385 | 0.0296 | 2.34 |
| I a | 0.6517 | 0.4807 | 0.0083 | 0.0184 | 0.0238 | 0.0353 | 0.0259 | 2.04 |
| I a | 0.5754 | 0.7661 | 0.7420 | 0.0200 | 0.0229 | 0.0270 | 0.0233 | 1.84 |
| I a | 0.9968 | 0.4386 | 0.8156 | 0.0206 | 0.0243 | 0.0315 | 0.0255 | 2.01 |
| I a | 0.3910 | 0.4804 | 0.7712 | 0.0190 | 0.0209 | 0.0292 | 0.0230 | 1.82 |
| I a | 0.7550 | 0.4415 | 0.5917 | 0.0207 | 0.0231 | 0.0297 | 0.0245 | 1.93 |
| I a | 0.1352 | 0.5044 | 0.5222 | 0.0203 | 0.0241 | 0.0288 | 0.0244 | 1.93 |
| I a | 0.8856 | 0.4683 | 0.2968 | 0.0261 | 0.0355 | 0.0382 | 0.0333 | 2.63 |
| I a | 0.4830 | 0.4328 | 0.3341 | 0.0255 | 0.0287 | 0.0309 | 0.0284 | 2.24 |
| I a | 0.2992 | 0.1643 | 0.3394 | 0.0209 | 0.0268 | 0.0312 | 0.0263 | 2.08 |
| I a | 0.3044 | 0.4211 | 0.0674 | 0.0218 | 0.0296 | 0.0431 | 0.0315 | 2.49 |
| I a | 0.6848 | 0.0897 | 0.1656 | 0.0204 | 0.0228 | 0.0319 | 0.0250 | 1.98 |
| I a | 0.0431 | 0.1573 | 0.1119 | 0.0221 | 0.0243 | 0.0296 | 0.0253 | 2.00 |
| I a | 0.4271 | 0.0855 | 0.9040 | 0.0188 | 0.0234 | 0.0322 | 0.0248 | 1.96 |
| I a | 0.8057 | 0.1542 | 0.8554 | 0.0197 | 0.0219 | 0.0253 | 0.0223 | 1.76 |
| I a | 0.5732 | 0.1289 | 0.6150 | 0.0230 | 0.0274 | 0.0306 | 0.0270 | 2.13 |
| I a | 0.1587 | 0.0920 | 0.6700 | 0.0232 | 0.0236 | 0.0296 | 0.0255 | 2.01 |
| I a | 0.9788 | 0.8165 | 0.6927 | 0.0196 | 0.0201 | 0.0277 | 0.0225 | 1.78 |
| I a | 0.9458 | 0.0838 | 0.4119 | 0.0200 | 0.0260 | 0.0276 | 0.0245 | 1.94 |
| I a | 0.3365 | 0.7480 | 0.5031 | 0.0216 | 0.0223 | 0.0298 | 0.0246 | 1.94 |
| I a | 0.7368 | 0.8269 | 0.4422 | 0.0208 | 0.0248 | 0.0323 | 0.0260 | 2.05 |
| I a | 0.0991 | 0.7724 | 0.2499 | 0.0213 | 0.0253 | 0.0425 | 0.0297 | 2.35 |

| T (K) | Mean U of Cu | Mean U of Zn | Mean U of Ag | Mean U of Na | Mean U of I |
| --- | --- | --- | --- | --- | --- |
| 0 | 0.0037 | 0.0028 | 0.0032 | 0.0066 | 0.0023 |
| 100 | 0.0117 | 0.0091 | 0.0141 | 0.0191 | 0.0089 |
| 200 | 0.0225 | 0.0174 | 0.0277 | 0.0359 | 0.0174 |
| 300 | 0.0334 | 0.0259 | 0.0414 | 0.0531 | 0.0260 |
| 400 | 0.0445 | 0.0344 | 0.0551 | 0.0705 | 0.0346 |
| 600 | 0.0665 | 0.0515 | 0.0826 | 0.1053 | 0.0518 |
| 900 | 0.0997 | 0.0771 | 0.1239 | 0.1578 | 0.0777 |

#### The strongest X-ray line, worked through

For 2 2 −2, d = 3.5801 Å, so 2θ = 24.85° and sin θ/λ = 0.1397 per Å. Each element's sum is over its atoms in the calculated cell of 42, and holds their phases and thermal factors.

| Element | f (electrons) | Sum, real part | Imaginary part |
| --- | --- | --- | --- |
| Cu | 25.73 | 5.441 | −1.610 |
| Zn | 26.50 | 5.593 | −1.333 |
| Ag | 41.76 | 4.521 | −1.310 |
| Na | 9.16 | 0.861 | −0.336 |
| I | 46.42 | 4.901 | 21.773 |

Adding f times each sum gives |F| = 1129.3 electrons. The line's strength is |F|² times the number of equivalent reflections, 2, times the Lorentz and polarisation factor (1 + cos²2θ)/(sin²θ·cos θ) = 40.3. Neutrons have the same form without the factor 1 + cos²2θ.

#### Lines

From 2θ = 3.1° to 70°, 168 distinct reflections reach 1% of the strongest for X-rays or for neutrons. These are the 150 strongest. Reflections that overlap are listed apart.

| h k l | d (Å) | 2θ (°) | Equivalents | X-ray F (electrons) | X-ray strength (strongest = 100) | Neutron F (fm) | Neutron strength (strongest = 100) |
| --- | --- | --- | --- | --- | --- | --- | --- |
| 0 0 1 | 13.4241 | 6.58 | 2 | 42.5 | 2.1 | 10.5 | 6.2 |
| 0 1 0 | 10.0118 | 8.83 | 2 | 46.0 | 1.4 | 6.7 | 1.4 |
| 1 0 0 | 9.3266 | 9.48 | 2 | 47.8 | 1.3 | 1.2 | 0.0 |
| 1 1 0 | 9.0682 | 9.75 | 2 | 44.4 | 1.1 | 9.6 | 2.4 |
| 0 1 1 | 8.7546 | 10.10 | 2 | 37.9 | 0.7 | 10.3 | 2.6 |
| 1 0 1 | 7.5105 | 11.77 | 2 | 56.0 | 1.1 | 14.6 | 3.8 |
| 0 1 −1 | 7.4528 | 11.87 | 2 | 36.6 | 0.5 | 13.6 | 3.3 |
| 1 1 2 | 5.7011 | 15.53 | 2 | 149.5 | 4.6 | 31.2 | 10.1 |
| 1 −1 0 | 5.6994 | 15.53 | 2 | 131.0 | 3.6 | 24.2 | 6.1 |
| 1 0 −2 | 5.5618 | 15.92 | 2 | 159.1 | 5.0 | 32.6 | 10.5 |
| 1 2 0 | 5.5234 | 16.03 | 2 | 148.7 | 4.3 | 32.4 | 10.2 |
| 1 0 2 | 5.3407 | 16.59 | 2 | 34.4 | 0.2 | 12.3 | 1.4 |
| 0 1 −2 | 5.1897 | 17.07 | 2 | 124.8 | 2.7 | 32.1 | 8.8 |
| 2 1 0 | 5.1752 | 17.12 | 2 | 122.9 | 2.6 | 30.4 | 7.9 |
| 2 0 −1 | 4.4646 | 19.87 | 2 | 98.8 | 1.2 | 22.1 | 3.1 |
| 0 2 −1 | 4.4539 | 19.92 | 2 | 106.0 | 1.4 | 22.6 | 3.2 |
| 0 2 2 | 4.3773 | 20.27 | 2 | 215.4 | 5.6 | 43.9 | 11.8 |
| 1 2 3 | 3.7823 | 23.50 | 2 | 782.9 | 54.0 | 112.9 | 58.7 |
| −1 2 1 | 3.7814 | 23.51 | 2 | 787.9 | 54.7 | 110.6 | 56.3 |
| 2 0 2 | 3.7552 | 23.67 | 2 | 783.8 | 53.3 | 117.0 | 62.1 |
| 2 2 −2 | 3.5801 | 24.85 | 2 | 1129.3 | 100.0 | 155.5 | 100.0 |
| 2 1 3 | 3.4515 | 25.79 | 2 | 90.9 | 0.6 | 26.8 | 2.8 |
| 2 −1 1 | 3.4508 | 25.80 | 2 | 169.7 | 2.1 | 29.0 | 3.2 |
| 0 1 4 | 3.3548 | 26.55 | 2 | 669.5 | 30.6 | 76.7 | 21.4 |
| −2 1 2 | 3.3502 | 26.59 | 2 | 622.5 | 26.3 | 74.3 | 20.1 |
| 0 3 0 | 3.3373 | 26.69 | 2 | 663.9 | 29.7 | 78.5 | 22.2 |
| 2 3 2 | 3.3341 | 26.72 | 2 | 652.4 | 28.6 | 77.0 | 21.3 |
| 1 −1 3 | 3.3294 | 26.75 | 2 | 660.8 | 29.3 | 74.6 | 20.0 |
| 3 1 1 | 3.3218 | 26.82 | 2 | 712.6 | 33.9 | 79.9 | 22.8 |
| 1 2 −3 | 3.2352 | 27.55 | 2 | 167.5 | 1.8 | 27.2 | 2.5 |
| 3 2 −1 | 3.2282 | 27.61 | 2 | 193.8 | 2.4 | 32.9 | 3.7 |
| 3 0 0 | 3.1089 | 28.69 | 2 | 106.2 | 0.7 | 25.2 | 2.0 |
| 1 −2 2 | 3.1083 | 28.70 | 2 | 92.4 | 0.5 | 21.6 | 1.5 |
| 1 1 −4 | 3.0411 | 29.35 | 2 | 139.0 | 1.1 | 31.7 | 3.0 |
| 3 1 −2 | 3.0350 | 29.41 | 2 | 155.5 | 1.3 | 29.6 | 2.6 |
| 1 3 −2 | 3.0282 | 29.47 | 2 | 136.5 | 1.0 | 25.4 | 1.9 |
| 3 3 0 | 3.0227 | 29.53 | 2 | 123.9 | 0.8 | 29.0 | 2.5 |
| 2 2 4 | 2.8505 | 31.36 | 2 | 222.0 | 2.4 | 37.7 | 3.8 |
| 2 −2 0 | 2.8497 | 31.37 | 2 | 193.4 | 1.8 | 33.1 | 2.9 |
| 2 0 −4 | 2.7809 | 32.16 | 2 | 324.0 | 4.8 | 58.2 | 8.6 |
| 2 4 0 | 2.7617 | 32.39 | 2 | 303.3 | 4.1 | 55.4 | 7.7 |
| 1 3 4 | 2.7203 | 32.90 | 2 | 96.4 | 0.4 | 23.0 | 1.3 |
| −1 3 2 | 2.7198 | 32.90 | 2 | 250.1 | 2.7 | 48.6 | 5.7 |
| −1 2 4 | 2.7091 | 33.04 | 2 | 122.8 | 0.6 | 27.6 | 1.8 |
| 1 4 2 | 2.6957 | 33.21 | 2 | 161.2 | 1.1 | 30.8 | 2.3 |
| 1 1 5 | 2.6545 | 33.74 | 2 | 161.7 | 1.1 | 32.6 | 2.5 |
| −3 1 1 | 2.6500 | 33.80 | 2 | 124.6 | 0.6 | 30.8 | 2.2 |
| 1 −3 1 | 2.6455 | 33.86 | 2 | 175.5 | 1.2 | 35.6 | 2.9 |
| 3 3 3 | 2.6423 | 33.90 | 2 | 119.6 | 0.6 | 29.3 | 2.0 |
| 1 0 −5 | 2.6099 | 34.33 | 2 | 508.1 | 10.1 | 73.5 | 12.1 |
| 3 0 −3 | 2.6059 | 34.39 | 2 | 478.9 | 9.0 | 69.7 | 10.9 |
| 0 2 −4 | 2.5948 | 34.54 | 2 | 477.9 | 8.9 | 78.0 | 13.5 |
| 1 4 −1 | 2.5937 | 34.55 | 2 | 519.1 | 10.4 | 71.8 | 11.5 |
| 3 4 1 | 2.5904 | 34.60 | 2 | 478.5 | 8.8 | 71.7 | 11.4 |
| 4 2 0 | 2.5876 | 34.64 | 2 | 511.9 | 10.1 | 79.8 | 14.1 |
| 3 0 3 | 2.5035 | 35.84 | 2 | 178.3 | 1.1 | 40.5 | 3.4 |
| 0 1 −5 | 2.4915 | 36.02 | 2 | 106.0 | 0.4 | 28.6 | 1.7 |
| 4 1 −1 | 2.4848 | 36.12 | 2 | 188.2 | 1.2 | 31.4 | 2.0 |
| 0 3 −3 | 2.4843 | 36.13 | 2 | 179.0 | 1.1 | 32.4 | 2.1 |
| 4 3 1 | 2.4782 | 36.22 | 2 | 102.1 | 0.4 | 28.8 | 1.7 |
| 3 2 −4 | 2.3068 | 39.01 | 2 | 126.2 | 0.5 | 30.1 | 1.6 |
| 3 4 −2 | 2.2986 | 39.16 | 2 | 169.8 | 0.8 | 35.9 | 2.3 |
| 2 −2 3 | 2.2819 | 39.46 | 2 | 155.5 | 0.7 | 32.5 | 1.8 |
| 4 0 1 | 2.2809 | 39.48 | 2 | 126.3 | 0.5 | 30.5 | 1.6 |
| 2 3 −4 | 2.2765 | 39.56 | 2 | 163.4 | 0.8 | 32.7 | 1.9 |
| 0 0 6 | 2.2373 | 40.28 | 2 | 171.1 | 0.8 | 33.6 | 1.9 |
| 0 4 −2 | 2.2269 | 40.47 | 2 | 135.2 | 0.5 | 27.4 | 1.3 |
| 0 4 4 | 2.1886 | 41.21 | 2 | 1228.9 | 39.7 | 205.2 | 67.9 |
| −1 1 6 | 2.1740 | 41.50 | 2 | 147.4 | 0.6 | 29.3 | 1.4 |
| 3 2 5 | 2.1734 | 41.52 | 2 | 1204.2 | 37.5 | 202.4 | 65.2 |
| 3 −2 1 | 2.1729 | 41.53 | 2 | 1194.3 | 36.8 | 201.0 | 64.3 |
| −3 1 4 | 2.1716 | 41.55 | 2 | 164.9 | 0.7 | 35.3 | 2.0 |
| 1 5 0 | 2.1599 | 41.79 | 2 | 155.4 | 0.6 | 37.4 | 2.2 |
| 3 5 2 | 2.1581 | 41.82 | 2 | 162.9 | 0.7 | 33.1 | 1.7 |
| 1 −2 5 | 2.0543 | 44.04 | 2 | 239.0 | 1.3 | 49.3 | 3.5 |
| 5 2 1 | 2.0490 | 44.17 | 2 | 256.9 | 1.5 | 51.3 | 3.8 |
| 2 1 −6 | 2.0253 | 44.71 | 2 | 932.4 | 19.0 | 160.4 | 35.9 |
| 4 1 −4 | 2.0226 | 44.77 | 2 | 918.0 | 18.4 | 159.4 | 35.4 |
| 1 3 −5 | 2.0169 | 44.91 | 2 | 916.3 | 18.2 | 156.4 | 33.9 |
| 2 5 −2 | 2.0141 | 44.97 | 2 | 942.5 | 19.2 | 163.3 | 36.9 |
| 5 3 −1 | 2.0118 | 45.03 | 2 | 936.8 | 18.9 | 159.5 | 35.1 |
| 4 5 0 | 2.0117 | 45.03 | 2 | 934.0 | 18.8 | 160.5 | 35.6 |
| 5 2 −2 | 1.9632 | 46.20 | 2 | 199.8 | 0.8 | 40.1 | 2.1 |
| 1 4 −4 | 1.9628 | 46.22 | 2 | 158.1 | 0.5 | 33.9 | 1.5 |
| 3 2 6 | 1.9251 | 47.17 | 2 | 161.2 | 0.5 | 32.6 | 1.4 |
| 2 4 6 | 1.8912 | 48.07 | 2 | 560.9 | 5.8 | 99.1 | 12.1 |
| −2 4 2 | 1.8907 | 48.09 | 2 | 544.7 | 5.5 | 101.6 | 12.7 |
| 4 0 4 | 1.8776 | 48.44 | 2 | 525.1 | 5.0 | 87.8 | 9.4 |
| −2 2 6 | 1.8732 | 48.56 | 2 | 796.0 | 11.5 | 133.8 | 21.7 |
| 1 0 7 | 1.8628 | 48.85 | 2 | 787.2 | 11.1 | 132.7 | 21.2 |
| 2 6 2 | 1.8615 | 48.89 | 2 | 804.7 | 11.6 | 132.9 | 21.2 |
| 5 0 −1 | 1.8584 | 48.97 | 2 | 778.9 | 10.8 | 131.9 | 20.8 |
| 1 −4 3 | 1.8566 | 49.02 | 2 | 784.1 | 10.9 | 131.4 | 20.6 |
| 5 4 3 | 1.8530 | 49.13 | 2 | 783.1 | 10.8 | 131.1 | 20.5 |
| 2 2 7 | 1.8398 | 49.50 | 2 | 146.5 | 0.4 | 34.5 | 1.4 |
| 4 −1 3 | 1.8358 | 49.62 | 2 | 249.5 | 1.1 | 49.8 | 2.9 |
| 4 4 5 | 1.8337 | 49.68 | 2 | 127.3 | 0.3 | 33.9 | 1.3 |
| 1 3 7 | 1.8319 | 49.73 | 2 | 457.6 | 3.6 | 61.8 | 4.5 |
| −3 3 3 | 1.8302 | 49.78 | 2 | 504.1 | 4.4 | 66.0 | 5.1 |
| −1 5 1 | 1.8259 | 49.91 | 2 | 488.8 | 4.1 | 65.4 | 5.0 |
| 3 5 5 | 1.8251 | 49.93 | 2 | 510.7 | 4.4 | 69.8 | 5.6 |
| 3 −1 5 | 1.8175 | 50.15 | 2 | 413.5 | 2.9 | 63.5 | 4.6 |
| −3 2 5 | 1.8168 | 50.17 | 2 | 170.0 | 0.5 | 34.1 | 1.3 |
| 5 1 3 | 1.8150 | 50.23 | 2 | 403.0 | 2.7 | 61.8 | 4.4 |
| 2 0 −7 | 1.8009 | 50.65 | 2 | 149.6 | 0.4 | 33.7 | 1.3 |
| 4 4 −4 | 1.7901 | 50.98 | 2 | 339.5 | 1.9 | 10.3 | 0.1 |
| 0 2 8 | 1.6774 | 54.67 | 2 | 353.4 | 1.7 | 64.8 | 4.2 |
| −4 2 4 | 1.6751 | 54.75 | 2 | 383.5 | 2.0 | 72.8 | 5.3 |
| 0 6 0 | 1.6686 | 54.99 | 2 | 342.0 | 1.6 | 67.4 | 4.5 |
| 4 6 4 | 1.6670 | 55.04 | 2 | 381.9 | 2.0 | 66.5 | 4.4 |
| 2 −2 6 | 1.6647 | 55.13 | 2 | 388.3 | 2.0 | 59.9 | 3.5 |
| 4 2 −6 | 1.6610 | 55.26 | 2 | 198.0 | 0.5 | 38.4 | 1.5 |
| 6 2 2 | 1.6609 | 55.26 | 2 | 343.2 | 1.6 | 53.7 | 2.8 |
| 4 6 −2 | 1.6528 | 55.56 | 2 | 196.0 | 0.5 | 37.6 | 1.4 |
| 2 −3 5 | 1.6344 | 56.24 | 2 | 164.1 | 0.3 | 37.7 | 1.4 |
| 5 0 5 | 1.5021 | 61.70 | 2 | 224.7 | 0.5 | 43.3 | 1.6 |
| 1 2 9 | 1.5011 | 61.75 | 2 | 192.3 | 0.4 | 44.1 | 1.6 |
| −5 2 3 | 1.4986 | 61.86 | 2 | 185.8 | 0.4 | 43.2 | 1.5 |
| 1 −6 1 | 1.4947 | 62.04 | 2 | 157.1 | 0.3 | 38.7 | 1.2 |
| 5 6 5 | 1.4929 | 62.12 | 2 | 176.2 | 0.3 | 40.7 | 1.4 |
| 6 0 −3 | 1.4882 | 62.34 | 2 | 174.9 | 0.3 | 39.0 | 1.2 |
| −1 1 9 | 1.4877 | 62.37 | 2 | 672.4 | 4.7 | 132.3 | 14.3 |
| −5 1 5 | 1.4854 | 62.47 | 2 | 687.8 | 4.9 | 132.6 | 14.3 |
| 0 6 −3 | 1.4846 | 62.51 | 2 | 181.6 | 0.3 | 39.3 | 1.3 |
| 1 7 −1 | 1.4787 | 62.79 | 2 | 699.0 | 5.0 | 134.2 | 14.5 |
| 1 −3 7 | 1.4777 | 62.84 | 2 | 666.2 | 4.5 | 135.0 | 14.7 |
| 5 7 3 | 1.4769 | 62.88 | 2 | 715.1 | 5.2 | 139.5 | 15.7 |
| 7 3 1 | 1.4737 | 63.03 | 2 | 672.4 | 4.5 | 135.3 | 14.7 |
| 1 6 7 | 1.4324 | 65.06 | 2 | 407.8 | 1.6 | 83.5 | 5.3 |
| −1 6 5 | 1.4322 | 65.07 | 2 | 417.3 | 1.6 | 78.9 | 4.8 |
| 4 4 8 | 1.4253 | 65.43 | 2 | 394.2 | 1.4 | 76.6 | 4.5 |
| 4 −4 0 | 1.4249 | 65.45 | 2 | 393.0 | 1.4 | 72.2 | 4.0 |
| 5 2 7 | 1.4209 | 65.66 | 2 | 397.9 | 1.5 | 86.1 | 5.6 |
| 5 −2 3 | 1.4206 | 65.67 | 2 | 390.7 | 1.4 | 87.0 | 5.7 |
| 5 6 −4 | 1.4117 | 66.14 | 2 | 166.9 | 0.3 | 40.5 | 1.2 |
| 4 5 −6 | 1.4074 | 66.37 | 2 | 239.5 | 0.5 | 51.1 | 1.9 |
| 0 5 8 | 1.4066 | 66.41 | 2 | 375.0 | 1.3 | 55.8 | 2.3 |
| −2 5 6 | 1.4062 | 66.43 | 2 | 328.2 | 1.0 | 51.4 | 2.0 |
| 6 5 −4 | 1.4060 | 66.44 | 2 | 208.1 | 0.4 | 42.8 | 1.4 |
| 0 7 4 | 1.4027 | 66.62 | 2 | 364.3 | 1.2 | 59.2 | 2.6 |
| 2 7 6 | 1.4026 | 66.63 | 2 | 377.0 | 1.3 | 57.1 | 2.4 |
| 3 3 9 | 1.3996 | 66.78 | 2 | 330.3 | 1.0 | 53.3 | 2.1 |
| −5 3 1 | 1.3981 | 66.86 | 2 | 293.7 | 0.8 | 49.7 | 1.8 |
| 3 −5 1 | 1.3968 | 66.94 | 2 | 320.4 | 0.9 | 57.4 | 2.4 |
| 5 5 7 | 1.3961 | 66.98 | 2 | 333.3 | 1.0 | 54.4 | 2.2 |
| 4 1 8 | 1.3950 | 67.03 | 2 | 347.9 | 1.1 | 49.2 | 1.8 |
| 4 −3 4 | 1.3936 | 67.11 | 2 | 356.3 | 1.1 | 50.9 | 1.9 |
| 6 −1 2 | 1.3934 | 67.12 | 2 | 387.0 | 1.3 | 56.6 | 2.4 |
| 6 3 6 | 1.3924 | 67.18 | 2 | 395.4 | 1.4 | 59.3 | 2.6 |
| −2 4 8 | 1.3545 | 69.32 | 2 | 177.5 | 0.3 | 42.3 | 1.3 |

### Limits

As a test, six supercells were drawn from the harmonic phonons' own distribution of displacements, with zero-point motion. This is the rms force that the harmonic constants miss in them, as a share of the whole, at the first of 100, 300 and 600 K where it passes 40%. A large share need not shift an element's mean frequency much.

| T (K) | All atoms of ordering F1-45 | Zn | Cu | Ag | Na | I |
| --- | --- | --- | --- | --- | --- | --- |
| 300 | 37% | 28% | 52% | 45% | 41% | 34% |
| 600 | 46% | 42% | 57% | 56% | 45% | 43% |

| T (K) | All atoms of ordering F1-218 | Na | Ag | Cu | Zn | I |
| --- | --- | --- | --- | --- | --- | --- |
| 300 | 37% | 52% | 45% | 49% | 31% | 34% |
| 600 | 49% | 55% | 62% | 60% | 40% | 46% |

| T (K) | All atoms of ordering F1-615 | Zn | Ag | Cu | Na | I |
| --- | --- | --- | --- | --- | --- | --- |
| 300 | 37% | 33% | 46% | 51% | 40% | 34% |
| 600 | 50% | 40% | 58% | 63% | 42% | 46% |

| T (K) | All atoms of ordering F1-1 | Na | Cu | Zn | Ag | I |
| --- | --- | --- | --- | --- | --- | --- |
| 300 | 38% | 40% | 50% | 31% | 47% | 35% |
| 600 | 50% | 44% | 63% | 40% | 64% | 46% |

| T (K) | All atoms of ordering F1-1151 | Cu | Zn | Ag | Na | I |
| --- | --- | --- | --- | --- | --- | --- |
| 300 | 37% | 50% | 29% | 46% | 40% | 34% |
| 600 | 48% | 59% | 39% | 57% | 45% | 45% |

Texture, absorption, anomalous scattering and diffuse scattering are left out. Each ordering is periodic, so lines that come only from its order would be weaker, broader or absent in a disordered sample. In ordering F1-45 46% of the rms force at 600 K isn't harmonic, so its values at that temperature and above are rough. For Cu in ordering F1-45 52% of the rms force isn't harmonic at 300 K, so that element's motion is rough from there. In ordering F1-218 49% of the rms force at 600 K isn't harmonic, so its values at that temperature and above are rough. For Na in ordering F1-218 52% of the rms force isn't harmonic at 300 K, so that element's motion is rough from there. In ordering F1-615 50% of the rms force at 600 K isn't harmonic, so its values at that temperature and above are rough. For Cu in ordering F1-615 51% of the rms force isn't harmonic at 300 K, so that element's motion is rough from there. In ordering F1-1 50% of the rms force at 600 K isn't harmonic, so its values at that temperature and above are rough. For Cu in ordering F1-1 50% of the rms force isn't harmonic at 300 K, so that element's motion is rough from there. In ordering F1-1151 48% of the rms force at 600 K isn't harmonic, so its values at that temperature and above are rough. For Cu in ordering F1-1151 50% of the rms force isn't harmonic at 300 K, so that element's motion is rough from there. No separate long-range electric term is added to the phonons, so the splitting of longitudinal from transverse optical modes is missing at Γ and rough near it.

## Local structure and the atoms' vibrations of polymorph F1

The phonons here are calculated in the learned interatomic potential that was used for the structure search.

Total scattering and X-ray absorption fine structure see distances between atoms, blurred by vibration. Neighbours tend to move together, so the blur is less than their separate motions would give. For two atoms joined by the unit vector d, the mean square relative displacement is σ² = d·U₁·d + d·U₂·d − 2⟨(d·u₁)(d·u₂)⟩, where U is an atom's own mean square displacement and the last term is summed over all the phonons with their phases.

Polymorph F1 is an ensemble of orderings. This covers ordering F1-45 (P1, 42 atoms), ordering F1-218 (P1, 42 atoms), ordering F1-615 (P1, 42 atoms), ordering F1-1 (P1, 42 atoms) and ordering F1-1151 (P1, 42 atoms), which stand for 31%, 26%, 17%, 15% and 8% of its weight at 300 K, each for itself and for any uncalculated orderings that are assigned to it.

### Ordering F1-45

The phonons are the learned potential's, from a supercell of 210 atoms and a mesh of 8×8×6 wave vectors. Distances are those of its static structure, with no thermal expansion.

#### Near contacts

Each row is a set of contacts that symmetry makes equal, in the first shell of its two elements. Two elements are listed if their shortest distance is within 1.25 times the larger of their nearest-neighbour distances. A shell ends at the widest gap in their distances that begins within 1.35 times the shortest. σ² is in Å². The last column is the share of the two atoms' separate motion at 300 K that their moving together removes.

| Pair | Length (Å) | In the primitive cell | σ² at 20 K | σ² at 100 K | σ² at 200 K | σ² at 300 K | σ² at 450 K | σ² at 600 K | Correlation |
| --- | --- | --- | --- | --- | --- | --- | --- | --- | --- |
| Na–I | 2.972 | 1 | 0.0052 | 0.0065 | 0.0102 | 0.0145 | 0.0211 | 0.0279 | 84% |
| Na–I | 2.975 | 1 | 0.0052 | 0.0066 | 0.0104 | 0.0148 | 0.0216 | 0.0285 | 84% |
| Na–I | 2.977 | 1 | 0.0053 | 0.0068 | 0.0107 | 0.0153 | 0.0223 | 0.0295 | 83% |
| Na–I | 2.979 | 1 | 0.0053 | 0.0067 | 0.0107 | 0.0152 | 0.0222 | 0.0293 | 82% |
| Cu–I | 2.604 | 1 | 0.0030 | 0.0041 | 0.0068 | 0.0099 | 0.0145 | 0.0193 | 83% |
| Cu–I | 2.608 | 1 | 0.0030 | 0.0042 | 0.0071 | 0.0102 | 0.0151 | 0.0200 | 82% |
| Cu–I | 2.611 | 1 | 0.0030 | 0.0043 | 0.0072 | 0.0104 | 0.0153 | 0.0203 | 83% |
| Cu–I | 2.614 | 1 | 0.0030 | 0.0043 | 0.0073 | 0.0106 | 0.0156 | 0.0207 | 81% |
| Cu–I | 2.616 | 1 | 0.0031 | 0.0044 | 0.0074 | 0.0108 | 0.0159 | 0.0210 | 81% |
| Cu–I | 2.616 | 1 | 0.0031 | 0.0044 | 0.0075 | 0.0109 | 0.0161 | 0.0213 | 81% |
| Cu–I | 2.620 | 1 | 0.0031 | 0.0045 | 0.0077 | 0.0112 | 0.0165 | 0.0219 | 83% |
| Cu–I | 2.620 | 1 | 0.0031 | 0.0046 | 0.0079 | 0.0114 | 0.0169 | 0.0224 | 82% |
| Cu–I | 2.620 | 1 | 0.0031 | 0.0044 | 0.0075 | 0.0109 | 0.0161 | 0.0213 | 80% |
| Cu–I | 2.621 | 1 | 0.0031 | 0.0045 | 0.0077 | 0.0112 | 0.0165 | 0.0219 | 80% |
| Cu–I | 2.621 | 1 | 0.0031 | 0.0046 | 0.0078 | 0.0113 | 0.0167 | 0.0221 | 83% |
| Cu–I | 2.622 | 1 | 0.0032 | 0.0046 | 0.0079 | 0.0114 | 0.0169 | 0.0224 | 79% |
| Cu–I | 2.622 | 1 | 0.0031 | 0.0046 | 0.0078 | 0.0113 | 0.0167 | 0.0221 | 80% |
| Cu–I | 2.623 | 1 | 0.0032 | 0.0046 | 0.0079 | 0.0114 | 0.0168 | 0.0223 | 78% |
| Cu–I | 2.623 | 1 | 0.0032 | 0.0046 | 0.0080 | 0.0116 | 0.0171 | 0.0226 | 82% |
| Cu–I | 2.632 | 1 | 0.0033 | 0.0048 | 0.0083 | 0.0121 | 0.0179 | 0.0237 | 78% |
| Cu–I | 2.638 | 1 | 0.0033 | 0.0049 | 0.0085 | 0.0123 | 0.0182 | 0.0241 | 78% |
| Cu–I | 2.643 | 1 | 0.0034 | 0.0051 | 0.0089 | 0.0129 | 0.0192 | 0.0254 | 77% |
| Cu–I | 2.644 | 1 | 0.0034 | 0.0051 | 0.0088 | 0.0128 | 0.0189 | 0.0251 | 77% |
| Cu–I | 2.646 | 1 | 0.0034 | 0.0051 | 0.0089 | 0.0130 | 0.0192 | 0.0255 | 79% |
| Cu–I | 2.653 | 1 | 0.0035 | 0.0055 | 0.0096 | 0.0140 | 0.0208 | 0.0276 | 77% |
| Cu–I | 2.656 | 1 | 0.0036 | 0.0056 | 0.0098 | 0.0142 | 0.0211 | 0.0280 | 77% |
| Cu–I | 2.657 | 1 | 0.0036 | 0.0056 | 0.0099 | 0.0145 | 0.0215 | 0.0285 | 75% |
| Cu–I | 2.659 | 1 | 0.0036 | 0.0056 | 0.0099 | 0.0145 | 0.0215 | 0.0285 | 76% |
| Zn–I | 2.604 | 1 | 0.0022 | 0.0026 | 0.0040 | 0.0057 | 0.0083 | 0.0109 | 88% |
| Zn–I | 2.605 | 1 | 0.0022 | 0.0026 | 0.0041 | 0.0057 | 0.0083 | 0.0110 | 87% |
| Zn–I | 2.606 | 1 | 0.0022 | 0.0026 | 0.0041 | 0.0057 | 0.0083 | 0.0109 | 87% |
| Zn–I | 2.607 | 1 | 0.0022 | 0.0027 | 0.0041 | 0.0058 | 0.0084 | 0.0111 | 88% |
| Zn–I | 2.608 | 1 | 0.0022 | 0.0027 | 0.0041 | 0.0058 | 0.0084 | 0.0111 | 87% |
| Zn–I | 2.608 | 1 | 0.0022 | 0.0027 | 0.0041 | 0.0058 | 0.0084 | 0.0111 | 87% |
| Zn–I | 2.608 | 1 | 0.0022 | 0.0027 | 0.0041 | 0.0058 | 0.0084 | 0.0111 | 88% |
| Zn–I | 2.609 | 1 | 0.0022 | 0.0027 | 0.0041 | 0.0058 | 0.0085 | 0.0112 | 87% |
| Zn–I | 2.612 | 1 | 0.0023 | 0.0027 | 0.0042 | 0.0060 | 0.0087 | 0.0115 | 87% |
| Zn–I | 2.612 | 1 | 0.0022 | 0.0027 | 0.0042 | 0.0059 | 0.0086 | 0.0114 | 87% |
| Zn–I | 2.612 | 1 | 0.0022 | 0.0027 | 0.0042 | 0.0059 | 0.0086 | 0.0113 | 87% |
| Zn–I | 2.613 | 1 | 0.0023 | 0.0027 | 0.0042 | 0.0060 | 0.0087 | 0.0115 | 87% |
| Zn–I | 2.615 | 1 | 0.0022 | 0.0027 | 0.0042 | 0.0059 | 0.0086 | 0.0114 | 86% |
| Zn–I | 2.616 | 1 | 0.0023 | 0.0028 | 0.0043 | 0.0061 | 0.0089 | 0.0117 | 86% |
| Zn–I | 2.618 | 1 | 0.0023 | 0.0028 | 0.0043 | 0.0061 | 0.0089 | 0.0118 | 87% |
| Zn–I | 2.619 | 1 | 0.0023 | 0.0028 | 0.0043 | 0.0061 | 0.0089 | 0.0117 | 86% |
| Zn–I | 2.620 | 1 | 0.0023 | 0.0028 | 0.0043 | 0.0061 | 0.0089 | 0.0118 | 87% |
| Zn–I | 2.620 | 1 | 0.0023 | 0.0028 | 0.0043 | 0.0061 | 0.0089 | 0.0118 | 87% |
| Zn–I | 2.621 | 1 | 0.0023 | 0.0028 | 0.0044 | 0.0062 | 0.0091 | 0.0120 | 87% |
| Zn–I | 2.624 | 1 | 0.0023 | 0.0028 | 0.0044 | 0.0062 | 0.0091 | 0.0120 | 86% |
| Zn–I | 2.624 | 1 | 0.0023 | 0.0028 | 0.0044 | 0.0062 | 0.0090 | 0.0119 | 85% |
| Zn–I | 2.625 | 1 | 0.0023 | 0.0028 | 0.0044 | 0.0063 | 0.0091 | 0.0120 | 85% |
| Zn–I | 2.632 | 1 | 0.0023 | 0.0029 | 0.0045 | 0.0064 | 0.0093 | 0.0123 | 84% |
| Zn–I | 2.632 | 1 | 0.0023 | 0.0029 | 0.0046 | 0.0065 | 0.0095 | 0.0125 | 85% |
| Ag–I | 2.782 | 1 | 0.0025 | 0.0041 | 0.0072 | 0.0105 | 0.0156 | 0.0207 | 85% |
| Ag–I | 2.793 | 1 | 0.0026 | 0.0041 | 0.0072 | 0.0105 | 0.0156 | 0.0207 | 85% |
| Ag–I | 2.800 | 1 | 0.0026 | 0.0042 | 0.0075 | 0.0110 | 0.0163 | 0.0216 | 82% |
| Ag–I | 2.805 | 1 | 0.0027 | 0.0045 | 0.0079 | 0.0116 | 0.0173 | 0.0229 | 84% |
| Ag–I | 2.807 | 1 | 0.0027 | 0.0043 | 0.0077 | 0.0113 | 0.0167 | 0.0222 | 83% |
| Ag–I | 2.811 | 1 | 0.0027 | 0.0044 | 0.0078 | 0.0114 | 0.0170 | 0.0225 | 83% |
| Ag–I | 2.811 | 1 | 0.0027 | 0.0045 | 0.0080 | 0.0117 | 0.0173 | 0.0230 | 81% |
| Ag–I | 2.812 | 1 | 0.0027 | 0.0045 | 0.0080 | 0.0117 | 0.0174 | 0.0231 | 80% |
| Ag–I | 2.812 | 1 | 0.0027 | 0.0045 | 0.0080 | 0.0118 | 0.0175 | 0.0232 | 82% |
| Ag–I | 2.812 | 1 | 0.0027 | 0.0044 | 0.0079 | 0.0116 | 0.0172 | 0.0228 | 84% |
| Ag–I | 2.816 | 1 | 0.0028 | 0.0047 | 0.0083 | 0.0122 | 0.0182 | 0.0241 | 83% |
| Ag–I | 2.817 | 1 | 0.0028 | 0.0047 | 0.0083 | 0.0122 | 0.0182 | 0.0241 | 82% |
| Ag–I | 2.819 | 1 | 0.0028 | 0.0046 | 0.0083 | 0.0121 | 0.0180 | 0.0239 | 80% |
| Ag–I | 2.821 | 1 | 0.0028 | 0.0047 | 0.0085 | 0.0124 | 0.0185 | 0.0245 | 81% |
| Ag–I | 2.823 | 1 | 0.0028 | 0.0048 | 0.0085 | 0.0125 | 0.0186 | 0.0247 | 81% |
| Ag–I | 2.826 | 1 | 0.0028 | 0.0049 | 0.0088 | 0.0129 | 0.0192 | 0.0254 | 81% |
| Ag–I | 2.827 | 1 | 0.0028 | 0.0048 | 0.0087 | 0.0127 | 0.0189 | 0.0251 | 81% |
| Ag–I | 2.833 | 1 | 0.0028 | 0.0049 | 0.0088 | 0.0129 | 0.0191 | 0.0254 | 81% |
| Ag–I | 2.835 | 1 | 0.0029 | 0.0051 | 0.0091 | 0.0134 | 0.0200 | 0.0265 | 81% |
| Ag–I | 2.838 | 1 | 0.0030 | 0.0054 | 0.0098 | 0.0144 | 0.0214 | 0.0285 | 82% |

Where a shell is narrow, a measurement sees its thermal σ² and the static variance of its lengths added together. By kind, and split at any gap of over 0.2 Å, these are:

| Pair | Contacts in the primitive cell | Mean length (Å) | Static variance (Å²) | Thermal σ² at 20 K (Å²) | At 300 K | Range of lengths (Å) | Range of σ² at 300 K |
| --- | --- | --- | --- | --- | --- | --- | --- |
| Na–I | 4 | 2.976 | 0.0000 | 0.0052 | 0.0149 | 2.972 to 2.979 | 0.0145 to 0.0153 |
| Cu–I | 24 | 2.629 | 0.0003 | 0.0032 | 0.0119 | 2.604 to 2.659 | 0.0099 to 0.0145 |
| Zn–I | 24 | 2.615 | 0.0001 | 0.0023 | 0.0060 | 2.604 to 2.632 | 0.0057 to 0.0065 |
| Ag–I | 20 | 2.815 | 0.0002 | 0.0027 | 0.0121 | 2.782 to 2.838 | 0.0105 to 0.0144 |

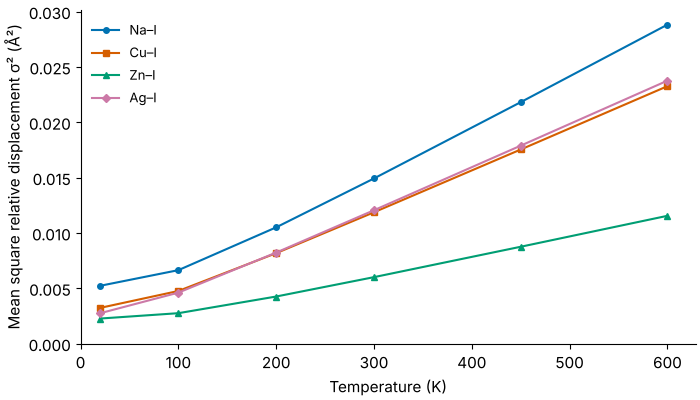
The mean σ² of each kind of near contact in ordering F1-45. A stiff bond has a small value that rises slowly.

#### Pair distribution

Every pair within 13.5 Å adds a Gaussian of variance σ² at its distance. With ρᵢⱼ(r) the pairs of two elements per Å and per atom, each counted from both of its atoms, ρ the atoms per Å³ and w an element's weight, G(r) = Σ wᵢ·wⱼ·ρᵢⱼ(r)/(⟨w⟩²·r) − 4πr·ρ. Here ρ = 1/32.729. For X-rays w is taken as the atomic number, and for neutrons it is the natural element's scattering length in pymatgen's table. At 300 K, in 1/Å²:

| r (Å) | X-rays | neutrons |
| --- | --- | --- |
| 1.20 | −0.46 | −0.46 |
| 1.30 | −0.50 | −0.50 |
| 1.40 | −0.54 | −0.54 |
| 1.50 | −0.58 | −0.58 |
| 1.60 | −0.61 | −0.61 |
| 1.70 | −0.65 | −0.65 |
| 1.80 | −0.69 | −0.69 |
| 1.90 | −0.73 | −0.73 |
| 2.00 | −0.77 | −0.77 |
| 2.10 | −0.81 | −0.81 |
| 2.20 | −0.84 | −0.84 |
| 2.30 | −0.87 | −0.86 |
| 2.40 | −0.73 | −0.63 |
| 2.50 | 0.35 | 0.83 |
| 2.60 | 2.22 | 3.15 |
| 2.70 | 1.81 | 2.31 |
| 2.80 | 0.92 | 0.79 |
| 2.90 | 0.09 | −0.08 |
| 3.00 | −0.74 | −0.76 |
| 3.10 | −1.10 | −1.08 |
| 3.20 | −1.21 | −1.20 |
| 3.30 | −1.26 | −1.26 |
| 3.40 | −1.30 | −1.30 |
| 3.50 | −1.33 | −1.33 |
| 3.60 | −1.32 | −1.33 |
| 3.70 | −1.22 | −1.27 |
| 3.80 | −0.95 | −1.06 |
| 3.90 | −0.39 | −0.60 |
| 4.00 | 0.54 | 0.22 |
| 4.10 | 1.76 | 1.32 |
| 4.20 | 2.83 | 2.32 |
| 4.30 | 3.13 | 2.68 |
| 4.40 | 2.51 | 2.22 |
| 4.50 | 1.54 | 1.36 |
| 4.60 | 0.79 | 0.65 |
| 4.70 | 0.42 | 0.32 |
| 4.80 | 0.32 | 0.31 |
| 4.90 | 0.34 | 0.47 |
| 5.00 | 0.33 | 0.56 |
| 5.10 | 0.15 | 0.42 |
| 5.20 | −0.23 | 0.02 |
| 5.30 | −0.72 | −0.54 |
| 5.40 | −1.19 | −1.08 |
| 5.50 | −1.51 | −1.47 |
| 5.60 | −1.62 | −1.62 |
| 5.70 | −1.48 | −1.50 |
| 5.80 | −1.11 | −1.14 |
| 5.90 | −0.57 | −0.58 |
| 6.00 | 0.00 | 0.03 |
| 6.10 | 0.42 | 0.50 |
| 6.20 | 0.56 | 0.68 |
| 6.30 | 0.46 | 0.62 |
| 6.40 | 0.24 | 0.45 |
| 6.50 | 0.03 | 0.27 |
| 6.60 | −0.21 | 0.05 |
| 6.70 | −0.49 | −0.26 |
| 6.80 | −0.78 | −0.62 |
| 6.90 | −0.95 | −0.88 |
| 7.00 | −0.90 | −0.92 |
| 7.10 | −0.60 | −0.69 |
| 7.20 | −0.11 | −0.25 |
| 7.30 | 0.45 | 0.29 |
| 7.40 | 0.93 | 0.74 |
| 7.50 | 1.15 | 0.94 |
| 7.60 | 1.02 | 0.82 |
| 7.70 | 0.66 | 0.50 |
| 7.80 | 0.28 | 0.19 |
| 7.90 | 0.08 | 0.03 |
| 8.00 | 0.09 | 0.06 |

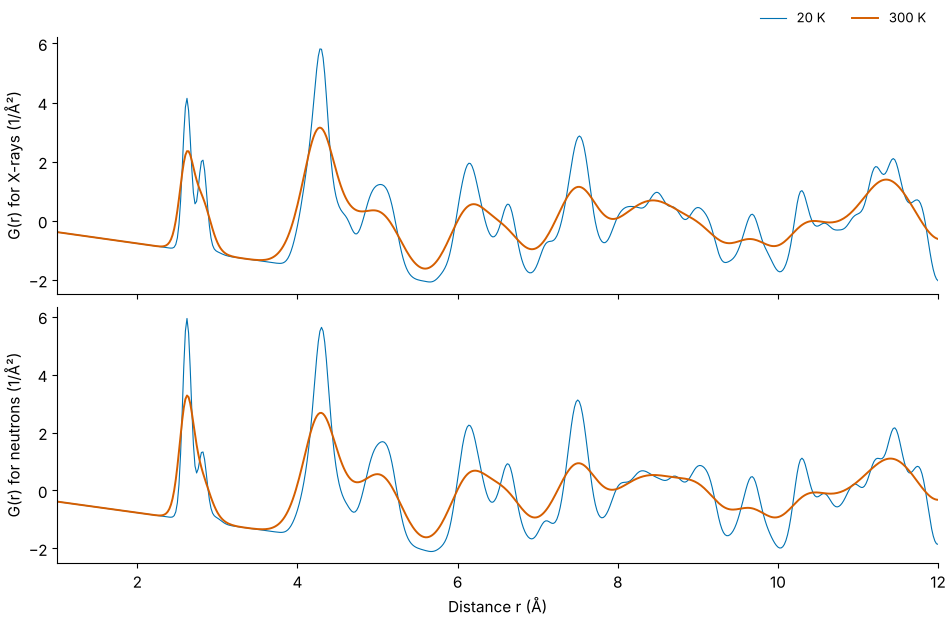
The reduced pair distribution function of ordering F1-45 at 20 and 300 K, weighted for X-rays and for neutrons. The peaks' widths come from harmonic vibration alone, with no instrument's blur.

#### Kinetic energies and isotopes

An atom's kinetic energy K is half of its share of every mode's energy, and its mean force constant is its mass times its mean square angular frequency. K exceeds the classical 3kT/2 by an amount that, when hot, goes as the force constant over the mass, so among one element's sites the stiffest draws the heavy isotopes most. Modes too soft to count elsewhere are given their classical energy here. For a nominal isotope one unit heavier than the element's mean mass m, whether or not it has one, ln β = (K/kT − 3/2)/(m + 1), to first order in the mass. For the first site below at 300 K that is (40.755/25.852 − 1.5)/(22.99 + 1) = 3.19×10⁻³. Between two phases at equilibrium the difference of their 1000 ln β is the vibrational part of the fractionation, per thousand. In the heaviest elements the nucleus's size matters more.

| Element | Atoms | Nearest neighbour (Å) | K at 20 K (meV) | K at 300 K | K at 600 K | Force constant (N/m) | 1000 ln β at 300 K | At 600 K |
| --- | --- | --- | --- | --- | --- | --- | --- | --- |
| Na | 1 | 2.972 | 14.651 | 40.755 | 78.553 | 36 | 3.19 | 0.80 |
| Cu | 1 | 2.614 | 9.396 | 39.649 | 77.994 | 44 | 0.52 | 0.13 |
| Cu | 1 | 2.616 | 9.222 | 39.616 | 77.977 | 43 | 0.50 | 0.13 |
| Cu | 1 | 2.611 | 9.303 | 39.636 | 77.987 | 43 | 0.51 | 0.13 |
| Cu | 1 | 2.604 | 9.326 | 39.637 | 77.988 | 44 | 0.52 | 0.13 |
| Cu | 1 | 2.608 | 9.329 | 39.641 | 77.990 | 44 | 0.52 | 0.13 |
| Cu | 1 | 2.620 | 9.140 | 39.592 | 77.965 | 41 | 0.49 | 0.12 |
| Zn | 1 | 2.604 | 13.280 | 40.526 | 78.438 | 92 | 1.02 | 0.26 |
| Zn | 1 | 2.606 | 13.212 | 40.506 | 78.428 | 91 | 1.01 | 0.25 |
| Zn | 1 | 2.605 | 13.219 | 40.508 | 78.429 | 91 | 1.01 | 0.25 |
| Zn | 1 | 2.608 | 13.275 | 40.524 | 78.437 | 92 | 1.02 | 0.26 |
| Zn | 1 | 2.609 | 13.311 | 40.534 | 78.442 | 92 | 1.02 | 0.26 |
| Zn | 1 | 2.607 | 13.282 | 40.528 | 78.439 | 92 | 1.02 | 0.26 |
| Ag | 1 | 2.782 | 7.119 | 39.308 | 77.822 | 46 | 0.19 | 0.05 |
| Ag | 1 | 2.811 | 6.945 | 39.266 | 77.801 | 42 | 0.17 | 0.04 |
| Ag | 1 | 2.807 | 6.966 | 39.271 | 77.804 | 42 | 0.18 | 0.04 |
| Ag | 1 | 2.800 | 7.052 | 39.286 | 77.811 | 44 | 0.18 | 0.05 |
| Ag | 1 | 2.811 | 6.950 | 39.270 | 77.803 | 42 | 0.17 | 0.04 |
| I | 1 | 2.618 | 8.383 | 39.503 | 77.920 | 73 | 0.22 | 0.06 |
| I | 1 | 2.604 | 8.493 | 39.532 | 77.935 | 76 | 0.23 | 0.06 |
| I | 1 | 2.605 | 8.527 | 39.535 | 77.937 | 77 | 0.23 | 0.06 |
| I | 1 | 2.632 | 8.307 | 39.492 | 77.915 | 72 | 0.22 | 0.05 |
| I | 1 | 2.616 | 8.231 | 39.478 | 77.908 | 71 | 0.21 | 0.05 |
| I | 1 | 2.616 | 8.414 | 39.509 | 77.923 | 74 | 0.22 | 0.06 |
| I | 1 | 2.620 | 8.330 | 39.500 | 77.919 | 73 | 0.22 | 0.05 |
| I | 1 | 2.609 | 8.482 | 39.526 | 77.932 | 76 | 0.23 | 0.06 |
| I | 1 | 2.621 | 7.750 | 39.430 | 77.884 | 66 | 0.20 | 0.05 |
| I | 1 | 2.614 | 8.419 | 39.516 | 77.927 | 75 | 0.22 | 0.06 |
| I | 1 | 2.620 | 8.340 | 39.501 | 77.920 | 73 | 0.22 | 0.05 |
| I | 1 | 2.607 | 7.806 | 39.445 | 77.892 | 68 | 0.20 | 0.05 |
| I | 1 | 2.612 | 8.242 | 39.480 | 77.909 | 71 | 0.21 | 0.05 |
| I | 1 | 2.608 | 8.384 | 39.509 | 77.923 | 74 | 0.22 | 0.06 |
| I | 1 | 2.608 | 8.462 | 39.528 | 77.933 | 76 | 0.23 | 0.06 |
| I | 1 | 2.622 | 8.340 | 39.499 | 77.918 | 73 | 0.22 | 0.05 |
| I | 1 | 2.612 | 8.372 | 39.500 | 77.919 | 73 | 0.22 | 0.05 |
| I | 1 | 2.611 | 7.801 | 39.449 | 77.894 | 68 | 0.20 | 0.05 |
| I | 1 | 2.604 | 7.798 | 39.451 | 77.895 | 68 | 0.20 | 0.05 |
| I | 1 | 2.606 | 8.466 | 39.530 | 77.934 | 76 | 0.23 | 0.06 |
| I | 1 | 2.613 | 8.330 | 39.493 | 77.916 | 72 | 0.22 | 0.05 |
| I | 1 | 2.608 | 8.476 | 39.524 | 77.931 | 76 | 0.23 | 0.06 |
| I | 1 | 2.608 | 8.388 | 39.515 | 77.926 | 75 | 0.22 | 0.06 |
| I | 1 | 2.619 | 8.391 | 39.506 | 77.922 | 74 | 0.22 | 0.06 |

### Ordering F1-218

The phonons are the learned potential's, from a supercell of 210 atoms and a mesh of 8×8×6 wave vectors. Distances are those of its static structure, with no thermal expansion.

#### Near contacts

Each row is a set of contacts that symmetry makes equal, in the first shell of its two elements. Two elements are listed if their shortest distance is within 1.25 times the larger of their nearest-neighbour distances. A shell ends at the widest gap in their distances that begins within 1.35 times the shortest. σ² is in Å². The last column is the share of the two atoms' separate motion at 300 K that their moving together removes.

| Pair | Length (Å) | In the primitive cell | σ² at 20 K | σ² at 100 K | σ² at 200 K | σ² at 300 K | σ² at 450 K | σ² at 600 K | Correlation |
| --- | --- | --- | --- | --- | --- | --- | --- | --- | --- |
| Na–I | 2.974 | 1 | 0.0052 | 0.0066 | 0.0104 | 0.0148 | 0.0216 | 0.0286 | 83% |
| Na–I | 2.978 | 1 | 0.0052 | 0.0066 | 0.0104 | 0.0147 | 0.0215 | 0.0284 | 83% |
| Na–I | 2.988 | 1 | 0.0054 | 0.0069 | 0.0109 | 0.0156 | 0.0228 | 0.0301 | 85% |
| Na–I | 2.991 | 1 | 0.0054 | 0.0070 | 0.0113 | 0.0161 | 0.0235 | 0.0311 | 81% |
| Cu–I | 2.609 | 1 | 0.0030 | 0.0042 | 0.0070 | 0.0101 | 0.0149 | 0.0198 | 82% |
| Cu–I | 2.612 | 1 | 0.0030 | 0.0043 | 0.0072 | 0.0104 | 0.0154 | 0.0204 | 83% |
| Cu–I | 2.612 | 1 | 0.0030 | 0.0043 | 0.0073 | 0.0105 | 0.0155 | 0.0206 | 80% |
| Cu–I | 2.614 | 1 | 0.0030 | 0.0043 | 0.0073 | 0.0105 | 0.0155 | 0.0206 | 81% |
| Cu–I | 2.615 | 1 | 0.0030 | 0.0043 | 0.0072 | 0.0105 | 0.0154 | 0.0205 | 81% |
| Cu–I | 2.616 | 1 | 0.0031 | 0.0043 | 0.0073 | 0.0106 | 0.0156 | 0.0207 | 81% |
| Cu–I | 2.618 | 1 | 0.0031 | 0.0044 | 0.0075 | 0.0108 | 0.0159 | 0.0211 | 80% |
| Cu–I | 2.621 | 1 | 0.0032 | 0.0046 | 0.0079 | 0.0114 | 0.0169 | 0.0223 | 81% |
| Cu–I | 2.625 | 1 | 0.0031 | 0.0045 | 0.0077 | 0.0112 | 0.0165 | 0.0219 | 80% |
| Cu–I | 2.626 | 1 | 0.0032 | 0.0047 | 0.0080 | 0.0116 | 0.0171 | 0.0227 | 79% |
| Cu–I | 2.627 | 1 | 0.0032 | 0.0046 | 0.0079 | 0.0115 | 0.0169 | 0.0224 | 79% |
| Cu–I | 2.628 | 1 | 0.0032 | 0.0047 | 0.0081 | 0.0117 | 0.0173 | 0.0229 | 79% |
| Cu–I | 2.631 | 1 | 0.0032 | 0.0047 | 0.0080 | 0.0116 | 0.0172 | 0.0228 | 79% |
| Cu–I | 2.631 | 1 | 0.0032 | 0.0048 | 0.0082 | 0.0119 | 0.0176 | 0.0234 | 78% |
| Cu–I | 2.635 | 1 | 0.0033 | 0.0050 | 0.0086 | 0.0125 | 0.0185 | 0.0245 | 78% |
| Cu–I | 2.636 | 1 | 0.0033 | 0.0049 | 0.0084 | 0.0122 | 0.0181 | 0.0240 | 78% |
| Cu–I | 2.639 | 1 | 0.0033 | 0.0049 | 0.0085 | 0.0123 | 0.0182 | 0.0241 | 77% |
| Cu–I | 2.639 | 1 | 0.0033 | 0.0050 | 0.0086 | 0.0126 | 0.0186 | 0.0247 | 78% |
| Cu–I | 2.640 | 1 | 0.0033 | 0.0049 | 0.0085 | 0.0124 | 0.0183 | 0.0243 | 79% |
| Cu–I | 2.645 | 1 | 0.0034 | 0.0052 | 0.0090 | 0.0131 | 0.0194 | 0.0257 | 76% |
| Cu–I | 2.648 | 1 | 0.0034 | 0.0053 | 0.0092 | 0.0135 | 0.0199 | 0.0265 | 76% |
| Cu–I | 2.656 | 1 | 0.0035 | 0.0055 | 0.0096 | 0.0141 | 0.0208 | 0.0276 | 76% |
| Cu–I | 2.658 | 1 | 0.0036 | 0.0056 | 0.0099 | 0.0145 | 0.0215 | 0.0285 | 75% |
| Cu–I | 2.660 | 1 | 0.0036 | 0.0056 | 0.0099 | 0.0144 | 0.0214 | 0.0284 | 75% |
| Zn–I | 2.596 | 1 | 0.0022 | 0.0026 | 0.0039 | 0.0055 | 0.0080 | 0.0105 | 89% |
| Zn–I | 2.605 | 1 | 0.0022 | 0.0026 | 0.0041 | 0.0057 | 0.0083 | 0.0110 | 88% |
| Zn–I | 2.606 | 1 | 0.0022 | 0.0026 | 0.0041 | 0.0057 | 0.0083 | 0.0110 | 86% |
| Zn–I | 2.607 | 1 | 0.0022 | 0.0027 | 0.0041 | 0.0057 | 0.0083 | 0.0110 | 87% |
| Zn–I | 2.607 | 1 | 0.0022 | 0.0027 | 0.0041 | 0.0058 | 0.0085 | 0.0112 | 88% |
| Zn–I | 2.608 | 1 | 0.0022 | 0.0027 | 0.0041 | 0.0058 | 0.0084 | 0.0111 | 87% |
| Zn–I | 2.609 | 1 | 0.0022 | 0.0027 | 0.0041 | 0.0058 | 0.0085 | 0.0112 | 88% |
| Zn–I | 2.610 | 1 | 0.0023 | 0.0027 | 0.0042 | 0.0059 | 0.0086 | 0.0114 | 88% |
| Zn–I | 2.611 | 1 | 0.0022 | 0.0027 | 0.0042 | 0.0059 | 0.0085 | 0.0112 | 87% |
| Zn–I | 2.612 | 1 | 0.0022 | 0.0027 | 0.0042 | 0.0059 | 0.0086 | 0.0113 | 87% |
| Zn–I | 2.615 | 1 | 0.0023 | 0.0028 | 0.0043 | 0.0061 | 0.0088 | 0.0116 | 88% |
| Zn–I | 2.616 | 1 | 0.0023 | 0.0028 | 0.0043 | 0.0061 | 0.0089 | 0.0117 | 87% |
| Zn–I | 2.616 | 1 | 0.0023 | 0.0028 | 0.0043 | 0.0060 | 0.0088 | 0.0116 | 87% |
| Zn–I | 2.618 | 1 | 0.0023 | 0.0028 | 0.0043 | 0.0060 | 0.0088 | 0.0116 | 86% |
| Zn–I | 2.619 | 1 | 0.0023 | 0.0028 | 0.0043 | 0.0061 | 0.0089 | 0.0117 | 87% |
| Zn–I | 2.620 | 1 | 0.0023 | 0.0028 | 0.0044 | 0.0062 | 0.0090 | 0.0119 | 87% |
| Zn–I | 2.621 | 1 | 0.0023 | 0.0028 | 0.0044 | 0.0062 | 0.0091 | 0.0120 | 86% |
| Zn–I | 2.622 | 1 | 0.0023 | 0.0028 | 0.0044 | 0.0062 | 0.0091 | 0.0120 | 85% |
| Zn–I | 2.623 | 1 | 0.0023 | 0.0028 | 0.0043 | 0.0061 | 0.0089 | 0.0118 | 85% |
| Zn–I | 2.624 | 1 | 0.0023 | 0.0028 | 0.0044 | 0.0062 | 0.0091 | 0.0120 | 85% |
| Zn–I | 2.625 | 1 | 0.0023 | 0.0028 | 0.0044 | 0.0062 | 0.0091 | 0.0120 | 86% |
| Zn–I | 2.627 | 1 | 0.0023 | 0.0029 | 0.0045 | 0.0064 | 0.0093 | 0.0123 | 86% |
| Zn–I | 2.633 | 1 | 0.0024 | 0.0029 | 0.0046 | 0.0065 | 0.0095 | 0.0125 | 85% |
| Zn–I | 2.640 | 1 | 0.0024 | 0.0030 | 0.0047 | 0.0067 | 0.0098 | 0.0129 | 84% |
| Ag–I | 2.790 | 1 | 0.0026 | 0.0041 | 0.0072 | 0.0105 | 0.0156 | 0.0207 | 84% |
| Ag–I | 2.793 | 1 | 0.0026 | 0.0042 | 0.0074 | 0.0108 | 0.0161 | 0.0213 | 83% |
| Ag–I | 2.798 | 1 | 0.0026 | 0.0042 | 0.0074 | 0.0108 | 0.0160 | 0.0213 | 86% |
| Ag–I | 2.800 | 1 | 0.0026 | 0.0041 | 0.0073 | 0.0106 | 0.0157 | 0.0209 | 84% |
| Ag–I | 2.800 | 1 | 0.0026 | 0.0044 | 0.0078 | 0.0114 | 0.0169 | 0.0224 | 83% |
| Ag–I | 2.801 | 1 | 0.0026 | 0.0043 | 0.0077 | 0.0113 | 0.0167 | 0.0222 | 84% |
| Ag–I | 2.801 | 1 | 0.0026 | 0.0043 | 0.0076 | 0.0111 | 0.0165 | 0.0219 | 82% |
| Ag–I | 2.804 | 1 | 0.0027 | 0.0044 | 0.0078 | 0.0114 | 0.0170 | 0.0225 | 84% |
| Ag–I | 2.808 | 1 | 0.0027 | 0.0044 | 0.0079 | 0.0115 | 0.0171 | 0.0226 | 83% |
| Ag–I | 2.811 | 1 | 0.0027 | 0.0045 | 0.0081 | 0.0119 | 0.0176 | 0.0234 | 81% |
| Ag–I | 2.812 | 1 | 0.0027 | 0.0045 | 0.0079 | 0.0116 | 0.0172 | 0.0229 | 84% |
| Ag–I | 2.816 | 1 | 0.0027 | 0.0046 | 0.0082 | 0.0120 | 0.0178 | 0.0237 | 85% |
| Ag–I | 2.816 | 1 | 0.0027 | 0.0046 | 0.0082 | 0.0120 | 0.0179 | 0.0237 | 83% |
| Ag–I | 2.817 | 1 | 0.0028 | 0.0047 | 0.0085 | 0.0124 | 0.0184 | 0.0244 | 83% |
| Ag–I | 2.821 | 1 | 0.0028 | 0.0048 | 0.0087 | 0.0127 | 0.0189 | 0.0251 | 82% |
| Ag–I | 2.825 | 1 | 0.0028 | 0.0048 | 0.0087 | 0.0127 | 0.0189 | 0.0251 | 81% |
| Ag–I | 2.828 | 1 | 0.0029 | 0.0049 | 0.0089 | 0.0130 | 0.0194 | 0.0258 | 82% |
| Ag–I | 2.828 | 1 | 0.0029 | 0.0050 | 0.0091 | 0.0133 | 0.0198 | 0.0263 | 81% |
| Ag–I | 2.834 | 1 | 0.0029 | 0.0051 | 0.0092 | 0.0135 | 0.0200 | 0.0266 | 82% |
| Ag–I | 2.855 | 1 | 0.0031 | 0.0058 | 0.0105 | 0.0155 | 0.0230 | 0.0306 | 79% |

Where a shell is narrow, a measurement sees its thermal σ² and the static variance of its lengths added together. By kind, and split at any gap of over 0.2 Å, these are:

| Pair | Contacts in the primitive cell | Mean length (Å) | Static variance (Å²) | Thermal σ² at 20 K (Å²) | At 300 K | Range of lengths (Å) | Range of σ² at 300 K |
| --- | --- | --- | --- | --- | --- | --- | --- |
| Na–I | 4 | 2.983 | 0.0000 | 0.0053 | 0.0153 | 2.974 to 2.991 | 0.0147 to 0.0161 |
| Cu–I | 24 | 2.631 | 0.0002 | 0.0032 | 0.0119 | 2.609 to 2.660 | 0.0101 to 0.0145 |
| Zn–I | 24 | 2.616 | 0.0001 | 0.0023 | 0.0060 | 2.596 to 2.640 | 0.0055 to 0.0067 |
| Ag–I | 20 | 2.813 | 0.0002 | 0.0027 | 0.0120 | 2.790 to 2.855 | 0.0105 to 0.0155 |

#### Pair distribution

Every pair within 13.5 Å adds a Gaussian of variance σ² at its distance. With ρᵢⱼ(r) the pairs of two elements per Å and per atom, each counted from both of its atoms, ρ the atoms per Å³ and w an element's weight, G(r) = Σ wᵢ·wⱼ·ρᵢⱼ(r)/(⟨w⟩²·r) − 4πr·ρ. Here ρ = 1/32.640. For X-rays w is taken as the atomic number, and for neutrons it is the natural element's scattering length in pymatgen's table. At 300 K, in 1/Å²:

| r (Å) | X-rays | neutrons |
| --- | --- | --- |
| 1.20 | −0.46 | −0.46 |
| 1.30 | −0.50 | −0.50 |
| 1.40 | −0.54 | −0.54 |
| 1.50 | −0.58 | −0.58 |
| 1.60 | −0.62 | −0.62 |
| 1.70 | −0.65 | −0.65 |
| 1.80 | −0.69 | −0.69 |
| 1.90 | −0.73 | −0.73 |
| 2.00 | −0.77 | −0.77 |
| 2.10 | −0.81 | −0.81 |
| 2.20 | −0.85 | −0.85 |
| 2.30 | −0.87 | −0.86 |
| 2.40 | −0.74 | −0.64 |
| 2.50 | 0.32 | 0.79 |
| 2.60 | 2.21 | 3.13 |
| 2.70 | 1.86 | 2.36 |
| 2.80 | 0.93 | 0.82 |
| 2.90 | 0.07 | −0.10 |
| 3.00 | −0.75 | −0.77 |
| 3.10 | −1.10 | −1.08 |
| 3.20 | −1.22 | −1.20 |
| 3.30 | −1.27 | −1.27 |
| 3.40 | −1.31 | −1.31 |
| 3.50 | −1.33 | −1.33 |
| 3.60 | −1.32 | −1.33 |
| 3.70 | −1.21 | −1.26 |
| 3.80 | −0.93 | −1.04 |
| 3.90 | −0.39 | −0.56 |
| 4.00 | 0.52 | 0.26 |
| 4.10 | 1.76 | 1.38 |
| 4.20 | 2.90 | 2.39 |
| 4.30 | 3.21 | 2.71 |
| 4.40 | 2.52 | 2.18 |
| 4.50 | 1.47 | 1.28 |
| 4.60 | 0.73 | 0.61 |
| 4.70 | 0.41 | 0.35 |
| 4.80 | 0.36 | 0.40 |
| 4.90 | 0.40 | 0.56 |
| 5.00 | 0.36 | 0.61 |
| 5.10 | 0.13 | 0.39 |
| 5.20 | −0.29 | −0.07 |
| 5.30 | −0.79 | −0.65 |
| 5.40 | −1.23 | −1.15 |
| 5.50 | −1.52 | −1.49 |
| 5.60 | −1.60 | −1.60 |
| 5.70 | −1.46 | −1.46 |
| 5.80 | −1.09 | −1.07 |
| 5.90 | −0.54 | −0.50 |
| 6.00 | 0.02 | 0.09 |
| 6.10 | 0.41 | 0.51 |
| 6.20 | 0.52 | 0.66 |
| 6.30 | 0.41 | 0.59 |
| 6.40 | 0.21 | 0.45 |
| 6.50 | 0.01 | 0.27 |
| 6.60 | −0.23 | 0.03 |
| 6.70 | −0.52 | −0.33 |
| 6.80 | −0.81 | −0.70 |
| 6.90 | −0.98 | −0.94 |
| 7.00 | −0.90 | −0.95 |
| 7.10 | −0.53 | −0.67 |
| 7.20 | 0.06 | −0.16 |
| 7.30 | 0.70 | 0.41 |
| 7.40 | 1.11 | 0.80 |
| 7.50 | 1.14 | 0.87 |
| 7.60 | 0.86 | 0.67 |
| 7.70 | 0.46 | 0.35 |
| 7.80 | 0.16 | 0.09 |
| 7.90 | 0.03 | −0.01 |
| 8.00 | 0.10 | 0.05 |

#### Kinetic energies and isotopes

An atom's kinetic energy K is half of its share of every mode's energy, and its mean force constant is its mass times its mean square angular frequency. K exceeds the classical 3kT/2 by an amount that, when hot, goes as the force constant over the mass, so among one element's sites the stiffest draws the heavy isotopes most. Modes too soft to count elsewhere are given their classical energy here. For a nominal isotope one unit heavier than the element's mean mass m, whether or not it has one, ln β = (K/kT − 3/2)/(m + 1), to first order in the mass. For the first site below at 300 K that is (40.711/25.852 − 1.5)/(22.99 + 1) = 3.12×10⁻³. Between two phases at equilibrium the difference of their 1000 ln β is the vibrational part of the fractionation, per thousand. In the heaviest elements the nucleus's size matters more.

| Element | Atoms | Nearest neighbour (Å) | K at 20 K (meV) | K at 300 K | K at 600 K | Force constant (N/m) | 1000 ln β at 300 K | At 600 K |
| --- | --- | --- | --- | --- | --- | --- | --- | --- |
| Na | 1 | 2.974 | 14.482 | 40.711 | 78.531 | 36 | 3.12 | 0.79 |
| Cu | 1 | 2.615 | 9.273 | 39.621 | 77.979 | 43 | 0.51 | 0.13 |
| Cu | 1 | 2.612 | 9.369 | 39.645 | 77.992 | 44 | 0.52 | 0.13 |
| Cu | 1 | 2.609 | 9.213 | 39.617 | 77.977 | 43 | 0.50 | 0.13 |
| Cu | 1 | 2.616 | 9.163 | 39.598 | 77.968 | 42 | 0.49 | 0.12 |
| Cu | 1 | 2.618 | 9.322 | 39.627 | 77.983 | 43 | 0.51 | 0.13 |
| Cu | 1 | 2.614 | 9.273 | 39.618 | 77.978 | 43 | 0.50 | 0.13 |
| Zn | 1 | 2.596 | 13.198 | 40.506 | 78.428 | 91 | 1.01 | 0.25 |
| Zn | 1 | 2.605 | 13.298 | 40.533 | 78.442 | 92 | 1.02 | 0.26 |
| Zn | 1 | 2.607 | 13.222 | 40.506 | 78.428 | 91 | 1.01 | 0.25 |
| Zn | 1 | 2.607 | 13.142 | 40.489 | 78.419 | 90 | 1.00 | 0.25 |
| Zn | 1 | 2.610 | 13.302 | 40.533 | 78.442 | 92 | 1.02 | 0.26 |
| Zn | 1 | 2.606 | 13.253 | 40.514 | 78.432 | 91 | 1.01 | 0.26 |
| Ag | 1 | 2.790 | 7.101 | 39.299 | 77.817 | 45 | 0.19 | 0.05 |
| Ag | 1 | 2.793 | 7.074 | 39.295 | 77.815 | 44 | 0.18 | 0.05 |
| Ag | 1 | 2.800 | 6.963 | 39.277 | 77.806 | 43 | 0.18 | 0.04 |
| Ag | 1 | 2.801 | 7.001 | 39.280 | 77.808 | 43 | 0.18 | 0.04 |
| Ag | 1 | 2.798 | 7.004 | 39.280 | 77.808 | 43 | 0.18 | 0.04 |
| I | 1 | 2.622 | 8.237 | 39.475 | 77.906 | 71 | 0.21 | 0.05 |
| I | 1 | 2.596 | 7.980 | 39.482 | 77.910 | 71 | 0.21 | 0.05 |
| I | 1 | 2.616 | 8.398 | 39.510 | 77.924 | 74 | 0.22 | 0.06 |
| I | 1 | 2.618 | 8.523 | 39.527 | 77.932 | 76 | 0.23 | 0.06 |
| I | 1 | 2.615 | 7.666 | 39.415 | 77.876 | 65 | 0.19 | 0.05 |
| I | 1 | 2.607 | 8.322 | 39.499 | 77.918 | 73 | 0.22 | 0.05 |
| I | 1 | 2.605 | 8.435 | 39.516 | 77.927 | 75 | 0.22 | 0.06 |
| I | 1 | 2.619 | 8.427 | 39.518 | 77.928 | 75 | 0.22 | 0.06 |
| I | 1 | 2.610 | 8.264 | 39.484 | 77.911 | 71 | 0.21 | 0.05 |
| I | 1 | 2.607 | 8.416 | 39.519 | 77.928 | 75 | 0.22 | 0.06 |
| I | 1 | 2.614 | 8.538 | 39.539 | 77.938 | 77 | 0.23 | 0.06 |
| I | 1 | 2.612 | 8.414 | 39.513 | 77.926 | 75 | 0.22 | 0.06 |
| I | 1 | 2.621 | 8.397 | 39.500 | 77.919 | 73 | 0.22 | 0.05 |
| I | 1 | 2.606 | 8.576 | 39.547 | 77.943 | 78 | 0.23 | 0.06 |
| I | 1 | 2.612 | 8.523 | 39.527 | 77.932 | 76 | 0.23 | 0.06 |
| I | 1 | 2.609 | 7.805 | 39.439 | 77.889 | 67 | 0.20 | 0.05 |
| I | 1 | 2.616 | 8.282 | 39.486 | 77.912 | 72 | 0.21 | 0.05 |
| I | 1 | 2.620 | 8.382 | 39.501 | 77.920 | 73 | 0.22 | 0.05 |
| I | 1 | 2.609 | 7.877 | 39.462 | 77.900 | 69 | 0.21 | 0.05 |
| I | 1 | 2.633 | 8.244 | 39.473 | 77.905 | 70 | 0.21 | 0.05 |
| I | 1 | 2.627 | 8.382 | 39.500 | 77.919 | 73 | 0.22 | 0.05 |
| I | 1 | 2.616 | 8.384 | 39.507 | 77.923 | 74 | 0.22 | 0.06 |
| I | 1 | 2.608 | 8.451 | 39.520 | 77.929 | 75 | 0.22 | 0.06 |
| I | 1 | 2.624 | 8.420 | 39.509 | 77.924 | 74 | 0.22 | 0.06 |

### Ordering F1-615

The phonons are the learned potential's, from a supercell of 210 atoms and a mesh of 8×8×6 wave vectors. Distances are those of its static structure, with no thermal expansion.

#### Near contacts

Each row is a set of contacts that symmetry makes equal, in the first shell of its two elements. Two elements are listed if their shortest distance is within 1.25 times the larger of their nearest-neighbour distances. A shell ends at the widest gap in their distances that begins within 1.35 times the shortest. σ² is in Å². The last column is the share of the two atoms' separate motion at 300 K that their moving together removes.

| Pair | Length (Å) | In the primitive cell | σ² at 20 K | σ² at 100 K | σ² at 200 K | σ² at 300 K | σ² at 450 K | σ² at 600 K | Correlation |
| --- | --- | --- | --- | --- | --- | --- | --- | --- | --- |
| Na–I | 2.962 | 1 | 0.0051 | 0.0064 | 0.0101 | 0.0143 | 0.0209 | 0.0277 | 85% |
| Na–I | 2.966 | 1 | 0.0051 | 0.0065 | 0.0102 | 0.0144 | 0.0210 | 0.0278 | 85% |
| Na–I | 2.969 | 1 | 0.0051 | 0.0065 | 0.0103 | 0.0146 | 0.0213 | 0.0282 | 81% |
| Na–I | 2.973 | 1 | 0.0052 | 0.0066 | 0.0105 | 0.0149 | 0.0217 | 0.0287 | 85% |
| Cu–I | 2.609 | 1 | 0.0030 | 0.0042 | 0.0072 | 0.0103 | 0.0153 | 0.0202 | 81% |
| Cu–I | 2.610 | 1 | 0.0030 | 0.0042 | 0.0071 | 0.0102 | 0.0151 | 0.0200 | 82% |
| Cu–I | 2.616 | 1 | 0.0031 | 0.0043 | 0.0073 | 0.0106 | 0.0156 | 0.0207 | 79% |
| Cu–I | 2.616 | 1 | 0.0031 | 0.0044 | 0.0074 | 0.0107 | 0.0157 | 0.0209 | 81% |
| Cu–I | 2.618 | 1 | 0.0031 | 0.0043 | 0.0074 | 0.0106 | 0.0157 | 0.0208 | 82% |
| Cu–I | 2.618 | 1 | 0.0031 | 0.0044 | 0.0074 | 0.0107 | 0.0158 | 0.0209 | 81% |
| Cu–I | 2.624 | 1 | 0.0031 | 0.0046 | 0.0079 | 0.0114 | 0.0169 | 0.0224 | 79% |
| Cu–I | 2.627 | 1 | 0.0032 | 0.0047 | 0.0080 | 0.0116 | 0.0172 | 0.0228 | 79% |
| Cu–I | 2.627 | 1 | 0.0032 | 0.0046 | 0.0080 | 0.0116 | 0.0171 | 0.0226 | 77% |
| Cu–I | 2.628 | 1 | 0.0032 | 0.0047 | 0.0080 | 0.0116 | 0.0171 | 0.0227 | 80% |
| Cu–I | 2.628 | 1 | 0.0032 | 0.0047 | 0.0080 | 0.0117 | 0.0172 | 0.0228 | 78% |
| Cu–I | 2.629 | 1 | 0.0032 | 0.0046 | 0.0079 | 0.0115 | 0.0169 | 0.0224 | 79% |
| Cu–I | 2.630 | 1 | 0.0032 | 0.0047 | 0.0082 | 0.0118 | 0.0175 | 0.0232 | 80% |
| Cu–I | 2.634 | 1 | 0.0033 | 0.0048 | 0.0084 | 0.0121 | 0.0179 | 0.0238 | 79% |
| Cu–I | 2.635 | 1 | 0.0033 | 0.0048 | 0.0083 | 0.0120 | 0.0178 | 0.0236 | 77% |
| Cu–I | 2.640 | 1 | 0.0033 | 0.0050 | 0.0087 | 0.0127 | 0.0188 | 0.0249 | 78% |
| Cu–I | 2.641 | 1 | 0.0033 | 0.0050 | 0.0087 | 0.0126 | 0.0187 | 0.0248 | 77% |
| Cu–I | 2.641 | 1 | 0.0034 | 0.0051 | 0.0089 | 0.0130 | 0.0192 | 0.0255 | 77% |
| Cu–I | 2.641 | 1 | 0.0034 | 0.0050 | 0.0087 | 0.0127 | 0.0188 | 0.0249 | 78% |
| Cu–I | 2.641 | 1 | 0.0033 | 0.0050 | 0.0086 | 0.0125 | 0.0186 | 0.0246 | 77% |
| Cu–I | 2.644 | 1 | 0.0034 | 0.0052 | 0.0091 | 0.0132 | 0.0195 | 0.0259 | 77% |
| Cu–I | 2.648 | 1 | 0.0034 | 0.0052 | 0.0090 | 0.0131 | 0.0195 | 0.0258 | 76% |
| Cu–I | 2.662 | 1 | 0.0036 | 0.0057 | 0.0100 | 0.0147 | 0.0217 | 0.0289 | 74% |
| Cu–I | 2.667 | 1 | 0.0037 | 0.0059 | 0.0104 | 0.0152 | 0.0225 | 0.0298 | 73% |
| Zn–I | 2.598 | 1 | 0.0022 | 0.0026 | 0.0039 | 0.0055 | 0.0081 | 0.0106 | 88% |
| Zn–I | 2.603 | 1 | 0.0022 | 0.0026 | 0.0040 | 0.0057 | 0.0082 | 0.0109 | 88% |
| Zn–I | 2.603 | 1 | 0.0022 | 0.0026 | 0.0040 | 0.0057 | 0.0083 | 0.0109 | 88% |
| Zn–I | 2.603 | 1 | 0.0022 | 0.0026 | 0.0040 | 0.0057 | 0.0082 | 0.0109 | 88% |
| Zn–I | 2.607 | 1 | 0.0022 | 0.0027 | 0.0041 | 0.0058 | 0.0085 | 0.0112 | 88% |
| Zn–I | 2.609 | 1 | 0.0022 | 0.0027 | 0.0041 | 0.0058 | 0.0085 | 0.0112 | 88% |
| Zn–I | 2.610 | 1 | 0.0022 | 0.0027 | 0.0041 | 0.0058 | 0.0085 | 0.0112 | 86% |
| Zn–I | 2.611 | 1 | 0.0022 | 0.0027 | 0.0042 | 0.0059 | 0.0086 | 0.0113 | 88% |
| Zn–I | 2.615 | 1 | 0.0023 | 0.0027 | 0.0042 | 0.0059 | 0.0087 | 0.0114 | 87% |
| Zn–I | 2.617 | 1 | 0.0023 | 0.0028 | 0.0043 | 0.0061 | 0.0089 | 0.0117 | 87% |
| Zn–I | 2.618 | 1 | 0.0023 | 0.0028 | 0.0043 | 0.0061 | 0.0088 | 0.0117 | 86% |
| Zn–I | 2.618 | 1 | 0.0023 | 0.0028 | 0.0043 | 0.0060 | 0.0088 | 0.0116 | 86% |
| Zn–I | 2.620 | 1 | 0.0023 | 0.0028 | 0.0043 | 0.0061 | 0.0089 | 0.0118 | 86% |
| Zn–I | 2.620 | 1 | 0.0023 | 0.0028 | 0.0044 | 0.0062 | 0.0091 | 0.0120 | 87% |
| Zn–I | 2.621 | 1 | 0.0023 | 0.0028 | 0.0043 | 0.0061 | 0.0090 | 0.0118 | 87% |
| Zn–I | 2.622 | 1 | 0.0023 | 0.0028 | 0.0043 | 0.0061 | 0.0089 | 0.0118 | 86% |
| Zn–I | 2.624 | 1 | 0.0023 | 0.0029 | 0.0045 | 0.0063 | 0.0092 | 0.0122 | 87% |
| Zn–I | 2.625 | 1 | 0.0023 | 0.0028 | 0.0044 | 0.0063 | 0.0091 | 0.0121 | 86% |
| Zn–I | 2.625 | 1 | 0.0023 | 0.0029 | 0.0045 | 0.0063 | 0.0093 | 0.0122 | 85% |
| Zn–I | 2.629 | 1 | 0.0023 | 0.0028 | 0.0044 | 0.0063 | 0.0092 | 0.0121 | 84% |
| Zn–I | 2.629 | 1 | 0.0023 | 0.0029 | 0.0045 | 0.0063 | 0.0093 | 0.0122 | 85% |
| Zn–I | 2.630 | 1 | 0.0023 | 0.0029 | 0.0045 | 0.0064 | 0.0093 | 0.0123 | 85% |
| Zn–I | 2.630 | 1 | 0.0023 | 0.0029 | 0.0045 | 0.0064 | 0.0094 | 0.0124 | 85% |
| Zn–I | 2.631 | 1 | 0.0023 | 0.0029 | 0.0045 | 0.0064 | 0.0094 | 0.0124 | 86% |
| Ag–I | 2.789 | 1 | 0.0026 | 0.0041 | 0.0072 | 0.0105 | 0.0156 | 0.0207 | 82% |
| Ag–I | 2.799 | 1 | 0.0026 | 0.0042 | 0.0075 | 0.0110 | 0.0163 | 0.0216 | 81% |
| Ag–I | 2.799 | 1 | 0.0026 | 0.0042 | 0.0074 | 0.0108 | 0.0160 | 0.0213 | 84% |
| Ag–I | 2.801 | 1 | 0.0027 | 0.0044 | 0.0079 | 0.0115 | 0.0171 | 0.0227 | 84% |
| Ag–I | 2.801 | 1 | 0.0026 | 0.0043 | 0.0077 | 0.0112 | 0.0166 | 0.0221 | 84% |
| Ag–I | 2.802 | 1 | 0.0026 | 0.0042 | 0.0075 | 0.0110 | 0.0163 | 0.0216 | 84% |
| Ag–I | 2.803 | 1 | 0.0026 | 0.0043 | 0.0076 | 0.0111 | 0.0165 | 0.0219 | 83% |
| Ag–I | 2.804 | 1 | 0.0026 | 0.0043 | 0.0077 | 0.0113 | 0.0167 | 0.0222 | 83% |
| Ag–I | 2.805 | 1 | 0.0027 | 0.0043 | 0.0077 | 0.0113 | 0.0167 | 0.0222 | 84% |
| Ag–I | 2.806 | 1 | 0.0027 | 0.0045 | 0.0080 | 0.0118 | 0.0175 | 0.0232 | 81% |
| Ag–I | 2.806 | 1 | 0.0027 | 0.0045 | 0.0080 | 0.0117 | 0.0173 | 0.0230 | 84% |
| Ag–I | 2.809 | 1 | 0.0027 | 0.0045 | 0.0079 | 0.0116 | 0.0172 | 0.0228 | 84% |
| Ag–I | 2.815 | 1 | 0.0027 | 0.0046 | 0.0083 | 0.0122 | 0.0181 | 0.0240 | 82% |
| Ag–I | 2.815 | 1 | 0.0027 | 0.0045 | 0.0079 | 0.0116 | 0.0173 | 0.0229 | 82% |
| Ag–I | 2.820 | 1 | 0.0028 | 0.0047 | 0.0085 | 0.0124 | 0.0184 | 0.0245 | 81% |
| Ag–I | 2.827 | 1 | 0.0028 | 0.0049 | 0.0088 | 0.0128 | 0.0191 | 0.0253 | 83% |
| Ag–I | 2.828 | 1 | 0.0028 | 0.0049 | 0.0088 | 0.0129 | 0.0191 | 0.0254 | 81% |
| Ag–I | 2.835 | 1 | 0.0029 | 0.0051 | 0.0092 | 0.0136 | 0.0202 | 0.0268 | 80% |
| Ag–I | 2.837 | 1 | 0.0030 | 0.0053 | 0.0095 | 0.0140 | 0.0208 | 0.0277 | 82% |
| Ag–I | 2.841 | 1 | 0.0030 | 0.0053 | 0.0097 | 0.0142 | 0.0212 | 0.0281 | 81% |

Where a shell is narrow, a measurement sees its thermal σ² and the static variance of its lengths added together. By kind, and split at any gap of over 0.2 Å, these are:

| Pair | Contacts in the primitive cell | Mean length (Å) | Static variance (Å²) | Thermal σ² at 20 K (Å²) | At 300 K | Range of lengths (Å) | Range of σ² at 300 K |
| --- | --- | --- | --- | --- | --- | --- | --- |
| Na–I | 4 | 2.968 | 0.0000 | 0.0051 | 0.0146 | 2.962 to 2.973 | 0.0143 to 0.0149 |
| Cu–I | 24 | 2.632 | 0.0002 | 0.0033 | 0.0120 | 2.609 to 2.667 | 0.0102 to 0.0152 |
| Zn–I | 24 | 2.617 | 0.0001 | 0.0023 | 0.0061 | 2.598 to 2.631 | 0.0055 to 0.0064 |
| Ag–I | 20 | 2.812 | 0.0002 | 0.0027 | 0.0119 | 2.789 to 2.841 | 0.0105 to 0.0142 |

#### Pair distribution

Every pair within 13.5 Å adds a Gaussian of variance σ² at its distance. With ρᵢⱼ(r) the pairs of two elements per Å and per atom, each counted from both of its atoms, ρ the atoms per Å³ and w an element's weight, G(r) = Σ wᵢ·wⱼ·ρᵢⱼ(r)/(⟨w⟩²·r) − 4πr·ρ. Here ρ = 1/32.590. For X-rays w is taken as the atomic number, and for neutrons it is the natural element's scattering length in pymatgen's table. At 300 K, in 1/Å²:

| r (Å) | X-rays | neutrons |
| --- | --- | --- |
| 1.20 | −0.46 | −0.46 |
| 1.30 | −0.50 | −0.50 |
| 1.40 | −0.54 | −0.54 |
| 1.50 | −0.58 | −0.58 |
| 1.60 | −0.62 | −0.62 |
| 1.70 | −0.66 | −0.66 |
| 1.80 | −0.69 | −0.69 |
| 1.90 | −0.73 | −0.73 |
| 2.00 | −0.77 | −0.77 |
| 2.10 | −0.81 | −0.81 |
| 2.20 | −0.85 | −0.85 |
| 2.30 | −0.87 | −0.86 |
| 2.40 | −0.74 | −0.65 |
| 2.50 | 0.30 | 0.76 |
| 2.60 | 2.19 | 3.10 |
| 2.70 | 1.88 | 2.39 |
| 2.80 | 0.96 | 0.85 |
| 2.90 | 0.07 | −0.09 |
| 3.00 | −0.76 | −0.78 |
| 3.10 | −1.11 | −1.09 |
| 3.20 | −1.22 | −1.21 |
| 3.30 | −1.27 | −1.27 |
| 3.40 | −1.31 | −1.31 |
| 3.50 | −1.33 | −1.34 |
| 3.60 | −1.32 | −1.34 |
| 3.70 | −1.22 | −1.27 |
| 3.80 | −0.94 | −1.04 |
| 3.90 | −0.37 | −0.55 |
| 4.00 | 0.57 | 0.30 |
| 4.10 | 1.82 | 1.43 |
| 4.20 | 2.90 | 2.42 |
| 4.30 | 3.16 | 2.70 |
| 4.40 | 2.48 | 2.16 |
| 4.50 | 1.48 | 1.29 |
| 4.60 | 0.76 | 0.62 |
| 4.70 | 0.45 | 0.36 |
| 4.80 | 0.38 | 0.39 |
| 4.90 | 0.39 | 0.54 |
| 5.00 | 0.35 | 0.59 |
| 5.10 | 0.13 | 0.40 |
| 5.20 | −0.29 | −0.06 |
| 5.30 | −0.81 | −0.65 |
| 5.40 | −1.28 | −1.18 |
| 5.50 | −1.58 | −1.53 |
| 5.60 | −1.65 | −1.63 |
| 5.70 | −1.47 | −1.46 |
| 5.80 | −1.07 | −1.04 |
| 5.90 | −0.51 | −0.46 |
| 6.00 | 0.05 | 0.13 |
| 6.10 | 0.42 | 0.52 |
| 6.20 | 0.52 | 0.64 |
| 6.30 | 0.40 | 0.56 |
| 6.40 | 0.20 | 0.42 |
| 6.50 | 0.01 | 0.28 |
| 6.60 | −0.21 | 0.06 |
| 6.70 | −0.51 | −0.30 |
| 6.80 | −0.82 | −0.69 |
| 6.90 | −0.99 | −0.96 |
| 7.00 | −0.92 | −0.98 |
| 7.10 | −0.55 | −0.72 |
| 7.20 | 0.05 | −0.21 |
| 7.30 | 0.70 | 0.37 |
| 7.40 | 1.16 | 0.81 |
| 7.50 | 1.24 | 0.92 |
| 7.60 | 0.95 | 0.72 |
| 7.70 | 0.51 | 0.37 |
| 7.80 | 0.16 | 0.09 |
| 7.90 | 0.03 | −0.01 |
| 8.00 | 0.07 | 0.03 |

#### Kinetic energies and isotopes

An atom's kinetic energy K is half of its share of every mode's energy, and its mean force constant is its mass times its mean square angular frequency. K exceeds the classical 3kT/2 by an amount that, when hot, goes as the force constant over the mass, so among one element's sites the stiffest draws the heavy isotopes most. Modes too soft to count elsewhere are given their classical energy here. For a nominal isotope one unit heavier than the element's mean mass m, whether or not it has one, ln β = (K/kT − 3/2)/(m + 1), to first order in the mass. For the first site below at 300 K that is (40.812/25.852 − 1.5)/(22.99 + 1) = 3.28×10⁻³. Between two phases at equilibrium the difference of their 1000 ln β is the vibrational part of the fractionation, per thousand. In the heaviest elements the nucleus's size matters more.

| Element | Atoms | Nearest neighbour (Å) | K at 20 K (meV) | K at 300 K | K at 600 K | Force constant (N/m) | 1000 ln β at 300 K | At 600 K |
| --- | --- | --- | --- | --- | --- | --- | --- | --- |
| Na | 1 | 2.962 | 14.855 | 40.812 | 78.582 | 38 | 3.28 | 0.83 |
| Cu | 1 | 2.618 | 9.100 | 39.594 | 77.966 | 41 | 0.49 | 0.12 |
| Cu | 1 | 2.616 | 9.221 | 39.611 | 77.974 | 42 | 0.50 | 0.13 |
| Cu | 1 | 2.609 | 9.407 | 39.646 | 77.992 | 44 | 0.52 | 0.13 |
| Cu | 1 | 2.610 | 9.274 | 39.622 | 77.980 | 43 | 0.51 | 0.13 |
| Cu | 1 | 2.616 | 9.212 | 39.608 | 77.973 | 42 | 0.50 | 0.12 |
| Cu | 1 | 2.618 | 9.190 | 39.602 | 77.970 | 42 | 0.49 | 0.12 |
| Zn | 1 | 2.609 | 13.131 | 40.485 | 78.417 | 90 | 0.99 | 0.25 |
| Zn | 1 | 2.603 | 13.252 | 40.522 | 78.436 | 91 | 1.02 | 0.26 |
| Zn | 1 | 2.603 | 13.334 | 40.543 | 78.447 | 93 | 1.03 | 0.26 |
| Zn | 1 | 2.603 | 13.195 | 40.505 | 78.427 | 91 | 1.01 | 0.25 |
| Zn | 1 | 2.598 | 13.248 | 40.517 | 78.433 | 91 | 1.01 | 0.26 |
| Zn | 1 | 2.610 | 13.041 | 40.455 | 78.402 | 88 | 0.98 | 0.25 |
| Ag | 1 | 2.799 | 7.029 | 39.283 | 77.809 | 43 | 0.18 | 0.04 |
| Ag | 1 | 2.802 | 7.026 | 39.288 | 77.812 | 44 | 0.18 | 0.05 |
| Ag | 1 | 2.799 | 7.040 | 39.290 | 77.813 | 44 | 0.18 | 0.05 |
| Ag | 1 | 2.789 | 7.159 | 39.308 | 77.822 | 46 | 0.19 | 0.05 |
| Ag | 1 | 2.803 | 6.965 | 39.274 | 77.805 | 43 | 0.18 | 0.04 |
| I | 1 | 2.630 | 8.290 | 39.479 | 77.908 | 71 | 0.21 | 0.05 |
| I | 1 | 2.624 | 8.420 | 39.508 | 77.923 | 74 | 0.22 | 0.06 |
| I | 1 | 2.603 | 8.487 | 39.527 | 77.933 | 76 | 0.23 | 0.06 |
| I | 1 | 2.631 | 8.365 | 39.496 | 77.917 | 73 | 0.22 | 0.05 |
| I | 1 | 2.617 | 8.353 | 39.502 | 77.920 | 73 | 0.22 | 0.05 |
| I | 1 | 2.603 | 7.843 | 39.455 | 77.897 | 69 | 0.20 | 0.05 |
| I | 1 | 2.611 | 8.415 | 39.514 | 77.926 | 75 | 0.22 | 0.06 |
| I | 1 | 2.622 | 8.482 | 39.518 | 77.928 | 75 | 0.22 | 0.06 |
| I | 1 | 2.624 | 8.295 | 39.483 | 77.910 | 71 | 0.21 | 0.05 |
| I | 1 | 2.610 | 8.409 | 39.513 | 77.925 | 74 | 0.22 | 0.06 |
| I | 1 | 2.598 | 8.532 | 39.543 | 77.940 | 77 | 0.23 | 0.06 |
| I | 1 | 2.629 | 8.424 | 39.503 | 77.920 | 73 | 0.22 | 0.06 |
| I | 1 | 2.607 | 7.724 | 39.431 | 77.884 | 66 | 0.20 | 0.05 |
| I | 1 | 2.615 | 8.465 | 39.522 | 77.930 | 75 | 0.23 | 0.06 |
| I | 1 | 2.603 | 7.961 | 39.475 | 77.907 | 71 | 0.21 | 0.05 |
| I | 1 | 2.609 | 7.733 | 39.433 | 77.886 | 66 | 0.20 | 0.05 |
| I | 1 | 2.620 | 8.111 | 39.451 | 77.894 | 68 | 0.20 | 0.05 |
| I | 1 | 2.616 | 8.518 | 39.531 | 77.934 | 76 | 0.23 | 0.06 |
| I | 1 | 2.625 | 8.473 | 39.516 | 77.927 | 75 | 0.22 | 0.06 |
| I | 1 | 2.621 | 8.302 | 39.489 | 77.913 | 72 | 0.22 | 0.05 |
| I | 1 | 2.625 | 8.375 | 39.493 | 77.915 | 72 | 0.22 | 0.05 |
| I | 1 | 2.609 | 8.615 | 39.548 | 77.943 | 78 | 0.23 | 0.06 |
| I | 1 | 2.610 | 8.407 | 39.511 | 77.925 | 74 | 0.22 | 0.06 |
| I | 1 | 2.620 | 8.443 | 39.515 | 77.926 | 75 | 0.22 | 0.06 |

### Ordering F1-1

The phonons are the learned potential's, from a supercell of 210 atoms and a mesh of 8×8×6 wave vectors. Distances are those of its static structure, with no thermal expansion.

#### Near contacts

Each row is a set of contacts that symmetry makes equal, in the first shell of its two elements. Two elements are listed if their shortest distance is within 1.25 times the larger of their nearest-neighbour distances. A shell ends at the widest gap in their distances that begins within 1.35 times the shortest. σ² is in Å². The last column is the share of the two atoms' separate motion at 300 K that their moving together removes.

| Pair | Length (Å) | In the primitive cell | σ² at 20 K | σ² at 100 K | σ² at 200 K | σ² at 300 K | σ² at 450 K | σ² at 600 K | Correlation |
| --- | --- | --- | --- | --- | --- | --- | --- | --- | --- |
| Na–I | 2.972 | 1 | 0.0051 | 0.0065 | 0.0101 | 0.0144 | 0.0210 | 0.0278 | 84% |
| Na–I | 2.976 | 1 | 0.0052 | 0.0066 | 0.0103 | 0.0147 | 0.0214 | 0.0283 | 83% |
| Na–I | 2.982 | 1 | 0.0054 | 0.0069 | 0.0110 | 0.0157 | 0.0230 | 0.0304 | 83% |
| Na–I | 2.987 | 1 | 0.0054 | 0.0070 | 0.0111 | 0.0158 | 0.0232 | 0.0307 | 81% |
| Cu–I | 2.603 | 1 | 0.0030 | 0.0041 | 0.0069 | 0.0099 | 0.0146 | 0.0194 | 83% |
| Cu–I | 2.605 | 1 | 0.0030 | 0.0041 | 0.0069 | 0.0100 | 0.0147 | 0.0194 | 84% |
| Cu–I | 2.608 | 1 | 0.0030 | 0.0042 | 0.0071 | 0.0103 | 0.0152 | 0.0201 | 82% |
| Cu–I | 2.608 | 1 | 0.0030 | 0.0042 | 0.0071 | 0.0102 | 0.0151 | 0.0200 | 83% |
| Cu–I | 2.610 | 1 | 0.0030 | 0.0042 | 0.0072 | 0.0104 | 0.0153 | 0.0202 | 82% |
| Cu–I | 2.612 | 1 | 0.0030 | 0.0043 | 0.0073 | 0.0105 | 0.0155 | 0.0206 | 82% |
| Cu–I | 2.616 | 1 | 0.0031 | 0.0045 | 0.0077 | 0.0111 | 0.0164 | 0.0217 | 82% |
| Cu–I | 2.617 | 1 | 0.0031 | 0.0045 | 0.0076 | 0.0111 | 0.0163 | 0.0217 | 84% |
| Cu–I | 2.617 | 1 | 0.0031 | 0.0045 | 0.0077 | 0.0111 | 0.0164 | 0.0217 | 83% |
| Cu–I | 2.618 | 1 | 0.0031 | 0.0045 | 0.0078 | 0.0113 | 0.0166 | 0.0220 | 82% |
| Cu–I | 2.619 | 1 | 0.0031 | 0.0045 | 0.0077 | 0.0112 | 0.0165 | 0.0219 | 79% |
| Cu–I | 2.620 | 1 | 0.0031 | 0.0045 | 0.0077 | 0.0111 | 0.0164 | 0.0218 | 81% |
| Cu–I | 2.621 | 1 | 0.0031 | 0.0045 | 0.0078 | 0.0112 | 0.0166 | 0.0220 | 79% |
| Cu–I | 2.621 | 1 | 0.0031 | 0.0046 | 0.0078 | 0.0113 | 0.0168 | 0.0222 | 82% |
| Cu–I | 2.622 | 1 | 0.0032 | 0.0046 | 0.0078 | 0.0114 | 0.0168 | 0.0223 | 79% |
| Cu–I | 2.623 | 1 | 0.0032 | 0.0046 | 0.0079 | 0.0114 | 0.0169 | 0.0224 | 79% |
| Cu–I | 2.624 | 1 | 0.0032 | 0.0047 | 0.0080 | 0.0116 | 0.0171 | 0.0227 | 78% |
| Cu–I | 2.624 | 1 | 0.0032 | 0.0048 | 0.0082 | 0.0119 | 0.0176 | 0.0233 | 82% |
| Cu–I | 2.646 | 1 | 0.0034 | 0.0053 | 0.0092 | 0.0134 | 0.0199 | 0.0264 | 78% |
| Cu–I | 2.648 | 1 | 0.0034 | 0.0053 | 0.0092 | 0.0134 | 0.0198 | 0.0262 | 78% |
| Cu–I | 2.652 | 1 | 0.0035 | 0.0055 | 0.0097 | 0.0141 | 0.0209 | 0.0277 | 77% |
| Cu–I | 2.653 | 1 | 0.0035 | 0.0055 | 0.0096 | 0.0140 | 0.0208 | 0.0276 | 77% |
| Cu–I | 2.654 | 1 | 0.0035 | 0.0056 | 0.0098 | 0.0142 | 0.0211 | 0.0280 | 76% |
| Cu–I | 2.654 | 1 | 0.0035 | 0.0055 | 0.0097 | 0.0141 | 0.0209 | 0.0277 | 76% |
| Zn–I | 2.604 | 1 | 0.0022 | 0.0026 | 0.0041 | 0.0057 | 0.0083 | 0.0109 | 88% |
| Zn–I | 2.607 | 1 | 0.0022 | 0.0027 | 0.0041 | 0.0058 | 0.0084 | 0.0111 | 87% |
| Zn–I | 2.607 | 1 | 0.0022 | 0.0027 | 0.0041 | 0.0058 | 0.0084 | 0.0111 | 87% |
| Zn–I | 2.608 | 1 | 0.0022 | 0.0027 | 0.0042 | 0.0059 | 0.0085 | 0.0113 | 88% |
| Zn–I | 2.608 | 1 | 0.0022 | 0.0027 | 0.0041 | 0.0058 | 0.0084 | 0.0111 | 87% |
| Zn–I | 2.609 | 1 | 0.0022 | 0.0027 | 0.0041 | 0.0058 | 0.0084 | 0.0111 | 87% |
| Zn–I | 2.610 | 1 | 0.0022 | 0.0027 | 0.0041 | 0.0058 | 0.0085 | 0.0112 | 87% |
| Zn–I | 2.610 | 1 | 0.0022 | 0.0027 | 0.0042 | 0.0059 | 0.0086 | 0.0114 | 87% |
| Zn–I | 2.611 | 1 | 0.0022 | 0.0027 | 0.0041 | 0.0058 | 0.0085 | 0.0112 | 87% |
| Zn–I | 2.612 | 1 | 0.0022 | 0.0027 | 0.0042 | 0.0059 | 0.0086 | 0.0113 | 86% |
| Zn–I | 2.612 | 1 | 0.0023 | 0.0027 | 0.0042 | 0.0060 | 0.0087 | 0.0114 | 87% |
| Zn–I | 2.614 | 1 | 0.0022 | 0.0027 | 0.0042 | 0.0060 | 0.0087 | 0.0115 | 87% |
| Zn–I | 2.615 | 1 | 0.0023 | 0.0027 | 0.0042 | 0.0060 | 0.0087 | 0.0115 | 86% |
| Zn–I | 2.615 | 1 | 0.0023 | 0.0028 | 0.0043 | 0.0060 | 0.0088 | 0.0116 | 87% |
| Zn–I | 2.617 | 1 | 0.0023 | 0.0027 | 0.0043 | 0.0060 | 0.0088 | 0.0115 | 85% |
| Zn–I | 2.618 | 1 | 0.0023 | 0.0028 | 0.0043 | 0.0060 | 0.0088 | 0.0116 | 86% |
| Zn–I | 2.619 | 1 | 0.0023 | 0.0028 | 0.0044 | 0.0062 | 0.0090 | 0.0119 | 86% |
| Zn–I | 2.621 | 1 | 0.0023 | 0.0028 | 0.0043 | 0.0061 | 0.0089 | 0.0117 | 85% |
| Zn–I | 2.621 | 1 | 0.0023 | 0.0028 | 0.0044 | 0.0062 | 0.0090 | 0.0119 | 86% |
| Zn–I | 2.622 | 1 | 0.0023 | 0.0028 | 0.0044 | 0.0062 | 0.0090 | 0.0119 | 86% |
| Zn–I | 2.622 | 1 | 0.0023 | 0.0028 | 0.0043 | 0.0061 | 0.0090 | 0.0118 | 86% |
| Zn–I | 2.623 | 1 | 0.0023 | 0.0028 | 0.0044 | 0.0062 | 0.0090 | 0.0119 | 87% |
| Zn–I | 2.623 | 1 | 0.0023 | 0.0028 | 0.0044 | 0.0062 | 0.0090 | 0.0119 | 86% |
| Zn–I | 2.626 | 1 | 0.0023 | 0.0028 | 0.0044 | 0.0063 | 0.0091 | 0.0121 | 85% |
| Ag–I | 2.810 | 1 | 0.0027 | 0.0044 | 0.0078 | 0.0114 | 0.0170 | 0.0225 | 83% |
| Ag–I | 2.810 | 1 | 0.0027 | 0.0044 | 0.0078 | 0.0115 | 0.0170 | 0.0226 | 81% |
| Ag–I | 2.811 | 1 | 0.0027 | 0.0045 | 0.0080 | 0.0118 | 0.0175 | 0.0232 | 82% |
| Ag–I | 2.811 | 1 | 0.0027 | 0.0045 | 0.0079 | 0.0116 | 0.0172 | 0.0229 | 83% |
| Ag–I | 2.811 | 1 | 0.0027 | 0.0045 | 0.0079 | 0.0116 | 0.0173 | 0.0229 | 82% |
| Ag–I | 2.812 | 1 | 0.0027 | 0.0045 | 0.0080 | 0.0117 | 0.0173 | 0.0230 | 80% |
| Ag–I | 2.813 | 1 | 0.0027 | 0.0045 | 0.0080 | 0.0117 | 0.0174 | 0.0230 | 81% |
| Ag–I | 2.813 | 1 | 0.0027 | 0.0045 | 0.0080 | 0.0117 | 0.0173 | 0.0230 | 82% |
| Ag–I | 2.813 | 1 | 0.0027 | 0.0045 | 0.0080 | 0.0117 | 0.0173 | 0.0230 | 81% |
| Ag–I | 2.817 | 1 | 0.0028 | 0.0046 | 0.0083 | 0.0121 | 0.0180 | 0.0239 | 81% |
| Ag–I | 2.818 | 1 | 0.0027 | 0.0046 | 0.0082 | 0.0120 | 0.0178 | 0.0236 | 82% |
| Ag–I | 2.821 | 1 | 0.0028 | 0.0047 | 0.0084 | 0.0123 | 0.0183 | 0.0242 | 81% |
| Ag–I | 2.823 | 1 | 0.0028 | 0.0048 | 0.0086 | 0.0127 | 0.0188 | 0.0250 | 82% |
| Ag–I | 2.824 | 1 | 0.0028 | 0.0047 | 0.0085 | 0.0125 | 0.0185 | 0.0246 | 82% |
| Ag–I | 2.824 | 1 | 0.0028 | 0.0048 | 0.0086 | 0.0127 | 0.0188 | 0.0250 | 81% |
| Ag–I | 2.826 | 1 | 0.0028 | 0.0049 | 0.0088 | 0.0129 | 0.0192 | 0.0255 | 81% |
| Ag–I | 2.826 | 1 | 0.0028 | 0.0048 | 0.0086 | 0.0127 | 0.0188 | 0.0250 | 81% |
| Ag–I | 2.826 | 1 | 0.0028 | 0.0049 | 0.0087 | 0.0128 | 0.0190 | 0.0252 | 81% |
| Ag–I | 2.830 | 1 | 0.0029 | 0.0049 | 0.0088 | 0.0129 | 0.0192 | 0.0255 | 80% |
| Ag–I | 2.834 | 1 | 0.0029 | 0.0050 | 0.0090 | 0.0132 | 0.0196 | 0.0260 | 80% |

Where a shell is narrow, a measurement sees its thermal σ² and the static variance of its lengths added together. By kind, and split at any gap of over 0.2 Å, these are:

| Pair | Contacts in the primitive cell | Mean length (Å) | Static variance (Å²) | Thermal σ² at 20 K (Å²) | At 300 K | Range of lengths (Å) | Range of σ² at 300 K |
| --- | --- | --- | --- | --- | --- | --- | --- |
| Na–I | 4 | 2.979 | 0.0000 | 0.0053 | 0.0151 | 2.972 to 2.987 | 0.0144 to 0.0158 |
| Cu–I | 24 | 2.625 | 0.0003 | 0.0032 | 0.0117 | 2.603 to 2.654 | 0.0099 to 0.0142 |
| Zn–I | 24 | 2.615 | 0.0000 | 0.0023 | 0.0060 | 2.604 to 2.626 | 0.0057 to 0.0063 |
| Ag–I | 20 | 2.819 | 0.0001 | 0.0028 | 0.0122 | 2.810 to 2.834 | 0.0114 to 0.0132 |

#### Pair distribution

Every pair within 13.5 Å adds a Gaussian of variance σ² at its distance. With ρᵢⱼ(r) the pairs of two elements per Å and per atom, each counted from both of its atoms, ρ the atoms per Å³ and w an element's weight, G(r) = Σ wᵢ·wⱼ·ρᵢⱼ(r)/(⟨w⟩²·r) − 4πr·ρ. Here ρ = 1/32.744. For X-rays w is taken as the atomic number, and for neutrons it is the natural element's scattering length in pymatgen's table. At 300 K, in 1/Å²:

| r (Å) | X-rays | neutrons |
| --- | --- | --- |
| 1.20 | −0.46 | −0.46 |
| 1.30 | −0.50 | −0.50 |
| 1.40 | −0.54 | −0.54 |
| 1.50 | −0.58 | −0.58 |
| 1.60 | −0.61 | −0.61 |
| 1.70 | −0.65 | −0.65 |
| 1.80 | −0.69 | −0.69 |
| 1.90 | −0.73 | −0.73 |
| 2.00 | −0.77 | −0.77 |
| 2.10 | −0.81 | −0.81 |
| 2.20 | −0.84 | −0.84 |
| 2.30 | −0.87 | −0.86 |
| 2.40 | −0.72 | −0.62 |
| 2.50 | 0.38 | 0.87 |
| 2.60 | 2.24 | 3.18 |
| 2.70 | 1.75 | 2.24 |
| 2.80 | 0.88 | 0.74 |
| 2.90 | 0.12 | −0.07 |
| 3.00 | −0.71 | −0.74 |
| 3.10 | −1.10 | −1.08 |
| 3.20 | −1.21 | −1.20 |
| 3.30 | −1.26 | −1.26 |
| 3.40 | −1.30 | −1.30 |
| 3.50 | −1.33 | −1.33 |
| 3.60 | −1.33 | −1.34 |
| 3.70 | −1.25 | −1.28 |
| 3.80 | −0.98 | −1.08 |
| 3.90 | −0.41 | −0.62 |
| 4.00 | 0.56 | 0.20 |
| 4.10 | 1.81 | 1.31 |
| 4.20 | 2.87 | 2.32 |
| 4.30 | 3.10 | 2.66 |
| 4.40 | 2.44 | 2.19 |
| 4.50 | 1.51 | 1.35 |
| 4.60 | 0.83 | 0.66 |
| 4.70 | 0.46 | 0.31 |
| 4.80 | 0.33 | 0.28 |
| 4.90 | 0.35 | 0.44 |
| 5.00 | 0.35 | 0.56 |
| 5.10 | 0.18 | 0.46 |
| 5.20 | −0.20 | 0.08 |
| 5.30 | −0.71 | −0.48 |
| 5.40 | −1.19 | −1.04 |
| 5.50 | −1.53 | −1.46 |
| 5.60 | −1.65 | −1.63 |
| 5.70 | −1.53 | −1.54 |
| 5.80 | −1.18 | −1.19 |
| 5.90 | −0.63 | −0.63 |
| 6.00 | −0.02 | 0.00 |
| 6.10 | 0.45 | 0.49 |
| 6.20 | 0.64 | 0.71 |
| 6.30 | 0.55 | 0.67 |
| 6.40 | 0.33 | 0.49 |
| 6.50 | 0.09 | 0.29 |
| 6.60 | −0.18 | 0.05 |
| 6.70 | −0.50 | −0.27 |
| 6.80 | −0.82 | −0.63 |
| 6.90 | −0.99 | −0.88 |
| 7.00 | −0.94 | −0.91 |
| 7.10 | −0.66 | −0.70 |
| 7.20 | −0.20 | −0.27 |
| 7.30 | 0.37 | 0.28 |
| 7.40 | 0.91 | 0.78 |
| 7.50 | 1.22 | 1.03 |
| 7.60 | 1.15 | 0.93 |
| 7.70 | 0.77 | 0.59 |
| 7.80 | 0.35 | 0.24 |
| 7.90 | 0.11 | 0.06 |
| 8.00 | 0.09 | 0.07 |

#### Kinetic energies and isotopes

An atom's kinetic energy K is half of its share of every mode's energy, and its mean force constant is its mass times its mean square angular frequency. K exceeds the classical 3kT/2 by an amount that, when hot, goes as the force constant over the mass, so among one element's sites the stiffest draws the heavy isotopes most. Modes too soft to count elsewhere are given their classical energy here. For a nominal isotope one unit heavier than the element's mean mass m, whether or not it has one, ln β = (K/kT − 3/2)/(m + 1), to first order in the mass. For the first site below at 300 K that is (40.726/25.852 − 1.5)/(22.99 + 1) = 3.14×10⁻³. Between two phases at equilibrium the difference of their 1000 ln β is the vibrational part of the fractionation, per thousand. In the heaviest elements the nucleus's size matters more.

| Element | Atoms | Nearest neighbour (Å) | K at 20 K (meV) | K at 300 K | K at 600 K | Force constant (N/m) | 1000 ln β at 300 K | At 600 K |
| --- | --- | --- | --- | --- | --- | --- | --- | --- |
| Na | 1 | 2.972 | 14.538 | 40.726 | 78.538 | 36 | 3.14 | 0.79 |
| Cu | 1 | 2.608 | 9.327 | 39.642 | 77.990 | 44 | 0.52 | 0.13 |
| Cu | 1 | 2.605 | 9.350 | 39.646 | 77.992 | 44 | 0.52 | 0.13 |
| Cu | 1 | 2.610 | 9.327 | 39.637 | 77.988 | 44 | 0.52 | 0.13 |
| Cu | 1 | 2.612 | 9.384 | 39.651 | 77.995 | 44 | 0.52 | 0.13 |
| Cu | 1 | 2.603 | 9.333 | 39.642 | 77.990 | 44 | 0.52 | 0.13 |
| Cu | 1 | 2.608 | 9.402 | 39.653 | 77.995 | 44 | 0.52 | 0.13 |
| Zn | 1 | 2.610 | 13.260 | 40.519 | 78.434 | 91 | 1.01 | 0.26 |
| Zn | 1 | 2.607 | 13.355 | 40.544 | 78.447 | 93 | 1.03 | 0.26 |
| Zn | 1 | 2.604 | 13.219 | 40.509 | 78.429 | 91 | 1.01 | 0.25 |
| Zn | 1 | 2.609 | 13.339 | 40.542 | 78.446 | 93 | 1.03 | 0.26 |
| Zn | 1 | 2.611 | 13.188 | 40.497 | 78.423 | 90 | 1.00 | 0.25 |
| Zn | 1 | 2.607 | 13.343 | 40.545 | 78.447 | 93 | 1.03 | 0.26 |
| Ag | 1 | 2.811 | 7.008 | 39.278 | 77.807 | 43 | 0.18 | 0.04 |
| Ag | 1 | 2.810 | 6.958 | 39.270 | 77.803 | 42 | 0.17 | 0.04 |
| Ag | 1 | 2.812 | 6.915 | 39.262 | 77.799 | 42 | 0.17 | 0.04 |
| Ag | 1 | 2.810 | 7.003 | 39.276 | 77.806 | 43 | 0.18 | 0.04 |
| Ag | 1 | 2.813 | 6.929 | 39.265 | 77.800 | 42 | 0.17 | 0.04 |
| I | 1 | 2.619 | 8.287 | 39.483 | 77.910 | 71 | 0.21 | 0.05 |
| I | 1 | 2.623 | 8.232 | 39.483 | 77.910 | 71 | 0.21 | 0.05 |
| I | 1 | 2.605 | 7.882 | 39.464 | 77.901 | 70 | 0.21 | 0.05 |
| I | 1 | 2.622 | 8.344 | 39.499 | 77.918 | 73 | 0.22 | 0.05 |
| I | 1 | 2.612 | 8.364 | 39.503 | 77.920 | 73 | 0.22 | 0.06 |
| I | 1 | 2.614 | 8.371 | 39.509 | 77.923 | 74 | 0.22 | 0.06 |
| I | 1 | 2.610 | 8.437 | 39.520 | 77.929 | 75 | 0.22 | 0.06 |
| I | 1 | 2.612 | 8.447 | 39.522 | 77.930 | 75 | 0.22 | 0.06 |
| I | 1 | 2.621 | 8.257 | 39.478 | 77.908 | 71 | 0.21 | 0.05 |
| I | 1 | 2.604 | 7.797 | 39.451 | 77.895 | 68 | 0.20 | 0.05 |
| I | 1 | 2.612 | 8.390 | 39.510 | 77.924 | 74 | 0.22 | 0.06 |
| I | 1 | 2.619 | 8.327 | 39.497 | 77.917 | 73 | 0.22 | 0.05 |
| I | 1 | 2.610 | 7.813 | 39.445 | 77.892 | 68 | 0.20 | 0.05 |
| I | 1 | 2.608 | 8.395 | 39.517 | 77.928 | 75 | 0.22 | 0.06 |
| I | 1 | 2.603 | 8.387 | 39.513 | 77.925 | 74 | 0.22 | 0.06 |
| I | 1 | 2.609 | 8.481 | 39.532 | 77.935 | 76 | 0.23 | 0.06 |
| I | 1 | 2.615 | 8.297 | 39.487 | 77.912 | 72 | 0.21 | 0.05 |
| I | 1 | 2.611 | 8.384 | 39.512 | 77.925 | 74 | 0.22 | 0.06 |
| I | 1 | 2.608 | 8.410 | 39.514 | 77.926 | 75 | 0.22 | 0.06 |
| I | 1 | 2.615 | 8.379 | 39.510 | 77.924 | 74 | 0.22 | 0.06 |
| I | 1 | 2.608 | 8.397 | 39.511 | 77.924 | 74 | 0.22 | 0.06 |
| I | 1 | 2.607 | 8.437 | 39.523 | 77.931 | 76 | 0.23 | 0.06 |
| I | 1 | 2.608 | 8.380 | 39.507 | 77.923 | 74 | 0.22 | 0.06 |
| I | 1 | 2.607 | 7.897 | 39.466 | 77.902 | 70 | 0.21 | 0.05 |

### Ordering F1-1151

The phonons are the learned potential's, from a supercell of 210 atoms and a mesh of 8×8×6 wave vectors. Distances are those of its static structure, with no thermal expansion.

#### Near contacts

Each row is a set of contacts that symmetry makes equal, in the first shell of its two elements. Two elements are listed if their shortest distance is within 1.25 times the larger of their nearest-neighbour distances. A shell ends at the widest gap in their distances that begins within 1.35 times the shortest. σ² is in Å². The last column is the share of the two atoms' separate motion at 300 K that their moving together removes.

| Pair | Length (Å) | In the primitive cell | σ² at 20 K | σ² at 100 K | σ² at 200 K | σ² at 300 K | σ² at 450 K | σ² at 600 K | Correlation |
| --- | --- | --- | --- | --- | --- | --- | --- | --- | --- |
| Na–I | 2.964 | 1 | 0.0051 | 0.0064 | 0.0100 | 0.0142 | 0.0207 | 0.0273 | 85% |
| Na–I | 2.970 | 1 | 0.0051 | 0.0065 | 0.0103 | 0.0146 | 0.0214 | 0.0282 | 83% |
| Na–I | 2.977 | 1 | 0.0052 | 0.0067 | 0.0106 | 0.0151 | 0.0221 | 0.0292 | 83% |
| Na–I | 2.982 | 1 | 0.0054 | 0.0068 | 0.0109 | 0.0155 | 0.0227 | 0.0300 | 84% |
| Cu–I | 2.612 | 1 | 0.0030 | 0.0043 | 0.0072 | 0.0105 | 0.0154 | 0.0204 | 81% |
| Cu–I | 2.613 | 1 | 0.0031 | 0.0044 | 0.0075 | 0.0109 | 0.0160 | 0.0212 | 81% |
| Cu–I | 2.613 | 1 | 0.0030 | 0.0043 | 0.0073 | 0.0106 | 0.0157 | 0.0208 | 81% |
| Cu–I | 2.613 | 1 | 0.0030 | 0.0043 | 0.0073 | 0.0105 | 0.0155 | 0.0206 | 81% |
| Cu–I | 2.615 | 1 | 0.0031 | 0.0044 | 0.0076 | 0.0110 | 0.0162 | 0.0214 | 78% |
| Cu–I | 2.616 | 1 | 0.0030 | 0.0043 | 0.0073 | 0.0105 | 0.0155 | 0.0206 | 82% |
| Cu–I | 2.621 | 1 | 0.0031 | 0.0045 | 0.0076 | 0.0110 | 0.0162 | 0.0215 | 81% |
| Cu–I | 2.621 | 1 | 0.0031 | 0.0045 | 0.0076 | 0.0111 | 0.0163 | 0.0216 | 79% |
| Cu–I | 2.622 | 1 | 0.0031 | 0.0045 | 0.0076 | 0.0110 | 0.0163 | 0.0216 | 79% |
| Cu–I | 2.622 | 1 | 0.0032 | 0.0046 | 0.0079 | 0.0114 | 0.0169 | 0.0224 | 80% |
| Cu–I | 2.625 | 1 | 0.0032 | 0.0046 | 0.0078 | 0.0113 | 0.0167 | 0.0222 | 81% |
| Cu–I | 2.625 | 1 | 0.0032 | 0.0045 | 0.0077 | 0.0112 | 0.0166 | 0.0220 | 80% |
| Cu–I | 2.626 | 1 | 0.0032 | 0.0047 | 0.0081 | 0.0117 | 0.0173 | 0.0229 | 80% |
| Cu–I | 2.626 | 1 | 0.0032 | 0.0046 | 0.0080 | 0.0116 | 0.0171 | 0.0226 | 79% |
| Cu–I | 2.627 | 1 | 0.0032 | 0.0047 | 0.0081 | 0.0118 | 0.0175 | 0.0232 | 79% |
| Cu–I | 2.628 | 1 | 0.0032 | 0.0047 | 0.0081 | 0.0118 | 0.0174 | 0.0230 | 80% |
| Cu–I | 2.629 | 1 | 0.0032 | 0.0046 | 0.0080 | 0.0115 | 0.0170 | 0.0226 | 80% |
| Cu–I | 2.629 | 1 | 0.0032 | 0.0047 | 0.0081 | 0.0118 | 0.0174 | 0.0231 | 79% |
| Cu–I | 2.630 | 1 | 0.0033 | 0.0048 | 0.0083 | 0.0121 | 0.0179 | 0.0237 | 79% |
| Cu–I | 2.633 | 1 | 0.0033 | 0.0049 | 0.0085 | 0.0124 | 0.0183 | 0.0242 | 81% |
| Cu–I | 2.634 | 1 | 0.0032 | 0.0048 | 0.0083 | 0.0120 | 0.0177 | 0.0235 | 79% |
| Cu–I | 2.637 | 1 | 0.0033 | 0.0049 | 0.0085 | 0.0124 | 0.0183 | 0.0243 | 78% |
| Cu–I | 2.638 | 1 | 0.0033 | 0.0050 | 0.0087 | 0.0126 | 0.0186 | 0.0247 | 76% |
| Cu–I | 2.639 | 1 | 0.0033 | 0.0050 | 0.0087 | 0.0127 | 0.0188 | 0.0249 | 77% |
| Zn–I | 2.606 | 1 | 0.0022 | 0.0027 | 0.0041 | 0.0058 | 0.0084 | 0.0111 | 88% |
| Zn–I | 2.608 | 1 | 0.0022 | 0.0027 | 0.0042 | 0.0059 | 0.0086 | 0.0113 | 90% |
| Zn–I | 2.609 | 1 | 0.0022 | 0.0027 | 0.0041 | 0.0058 | 0.0085 | 0.0112 | 89% |
| Zn–I | 2.610 | 1 | 0.0022 | 0.0027 | 0.0041 | 0.0058 | 0.0085 | 0.0112 | 88% |
| Zn–I | 2.612 | 1 | 0.0023 | 0.0027 | 0.0043 | 0.0060 | 0.0087 | 0.0115 | 89% |
| Zn–I | 2.612 | 1 | 0.0022 | 0.0027 | 0.0042 | 0.0059 | 0.0086 | 0.0114 | 87% |
| Zn–I | 2.614 | 1 | 0.0023 | 0.0027 | 0.0042 | 0.0060 | 0.0087 | 0.0115 | 88% |
| Zn–I | 2.614 | 1 | 0.0023 | 0.0027 | 0.0043 | 0.0060 | 0.0088 | 0.0115 | 89% |
| Zn–I | 2.614 | 1 | 0.0023 | 0.0027 | 0.0043 | 0.0060 | 0.0088 | 0.0115 | 88% |
| Zn–I | 2.615 | 1 | 0.0023 | 0.0028 | 0.0043 | 0.0060 | 0.0088 | 0.0116 | 88% |
| Zn–I | 2.615 | 1 | 0.0023 | 0.0028 | 0.0043 | 0.0060 | 0.0088 | 0.0116 | 88% |
| Zn–I | 2.616 | 1 | 0.0023 | 0.0027 | 0.0043 | 0.0060 | 0.0088 | 0.0115 | 86% |
| Zn–I | 2.617 | 1 | 0.0023 | 0.0028 | 0.0043 | 0.0061 | 0.0089 | 0.0117 | 88% |
| Zn–I | 2.618 | 1 | 0.0023 | 0.0028 | 0.0043 | 0.0061 | 0.0088 | 0.0117 | 87% |
| Zn–I | 2.619 | 1 | 0.0023 | 0.0028 | 0.0043 | 0.0061 | 0.0088 | 0.0117 | 86% |
| Zn–I | 2.620 | 1 | 0.0023 | 0.0028 | 0.0043 | 0.0061 | 0.0089 | 0.0118 | 87% |
| Zn–I | 2.624 | 1 | 0.0023 | 0.0028 | 0.0044 | 0.0062 | 0.0090 | 0.0119 | 86% |
| Zn–I | 2.625 | 1 | 0.0023 | 0.0028 | 0.0044 | 0.0063 | 0.0092 | 0.0121 | 86% |
| Zn–I | 2.627 | 1 | 0.0023 | 0.0029 | 0.0044 | 0.0063 | 0.0092 | 0.0121 | 86% |
| Zn–I | 2.627 | 1 | 0.0023 | 0.0029 | 0.0045 | 0.0063 | 0.0092 | 0.0122 | 86% |
| Zn–I | 2.627 | 1 | 0.0023 | 0.0029 | 0.0044 | 0.0063 | 0.0092 | 0.0121 | 87% |
| Zn–I | 2.628 | 1 | 0.0023 | 0.0029 | 0.0045 | 0.0064 | 0.0093 | 0.0122 | 85% |
| Zn–I | 2.629 | 1 | 0.0023 | 0.0029 | 0.0045 | 0.0064 | 0.0094 | 0.0124 | 87% |
| Zn–I | 2.642 | 1 | 0.0024 | 0.0030 | 0.0048 | 0.0067 | 0.0099 | 0.0130 | 84% |
| Ag–I | 2.783 | 1 | 0.0025 | 0.0040 | 0.0070 | 0.0102 | 0.0151 | 0.0200 | 83% |
| Ag–I | 2.792 | 1 | 0.0026 | 0.0042 | 0.0073 | 0.0107 | 0.0159 | 0.0211 | 81% |
| Ag–I | 2.797 | 1 | 0.0026 | 0.0043 | 0.0075 | 0.0110 | 0.0163 | 0.0217 | 85% |
| Ag–I | 2.800 | 1 | 0.0027 | 0.0044 | 0.0077 | 0.0113 | 0.0168 | 0.0223 | 85% |
| Ag–I | 2.800 | 1 | 0.0026 | 0.0044 | 0.0077 | 0.0113 | 0.0168 | 0.0223 | 83% |
| Ag–I | 2.803 | 1 | 0.0026 | 0.0043 | 0.0076 | 0.0111 | 0.0165 | 0.0219 | 82% |
| Ag–I | 2.804 | 1 | 0.0027 | 0.0044 | 0.0078 | 0.0115 | 0.0170 | 0.0226 | 84% |
| Ag–I | 2.806 | 1 | 0.0027 | 0.0045 | 0.0079 | 0.0116 | 0.0172 | 0.0229 | 82% |
| Ag–I | 2.809 | 1 | 0.0027 | 0.0044 | 0.0079 | 0.0115 | 0.0171 | 0.0227 | 84% |
| Ag–I | 2.811 | 1 | 0.0027 | 0.0044 | 0.0079 | 0.0116 | 0.0172 | 0.0228 | 82% |
| Ag–I | 2.811 | 1 | 0.0027 | 0.0045 | 0.0081 | 0.0119 | 0.0176 | 0.0234 | 84% |
| Ag–I | 2.812 | 1 | 0.0027 | 0.0045 | 0.0080 | 0.0118 | 0.0175 | 0.0232 | 82% |
| Ag–I | 2.815 | 1 | 0.0028 | 0.0047 | 0.0084 | 0.0123 | 0.0183 | 0.0243 | 82% |
| Ag–I | 2.815 | 1 | 0.0027 | 0.0046 | 0.0082 | 0.0121 | 0.0179 | 0.0238 | 82% |
| Ag–I | 2.817 | 1 | 0.0028 | 0.0048 | 0.0085 | 0.0125 | 0.0186 | 0.0247 | 82% |
| Ag–I | 2.817 | 1 | 0.0028 | 0.0047 | 0.0084 | 0.0123 | 0.0183 | 0.0243 | 81% |
| Ag–I | 2.817 | 1 | 0.0027 | 0.0046 | 0.0082 | 0.0119 | 0.0177 | 0.0235 | 82% |
| Ag–I | 2.819 | 1 | 0.0028 | 0.0048 | 0.0086 | 0.0126 | 0.0188 | 0.0250 | 82% |
| Ag–I | 2.824 | 1 | 0.0028 | 0.0047 | 0.0084 | 0.0123 | 0.0183 | 0.0242 | 82% |
| Ag–I | 2.828 | 1 | 0.0029 | 0.0050 | 0.0089 | 0.0131 | 0.0195 | 0.0259 | 84% |

Where a shell is narrow, a measurement sees its thermal σ² and the static variance of its lengths added together. By kind, and split at any gap of over 0.2 Å, these are:

| Pair | Contacts in the primitive cell | Mean length (Å) | Static variance (Å²) | Thermal σ² at 20 K (Å²) | At 300 K | Range of lengths (Å) | Range of σ² at 300 K |
| --- | --- | --- | --- | --- | --- | --- | --- |
| Na–I | 4 | 2.973 | 0.0000 | 0.0052 | 0.0149 | 2.964 to 2.982 | 0.0142 to 0.0155 |
| Cu–I | 24 | 2.625 | 0.0001 | 0.0032 | 0.0115 | 2.612 to 2.639 | 0.0105 to 0.0127 |
| Zn–I | 24 | 2.619 | 0.0001 | 0.0023 | 0.0061 | 2.606 to 2.642 | 0.0058 to 0.0067 |
| Ag–I | 20 | 2.809 | 0.0001 | 0.0027 | 0.0117 | 2.783 to 2.828 | 0.0102 to 0.0131 |

#### Pair distribution

Every pair within 13.5 Å adds a Gaussian of variance σ² at its distance. With ρᵢⱼ(r) the pairs of two elements per Å and per atom, each counted from both of its atoms, ρ the atoms per Å³ and w an element's weight, G(r) = Σ wᵢ·wⱼ·ρᵢⱼ(r)/(⟨w⟩²·r) − 4πr·ρ. Here ρ = 1/32.888. For X-rays w is taken as the atomic number, and for neutrons it is the natural element's scattering length in pymatgen's table. At 300 K, in 1/Å²:

| r (Å) | X-rays | neutrons |
| --- | --- | --- |
| 1.20 | −0.46 | −0.46 |
| 1.30 | −0.50 | −0.50 |
| 1.40 | −0.53 | −0.53 |
| 1.50 | −0.57 | −0.57 |
| 1.60 | −0.61 | −0.61 |
| 1.70 | −0.65 | −0.65 |
| 1.80 | −0.69 | −0.69 |
| 1.90 | −0.73 | −0.73 |
| 2.00 | −0.76 | −0.76 |
| 2.10 | −0.80 | −0.80 |
| 2.20 | −0.84 | −0.84 |
| 2.30 | −0.86 | −0.86 |
| 2.40 | −0.72 | −0.63 |
| 2.50 | 0.34 | 0.83 |
| 2.60 | 2.24 | 3.18 |
| 2.70 | 1.91 | 2.40 |
| 2.80 | 0.94 | 0.80 |
| 2.90 | 0.05 | −0.12 |
| 3.00 | −0.77 | −0.79 |
| 3.10 | −1.11 | −1.08 |
| 3.20 | −1.21 | −1.20 |
| 3.30 | −1.26 | −1.26 |
| 3.40 | −1.30 | −1.30 |
| 3.50 | −1.32 | −1.33 |
| 3.60 | −1.32 | −1.34 |
| 3.70 | −1.25 | −1.29 |
| 3.80 | −1.02 | −1.11 |
| 3.90 | −0.51 | −0.68 |
| 4.00 | 0.44 | 0.15 |
| 4.10 | 1.73 | 1.30 |
| 4.20 | 2.84 | 2.34 |
| 4.30 | 3.15 | 2.70 |
| 4.40 | 2.58 | 2.27 |
| 4.50 | 1.65 | 1.44 |
| 4.60 | 0.87 | 0.71 |
| 4.70 | 0.43 | 0.32 |
| 4.80 | 0.27 | 0.26 |
| 4.90 | 0.26 | 0.38 |
| 5.00 | 0.26 | 0.49 |
| 5.10 | 0.13 | 0.39 |
| 5.20 | −0.19 | 0.05 |
| 5.30 | −0.65 | −0.45 |
| 5.40 | −1.10 | −0.98 |
| 5.50 | −1.43 | −1.37 |
| 5.60 | −1.57 | −1.54 |
| 5.70 | −1.47 | −1.46 |
| 5.80 | −1.15 | −1.13 |
| 5.90 | −0.65 | −0.60 |
| 6.00 | −0.09 | −0.01 |
| 6.10 | 0.34 | 0.46 |
| 6.20 | 0.51 | 0.67 |
| 6.30 | 0.44 | 0.63 |
| 6.40 | 0.27 | 0.50 |
| 6.50 | 0.10 | 0.34 |
| 6.60 | −0.10 | 0.13 |
| 6.70 | −0.38 | −0.20 |
| 6.80 | −0.70 | −0.58 |
| 6.90 | −0.92 | −0.87 |
| 7.00 | −0.94 | −0.96 |
| 7.10 | −0.68 | −0.78 |
| 7.20 | −0.18 | −0.36 |
| 7.30 | 0.41 | 0.17 |
| 7.40 | 0.91 | 0.61 |
| 7.50 | 1.13 | 0.81 |
| 7.60 | 1.02 | 0.72 |
| 7.70 | 0.70 | 0.46 |
| 7.80 | 0.35 | 0.19 |
| 7.90 | 0.14 | 0.04 |
| 8.00 | 0.11 | 0.04 |

#### Kinetic energies and isotopes

An atom's kinetic energy K is half of its share of every mode's energy, and its mean force constant is its mass times its mean square angular frequency. K exceeds the classical 3kT/2 by an amount that, when hot, goes as the force constant over the mass, so among one element's sites the stiffest draws the heavy isotopes most. Modes too soft to count elsewhere are given their classical energy here. For a nominal isotope one unit heavier than the element's mean mass m, whether or not it has one, ln β = (K/kT − 3/2)/(m + 1), to first order in the mass. For the first site below at 300 K that is (40.774/25.852 − 1.5)/(22.99 + 1) = 3.22×10⁻³. Between two phases at equilibrium the difference of their 1000 ln β is the vibrational part of the fractionation, per thousand. In the heaviest elements the nucleus's size matters more.

| Element | Atoms | Nearest neighbour (Å) | K at 20 K (meV) | K at 300 K | K at 600 K | Force constant (N/m) | 1000 ln β at 300 K | At 600 K |
| --- | --- | --- | --- | --- | --- | --- | --- | --- |
| Na | 1 | 2.964 | 14.709 | 40.774 | 78.563 | 37 | 3.22 | 0.81 |
| Cu | 1 | 2.621 | 9.336 | 39.631 | 77.984 | 43 | 0.51 | 0.13 |
| Cu | 1 | 2.622 | 9.289 | 39.622 | 77.980 | 43 | 0.51 | 0.13 |
| Cu | 1 | 2.612 | 9.709 | 39.707 | 78.023 | 47 | 0.56 | 0.14 |
| Cu | 1 | 2.616 | 9.379 | 39.643 | 77.990 | 44 | 0.52 | 0.13 |
| Cu | 1 | 2.613 | 9.512 | 39.666 | 78.002 | 45 | 0.53 | 0.13 |
| Cu | 1 | 2.622 | 9.295 | 39.624 | 77.981 | 43 | 0.51 | 0.13 |
| Zn | 1 | 2.608 | 13.168 | 40.499 | 78.425 | 90 | 1.00 | 0.25 |
| Zn | 1 | 2.609 | 13.135 | 40.487 | 78.418 | 90 | 1.00 | 0.25 |
| Zn | 1 | 2.606 | 13.070 | 40.469 | 78.409 | 89 | 0.99 | 0.25 |
| Zn | 1 | 2.612 | 13.258 | 40.526 | 78.438 | 92 | 1.02 | 0.26 |
| Zn | 1 | 2.610 | 13.143 | 40.491 | 78.420 | 90 | 1.00 | 0.25 |
| Zn | 1 | 2.614 | 13.164 | 40.496 | 78.423 | 90 | 1.00 | 0.25 |
| Ag | 1 | 2.797 | 7.033 | 39.289 | 77.812 | 44 | 0.18 | 0.05 |
| Ag | 1 | 2.783 | 7.252 | 39.323 | 77.830 | 47 | 0.19 | 0.05 |
| Ag | 1 | 2.809 | 7.005 | 39.279 | 77.808 | 43 | 0.18 | 0.04 |
| Ag | 1 | 2.800 | 7.136 | 39.301 | 77.818 | 45 | 0.19 | 0.05 |
| Ag | 1 | 2.792 | 7.063 | 39.291 | 77.813 | 44 | 0.18 | 0.05 |
| I | 1 | 2.627 | 8.299 | 39.483 | 77.910 | 71 | 0.21 | 0.05 |
| I | 1 | 2.629 | 8.238 | 39.484 | 77.911 | 71 | 0.21 | 0.05 |
| I | 1 | 2.609 | 7.754 | 39.439 | 77.888 | 67 | 0.20 | 0.05 |
| I | 1 | 2.628 | 8.250 | 39.488 | 77.913 | 72 | 0.21 | 0.05 |
| I | 1 | 2.613 | 8.515 | 39.537 | 77.938 | 77 | 0.23 | 0.06 |
| I | 1 | 2.613 | 8.448 | 39.524 | 77.931 | 76 | 0.23 | 0.06 |
| I | 1 | 2.615 | 8.460 | 39.525 | 77.931 | 76 | 0.23 | 0.06 |
| I | 1 | 2.612 | 8.479 | 39.528 | 77.933 | 76 | 0.23 | 0.06 |
| I | 1 | 2.626 | 8.404 | 39.507 | 77.922 | 74 | 0.22 | 0.06 |
| I | 1 | 2.608 | 7.587 | 39.410 | 77.874 | 64 | 0.19 | 0.05 |
| I | 1 | 2.612 | 8.301 | 39.494 | 77.916 | 73 | 0.22 | 0.05 |
| I | 1 | 2.612 | 8.260 | 39.483 | 77.911 | 71 | 0.21 | 0.05 |
| I | 1 | 2.618 | 7.815 | 39.443 | 77.890 | 67 | 0.20 | 0.05 |
| I | 1 | 2.615 | 8.333 | 39.509 | 77.923 | 74 | 0.22 | 0.06 |
| I | 1 | 2.614 | 8.501 | 39.534 | 77.936 | 77 | 0.23 | 0.06 |
| I | 1 | 2.616 | 8.477 | 39.530 | 77.934 | 76 | 0.23 | 0.06 |
| I | 1 | 2.622 | 8.401 | 39.505 | 77.922 | 74 | 0.22 | 0.06 |
| I | 1 | 2.606 | 8.330 | 39.500 | 77.919 | 73 | 0.22 | 0.05 |
| I | 1 | 2.614 | 8.326 | 39.502 | 77.920 | 73 | 0.22 | 0.06 |
| I | 1 | 2.619 | 8.511 | 39.538 | 77.938 | 77 | 0.23 | 0.06 |
| I | 1 | 2.624 | 8.456 | 39.516 | 77.927 | 75 | 0.22 | 0.06 |
| I | 1 | 2.613 | 8.532 | 39.537 | 77.937 | 77 | 0.23 | 0.06 |
| I | 1 | 2.615 | 8.276 | 39.494 | 77.916 | 73 | 0.22 | 0.05 |
| I | 1 | 2.610 | 7.830 | 39.456 | 77.897 | 69 | 0.21 | 0.05 |

### Limits

As a test, six supercells were drawn from the harmonic phonons' own distribution of displacements, with zero-point motion. This is the rms force that the harmonic constants miss in them, as a share of the whole, at the first of 100, 300 and 600 K where it passes 40%. A large share need not shift an element's mean frequency much.

| T (K) | All atoms of ordering F1-45 | Zn | Cu | Ag | Na | I |
| --- | --- | --- | --- | --- | --- | --- |
| 300 | 37% | 28% | 52% | 45% | 41% | 34% |
| 600 | 46% | 42% | 57% | 56% | 45% | 43% |

| T (K) | All atoms of ordering F1-218 | Na | Ag | Cu | Zn | I |
| --- | --- | --- | --- | --- | --- | --- |
| 300 | 37% | 52% | 45% | 49% | 31% | 34% |
| 600 | 49% | 55% | 62% | 60% | 40% | 46% |

| T (K) | All atoms of ordering F1-615 | Zn | Ag | Cu | Na | I |
| --- | --- | --- | --- | --- | --- | --- |
| 300 | 37% | 33% | 46% | 51% | 40% | 34% |
| 600 | 50% | 40% | 58% | 63% | 42% | 46% |

| T (K) | All atoms of ordering F1-1 | Na | Cu | Zn | Ag | I |
| --- | --- | --- | --- | --- | --- | --- |
| 300 | 38% | 40% | 50% | 31% | 47% | 35% |
| 600 | 50% | 44% | 63% | 40% | 64% | 46% |

| T (K) | All atoms of ordering F1-1151 | Cu | Zn | Ag | Na | I |
| --- | --- | --- | --- | --- | --- | --- |
| 300 | 37% | 50% | 29% | 46% | 40% | 34% |
| 600 | 48% | 59% | 39% | 57% | 45% | 45% |

The motion is harmonic, so the peaks are symmetric. These values have no error bar of their own. In ordering F1-45 46% of the rms force at 600 K isn't harmonic, so its values at that temperature and above are rough. For Cu in ordering F1-45 52% of the rms force isn't harmonic at 300 K, so that element's motion is rough from there. In ordering F1-218 49% of the rms force at 600 K isn't harmonic, so its values at that temperature and above are rough. For Na in ordering F1-218 52% of the rms force isn't harmonic at 300 K, so that element's motion is rough from there. In ordering F1-615 50% of the rms force at 600 K isn't harmonic, so its values at that temperature and above are rough. For Cu in ordering F1-615 51% of the rms force isn't harmonic at 300 K, so that element's motion is rough from there. In ordering F1-1 50% of the rms force at 600 K isn't harmonic, so its values at that temperature and above are rough. For Cu in ordering F1-1 50% of the rms force isn't harmonic at 300 K, so that element's motion is rough from there. In ordering F1-1151 48% of the rms force at 600 K isn't harmonic, so its values at that temperature and above are rough. For Cu in ordering F1-1151 50% of the rms force isn't harmonic at 300 K, so that element's motion is rough from there. No separate long-range electric term is added to the phonons, so the splitting of longitudinal from transverse optical modes is missing at Γ and rough near it.

## Optical properties of NaZn6Cu6Ag5I24 in polymorph F1

Values are weighted means over 3 orderings of this polymorph, ordering F1-45 (P1) (31%), ordering F1-218 (P1) (26%) and ordering F1-615 (P1) (17%), which together stand for 74% of its weight at 300 K. Each one's share includes the orderings that it stands for, which have no DFT of their own.

### Ordering F1-45 (P1)

#### Set-up

The cell has 42 atoms, and these vectors in Å, which fix the axes x, y and z and all fractional coordinates: a₁ = (10.3232, 0.0384, -0.0215); a₂ = (4.9254, 10.1103, 0.0264); a₃ = (0.5443, 2.2167, 13.2850). The ground state is that of r²SCAN+rVV10 in VASP, at 600 eV on a 2×2×2 mesh, with 408 valence electrons.

```
       N       E                     dE             d eps       ncg     rms          rms(c)
DAV:   1    -0.815077644854E+03   -0.81508E+03   -0.12257E+01  6952   0.308E+01    0.754E+00
DAV:   2    -0.814821851507E+03    0.25579E+00   -0.35424E+00  6968   0.235E+01    0.402E+00
DAV:   3    -0.814758193123E+03    0.63658E-01   -0.66828E-01  6736   0.781E+00    0.158E+00
DAV:   4    -0.814776705250E+03   -0.18512E-01   -0.30993E-01  6864   0.247E+00    0.149E+00
DAV:   5    -0.814771585111E+03    0.51201E-02   -0.24123E-02  5712   0.138E+00    0.920E-01
DAV:   6    -0.814770660571E+03    0.92454E-03   -0.17850E-02  6368   0.789E-01    0.260E-01
DAV:   7    -0.814770622207E+03    0.38363E-04   -0.33254E-03  6680   0.501E-01    0.202E-01
DAV:   8    -0.814770657053E+03   -0.34846E-04   -0.10484E-03  7104   0.151E-01    0.167E-01
DAV:   9    -0.814770634822E+03    0.22231E-04   -0.88233E-05  4224   0.894E-02    0.125E-01
DAV:  10    -0.814770523624E+03    0.11120E-03   -0.38997E-04  6464   0.166E-01    0.684E-02
DAV:  11    -0.814770520384E+03    0.32400E-05   -0.97459E-05  4936   0.457E-02
   1 F= -.81477052E+03 E0= -.81477052E+03  d E =-.103464E-53
```

Its density was then held while many empty bands were found on other meshes. ε₂ is the sum of the squared dipoles of all the vertical transitions at each energy, broadened by Gaussians of 0.1 eV, since tetrahedra need too much memory in so large a cell. This treats electrons and holes as independent, so it has no excitons, no local fields and no transitions that need a phonon. These are the optical run's main settings.

```
ENCUT = 600
NBANDS = 584
ISMEAR = 0
SIGMA = 0.1
METAGGA = R2SCAN
LUSE_VDW = True
BPARAM = 11.95
CPARAM = 0.0093
ICHARG = 11
LOPTICS = True
OMEGAMAX = 120
NEDOS = 12001
CSHIFT = 1e-06
```

#### Convergence

Both meshes are moved off Γ by half a step, along each axis that has more than one point. A point that lies right on a light band's edge gives that edge too much weight, and here the edge is at Γ.

On the 2×2×1 mesh VASP's real part begins with the static tensor:

```
  frequency dependent      REAL DIELECTRIC FUNCTION (independent particle, no local field effects) density-density
     E(ev)        X           Y           Z
    0.000000    4.947423    4.925803    5.013274
```

On the 3×3×2 mesh VASP's real part begins with the static tensor:

```
  frequency dependent      REAL DIELECTRIC FUNCTION (independent particle, no local field effects) density-density
     E(ev)        X           Y           Z
    0.000000    4.976673    4.914566    4.954217
```

| Mesh | Distinct points | Bands | Complete to (eV) | Least direct gap (eV) | ε₁(0) along x | Along y | Along z | Mean |
| --- | --- | --- | --- | --- | --- | --- | --- | --- |
| 2×2×1 | 2 | 592 | 23.19 | 2.637 | 4.947 | 4.925 | 5.012 | 4.961 |
| 3×3×2 | 9 | 592 | 23.07 | 2.556 | 4.976 | 4.914 | 4.954 | 4.948 |

A run is complete up to its top band's lowest level, measured from the valence top. VASP rounds the number of bands up to suit its processors, so two meshes can have unlike numbers. The finer mesh is the one used from here on. As a check, the static limit was also summed directly from the dipoles at the mesh's points, as ε = 1 + (8π e²/V) Σ w r²/ΔE, where r² is the squared dipole as a mean over x, y and z, with e² = 14.400 eV Å, V = 1383.33 Å³ and w each point's weight with its spins. That gives 4.948, against 4.948 from VASP. Up to 21 eV, where both runs are complete, this sum is 4.932 on the coarser mesh and 4.919 on the finer. The table shows how this sum and the oscillator strengths build up with the transitions' energy.

| Up to (eV) | ε₁(0) so far | Electrons' worth of strength |
| --- | --- | --- |
| 3 | 1.103 | 0.77 |
| 4 | 1.436 | 5.00 |
| 5 | 1.964 | 15.82 |
| 6 | 2.605 | 35.26 |
| 7 | 3.281 | 64.02 |
| 8 | 3.863 | 96.69 |
| 9 | 4.226 | 122.80 |
| 10 | 4.449 | 142.74 |
| 12 | 4.677 | 169.68 |
| 14 | 4.780 | 186.92 |
| 16 | 4.842 | 200.88 |
| 18 | 4.883 | 212.72 |
| 20 | 4.909 | 222.05 |
| 22 | 4.927 | 229.79 |
| 24 | 4.938 | 235.86 |
| 26 | 4.944 | 239.37 |
| 28 | 4.946 | 240.70 |
| 30 | 4.946 | 241.35 |
| all | 4.948 | 245.31 |

A complete set of bands would give about the cell's 408 electrons, so 163 are missing, all in transitions above 23.07 eV. One electron's strength at the energy ΔE adds (4π e² ħ²/mV)/ΔE² = 1.00 eV²/ΔE² to the static permittivity. So the permittivity here is too low, by at most 163 × 1.00/23.07² = 0.30, and by less as far as those transitions lie higher.

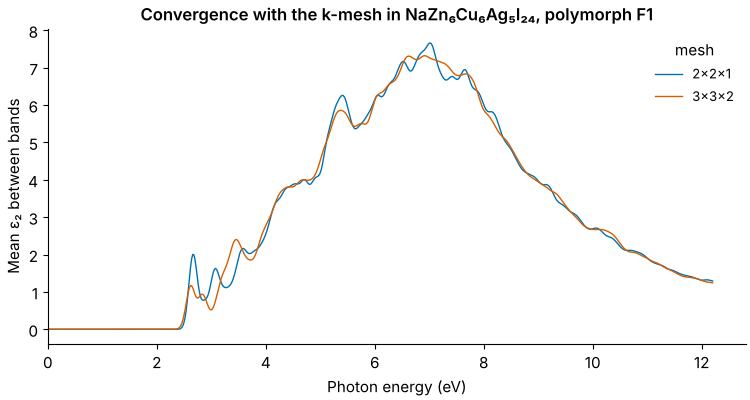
Ordering F1-45 (P1). The mean ε₂ of transitions between bands on each k-mesh, as calculated, with no shift and no further smoothing.

#### The gap

The band edges were sought on the finer mesh and in a further run at the held density, at Γ and at the band edges' own points. These are VASP's levels in eV round the gap, where the edges and the least direct gap lie.

```
 k-point     2 :       0.0000    0.0000    0.0000
  band No.  band energies     occupation
    203       2.7502      2.00000
    204       2.7767      2.00000
    205       4.9800      0.00000
    206       5.5738      0.00000
```

So r²SCAN+rVV10 has the valence top at Γ and the conduction bottom at Γ, and its gap is 4.9800 − 2.7767 = 2.203 eV. The least direct gap is 2.203 eV, at Γ.

A semilocal functional tends to make gaps too narrow, so the levels were calculated again in the hybrid HSE06. A gap needs fewer k-points than a spectrum does. It was run at 500 eV on a 2×2×1 mesh, with the band edges' own points added at no weight where the mesh lacks them. r²SCAN was run first with the same settings and no rVV10, to give the starting orbitals and a gap to compare with.

```
 k-point     1 :       0.0000    0.0000    0.0000
  band No.  band energies     occupation
    203       2.7686      2.00000
    204       2.7957      2.00000
    205       5.0325      0.00000
    206       5.6080      0.00000
```

Its gap is 5.0325 − 2.7957 = 2.237 eV, and its least direct gap among these few points 2.237 eV. The hybrid then took these settings and cycles.

```
ENCUT = 500
NBANDS = 232
GGA = PE
LHFCALC = True
HFSCREEN = 0.20787
PRECFOCK = Fast
```

```
       N       E                     dE             d eps       ncg     rms          rms(c)
DAV:   1    -0.978240839211E+02   -0.97824E+02   -0.54019E+00  3320   0.258E+01    0.206E+00
DAV:   2    -0.980328099095E+02   -0.20873E+00   -0.24325E+00  2816   0.740E+00    0.288E+00
DAV:   3    -0.980413345277E+02   -0.85246E-02   -0.33952E-01  3224   0.289E+00    0.221E+00
DAV:   4    -0.980326042606E+02    0.87303E-02   -0.53351E-02  3360   0.145E+00    0.170E+00
DAV:   5    -0.980309060168E+02    0.16982E-02   -0.18939E-02  2656   0.650E-01    0.131E+00
DAV:   6    -0.980296682477E+02    0.12378E-02   -0.27228E-03  1624   0.386E-01    0.894E-01
DAV:   7    -0.980289347231E+02    0.73352E-03   -0.92307E-04  1216   0.130E-01    0.660E-01
DAV:   8    -0.980285581199E+02    0.37660E-03   -0.51707E-04  1128   0.158E-01
   1 F= -.98028558E+02 E0= -.98028558E+02  d E =-.863993E-28
```

These are its levels at every point that was run.

```
 k-point     1 :       0.0000    0.0000    0.0000
  band No.  band energies     occupation
    203       2.0572      2.00000
    204       2.0753      2.00000
    205       5.1839      0.00000
    206       5.8380      0.00000
 k-point     2 :       0.5000    0.0000    0.0000
  band No.  band energies     occupation
    203       1.7903      2.00000
    204       1.8660      2.00000
    205       5.9937      0.00000
    206       6.0357      0.00000
 k-point     3 :       0.0000    0.5000    0.0000
  band No.  band energies     occupation
    203       1.8344      2.00000
    204       1.9385      2.00000
    205       5.8942      0.00000
    206       5.9101      0.00000
 k-point     4 :       0.5000    0.5000    0.0000
  band No.  band energies     occupation
    203       1.7730      2.00000
    204       1.9062      2.00000
    205       5.9625      0.00000
    206       5.9847      0.00000
```

The valence top lies at Γ and the conduction bottom at Γ, so the gap is 5.1839 − 2.0753 = 3.109 eV. Among these points the least direct gap is 3.109 eV, at Γ. At the same settings the hybrid thus changes the gap by +0.872 eV. Those settings, with no rVV10, a lower cutoff and fewer points, take the gap from r²SCAN+rVV10's 2.203 to 2.237 eV, which no error bar here covers. Against the gap of the spectrum's own bands, HSE06's lies 3.1086 − 2.2033 = 0.9053 eV higher. Moving all their empty levels up by that puts their least direct gap at 2.203 + 0.905 = 3.11 eV.

For an error bar both were run again on a 1×1×1 mesh. First r²SCAN, then HSE06:

```
 k-point     1 :       0.0000    0.0000    0.0000
  band No.  band energies     occupation
    203       2.7781      2.00000
    204       2.8069      2.00000
    205       5.0349      0.00000
    206       5.6106      0.00000
```

```
 k-point     1 :       0.0000    0.0000    0.0000
  band No.  band energies     occupation
    203       2.0532      2.00000
    204       2.0709      2.00000
    205       5.2024      0.00000
    206       5.8500      0.00000
```

Here the gaps are 5.0349 − 2.8069 = 2.228 eV and 5.2024 − 2.0709 = 3.131 eV, so the hybrid's change is +0.903 eV. HSE06's gaps on the two meshes differ by |3.1086 − 3.1315| = 0.0229 eV.

Heavy atoms' orbitals make up part of the band edges, so r²SCAN was also run with spinors and spin–orbit coupling, self-consistently on a 2×2×1 mesh with the band edges' own points added. These are the edges without the coupling, and then with it, where each level holds one electron.

```
 k-point     1 :       0.0000    0.0000    0.0000
  band No.  band energies     occupation
    203       2.7687      2.00000
    204       2.7958      2.00000
    205       5.0326      0.00000
    206       5.6080      0.00000
```

```
 k-point     1 :       0.0000    0.0000    0.0000
  band No.  band energies     occupation
    405       2.8967      1.00000
    406       2.8967      1.00000
    407       2.9406      1.00000
    408       2.9406      1.00000
    409       5.0329      0.00000
    410       5.0329      0.00000
    411       5.6087      0.00000
    412       5.6087      0.00000
```

The gap goes from 5.0326 − 2.7958 = 2.237 eV to 5.0329 − 2.9406 = 2.092 eV, a change of -0.145 eV. Added to HSE06's gap, that gives 2.96 eV. The spectrum below leaves the coupling out.

#### Which transitions are allowed

A transition's oscillator strength along an axis is f = ΔE |r|² / (ħ²/2m), with r the dipole between its two states, read from VASP's file WAVEDER. It is added up over degenerate levels, for one spin. ħ²/2m is 3.810 eV Å². Here and below, physical constants are CODATA's. V1 is the highest filled band and C1 the lowest empty one. Here a transition counts as allowed if f reaches 0.05 along some axis, as forbidden if it stays under 0.001, and as weak in between. These are the lowest at the points of the further run, among those from at most the 11 highest filled bands to at most the 7 lowest empty ones, with r²SCAN+rVV10's own energies.

At (0.167, 0.167, 0.25):

| ΔE (eV) | From | To | r² along x, y, z (Å²) | f along x | f along y | f along z | Kind |
| --- | --- | --- | --- | --- | --- | --- | --- |
| 2.556 | V1 (Cu d 60% and I p 33%) | C1 (Zn s 28%, I s 27% and I p 25%) | 0.2443, 1.3112, 0.1146 | 0.1639 | 0.8796 | 0.0769 | allowed |
| 2.622 | V2 (Cu d 60% and I p 33%) | C1 (Zn s 28%, I s 27% and I p 25%) | 1.1130, 0.1375, 0.8693 | 0.7659 | 0.0946 | 0.5982 | allowed |
| 2.675 | V3 (Cu d 67% and I p 26%) | C1 (Zn s 28%, I s 27% and I p 25%) | 0.0082, 0.1874, 0.3554 | 0.0057 | 0.1316 | 0.2496 | allowed |
| 2.744 | V4 (Cu d 67% and I p 27%) | C1 (Zn s 28%, I s 27% and I p 25%) | 0.0839, 0.0337, 0.0388 | 0.0605 | 0.0243 | 0.0279 | allowed |
| 2.803 | V5 (Cu d 70% and I p 25%) | C1 (Zn s 28%, I s 27% and I p 25%) | 0.0323, 0.0250, 0.0055 | 0.0238 | 0.0184 | 0.0040 | weak |
| 2.825 | V6 (Cu d 71% and I p 23%) | C1 (Zn s 28%, I s 27% and I p 25%) | 0.0042, 0.0037, 0.0198 | 0.0031 | 0.0027 | 0.0147 | weak |
| 2.853 | V7 (Cu d 73% and I p 22%) | C1 (Zn s 28%, I s 27% and I p 25%) | 0.0088, 0.0001, 0.0076 | 0.0066 | 0.0000 | 0.0057 | weak |
| 2.894 | V8 (Cu d 73% and I p 21%) | C1 (Zn s 28%, I s 27% and I p 25%) | 0.0079, 0.0029, 0.0141 | 0.0060 | 0.0022 | 0.0107 | weak |
| 2.908 | V9 (Cu d 75% and I p 20%) | C1 (Zn s 28%, I s 27% and I p 25%) | 0.0017, 0.0030, 0.0081 | 0.0013 | 0.0023 | 0.0062 | weak |
| 2.930 | V10 (Cu d 76% and I p 19%) | C1 (Zn s 28%, I s 27% and I p 25%) | 0.0026, 0.0011, 0.0199 | 0.0020 | 0.0009 | 0.0153 | weak |
| 2.948 | V11 (Cu d 78% and I p 17%) | C1 (Zn s 28%, I s 27% and I p 25%) | 0.0098, 0.0066, 0.0044 | 0.0076 | 0.0051 | 0.0034 | weak |
| 2.992 | V1 (Cu d 60% and I p 33%) | C2 (Zn s 46% and I p 27%) | 0.0084, 0.0395, 0.0014 | 0.0066 | 0.0310 | 0.0011 | weak |

At Γ:

| ΔE (eV) | From | To | r² along x, y, z (Å²) | f along x | f along y | f along z | Kind |
| --- | --- | --- | --- | --- | --- | --- | --- |
| 2.203 | V1 (Cu d 59% and I p 34%) | C1 (I s 35%, Zn s 29% and I p 16%) | 1.8292, 0.2155, 0.8964 | 1.0578 | 0.1246 | 0.5184 | allowed |
| 2.230 | V2 (Cu d 58% and I p 35%) | C1 (I s 35%, Zn s 29% and I p 16%) | 0.1411, 2.6269, 0.0700 | 0.0826 | 1.5374 | 0.0410 | allowed |
| 2.283 | V3 (Cu d 58% and I p 35%) | C1 (I s 35%, Zn s 29% and I p 16%) | 1.1514, 0.0286, 2.0127 | 0.6900 | 0.0172 | 1.2061 | allowed |
| 2.479 | V4 (Cu d 71% and I p 24%) | C1 (I s 35%, Zn s 29% and I p 16%) | 0.1226, 0.0192, 0.0230 | 0.0798 | 0.0125 | 0.0149 | allowed |
| 2.488 | V5 (Cu d 70% and I p 25%) | C1 (I s 35%, Zn s 29% and I p 16%) | 0.0051, 0.0475, 0.0000 | 0.0033 | 0.0310 | 0.0000 | weak |
| 2.525 | V6 (Cu d 73% and I p 22%) | C1 (I s 35%, Zn s 29% and I p 16%) | 0.0018, 0.0140, 0.0115 | 0.0012 | 0.0092 | 0.0076 | weak |
| 2.541 | V7 (Cu d 73% and I p 21%) | C1 (I s 35%, Zn s 29% and I p 16%) | 0.0056, 0.0000, 0.0084 | 0.0037 | 0.0000 | 0.0056 | weak |
| 2.578 | V8 (Cu d 72% and I p 22%) | C1 (I s 35%, Zn s 29% and I p 16%) | 0.0010, 0.0034, 0.0123 | 0.0007 | 0.0023 | 0.0083 | weak |
| 2.617 | V9 (Cu d 77% and I p 18%) | C1 (I s 35%, Zn s 29% and I p 16%) | 0.0007, 0.0020, 0.0183 | 0.0005 | 0.0014 | 0.0126 | weak |
| 2.630 | V10 (Cu d 76% and I p 19%) | C1 (I s 35%, Zn s 29% and I p 16%) | 0.0068, 0.0006, 0.0251 | 0.0047 | 0.0004 | 0.0173 | weak |
| 2.644 | V11 (Cu d 77% and I p 18%) | C1 (I s 35%, Zn s 29% and I p 16%) | 0.0090, 0.0000, 0.0001 | 0.0062 | 0.0000 | 0.0001 | weak |
| 2.797 | V1 (Cu d 59% and I p 34%) | C2 (Zn s 39%, I p 25% and I s 11%) | 0.0446, 0.0123, 0.0052 | 0.0328 | 0.0091 | 0.0038 | weak |

The lowest transition, at Γ, goes from Cu d 59% and I p 34% to I s 35%, Zn s 29% and I p 16%. It is allowed, with f = 1.058 along x.

#### The spectrum

These are rows of VASP's imaginary part, every 0.1 eV and then every 0.5, on the 3×3×2 mesh, from just under the gap, before any shift.

```
  frequency dependent IMAGINARY DIELECTRIC FUNCTION (independent particle, no local field effects) density-density
     E(ev)      X         Y         Z
    2.000000    0.000000    0.000000    0.000000
    2.100000    0.000000    0.000000    0.000000
    2.200000    0.000000    0.000002    0.000000
    2.300000    0.000218    0.000987    0.000108
    2.400000    0.019284    0.061833    0.010540
    2.500000    0.343655    0.588794    0.219105
    2.600000    1.184123    1.220818    0.925949
    2.700000    0.973992    0.904962    0.936958
    2.800000    1.042372    0.716038    0.894358
    2.900000    0.949789    0.656678    0.824496
    3.000000    0.547836    0.459591    0.533475
    3.100000    0.873938    0.787287    0.984812
    3.200000    1.423929    1.167681    1.706346
    3.300000    1.980498    1.515081    1.958464
    3.400000    2.694755    1.954063    2.197500
    3.500000    2.606562    2.094807    2.306716
    3.600000    2.109000    1.909733    2.102754
    3.700000    1.874828    1.713296    1.981754
    3.800000    1.935464    1.945138    1.988347
    3.900000    2.366432    2.473185    2.317173
    4.000000    2.791298    2.811825    2.745092
    4.100000    3.101217    3.009264    3.141917
    4.200000    3.408160    3.441223    3.565958
    4.300000    3.575509    3.609379    3.944684
    4.400000    3.781814    3.567212    4.038974
    4.500000    3.971828    3.421075    4.066688
    4.600000    4.096379    3.511894    4.226770
    4.700000    4.130818    3.684210    4.220560
    4.800000    4.094904    3.714515    4.157156
    4.900000    4.084647    4.086756    4.175494
    5.000000    4.426718    4.688409    4.406429
    5.100000    4.987790    5.254034    4.652296
    5.200000    5.381767    5.783725    5.026116
    5.300000    5.657794    6.293082    5.398404
    5.400000    5.866836    6.119451    5.535413
    5.500000    5.825193    5.823748    5.468529
    5.600000    5.507467    5.541861    5.306734
    5.700000    5.419016    5.553810    5.493595
    5.800000    5.439743    5.480407    5.552723
    5.900000    5.678295    5.638388    5.571949
    6.000000    6.220253    6.155912    5.976630
    6.100000    6.443732    6.280650    6.247207
    6.200000    6.590481    6.198148    6.553951
    6.300000    6.883160    6.111980    6.733441
    6.400000    7.036809    6.331930    6.799787
    6.500000    7.116452    6.827712    7.224919
    6.600000    7.103157    7.366781    7.446009
    6.700000    7.208279    7.364890    7.147074
    6.800000    7.322335    7.325547    7.077312
    6.900000    7.482996    7.429640    7.043758
    7.000000    7.416519    7.265781    7.105395
    7.100000    7.117947    7.340079    7.161055
    7.200000    7.008880    7.198251    7.236746
    7.300000    6.890114    6.987635    7.389221
    7.400000    6.813773    6.847135    7.140884
    7.500000    6.739849    6.787378    6.902055
    7.600000    6.856757    6.797246    6.810810
    7.700000    6.955651    6.733485    6.746978
    7.800000    6.730318    6.636549    6.612370
    7.900000    6.206255    6.287243    6.334298
    8.000000    5.715779    6.027126    5.897480
    8.100000    5.473700    5.817058    5.775245
    8.200000    5.271008    5.530494    5.573933
    8.300000    5.071111    5.266303    5.344462
    8.400000    4.917192    5.102755    5.206538
    8.500000    4.732034    4.890132    4.955979
    8.600000    4.516377    4.745061    4.580981
    8.700000    4.270812    4.525818    4.248902
    8.800000    4.077872    4.283736    4.098899
    8.900000    4.029909    4.028224    4.047136
    9.000000    3.974049    3.932463    3.951735
    9.100000    3.879783    3.869336    3.818491
    9.200000    3.762514    3.770145    3.690460
    9.300000    3.674657    3.662410    3.640066
    9.400000    3.543080    3.474114    3.535886
    9.500000    3.324004    3.301124    3.319737
    9.600000    3.135390    3.135389    3.128720
    9.700000    3.002698    2.993383    2.949844
    9.800000    2.854082    2.824018    2.773118
    9.900000    2.786501    2.701257    2.643962
   10.000000    2.717830    2.652164    2.652179
   10.100000    2.705829    2.637314    2.670884
   10.200000    2.659933    2.613108    2.704100
   10.300000    2.580810    2.558941    2.665007
   10.400000    2.455431    2.477661    2.549859
   10.500000    2.260861    2.317555    2.323111
   10.600000    2.110041    2.146520    2.146513
   10.700000    2.059464    2.074628    2.070604
   10.800000    2.064776    2.015701    2.032369
   10.900000    1.991677    1.974322    1.932830
   11.000000    1.943523    1.879737    1.872838
   11.100000    1.870347    1.770666    1.813658
   11.200000    1.770583    1.750311    1.742083
   11.300000    1.670114    1.682333    1.652390
   11.400000    1.606245    1.637887    1.562999
   11.500000    1.531629    1.580774    1.477308
   11.600000    1.449063    1.504029    1.404456
   11.700000    1.407418    1.444766    1.357752
   11.800000    1.387029    1.406558    1.360270
   11.900000    1.357923    1.380434    1.335129
   12.000000    1.311033    1.329042    1.275319
   12.100000    1.262133    1.292342    1.244229
   12.200000    1.222964    1.264049    1.237500
   12.500000    1.163379    1.181711    1.136823
   13.000000    1.011963    1.037488    1.006772
   13.500000    0.911186    0.938282    0.918818
   14.000000    0.870674    0.829399    0.843662
   14.500000    0.766625    0.788514    0.781427
   15.000000    0.726025    0.718513    0.726940
   15.500000    0.680931    0.678381    0.663531
   16.000000    0.667222    0.650569    0.657936
   16.500000    0.596489    0.617407    0.581241
   17.000000    0.535205    0.549820    0.539750
   17.500000    0.486735    0.489737    0.483714
   18.000000    0.453921    0.460006    0.457341
   18.500000    0.420659    0.417352    0.410416
   19.000000    0.383240    0.373192    0.377942
   19.500000    0.353749    0.358347    0.372762
   20.000000    0.324241    0.324191    0.324978
   20.500000    0.310916    0.304320    0.311365
   21.000000    0.290629    0.295727    0.295938
   21.500000    0.265481    0.273138    0.268363
   22.000000    0.253921    0.240826    0.249231
   22.500000    0.227240    0.231159    0.226935
   23.000000    0.205302    0.208554    0.208206
```

Every transition under 30 eV was moved up by the 0.905 eV that brings the gap to HSE06's, with its dipole kept, and ε₁ was found again. That takes the mean static permittivity from 4.95 to 4.44, with principal values from 4.40 to 4.48.

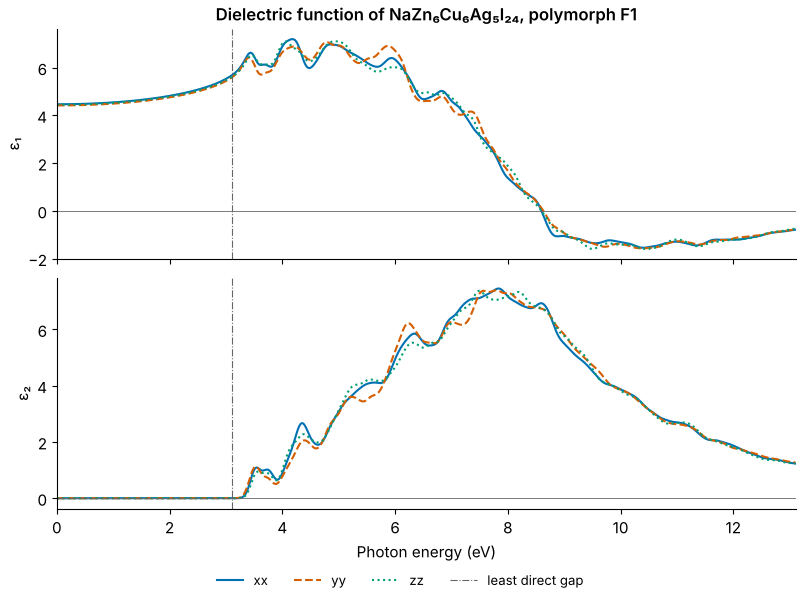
Ordering F1-45 (P1). The real (top) and imaginary (bottom) diagonal parts of the dielectric tensor from independent transitions in r²SCAN+rVV10, moved up by 0.91 eV to HSE06's gap, smoothed by 0.05 eV.

The table gives the tensor that results, in the axes above, each value as a mean over 0.02 eV. The complex index is n + ik = √ε, the absorption coefficient is α = 4πk/λ, and the reflectance face on is |(√ε − 1)/(√ε + 1)|². In the table n, k and α are those of the mean of the tensor's diagonal, and R is the mean over its three principal polarisations.

| Energy (eV) | ε₁ xx | ε₁ yy | ε₁ zz | ε₁ xy | ε₁ xz | ε₁ yz | ε₂ xx | ε₂ yy | ε₂ zz | ε₂ xy | ε₂ xz | ε₂ yz | n | k | α (1/µm) | R (%) |
| --- | --- | --- | --- | --- | --- | --- | --- | --- | --- | --- | --- | --- | --- | --- | --- | --- |
| 0.0 | 4.46 | 4.42 | 4.45 | 0.01 | -0.01 | -0.02 | 0.00 | 0.00 | 0.00 | 0.00 | 0.00 | 0.00 | 2.108 | 0.000 | 0.00 | 12.7 |
| 0.5 | 4.48 | 4.43 | 4.47 | 0.01 | -0.01 | -0.02 | 0.00 | 0.00 | 0.00 | 0.00 | 0.00 | 0.00 | 2.112 | 0.000 | 0.00 | 12.8 |
| 1.0 | 4.54 | 4.49 | 4.52 | 0.01 | -0.01 | -0.02 | 0.00 | 0.00 | 0.00 | 0.00 | 0.00 | 0.00 | 2.126 | 0.000 | 0.00 | 13.0 |
| 1.5 | 4.65 | 4.59 | 4.63 | 0.01 | -0.01 | -0.03 | 0.00 | 0.00 | 0.00 | 0.00 | 0.00 | 0.00 | 2.150 | 0.000 | 0.00 | 13.3 |
| 2.0 | 4.82 | 4.75 | 4.79 | 0.01 | -0.01 | -0.03 | 0.00 | 0.00 | 0.00 | 0.00 | 0.00 | 0.00 | 2.188 | 0.000 | 0.00 | 13.9 |
| 2.2 | 4.91 | 4.84 | 4.88 | 0.01 | -0.01 | -0.03 | 0.00 | 0.00 | 0.00 | 0.00 | 0.00 | 0.00 | 2.208 | 0.000 | 0.00 | 14.2 |
| 2.3 | 4.96 | 4.89 | 4.93 | 0.01 | -0.01 | -0.03 | 0.00 | 0.00 | 0.00 | 0.00 | 0.00 | 0.00 | 2.219 | 0.000 | 0.00 | 14.3 |
| 2.4 | 5.01 | 4.94 | 4.98 | 0.01 | -0.01 | -0.04 | 0.00 | 0.00 | 0.00 | 0.00 | 0.00 | 0.00 | 2.232 | 0.000 | 0.00 | 14.5 |
| 2.5 | 5.08 | 5.00 | 5.05 | 0.01 | -0.01 | -0.04 | 0.00 | 0.00 | 0.00 | 0.00 | 0.00 | 0.00 | 2.245 | 0.000 | 0.00 | 14.7 |
| 2.6 | 5.14 | 5.07 | 5.11 | 0.01 | -0.02 | -0.04 | 0.00 | 0.00 | 0.00 | 0.00 | 0.00 | 0.00 | 2.260 | 0.000 | 0.00 | 14.9 |
| 2.7 | 5.22 | 5.14 | 5.19 | 0.01 | -0.02 | -0.04 | 0.00 | 0.00 | 0.00 | 0.00 | 0.00 | 0.00 | 2.277 | 0.000 | 0.00 | 15.2 |
| 2.8 | 5.31 | 5.23 | 5.27 | 0.01 | -0.02 | -0.05 | 0.00 | 0.00 | 0.00 | 0.00 | 0.00 | 0.00 | 2.295 | 0.000 | 0.00 | 15.4 |
| 2.9 | 5.41 | 5.32 | 5.36 | 0.01 | -0.02 | -0.05 | 0.00 | 0.00 | 0.00 | 0.00 | 0.00 | 0.00 | 2.316 | 0.000 | 0.00 | 15.8 |
| 3.0 | 5.53 | 5.44 | 5.47 | 0.01 | -0.01 | -0.06 | 0.00 | 0.00 | 0.00 | 0.00 | 0.00 | 0.00 | 2.341 | 0.000 | 0.00 | 16.1 |
| 3.1 | 5.67 | 5.58 | 5.61 | 0.00 | -0.01 | -0.07 | 0.00 | 0.00 | 0.00 | 0.00 | 0.00 | 0.00 | 2.370 | 0.000 | 0.00 | 16.5 |
| 3.2 | 5.85 | 5.77 | 5.78 | -0.01 | -0.01 | -0.09 | 0.00 | 0.00 | 0.00 | 0.00 | 0.00 | 0.00 | 2.408 | 0.000 | 0.00 | 17.1 |
| 3.3 | 6.15 | 6.10 | 6.03 | -0.06 | 0.00 | -0.14 | 0.02 | 0.05 | 0.01 | -0.02 | 0.00 | -0.02 | 2.468 | 0.005 | 0.16 | 17.9 |
| 3.4 | 6.65 | 6.52 | 6.46 | -0.07 | -0.01 | -0.18 | 0.31 | 0.52 | 0.20 | -0.19 | 0.02 | -0.17 | 2.559 | 0.068 | 2.33 | 19.2 |
| 3.5 | 6.52 | 6.16 | 6.53 | 0.25 | 0.01 | 0.14 | 1.16 | 1.22 | 0.89 | -0.23 | -0.02 | -0.22 | 2.540 | 0.214 | 7.60 | 19.3 |
| 3.6 | 6.02 | 5.61 | 6.09 | 0.35 | 0.09 | 0.04 | 0.98 | 0.97 | 0.94 | 0.06 | 0.17 | 0.15 | 2.438 | 0.197 | 7.20 | 17.8 |
| 3.7 | 6.18 | 5.83 | 6.17 | 0.22 | -0.32 | -0.16 | 1.03 | 0.75 | 0.90 | 0.37 | 0.20 | -0.06 | 2.469 | 0.181 | 6.79 | 18.2 |
| 3.8 | 5.96 | 5.80 | 6.06 | -0.24 | -0.20 | -0.02 | 0.96 | 0.64 | 0.83 | 0.32 | -0.32 | -0.09 | 2.443 | 0.166 | 6.37 | 17.8 |
| 3.9 | 6.30 | 6.26 | 6.46 | -0.28 | 0.21 | -0.07 | 0.57 | 0.45 | 0.54 | -0.03 | -0.12 | -0.05 | 2.520 | 0.103 | 4.09 | 18.7 |
| 4.0 | 6.95 | 6.68 | 7.10 | -0.12 | 0.09 | -0.02 | 0.86 | 0.77 | 0.96 | -0.22 | 0.21 | -0.15 | 2.634 | 0.164 | 6.63 | 20.4 |
| 4.1 | 7.13 | 6.82 | 7.07 | 0.10 | -0.20 | 0.07 | 1.40 | 1.15 | 1.68 | -0.17 | 0.16 | -0.03 | 2.660 | 0.265 | 11.01 | 21.0 |
| 4.2 | 7.24 | 6.91 | 6.81 | 0.09 | -0.21 | -0.08 | 1.92 | 1.49 | 1.93 | -0.10 | -0.01 | 0.00 | 2.664 | 0.334 | 14.20 | 21.3 |
| 4.3 | 6.89 | 6.80 | 6.71 | 0.19 | -0.18 | -0.09 | 2.67 | 1.94 | 2.19 | -0.13 | -0.08 | -0.16 | 2.643 | 0.428 | 18.67 | 21.4 |
| 4.4 | 6.08 | 6.45 | 6.35 | 0.31 | -0.19 | 0.07 | 2.65 | 2.10 | 2.32 | 0.04 | -0.13 | -0.16 | 2.551 | 0.462 | 20.59 | 20.4 |
| 4.5 | 5.94 | 6.27 | 6.24 | 0.20 | -0.13 | 0.05 | 2.12 | 1.91 | 2.09 | 0.22 | -0.26 | -0.11 | 2.513 | 0.406 | 18.51 | 19.6 |
| 4.6 | 6.24 | 6.53 | 6.39 | 0.07 | 0.08 | 0.17 | 1.88 | 1.72 | 1.99 | 0.22 | -0.27 | -0.13 | 2.553 | 0.365 | 17.01 | 20.0 |
| 4.7 | 6.67 | 6.96 | 6.71 | 0.03 | 0.16 | 0.20 | 1.93 | 1.93 | 1.99 | 0.21 | -0.07 | 0.07 | 2.630 | 0.370 | 17.64 | 21.0 |
| 4.8 | 6.99 | 7.10 | 7.00 | -0.04 | 0.01 | 0.06 | 2.36 | 2.46 | 2.31 | 0.23 | 0.04 | 0.16 | 2.688 | 0.442 | 21.52 | 22.1 |
| 4.9 | 6.96 | 6.93 | 7.12 | -0.16 | -0.09 | -0.05 | 2.76 | 2.79 | 2.72 | 0.19 | -0.08 | 0.13 | 2.695 | 0.511 | 25.39 | 22.5 |
| 5.0 | 6.94 | 6.94 | 7.09 | -0.19 | -0.01 | -0.11 | 3.08 | 2.98 | 3.12 | 0.08 | -0.19 | 0.08 | 2.704 | 0.566 | 28.68 | 23.0 |
| 5.1 | 6.79 | 6.84 | 7.02 | -0.21 | 0.10 | -0.14 | 3.41 | 3.43 | 3.53 | 0.00 | -0.20 | 0.04 | 2.700 | 0.640 | 33.08 | 23.4 |
| 5.2 | 6.64 | 6.46 | 6.72 | -0.17 | 0.27 | -0.19 | 3.58 | 3.62 | 3.93 | -0.12 | -0.11 | -0.04 | 2.663 | 0.696 | 36.68 | 23.4 |
| 5.3 | 6.52 | 6.22 | 6.37 | 0.00 | 0.24 | -0.15 | 3.78 | 3.58 | 4.04 | -0.18 | 0.17 | -0.14 | 2.626 | 0.724 | 38.90 | 23.2 |
| 5.4 | 6.38 | 6.17 | 6.22 | 0.08 | -0.01 | -0.10 | 3.95 | 3.43 | 4.06 | -0.04 | 0.20 | -0.21 | 2.606 | 0.731 | 40.02 | 23.0 |
| 5.5 | 6.20 | 6.39 | 6.08 | -0.01 | -0.05 | 0.04 | 4.08 | 3.48 | 4.21 | 0.01 | 0.11 | -0.27 | 2.606 | 0.753 | 41.95 | 23.2 |
| 5.6 | 6.07 | 6.39 | 5.86 | -0.04 | -0.13 | 0.19 | 4.11 | 3.67 | 4.22 | -0.06 | 0.12 | -0.16 | 2.590 | 0.772 | 43.82 | 23.2 |
| 5.7 | 6.01 | 6.58 | 5.81 | 0.01 | -0.21 | 0.19 | 4.10 | 3.70 | 4.16 | -0.16 | 0.01 | -0.01 | 2.593 | 0.769 | 44.44 | 23.2 |
| 5.8 | 6.18 | 6.86 | 5.90 | 0.18 | -0.21 | 0.13 | 4.09 | 4.07 | 4.17 | -0.13 | -0.11 | 0.12 | 2.631 | 0.781 | 45.92 | 23.7 |
| 5.9 | 6.42 | 6.95 | 6.03 | 0.24 | -0.16 | -0.06 | 4.42 | 4.66 | 4.40 | -0.01 | -0.21 | 0.11 | 2.678 | 0.839 | 50.17 | 24.7 |
| 6.0 | 6.37 | 6.71 | 6.00 | 0.25 | -0.09 | -0.05 | 4.96 | 5.24 | 4.64 | 0.15 | -0.23 | -0.03 | 2.685 | 0.921 | 56.01 | 25.5 |
| 6.1 | 6.09 | 6.45 | 6.00 | 0.07 | -0.11 | 0.00 | 5.36 | 5.75 | 5.00 | 0.24 | -0.33 | 0.01 | 2.680 | 1.002 | 61.92 | 26.3 |
| 6.2 | 5.75 | 5.76 | 5.72 | 0.02 | 0.12 | -0.04 | 5.63 | 6.28 | 5.39 | 0.15 | -0.52 | 0.04 | 2.635 | 1.095 | 68.79 | 26.9 |
| 6.3 | 5.36 | 4.99 | 5.30 | 0.00 | 0.46 | -0.07 | 5.86 | 6.15 | 5.55 | 0.18 | -0.37 | 0.01 | 2.555 | 1.145 | 73.14 | 26.8 |
| 6.4 | 4.85 | 4.62 | 4.96 | -0.03 | 0.53 | -0.08 | 5.83 | 5.83 | 5.47 | 0.18 | -0.06 | 0.04 | 2.478 | 1.152 | 74.75 | 26.2 |
| 6.5 | 4.63 | 4.59 | 4.93 | -0.11 | 0.45 | -0.22 | 5.52 | 5.55 | 5.31 | 0.20 | 0.10 | 0.01 | 2.443 | 1.118 | 73.63 | 25.5 |
| 6.6 | 4.75 | 4.61 | 4.98 | -0.19 | 0.40 | -0.23 | 5.41 | 5.54 | 5.47 | 0.10 | 0.31 | -0.18 | 2.454 | 1.115 | 74.58 | 25.5 |
| 6.7 | 4.82 | 4.60 | 4.82 | -0.15 | 0.09 | -0.10 | 5.44 | 5.49 | 5.55 | 0.02 | 0.41 | -0.22 | 2.450 | 1.121 | 76.13 | 25.5 |
| 6.8 | 5.06 | 4.82 | 4.92 | -0.16 | -0.04 | -0.12 | 5.66 | 5.62 | 5.57 | 0.03 | 0.24 | -0.17 | 2.491 | 1.128 | 77.74 | 26.0 |
| 6.9 | 4.95 | 4.73 | 4.93 | -0.18 | -0.04 | -0.16 | 6.20 | 6.13 | 5.97 | -0.06 | 0.14 | -0.34 | 2.517 | 1.211 | 84.71 | 27.2 |
| 7.0 | 4.57 | 4.27 | 4.74 | -0.12 | 0.06 | 0.04 | 6.43 | 6.29 | 6.22 | -0.12 | 0.13 | -0.45 | 2.479 | 1.273 | 90.34 | 27.7 |
| 7.1 | 4.44 | 4.04 | 4.55 | -0.03 | -0.03 | 0.22 | 6.57 | 6.21 | 6.53 | -0.15 | 0.27 | -0.37 | 2.460 | 1.308 | 94.09 | 28.1 |
| 7.2 | 4.13 | 4.01 | 4.20 | 0.07 | -0.14 | 0.28 | 6.88 | 6.13 | 6.74 | -0.12 | 0.16 | -0.24 | 2.437 | 1.351 | 98.59 | 28.5 |
| 7.3 | 3.80 | 4.15 | 3.99 | 0.08 | -0.13 | 0.27 | 7.03 | 6.30 | 6.79 | -0.01 | 0.16 | -0.18 | 2.427 | 1.382 | 102.26 | 28.9 |
| 7.4 | 3.40 | 4.18 | 3.84 | 0.04 | -0.24 | 0.30 | 7.11 | 6.78 | 7.19 | -0.03 | 0.10 | -0.11 | 2.428 | 1.447 | 108.50 | 29.9 |
| 7.5 | 3.16 | 3.67 | 3.15 | 0.11 | -0.23 | 0.26 | 7.10 | 7.35 | 7.44 | 0.02 | -0.04 | -0.09 | 2.382 | 1.531 | 116.41 | 30.9 |
| 7.6 | 2.91 | 3.04 | 2.67 | 0.03 | -0.14 | 0.34 | 7.22 | 7.38 | 7.19 | 0.10 | -0.11 | -0.06 | 2.311 | 1.571 | 121.04 | 31.2 |
| 7.7 | 2.62 | 2.73 | 2.51 | 0.01 | -0.08 | 0.33 | 7.30 | 7.31 | 7.06 | 0.04 | -0.13 | 0.09 | 2.270 | 1.591 | 124.20 | 31.4 |
| 7.8 | 2.25 | 2.35 | 2.33 | 0.03 | -0.02 | 0.24 | 7.46 | 7.44 | 7.04 | 0.12 | -0.12 | 0.13 | 2.234 | 1.637 | 129.44 | 32.0 |
| 7.9 | 1.69 | 1.95 | 2.16 | -0.11 | 0.06 | 0.21 | 7.43 | 7.28 | 7.11 | 0.12 | -0.09 | 0.19 | 2.175 | 1.672 | 133.86 | 32.4 |
| 8.0 | 1.35 | 1.71 | 1.87 | -0.13 | 0.03 | 0.06 | 7.15 | 7.32 | 7.18 | 0.01 | 0.00 | 0.23 | 2.126 | 1.696 | 137.52 | 32.8 |
| 8.1 | 1.17 | 1.25 | 1.64 | -0.11 | -0.03 | -0.11 | 7.03 | 7.21 | 7.24 | -0.07 | -0.03 | 0.07 | 2.078 | 1.722 | 141.36 | 33.2 |
| 8.2 | 0.94 | 1.01 | 1.19 | 0.01 | 0.04 | 0.03 | 6.90 | 7.01 | 7.38 | -0.10 | -0.05 | -0.16 | 2.027 | 1.750 | 145.48 | 33.7 |
| 8.3 | 0.77 | 0.79 | 0.67 | 0.02 | -0.01 | 0.27 | 6.81 | 6.87 | 7.16 | -0.01 | 0.02 | -0.10 | 1.966 | 1.767 | 148.64 | 34.0 |
| 8.4 | 0.61 | 0.65 | 0.45 | 0.03 | -0.05 | 0.33 | 6.73 | 6.78 | 6.89 | -0.04 | -0.06 | 0.10 | 1.923 | 1.768 | 150.54 | 34.1 |
| 8.5 | 0.48 | 0.41 | 0.29 | 0.10 | 0.03 | 0.19 | 6.83 | 6.79 | 6.80 | 0.00 | -0.11 | 0.28 | 1.898 | 1.793 | 154.44 | 34.6 |
| 8.6 | -0.01 | 0.12 | 0.00 | 0.06 | 0.09 | -0.03 | 6.98 | 6.74 | 6.77 | 0.12 | -0.04 | 0.20 | 1.853 | 1.842 | 160.59 | 35.7 |
| 8.7 | -0.62 | -0.29 | -0.36 | -0.05 | 0.07 | 0.04 | 6.76 | 6.66 | 6.61 | 0.11 | -0.01 | 0.03 | 1.770 | 1.886 | 166.28 | 36.9 |
| 8.8 | -1.05 | -0.64 | -0.73 | -0.04 | 0.08 | 0.14 | 6.23 | 6.31 | 6.36 | 0.06 | 0.00 | 0.08 | 1.665 | 1.892 | 168.72 | 37.7 |
| 8.9 | -1.07 | -0.75 | -0.86 | -0.06 | 0.12 | 0.13 | 5.72 | 6.03 | 5.91 | 0.08 | 0.06 | 0.17 | 1.590 | 1.850 | 166.90 | 37.3 |
| 9.0 | -1.04 | -0.94 | -0.88 | -0.11 | 0.04 | 0.08 | 5.50 | 5.83 | 5.79 | 0.06 | 0.15 | 0.21 | 1.554 | 1.836 | 167.47 | 37.2 |
| 9.1 | -1.11 | -1.10 | -1.10 | -0.13 | -0.07 | -0.01 | 5.29 | 5.54 | 5.59 | 0.00 | 0.12 | 0.22 | 1.496 | 1.828 | 168.65 | 37.5 |
| 9.2 | -1.15 | -1.15 | -1.17 | -0.08 | -0.09 | -0.04 | 5.07 | 5.28 | 5.35 | -0.04 | 0.04 | 0.14 | 1.449 | 1.806 | 168.36 | 37.4 |
| 9.3 | -1.19 | -1.21 | -1.30 | -0.06 | -0.06 | -0.01 | 4.92 | 5.11 | 5.22 | -0.01 | 0.03 | 0.14 | 1.414 | 1.798 | 169.48 | 37.6 |
| 9.4 | -1.29 | -1.30 | -1.51 | -0.10 | -0.09 | -0.05 | 4.75 | 4.90 | 4.98 | -0.03 | 0.03 | 0.16 | 1.359 | 1.793 | 170.84 | 38.1 |
| 9.5 | -1.35 | -1.35 | -1.62 | -0.08 | -0.10 | -0.06 | 4.52 | 4.74 | 4.60 | -0.10 | -0.03 | 0.12 | 1.303 | 1.772 | 170.61 | 38.3 |
| 9.6 | -1.36 | -1.44 | -1.52 | -0.01 | -0.07 | -0.07 | 4.29 | 4.54 | 4.26 | -0.11 | -0.03 | 0.13 | 1.256 | 1.738 | 169.10 | 38.1 |
| 9.7 | -1.28 | -1.52 | -1.38 | 0.01 | -0.11 | -0.11 | 4.09 | 4.31 | 4.11 | -0.08 | -0.07 | 0.12 | 1.225 | 1.702 | 167.33 | 37.5 |
| 9.8 | -1.22 | -1.48 | -1.35 | 0.04 | -0.05 | -0.14 | 4.04 | 4.04 | 4.06 | -0.08 | -0.15 | 0.06 | 1.208 | 1.675 | 166.41 | 37.1 |
| 9.9 | -1.27 | -1.38 | -1.39 | 0.07 | 0.04 | -0.10 | 3.98 | 3.93 | 3.96 | -0.05 | -0.12 | 0.00 | 1.190 | 1.662 | 166.79 | 37.0 |
| 10.0 | -1.30 | -1.38 | -1.42 | 0.09 | 0.06 | -0.07 | 3.87 | 3.87 | 3.82 | 0.00 | -0.06 | 0.01 | 1.167 | 1.651 | 167.36 | 37.1 |
| 10.1 | -1.36 | -1.43 | -1.42 | 0.07 | 0.04 | -0.06 | 3.77 | 3.78 | 3.70 | 0.07 | -0.03 | -0.01 | 1.140 | 1.644 | 168.28 | 37.4 |
| 10.2 | -1.40 | -1.51 | -1.41 | -0.02 | 0.02 | -0.02 | 3.68 | 3.67 | 3.63 | 0.08 | -0.03 | 0.01 | 1.117 | 1.639 | 169.41 | 37.7 |
| 10.3 | -1.51 | -1.57 | -1.53 | -0.04 | 0.04 | -0.04 | 3.55 | 3.48 | 3.54 | 0.03 | -0.04 | 0.03 | 1.074 | 1.640 | 171.23 | 38.6 |
| 10.4 | -1.56 | -1.57 | -1.59 | -0.04 | 0.04 | -0.05 | 3.33 | 3.31 | 3.33 | 0.02 | 0.00 | 0.02 | 1.026 | 1.621 | 170.82 | 39.0 |
| 10.5 | -1.51 | -1.56 | -1.59 | -0.02 | -0.01 | -0.06 | 3.14 | 3.14 | 3.14 | 0.01 | -0.01 | 0.01 | 0.987 | 1.590 | 169.26 | 39.0 |
| 10.6 | -1.49 | -1.53 | -1.56 | -0.04 | 0.03 | -0.04 | 3.02 | 3.00 | 2.96 | 0.03 | -0.05 | 0.00 | 0.957 | 1.563 | 167.88 | 39.0 |
| 10.7 | -1.43 | -1.50 | -1.49 | -0.06 | 0.04 | -0.04 | 2.86 | 2.84 | 2.78 | 0.03 | -0.01 | 0.01 | 0.926 | 1.526 | 165.51 | 38.7 |
| 10.8 | -1.36 | -1.40 | -1.35 | -0.09 | 0.01 | -0.03 | 2.79 | 2.71 | 2.65 | 0.00 | 0.00 | 0.01 | 0.915 | 1.486 | 162.63 | 37.7 |
| 10.9 | -1.31 | -1.31 | -1.23 | -0.09 | -0.01 | -0.04 | 2.72 | 2.65 | 2.65 | -0.05 | -0.02 | 0.02 | 0.917 | 1.458 | 161.05 | 36.8 |
| 11.0 | -1.28 | -1.27 | -1.20 | -0.04 | -0.01 | -0.04 | 2.70 | 2.64 | 2.67 | -0.07 | -0.06 | 0.01 | 0.922 | 1.448 | 161.48 | 36.4 |
| 11.1 | -1.32 | -1.28 | -1.23 | -0.04 | 0.05 | -0.05 | 2.67 | 2.61 | 2.71 | -0.07 | -0.08 | 0.03 | 0.915 | 1.455 | 163.67 | 36.7 |
| 11.2 | -1.38 | -1.32 | -1.34 | -0.01 | 0.09 | -0.09 | 2.59 | 2.56 | 2.67 | -0.09 | -0.05 | 0.01 | 0.891 | 1.462 | 165.96 | 37.6 |
| 11.3 | -1.45 | -1.37 | -1.45 | 0.02 | 0.10 | -0.08 | 2.47 | 2.48 | 2.56 | -0.08 | 0.00 | -0.04 | 0.853 | 1.467 | 168.00 | 38.9 |
| 11.4 | -1.44 | -1.42 | -1.50 | 0.05 | 0.07 | -0.05 | 2.27 | 2.33 | 2.34 | -0.06 | 0.04 | -0.06 | 0.798 | 1.447 | 167.21 | 40.1 |
| 11.5 | -1.35 | -1.37 | -1.42 | 0.04 | 0.04 | -0.03 | 2.11 | 2.15 | 2.15 | -0.02 | 0.03 | -0.06 | 0.764 | 1.402 | 163.36 | 39.8 |
| 11.6 | -1.23 | -1.28 | -1.32 | 0.03 | 0.04 | -0.02 | 2.05 | 2.07 | 2.07 | -0.01 | 0.03 | -0.06 | 0.759 | 1.361 | 159.97 | 38.6 |
| 11.7 | -1.20 | -1.23 | -1.29 | 0.02 | 0.03 | 0.00 | 2.07 | 2.02 | 2.04 | -0.01 | 0.02 | -0.07 | 0.758 | 1.348 | 159.86 | 38.2 |
| 11.8 | -1.21 | -1.22 | -1.28 | 0.02 | 0.04 | 0.04 | 2.00 | 1.98 | 1.94 | -0.02 | 0.00 | -0.04 | 0.739 | 1.335 | 159.68 | 38.5 |
| 11.9 | -1.20 | -1.23 | -1.23 | 0.03 | 0.06 | 0.04 | 1.95 | 1.88 | 1.87 | -0.02 | 0.02 | -0.01 | 0.721 | 1.319 | 159.05 | 38.7 |
| 12.0 | -1.21 | -1.16 | -1.20 | 0.03 | 0.05 | 0.01 | 1.87 | 1.77 | 1.81 | 0.00 | 0.05 | 0.02 | 0.701 | 1.297 | 157.77 | 38.7 |
| 12.1 | -1.20 | -1.10 | -1.19 | 0.03 | 0.02 | 0.00 | 1.78 | 1.76 | 1.75 | 0.00 | 0.05 | 0.00 | 0.688 | 1.281 | 157.08 | 38.7 |
| 12.2 | -1.17 | -1.10 | -1.18 | 0.02 | 0.00 | 0.00 | 1.68 | 1.69 | 1.66 | 0.01 | 0.03 | 0.02 | 0.664 | 1.261 | 155.94 | 39.1 |
| 12.3 | -1.12 | -1.06 | -1.14 | 0.02 | 0.02 | -0.03 | 1.61 | 1.64 | 1.57 | 0.01 | 0.02 | 0.00 | 0.649 | 1.236 | 154.07 | 38.9 |
| 12.4 | -1.09 | -1.04 | -1.09 | 0.01 | 0.03 | -0.02 | 1.53 | 1.58 | 1.48 | 0.03 | 0.03 | -0.02 | 0.631 | 1.213 | 152.48 | 38.9 |
| 12.5 | -1.03 | -1.01 | -1.02 | 0.00 | 0.02 | -0.02 | 1.45 | 1.50 | 1.41 | 0.03 | 0.06 | -0.02 | 0.615 | 1.183 | 149.84 | 38.7 |
| 12.6 | -0.95 | -0.95 | -0.93 | -0.02 | 0.00 | 0.00 | 1.41 | 1.45 | 1.36 | 0.01 | 0.04 | -0.04 | 0.611 | 1.149 | 146.72 | 37.6 |
| 12.7 | -0.91 | -0.91 | -0.88 | -0.02 | 0.02 | 0.03 | 1.39 | 1.41 | 1.36 | -0.01 | 0.03 | -0.03 | 0.614 | 1.129 | 145.33 | 36.7 |
| 12.8 | -0.88 | -0.87 | -0.87 | 0.00 | 0.01 | 0.02 | 1.36 | 1.38 | 1.34 | -0.01 | 0.06 | 0.00 | 0.609 | 1.116 | 144.80 | 36.5 |
| 12.9 | -0.86 | -0.85 | -0.84 | 0.00 | -0.01 | 0.00 | 1.31 | 1.33 | 1.28 | 0.01 | 0.04 | 0.00 | 0.596 | 1.098 | 143.51 | 36.5 |
| 13.0 | -0.82 | -0.80 | -0.77 | -0.02 | 0.00 | -0.01 | 1.26 | 1.30 | 1.25 | 0.01 | 0.05 | -0.01 | 0.591 | 1.072 | 141.28 | 35.8 |
| 13.1 | -0.78 | -0.77 | -0.74 | -0.02 | -0.02 | 0.00 | 1.23 | 1.27 | 1.24 | -0.02 | 0.05 | -0.02 | 0.590 | 1.056 | 140.19 | 35.3 |
| 13.5 | -0.66 | -0.66 | -0.61 | 0.01 | -0.04 | 0.03 | 1.13 | 1.14 | 1.13 | -0.03 | 0.02 | 0.01 | 0.576 | 0.987 | 135.11 | 33.4 |
| 14.0 | -0.53 | -0.56 | -0.49 | 0.02 | -0.05 | 0.01 | 1.00 | 1.01 | 1.01 | 0.02 | -0.02 | 0.01 | 0.552 | 0.912 | 129.40 | 31.9 |
| 14.5 | -0.41 | -0.43 | -0.40 | 0.02 | -0.02 | 0.00 | 0.88 | 0.91 | 0.91 | 0.00 | -0.02 | 0.01 | 0.536 | 0.839 | 123.37 | 30.0 |
| 15.0 | -0.32 | -0.30 | -0.30 | 0.00 | -0.01 | -0.01 | 0.85 | 0.81 | 0.83 | 0.02 | -0.03 | -0.01 | 0.539 | 0.773 | 117.47 | 27.3 |
| 15.5 | -0.22 | -0.24 | -0.24 | 0.00 | 0.03 | 0.01 | 0.76 | 0.77 | 0.78 | 0.02 | -0.03 | 0.00 | 0.535 | 0.719 | 113.01 | 25.6 |
| 16.0 | -0.17 | -0.18 | -0.17 | 0.00 | 0.04 | 0.00 | 0.71 | 0.69 | 0.72 | 0.01 | -0.02 | -0.01 | 0.529 | 0.671 | 108.81 | 24.1 |
| 16.5 | -0.11 | -0.10 | -0.10 | -0.02 | 0.03 | 0.00 | 0.67 | 0.67 | 0.65 | 0.01 | 0.02 | -0.01 | 0.535 | 0.621 | 103.84 | 22.0 |
| 17.0 | -0.08 | -0.06 | -0.07 | -0.02 | 0.02 | 0.00 | 0.66 | 0.65 | 0.65 | -0.01 | 0.02 | -0.01 | 0.543 | 0.601 | 103.64 | 20.8 |
| 17.5 | -0.04 | -0.05 | -0.02 | -0.01 | 0.00 | 0.01 | 0.58 | 0.60 | 0.58 | -0.01 | 0.02 | 0.01 | 0.528 | 0.560 | 99.27 | 20.3 |
| 18.0 | 0.02 | 0.01 | 0.02 | 0.00 | -0.01 | 0.00 | 0.54 | 0.54 | 0.54 | -0.01 | 0.02 | 0.01 | 0.529 | 0.512 | 93.42 | 18.6 |
| 18.5 | 0.06 | 0.06 | 0.05 | 0.00 | -0.01 | -0.01 | 0.48 | 0.49 | 0.47 | -0.01 | 0.01 | 0.01 | 0.520 | 0.464 | 87.06 | 17.6 |
| 19.0 | 0.08 | 0.09 | 0.08 | 0.00 | 0.00 | 0.00 | 0.44 | 0.45 | 0.44 | 0.00 | 0.01 | 0.00 | 0.519 | 0.429 | 82.68 | 16.7 |
| 19.5 | 0.11 | 0.12 | 0.13 | 0.00 | -0.01 | 0.00 | 0.41 | 0.41 | 0.40 | 0.00 | 0.00 | 0.00 | 0.521 | 0.391 | 77.20 | 15.5 |
| 20.0 | 0.16 | 0.17 | 0.17 | 0.00 | -0.01 | 0.00 | 0.38 | 0.37 | 0.37 | -0.01 | 0.00 | 0.00 | 0.537 | 0.348 | 70.54 | 13.5 |
| 20.5 | 0.20 | 0.19 | 0.20 | 0.01 | -0.01 | 0.00 | 0.35 | 0.35 | 0.36 | 0.01 | 0.00 | 0.00 | 0.548 | 0.324 | 67.30 | 12.4 |
| 21.0 | 0.23 | 0.22 | 0.23 | 0.00 | 0.00 | 0.00 | 0.32 | 0.32 | 0.33 | 0.00 | -0.01 | 0.00 | 0.557 | 0.287 | 61.05 | 11.1 |
| 21.5 | 0.26 | 0.26 | 0.25 | 0.00 | 0.00 | 0.00 | 0.31 | 0.30 | 0.30 | 0.00 | 0.00 | 0.00 | 0.571 | 0.267 | 58.09 | 10.0 |
| 22.0 | 0.28 | 0.27 | 0.27 | 0.00 | 0.00 | 0.00 | 0.29 | 0.29 | 0.29 | 0.00 | 0.00 | 0.00 | 0.580 | 0.248 | 55.35 | 9.3 |
| 22.5 | 0.30 | 0.30 | 0.30 | 0.00 | 0.00 | 0.00 | 0.26 | 0.27 | 0.27 | 0.00 | 0.00 | 0.00 | 0.591 | 0.224 | 51.09 | 8.4 |
| 23.0 | 0.31 | 0.32 | 0.32 | 0.00 | 0.00 | 0.00 | 0.25 | 0.24 | 0.25 | 0.00 | 0.00 | 0.00 | 0.600 | 0.206 | 48.00 | 7.8 |
| 23.5 | 0.33 | 0.33 | 0.33 | 0.00 | 0.00 | 0.00 | 0.22 | 0.23 | 0.22 | 0.00 | 0.00 | 0.00 | 0.604 | 0.184 | 43.93 | 7.3 |

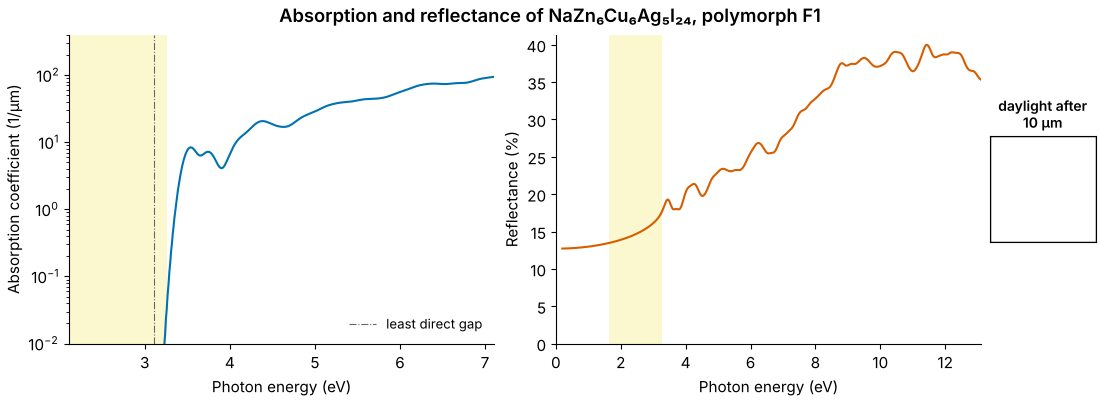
Ordering F1-45 (P1). The absorption coefficient of the mean permittivity (left), and the reflectance face on as a mean over polarisations, smoothed by 0.05 eV (middle), moved up by 0.91 eV to HSE06's gap. Yellow marks the visible range. The square is the colour of daylight after 10 µm of the crystal, with no loss to reflection.

Daylight that has passed 10 µm of the crystal has the CIELAB coordinates L* 100, a* 0, b* 0, which is colourless. With no shift it has L* 92, a* 0, b* 142, which is yellow. Daylight and the eye are the CIE's standards, D65 and the observer of 1931. Excitons, which are left out, absorb below the gap, and so could colour it.

These are the most prominent peaks of the mean ε₂ between bands below 13 eV, after smoothing by 0.1 eV. The shares are those of the transitions within 0.25 eV of each, by the shells on which they start and end.

| Energy (eV) | ε₂ | Largest shares |
| --- | --- | --- |
| 3.60 | 0.93 | Cu d → Zn s 19%, Cu d → I p 17% and Cu d → I s 15% |
| 7.82 | 7.27 | Cu d → I d 10%, I p → I p 10% and I p → I d 9% |

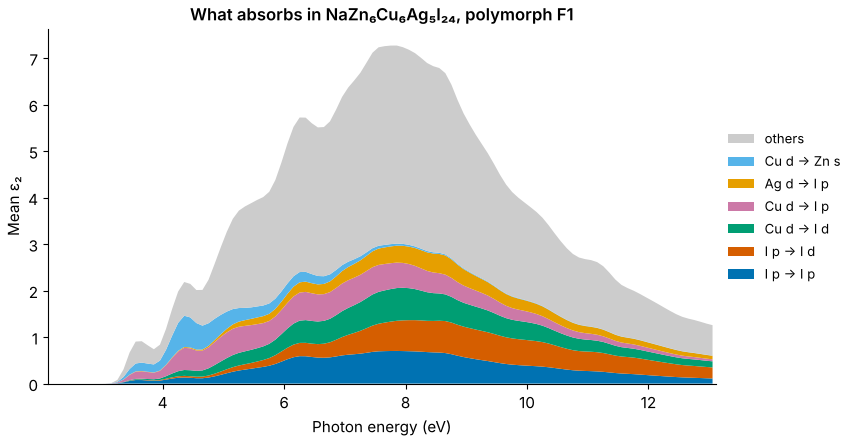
Ordering F1-45 (P1). The mean ε₂, moved up by 0.91 eV to HSE06's gap, smoothed by 0.1 eV and split by the shells on which its transitions start and end. The shares are those at the coarser mesh's points, by the states' weights in the atoms' spheres.

#### Energy loss and films

A fast electron loses energy in proportion to −Im(1/ε), which peaks at a plasmon, where ε₁ passes through zero. A peak at which ε₁ stays far from zero comes from transitions between bands, and the main plasmon can lie above the range shown. Local fields, which are left out, move such peaks, and transitions above 30 eV count here only by their static part.

A free-standing film of thickness d passes the share |(1 − r²) e^(iδ) / (1 − r² e^(2iδ))|² of the light, with r = (√ε − 1)/(√ε + 1) and δ = 2π √ε d/λ. The table gives it in %, for the mean permittivity.

| Wavelength (nm) | 50 nm | 200 nm | 1000 nm |
| --- | --- | --- | --- |
| 193 | 1.6 | 0.0 | 0.0 |
| 248 | 15.8 | 0.2 | 0.0 |
| 355 | 44.2 | 16.5 | 0.0 |
| 405 | 53.4 | 59.2 | 56.9 |
| 486 | 55.3 | 86.2 | 68.4 |
| 589 | 60.8 | 56.8 | 57.2 |
| 656 | 64.5 | 64.8 | 62.4 |
| 1064 | 80.6 | 80.9 | 99.9 |
| 1550 | 89.5 | 60.1 | 72.9 |
| 2500 | 95.6 | 66.1 | 68.5 |

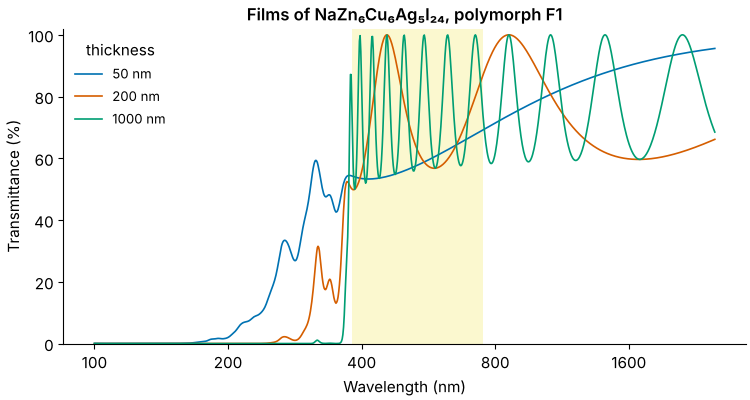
Ordering F1-45 (P1). The transmittance of free-standing films of fine grains, with their interference fringes, moved up by 0.91 eV to HSE06's gap. Yellow marks the visible range.

#### Refractive index

Under the gap the principal indices are the roots of the tensor's eigenvalues, and the birefringence is the greatest less the least. The lattice's part, which lowers the index in the infrared, is left out.

| Wavelength (nm) | Least | Middle | Greatest | Mean | Birefringence |
| --- | --- | --- | --- | --- | --- |
| 486 | 2.239 | 2.255 | 2.264 | 2.253 | 0.025 |
| 589 | 2.186 | 2.200 | 2.208 | 2.198 | 0.022 |
| 656 | 2.167 | 2.180 | 2.188 | 2.178 | 0.021 |
| 1064 | 2.123 | 2.134 | 2.142 | 2.133 | 0.019 |
| 1550 | 2.109 | 2.120 | 2.128 | 2.119 | 0.018 |
| 2500 | 2.103 | 2.113 | 2.121 | 2.112 | 0.018 |
| 5000 | 2.099 | 2.110 | 2.117 | 2.109 | 0.018 |

The Abbe number is (n₅₈₉ − 1)/(n₄₈₆ − n₆₅₆) = 1.1980/0.07445 = 16. Infrared phonons and excitons, which are missing, would both lower it.

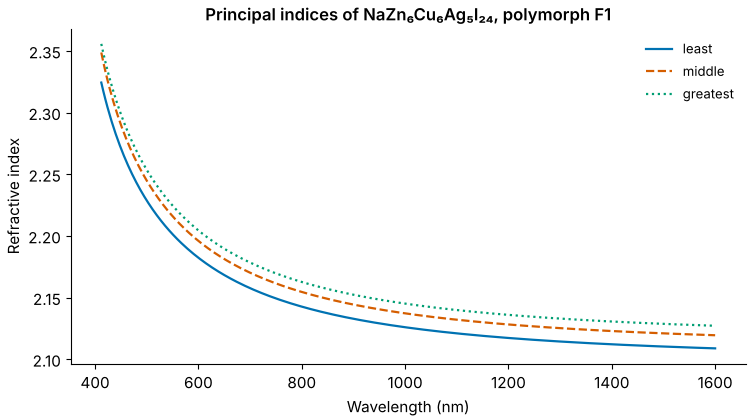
Ordering F1-45 (P1). The three principal refractive indices where the crystal doesn't absorb by direct transitions, moved up by 0.91 eV to HSE06's gap. The lattice's part is left out.

Up to 2.33 eV the mean permittivity fits Sellmeier's form n² = 2.3988 + 2.0437 λ²/(λ² − 0.05549), with λ in µm, and misses by 2.1e-04 as a root mean square. From it come the group index, n − λ dn/dλ, and the dispersion of the group velocity, λ³/(2πc²) d²n/dλ². The lattice's part, which turns the dispersion negative in the infrared, is left out.

| Wavelength (nm) | Index | Group index | Dispersion (fs²/mm) |
| --- | --- | --- | --- |
| 589 | 2.198 | 2.409 | 806 |
| 656 | 2.178 | 2.338 | 652 |
| 1064 | 2.133 | 2.185 | 311 |
| 1550 | 2.119 | 2.142 | 198 |
| 2500 | 2.112 | 2.121 | 117 |

#### Excitons

The band structure's run gave the edges' curvatures along x, y and z, as inverse masses in units of the free electron's: 1.375, 0.462, 0.850 for holes and 3.969, 4.105, 3.969 for electrons. Their means are 0.896 and 4.014, so the reduced mass is μ = 1/(0.896 + 4.014) = 0.204. With the electronic permittivity ε = 4.44, the hydrogen model binds an exciton by 13.606 eV × μ/ε² = 140 meV, at a radius of 0.529 Å × ε/μ = 11.5 Å. The model leaves out the masses' anisotropy, and the lattice's own screening, which would lower the binding. kT at 300 K is 25.9 meV.

#### As a solar absorber

A film of thickness d with a mirror behind it absorbs the share 1 − exp(−2αd) of each energy in the standard spectrum AM1.5G (ASTM G173, 1000 W/m²), which gives its short-circuit current J. Its dark current is taken as the emission of a perfect absorber with its gap of 3.1086 eV, without spin–orbit coupling, at 300 K: J₀ = 2πq (kT)³ (x² + 2x + 2) exp(−x)/(h³c²) = 2.41e-46 mA/cm², with q the electron's charge and x the gap over kT. So a weak edge lowers the current, and isn't allowed to raise the open-circuit voltage, V = kT ln(J/J₀ + 1)/q. The efficiency is the greatest power on the diode's curve, J × V × the fill factor, over the sunlight's. All the sunlight above the gap would give 1.3 mA/cm² and 3.4%, which is Shockley and Queisser's limit. Defects, reflection and transport are left out.

| Thickness (nm) | J (mA/cm²) | Share of the light above the gap (%) | V (V) | Fill factor | Efficiency (%) |
| --- | --- | --- | --- | --- | --- |
| 50 | 0.30 | 23 | 2.684 | 0.946 | 0.8 |
| 100 | 0.46 | 35 | 2.695 | 0.946 | 1.2 |
| 200 | 0.61 | 46 | 2.703 | 0.946 | 1.6 |
| 500 | 0.72 | 55 | 2.707 | 0.946 | 1.9 |
| 1000 | 0.78 | 59 | 2.709 | 0.946 | 2.0 |
| 2000 | 0.83 | 63 | 2.711 | 0.947 | 2.1 |
| 5000 | 0.89 | 67 | 2.712 | 0.947 | 2.3 |

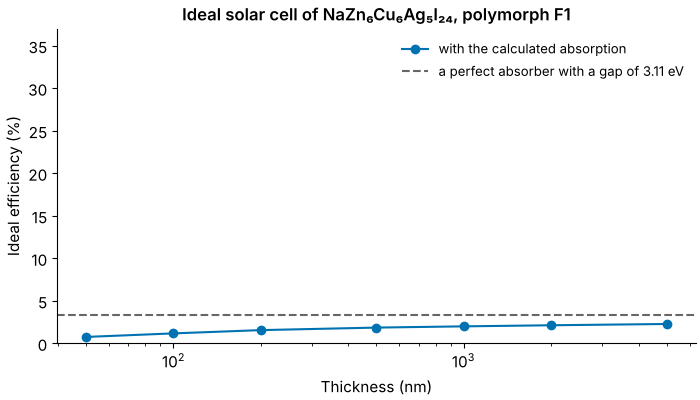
Ordering F1-45 (P1). An ideal solar cell's efficiency against the film's thickness, with two passes of the light and a perfect absorber's dark current.

#### Error bars

Each value was found again from the coarser mesh's spectrum, and with the gap raised by its own error bar. Its error bar is the root of the sum of the two changes' squares. That covers the sampling of the Brillouin zone alone. The last column has each value with r²SCAN+rVV10's own gap, and so shows how much it hangs on the functional. Neither covers excitons, local fields or the lattice's motion.

|  | Finer mesh | Coarser mesh | Gap raised by its error bar | ± | With no shift |
| --- | --- | --- | --- | --- | --- |
| Mean electronic permittivity after the shift | 4.442 | 4.452 | 4.431 | 0.014 | 4.948 |
| Least principal permittivity | 4.403 | 4.418 | 4.392 | 0.018 | 4.897 |
| Greatest principal permittivity | 4.478 | 4.492 | 4.467 | 0.018 | 4.993 |
| Mean index at 589 nm | 2.1980 | 2.2019 | 2.1943 | 0.0054 | – |
| Birefringence at 589 nm without local fields | 0.0223 | 0.0251 | 0.0222 | 0.0028 | – |
| Abbe number | 16.1 | 15.7 | 16.3 | 0.4 | – |
| Energy at which absorption first reaches 1 per µm (eV) | 3.361 | 3.397 | 3.383 | 0.042 | 2.470 |
| Absorption 0.5 eV above the least direct gap (1/µm) | 6.98 | 13.81 | 7.03 | 6.83 | 5.12 |
| Absorption 1 eV above the least direct gap (1/µm) | 11.30 | 10.06 | 11.37 | 1.24 | 8.70 |
| Ideal solar efficiency of a 500 nm film (%) | 1.86 | 1.64 | 1.75 | 0.24 | 11.77 |
| Ideal solar efficiency of a 2 µm film (%) | 2.13 | 1.87 | 2.01 | 0.29 | 13.00 |
| Solar limit of a perfect absorber with the same gap (%) | 3.39 | 3.39 | 3.22 | 0.17 | 18.51 |
| Reflectance at 589 nm (%) | 14.03 | 14.09 | 13.98 | 0.08 | 16.91 |

The error bar of HSE06's gaps is the 0.0229 eV between its two meshes, and covers the mesh alone.

### Ordering F1-218 (P1)

#### Set-up

The cell has 42 atoms, and these vectors in Å, which fix the axes x, y and z and all fractional coordinates: a₁ = (10.3084, 0.0613, 0.0136); a₂ = (4.9408, 10.0639, -0.0116); a₃ = (0.5933, 2.1338, 13.3631). The ground state is that of r²SCAN+rVV10 in VASP, at 600 eV on a 3×3×2 mesh, with 408 valence electrons.

```
       N       E                     dE             d eps       ncg     rms          rms(c)
DAV:   1    -0.814867853996E+03   -0.81487E+03   -0.10804E+01  7650   0.181E+01    0.612E+00
DAV:   2    -0.814723316627E+03    0.14454E+00   -0.18892E+00  8145   0.155E+01    0.434E+00
DAV:   3    -0.814733939314E+03   -0.10623E-01   -0.30211E-01  7605   0.458E+00    0.246E+00
DAV:   4    -0.814737520775E+03   -0.35815E-02   -0.11125E-01  9000   0.195E+00    0.492E-01
DAV:   5    -0.814737021393E+03    0.49938E-03   -0.15526E-02  8940   0.121E+00    0.358E-01
DAV:   6    -0.814736940655E+03    0.80738E-04   -0.25239E-03  8730   0.414E-01    0.266E-01
DAV:   7    -0.814736835658E+03    0.10500E-03   -0.10108E-03  8610   0.348E-01    0.767E-02
DAV:   8    -0.814736834500E+03    0.11585E-05   -0.20898E-04  7005   0.184E-01    0.277E-02
DAV:   9    -0.814736845657E+03   -0.11157E-04   -0.43477E-05  4845   0.959E-02
   1 F= -.81473685E+03 E0= -.81473685E+03  d E =-.638054E-20
```

Its density was then held while many empty bands were found on other meshes. ε₂ is the sum of the squared dipoles of all the vertical transitions at each energy, broadened by Gaussians of 0.1 eV, since tetrahedra need too much memory in so large a cell. This treats electrons and holes as independent, so it has no excitons, no local fields and no transitions that need a phonon. These are the optical run's main settings.

```
ENCUT = 600
NBANDS = 583
ISMEAR = 0
SIGMA = 0.1
METAGGA = R2SCAN
LUSE_VDW = True
BPARAM = 11.95
CPARAM = 0.0093
ICHARG = 11
LOPTICS = True
OMEGAMAX = 120
NEDOS = 12001
CSHIFT = 1e-06
```

#### Convergence

Both meshes are moved off Γ by half a step, along each axis that has more than one point. A point that lies right on a light band's edge gives that edge too much weight, and here the edge is at Γ.

On the 2×2×1 mesh VASP's real part begins with the static tensor:

```
  frequency dependent      REAL DIELECTRIC FUNCTION (independent particle, no local field effects) density-density
     E(ev)        X           Y           Z
    0.000000    4.937045    4.965816    5.032626
```

On the 3×3×2 mesh VASP's real part begins with the static tensor:

```
  frequency dependent      REAL DIELECTRIC FUNCTION (independent particle, no local field effects) density-density
     E(ev)        X           Y           Z
    0.000000    4.965491    4.950308    4.969546
```

| Mesh | Distinct points | Bands | Complete to (eV) | Least direct gap (eV) | ε₁(0) along x | Along y | Along z | Mean |
| --- | --- | --- | --- | --- | --- | --- | --- | --- |
| 2×2×1 | 2 | 600 | 23.15 | 2.564 | 4.936 | 4.965 | 5.032 | 4.978 |
| 3×3×2 | 9 | 600 | 23.08 | 2.477 | 4.965 | 4.950 | 4.969 | 4.961 |

A run is complete up to its top band's lowest level, measured from the valence top. VASP rounds the number of bands up to suit its processors, so two meshes can have unlike numbers. The finer mesh is the one used from here on. As a check, the static limit was also summed directly from the dipoles at the mesh's points, as ε = 1 + (8π e²/V) Σ w r²/ΔE, where r² is the squared dipole as a mean over x, y and z, with e² = 14.400 eV Å, V = 1382.59 Å³ and w each point's weight with its spins. That gives 4.961, against 4.962 from VASP. Up to 21 eV, where both runs are complete, this sum is 4.947 on the coarser mesh and 4.931 on the finer. The table shows how this sum and the oscillator strengths build up with the transitions' energy.

| Up to (eV) | ε₁(0) so far | Electrons' worth of strength |
| --- | --- | --- |
| 3 | 1.109 | 0.79 |
| 4 | 1.455 | 5.17 |
| 5 | 1.967 | 15.68 |
| 6 | 2.614 | 35.29 |
| 7 | 3.294 | 64.22 |
| 8 | 3.878 | 96.97 |
| 9 | 4.238 | 122.82 |
| 10 | 4.461 | 142.86 |
| 12 | 4.689 | 169.73 |
| 14 | 4.792 | 186.93 |
| 16 | 4.854 | 200.92 |
| 18 | 4.895 | 212.71 |
| 20 | 4.921 | 221.97 |
| 22 | 4.939 | 229.77 |
| 24 | 4.951 | 236.06 |
| 26 | 4.957 | 239.88 |
| 28 | 4.959 | 241.40 |
| 30 | 4.960 | 242.12 |
| all | 4.961 | 246.16 |

A complete set of bands would give about the cell's 408 electrons, so 162 are missing, all in transitions above 23.08 eV. One electron's strength at the energy ΔE adds (4π e² ħ²/mV)/ΔE² = 1.00 eV²/ΔE² to the static permittivity. So the permittivity here is too low, by at most 162 × 1.00/23.08² = 0.30, and by less as far as those transitions lie higher.

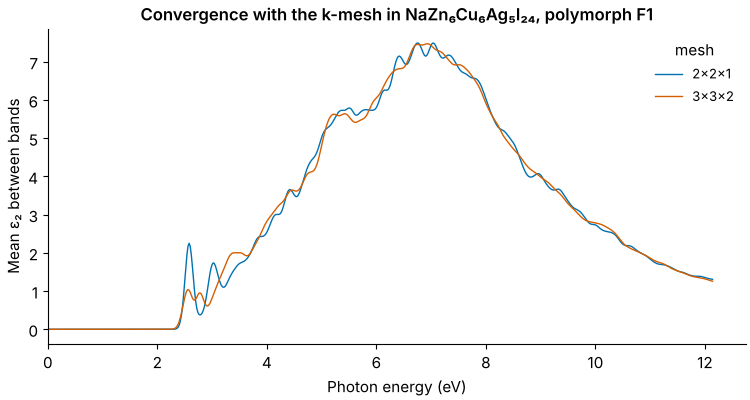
Ordering F1-218 (P1). The mean ε₂ of transitions between bands on each k-mesh, as calculated, with no shift and no further smoothing.

#### The gap

The band edges were sought on the finer mesh and in a further run at the held density, at Γ and at the band edges' own points. These are VASP's levels in eV round the gap, where the edges and the least direct gap lie.

```
 k-point     2 :       0.0000    0.0000    0.0000
  band No.  band energies     occupation
    203       2.7896      2.00000
    204       2.8181      2.00000
    205       4.9648      0.00000
    206       5.5843      0.00000
```

So r²SCAN+rVV10 has the valence top at Γ and the conduction bottom at Γ, and its gap is 4.9648 − 2.8181 = 2.147 eV. The least direct gap is 2.147 eV, at Γ.

A semilocal functional tends to make gaps too narrow, so the levels were calculated again in the hybrid HSE06. A gap needs fewer k-points than a spectrum does. It was run at 500 eV on a 2×2×1 mesh, with the band edges' own points added at no weight where the mesh lacks them. r²SCAN was run first with the same settings and no rVV10, to give the starting orbitals and a gap to compare with.

```
 k-point     1 :       0.0000    0.0000    0.0000
  band No.  band energies     occupation
    203       2.8107      2.00000
    204       2.8391      2.00000
    205       5.0173      0.00000
    206       5.6182      0.00000
```

Its gap is 5.0173 − 2.8391 = 2.178 eV, and its least direct gap among these few points 2.178 eV. The hybrid then took these settings and cycles.

```
ENCUT = 500
NBANDS = 240
GGA = PE
LHFCALC = True
HFSCREEN = 0.20787
PRECFOCK = Fast
```

```
       N       E                     dE             d eps       ncg     rms          rms(c)
DAV:   1    -0.978076868243E+02   -0.97808E+02   -0.53009E+00  3480   0.250E+01    0.208E+00
DAV:   2    -0.980040444539E+02   -0.19636E+00   -0.23519E+00  3000   0.722E+00    0.281E+00
DAV:   3    -0.980036960970E+02    0.34836E-03   -0.27520E-01  3480   0.287E+00    0.224E+00
DAV:   4    -0.979962203971E+02    0.74757E-02   -0.54747E-02  3465   0.136E+00    0.173E+00
DAV:   5    -0.979945843365E+02    0.16361E-02   -0.13559E-02  2535   0.571E-01    0.126E+00
DAV:   6    -0.979932087862E+02    0.13756E-02   -0.16528E-03  1380   0.265E-01    0.909E-01
DAV:   7    -0.979924729183E+02    0.73587E-03   -0.11079E-03  1320   0.153E-01    0.663E-01
DAV:   8    -0.979921070716E+02    0.36585E-03   -0.61359E-04  1155   0.155E-01
   1 F= -.97992107E+02 E0= -.97992107E+02  d E =-.264765E-70
```

These are its levels at every point that was run.

```
 k-point     1 :       0.0000    0.0000    0.0000
  band No.  band energies     occupation
    203       2.0813      2.00000
    204       2.1089      2.00000
    205       5.1727      0.00000
    206       5.8524      0.00000
 k-point     2 :       0.5000    0.0000    0.0000
  band No.  band energies     occupation
    203       1.8237      2.00000
    204       1.9043      2.00000
    205       5.9317      0.00000
    206       6.0202      0.00000
 k-point     3 :       0.0000    0.5000    0.0000
  band No.  band energies     occupation
    203       1.8565      2.00000
    204       1.9366      2.00000
    205       5.8799      0.00000
    206       5.9051      0.00000
 k-point     4 :       0.5000    0.5000    0.0000
  band No.  band energies     occupation
    203       1.8577      2.00000
    204       1.9441      2.00000
    205       5.9210      0.00000
    206       5.9584      0.00000
```

The valence top lies at Γ and the conduction bottom at Γ, so the gap is 5.1727 − 2.1089 = 3.064 eV. Among these points the least direct gap is 3.064 eV, at Γ. At the same settings the hybrid thus changes the gap by +0.886 eV. Those settings, with no rVV10, a lower cutoff and fewer points, take the gap from r²SCAN+rVV10's 2.147 to 2.178 eV, which no error bar here covers. Against the gap of the spectrum's own bands, HSE06's lies 3.0638 − 2.1467 = 0.9171 eV higher. Moving all their empty levels up by that puts their least direct gap at 2.147 + 0.917 = 3.06 eV.

For an error bar both were run again on a 2×1×1 mesh. First r²SCAN, then HSE06:

```
 k-point     1 :       0.0000    0.0000    0.0000
  band No.  band energies     occupation
    203       2.8109      2.00000
    204       2.8396      2.00000
    205       5.0179      0.00000
    206       5.6192      0.00000
```

```
 k-point     1 :       0.0000    0.0000    0.0000
  band No.  band energies     occupation
    203       2.0797      2.00000
    204       2.1073      2.00000
    205       5.1775      0.00000
    206       5.8556      0.00000
```

Here the gaps are 5.0179 − 2.8396 = 2.178 eV and 5.1775 − 2.1073 = 3.070 eV, so the hybrid's change is +0.892 eV. HSE06's gaps on the two meshes differ by |3.0638 − 3.0702| = 0.0064 eV.

Heavy atoms' orbitals make up part of the band edges, so r²SCAN was also run with spinors and spin–orbit coupling, self-consistently on a 2×2×1 mesh with the band edges' own points added. Without the coupling it gave edges that are already printed above. These are the edges with it, where each level holds one electron.

```
 k-point     1 :       0.0000    0.0000    0.0000
  band No.  band energies     occupation
    405       2.9290      1.00000
    406       2.9290      1.00000
    407       2.9771      1.00000
    408       2.9771      1.00000
    409       5.0175      0.00000
    410       5.0175      0.00000
    411       5.6184      0.00000
    412       5.6184      0.00000
```

The gap goes from 5.0173 − 2.8391 = 2.178 eV to 5.0175 − 2.9771 = 2.040 eV, a change of -0.138 eV. Added to HSE06's gap, that gives 2.93 eV. The spectrum below leaves the coupling out.

#### Which transitions are allowed

A transition's oscillator strength along an axis is f = ΔE |r|² / (ħ²/2m), with r the dipole between its two states, read from VASP's file WAVEDER. It is added up over degenerate levels, for one spin. ħ²/2m is 3.810 eV Å². Here and below, physical constants are CODATA's. V1 is the highest filled band and C1 the lowest empty one. Here a transition counts as allowed if f reaches 0.05 along some axis, as forbidden if it stays under 0.001, and as weak in between. These are the lowest at the points of the further run, among those from at most the 11 highest filled bands to at most the 7 lowest empty ones, with r²SCAN+rVV10's own energies.

At (0.167, 0.167, 0.25):

| ΔE (eV) | From | To | r² along x, y, z (Å²) | f along x | f along y | f along z | Kind |
| --- | --- | --- | --- | --- | --- | --- | --- |
| 2.477 | V1 (Cu d 63% and I p 32%) | C1 (Zn s 28%, I s 26% and I p 26%) | 0.5351, 0.9924, 0.0176 | 0.3479 | 0.6452 | 0.0114 | allowed |
| 2.559 | V2 (Cu d 63% and I p 31%) | C1 (Zn s 28%, I s 26% and I p 26%) | 0.4623, 0.2684, 1.2158 | 0.3105 | 0.1802 | 0.8166 | allowed |
| 2.617 | V3 (Cu d 68% and I p 26%) | C1 (Zn s 28%, I s 26% and I p 26%) | 0.3012, 0.1584, 0.0879 | 0.2069 | 0.1088 | 0.0603 | allowed |
| 2.670 | V4 (Cu d 70% and I p 26%) | C1 (Zn s 28%, I s 26% and I p 26%) | 0.0296, 0.0617, 0.0182 | 0.0207 | 0.0432 | 0.0127 | weak |
| 2.767 | V5 (Cu d 73% and I p 23%) | C1 (Zn s 28%, I s 26% and I p 26%) | 0.0413, 0.0136, 0.0048 | 0.0300 | 0.0099 | 0.0035 | weak |
| 2.800 | V6 (Cu d 74% and I p 21%) | C1 (Zn s 28%, I s 26% and I p 26%) | 0.0166, 0.0752, 0.0071 | 0.0122 | 0.0553 | 0.0052 | allowed |
| 2.827 | V7 (Cu d 75% and I p 20%) | C1 (Zn s 28%, I s 26% and I p 26%) | 0.0077, 0.0083, 0.0138 | 0.0057 | 0.0062 | 0.0103 | weak |
| 2.847 | V8 (Cu d 76% and I p 19%) | C1 (Zn s 28%, I s 26% and I p 26%) | 0.0122, 0.0121, 0.0006 | 0.0091 | 0.0091 | 0.0004 | weak |
| 2.892 | V1 (Cu d 63% and I p 32%) | C2 (Zn s 45% and I p 28%) | 0.0021, 0.0100, 0.0013 | 0.0016 | 0.0076 | 0.0010 | weak |
| 2.895 | V9 (Cu d 75% and I p 20%) | C1 (Zn s 28%, I s 26% and I p 26%) | 0.0044, 0.0179, 0.0000 | 0.0034 | 0.0136 | 0.0000 | weak |
| 2.909 | V10 (Cu d 74% and I p 20%) | C1 (Zn s 28%, I s 26% and I p 26%) | 0.0110, 0.0104, 0.0262 | 0.0084 | 0.0080 | 0.0200 | weak |
| 2.962 | V11 (Cu d 75% and I p 19%) | C1 (Zn s 28%, I s 26% and I p 26%) | 0.0128, 0.0011, 0.0113 | 0.0100 | 0.0008 | 0.0088 | weak |

At Γ:

| ΔE (eV) | From | To | r² along x, y, z (Å²) | f along x | f along y | f along z | Kind |
| --- | --- | --- | --- | --- | --- | --- | --- |
| 2.147 | V1 (Cu d 61% and I p 34%) | C1 (I s 34%, Zn s 29% and I p 16%) | 1.0441, 1.6777, 0.0293 | 0.5883 | 0.9453 | 0.0165 | allowed |
| 2.175 | V2 (Cu d 60% and I p 34%) | C1 (I s 34%, Zn s 29% and I p 16%) | 0.5596, 0.1967, 2.1711 | 0.3195 | 0.1123 | 1.2395 | allowed |
| 2.229 | V3 (Cu d 61% and I p 33%) | C1 (I s 34%, Zn s 29% and I p 16%) | 1.2644, 0.8995, 0.9125 | 0.7398 | 0.5263 | 0.5339 | allowed |
| 2.392 | V4 (Cu d 73% and I p 23%) | C1 (I s 34%, Zn s 29% and I p 16%) | 0.0000, 0.0052, 0.0064 | 0.0000 | 0.0033 | 0.0040 | weak |
| 2.451 | V5 (Cu d 71% and I p 25%) | C1 (I s 34%, Zn s 29% and I p 16%) | 0.0557, 0.0002, 0.0167 | 0.0358 | 0.0001 | 0.0108 | weak |
| 2.501 | V6 (Cu d 75% and I p 20%) | C1 (I s 34%, Zn s 29% and I p 16%) | 0.0780, 0.0000, 0.0049 | 0.0512 | 0.0000 | 0.0032 | allowed |
| 2.512 | V7 (Cu d 73% and I p 22%) | C1 (I s 34%, Zn s 29% and I p 16%) | 0.0030, 0.0636, 0.0127 | 0.0020 | 0.0419 | 0.0083 | weak |
| 2.546 | V8 (Cu d 76% and I p 20%) | C1 (I s 34%, Zn s 29% and I p 16%) | 0.0001, 0.0384, 0.0001 | 0.0001 | 0.0256 | 0.0000 | weak |
| 2.588 | V9 (Cu d 77% and I p 19%) | C1 (I s 34%, Zn s 29% and I p 16%) | 0.0019, 0.0118, 0.0000 | 0.0013 | 0.0080 | 0.0000 | weak |
| 2.618 | V10 (Cu d 72% and I p 22%) | C1 (I s 34%, Zn s 29% and I p 16%) | 0.0099, 0.0064, 0.0013 | 0.0068 | 0.0044 | 0.0009 | weak |
| 2.674 | V11 (Cu d 77% and I p 17%) | C1 (I s 34%, Zn s 29% and I p 16%) | 0.0176, 0.0063, 0.0356 | 0.0123 | 0.0044 | 0.0250 | weak |
| 2.766 | V1 (Cu d 61% and I p 34%) | C2 (Zn s 40%, I p 25% and I s 11%) | 0.0036, 0.0245, 0.0000 | 0.0026 | 0.0178 | 0.0000 | weak |

The lowest transition, at Γ, goes from Cu d 61% and I p 34% to I s 34%, Zn s 29% and I p 16%. It is allowed, with f = 0.945 along y.

#### The spectrum

These are rows of VASP's imaginary part, every 0.1 eV and then every 0.5, on the 3×3×2 mesh, from just under the gap, before any shift.

```
  frequency dependent IMAGINARY DIELECTRIC FUNCTION (independent particle, no local field effects) density-density
     E(ev)      X         Y         Z
    1.900000    0.000000    0.000000    0.000000
    2.000000    0.000000    0.000000    0.000000
    2.100000    0.000000    0.000000    0.000000
    2.200000    0.000132    0.000244    0.000006
    2.300000    0.012925    0.023679    0.001241
    2.400000    0.204090    0.353955    0.064429
    2.500000    0.751881    1.072674    0.627639
    2.600000    0.900853    0.931197    1.079334
    2.700000    0.755719    0.582117    0.914576
    2.800000    1.038183    0.785513    1.000583
    2.900000    0.700425    0.686431    0.523193
    3.000000    0.852680    0.931420    0.665736
    3.100000    1.186975    1.134462    1.197805
    3.200000    1.472477    1.463771    1.644284
    3.300000    1.923272    1.807629    1.874212
    3.400000    2.050055    1.967086    2.018032
    3.500000    1.991835    1.969353    2.067768
    3.600000    1.977411    1.925095    1.923978
    3.700000    1.970634    2.083285    1.900178
    3.800000    2.237063    2.328139    2.214135
    3.900000    2.451217    2.555992    2.599380
    4.000000    2.735983    2.836482    2.901550
    4.100000    3.024572    2.978270    3.083097
    4.200000    3.259456    3.104367    3.251943
    4.300000    3.409086    3.254276    3.407357
    4.400000    3.573258    3.488741    3.711537
    4.500000    3.684198    3.439907    3.761843
    4.600000    3.817453    3.509052    3.698479
    4.700000    4.189365    3.876983    3.783014
    4.800000    4.452484    3.966113    3.886645
    4.900000    4.452971    4.242197    4.085708
    5.000000    4.736529    4.906585    4.785553
    5.100000    5.120582    5.494136    5.494402
    5.200000    5.326490    5.660585    5.822478
    5.300000    5.347854    5.586581    5.877170
    5.400000    5.353224    5.599456    5.934614
    5.500000    5.307350    5.609430    5.816915
    5.600000    5.242029    5.451575    5.583596
    5.700000    5.483513    5.346372    5.557604
    5.800000    5.657692    5.312328    5.710108
    5.900000    5.938448    5.608229    5.976121
    6.000000    6.225777    5.894555    6.005572
    6.100000    6.435861    6.099416    6.236756
    6.200000    6.775718    6.409735    6.453012
    6.300000    6.867907    6.710844    6.651114
    6.400000    6.874958    6.867027    6.697287
    6.500000    6.861111    6.962559    6.729864
    6.600000    7.073803    7.094332    7.201171
    6.700000    7.342583    7.292873    7.591307
    6.800000    7.549525    7.339683    7.383327
    6.900000    7.630473    7.462113    7.307274
    7.000000    7.517027    7.551490    7.240646
    7.100000    7.367830    7.322813    7.215529
    7.200000    7.455075    7.061136    7.210385
    7.300000    7.185450    6.988670    7.078917
    7.400000    6.794094    7.017807    6.965576
    7.500000    6.836679    7.010128    6.932017
    7.600000    6.818876    6.838187    6.940442
    7.700000    6.597660    6.701367    6.858934
    7.800000    6.370678    6.477419    6.671199
    7.900000    6.238262    6.163697    6.367042
    8.000000    6.017235    5.884806    5.859902
    8.100000    5.635876    5.672402    5.558903
    8.200000    5.405569    5.465640    5.298056
    8.300000    5.143759    5.165693    5.023015
    8.400000    4.881822    4.969364    4.853695
    8.500000    4.676314    4.814373    4.655325
    8.600000    4.476440    4.728137    4.490822
    8.700000    4.277750    4.563353    4.272466
    8.800000    4.156630    4.337206    4.113014
    8.900000    4.063240    4.242957    4.013827
    9.000000    3.918710    4.067399    3.959122
    9.100000    3.842706    3.903790    3.904581
    9.200000    3.731135    3.749147    3.777256
    9.300000    3.597998    3.574474    3.680136
    9.400000    3.436543    3.447961    3.519866
    9.500000    3.243146    3.274781    3.333184
    9.600000    3.154724    3.105143    3.167660
    9.700000    3.017226    2.959797    3.003213
    9.800000    2.918798    2.835738    2.850418
    9.900000    2.792033    2.823143    2.822016
   10.000000    2.732758    2.821860    2.798686
   10.100000    2.783762    2.776135    2.696019
   10.200000    2.735573    2.672666    2.615626
   10.300000    2.620117    2.588101    2.562502
   10.400000    2.448461    2.452917    2.425395
   10.500000    2.256762    2.271078    2.241549
   10.600000    2.130666    2.160675    2.147389
   10.700000    2.101873    2.052088    2.079090
   10.800000    2.042206    1.983954    2.015381
   10.900000    1.947411    1.917228    1.964896
   11.000000    1.839066    1.871993    1.875426
   11.100000    1.760680    1.787424    1.791102
   11.200000    1.730146    1.726234    1.754665
   11.300000    1.654243    1.657323    1.693566
   11.400000    1.554368    1.578507    1.626505
   11.500000    1.513776    1.526627    1.549777
   11.600000    1.470885    1.488950    1.479886
   11.700000    1.405760    1.420673    1.431203
   11.800000    1.366450    1.351318    1.401940
   11.900000    1.380754    1.319560    1.356147
   12.000000    1.358263    1.292873    1.299523
   12.100000    1.302032    1.262391    1.255915
   12.500000    1.110035    1.144413    1.152904
   13.000000    1.024362    1.038727    1.033226
   13.500000    0.914973    0.922216    0.906711
   14.000000    0.856891    0.828929    0.841839
   14.500000    0.792579    0.771112    0.784096
   15.000000    0.723601    0.717235    0.738546
   15.500000    0.679615    0.675358    0.672718
   16.000000    0.649688    0.634604    0.655155
   16.500000    0.582842    0.598191    0.603894
   17.000000    0.546528    0.543882    0.535523
   17.500000    0.498092    0.505590    0.497830
   18.000000    0.450731    0.458988    0.455859
   18.500000    0.412526    0.414200    0.401297
   19.000000    0.372747    0.375836    0.373817
   19.500000    0.353898    0.355246    0.346685
   20.000000    0.330501    0.328720    0.332344
   20.500000    0.309364    0.310627    0.308676
   21.000000    0.294324    0.295002    0.287184
   21.500000    0.270418    0.273865    0.268552
   22.000000    0.253132    0.253128    0.252863
   22.500000    0.239510    0.236954    0.240763
   23.000000    0.215667    0.217854    0.213136
```

Every transition under 30 eV was moved up by the 0.917 eV that brings the gap to HSE06's, with its dipole kept, and ε₁ was found again. That takes the mean static permittivity from 4.96 to 4.45, with principal values from 4.41 to 4.49.

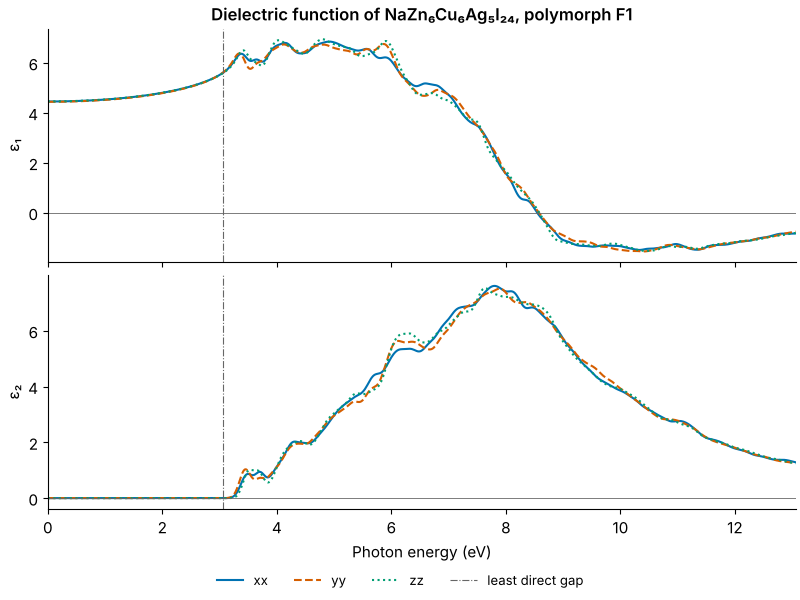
Ordering F1-218 (P1). The real (top) and imaginary (bottom) diagonal parts of the dielectric tensor from independent transitions in r²SCAN+rVV10, moved up by 0.92 eV to HSE06's gap, smoothed by 0.05 eV.

The table gives the tensor that results, in the axes above, each value as a mean over 0.02 eV. The complex index is n + ik = √ε, the absorption coefficient is α = 4πk/λ, and the reflectance face on is |(√ε − 1)/(√ε + 1)|². In the table n, k and α are those of the mean of the tensor's diagonal, and R is the mean over its three principal polarisations.

| Energy (eV) | ε₁ xx | ε₁ yy | ε₁ zz | ε₁ xy | ε₁ xz | ε₁ yz | ε₂ xx | ε₂ yy | ε₂ zz | ε₂ xy | ε₂ xz | ε₂ yz | n | k | α (1/µm) | R (%) |
| --- | --- | --- | --- | --- | --- | --- | --- | --- | --- | --- | --- | --- | --- | --- | --- | --- |
| 0.0 | 4.45 | 4.44 | 4.45 | 0.03 | -0.02 | -0.01 | 0.00 | 0.00 | 0.00 | 0.00 | 0.00 | 0.00 | 2.109 | 0.000 | 0.00 | 12.7 |
| 0.5 | 4.47 | 4.46 | 4.47 | 0.03 | -0.02 | -0.01 | 0.00 | 0.00 | 0.00 | 0.00 | 0.00 | 0.00 | 2.113 | 0.000 | 0.00 | 12.8 |
| 1.0 | 4.53 | 4.51 | 4.53 | 0.03 | -0.02 | -0.02 | 0.00 | 0.00 | 0.00 | 0.00 | 0.00 | 0.00 | 2.127 | 0.000 | 0.00 | 13.0 |
| 1.5 | 4.63 | 4.62 | 4.64 | 0.03 | -0.02 | -0.02 | 0.00 | 0.00 | 0.00 | 0.00 | 0.00 | 0.00 | 2.151 | 0.000 | 0.00 | 13.3 |
| 2.0 | 4.80 | 4.78 | 4.80 | 0.03 | -0.03 | -0.02 | 0.00 | 0.00 | 0.00 | 0.00 | 0.00 | 0.00 | 2.189 | 0.000 | 0.00 | 13.9 |
| 2.1 | 4.84 | 4.83 | 4.84 | 0.03 | -0.03 | -0.02 | 0.00 | 0.00 | 0.00 | 0.00 | 0.00 | 0.00 | 2.199 | 0.000 | 0.00 | 14.1 |
| 2.2 | 4.89 | 4.87 | 4.89 | 0.03 | -0.03 | -0.02 | 0.00 | 0.00 | 0.00 | 0.00 | 0.00 | 0.00 | 2.210 | 0.000 | 0.00 | 14.2 |
| 2.3 | 4.94 | 4.92 | 4.94 | 0.03 | -0.03 | -0.02 | 0.00 | 0.00 | 0.00 | 0.00 | 0.00 | 0.00 | 2.221 | 0.000 | 0.00 | 14.4 |
| 2.4 | 4.99 | 4.98 | 5.00 | 0.03 | -0.03 | -0.02 | 0.00 | 0.00 | 0.00 | 0.00 | 0.00 | 0.00 | 2.234 | 0.000 | 0.00 | 14.6 |
| 2.5 | 5.06 | 5.04 | 5.06 | 0.03 | -0.03 | -0.02 | 0.00 | 0.00 | 0.00 | 0.00 | 0.00 | 0.00 | 2.248 | 0.000 | 0.00 | 14.8 |
| 2.6 | 5.12 | 5.11 | 5.12 | 0.03 | -0.03 | -0.02 | 0.00 | 0.00 | 0.00 | 0.00 | 0.00 | 0.00 | 2.263 | 0.000 | 0.00 | 15.0 |
| 2.7 | 5.20 | 5.19 | 5.20 | 0.03 | -0.03 | -0.02 | 0.00 | 0.00 | 0.00 | 0.00 | 0.00 | 0.00 | 2.280 | 0.000 | 0.00 | 15.2 |
| 2.8 | 5.29 | 5.28 | 5.29 | 0.03 | -0.04 | -0.02 | 0.00 | 0.00 | 0.00 | 0.00 | 0.00 | 0.00 | 2.299 | 0.000 | 0.00 | 15.5 |
| 2.9 | 5.39 | 5.38 | 5.39 | 0.03 | -0.04 | -0.02 | 0.00 | 0.00 | 0.00 | 0.00 | 0.00 | 0.00 | 2.321 | 0.000 | 0.00 | 15.8 |
| 3.0 | 5.51 | 5.51 | 5.50 | 0.02 | -0.04 | -0.02 | 0.00 | 0.00 | 0.00 | 0.00 | 0.00 | 0.00 | 2.347 | 0.000 | 0.00 | 16.2 |
| 3.1 | 5.66 | 5.67 | 5.64 | 0.01 | -0.05 | -0.02 | 0.00 | 0.00 | 0.00 | 0.00 | 0.00 | 0.00 | 2.379 | 0.000 | 0.00 | 16.7 |
| 3.2 | 5.88 | 5.93 | 5.84 | -0.04 | -0.06 | -0.02 | 0.01 | 0.01 | 0.00 | -0.01 | 0.00 | 0.00 | 2.425 | 0.001 | 0.04 | 17.3 |
| 3.3 | 6.24 | 6.37 | 6.16 | -0.13 | -0.09 | -0.03 | 0.14 | 0.25 | 0.04 | -0.17 | -0.03 | 0.01 | 2.501 | 0.029 | 0.96 | 18.4 |
| 3.4 | 6.43 | 6.35 | 6.60 | 0.22 | -0.02 | -0.05 | 0.66 | 1.01 | 0.47 | -0.45 | -0.14 | -0.05 | 2.546 | 0.141 | 4.84 | 19.2 |
| 3.5 | 6.06 | 5.68 | 6.25 | 0.55 | 0.19 | 0.08 | 0.93 | 1.01 | 1.10 | 0.04 | 0.04 | 0.00 | 2.458 | 0.207 | 7.33 | 18.0 |
| 3.6 | 6.12 | 5.87 | 6.06 | 0.26 | -0.13 | -0.06 | 0.76 | 0.59 | 0.94 | 0.25 | 0.27 | 0.13 | 2.458 | 0.155 | 5.67 | 18.0 |
| 3.7 | 6.09 | 6.04 | 5.87 | 0.08 | -0.32 | -0.16 | 1.03 | 0.78 | 1.04 | 0.35 | -0.12 | -0.04 | 2.457 | 0.193 | 7.25 | 18.0 |
| 3.8 | 6.04 | 6.18 | 5.96 | -0.18 | 0.04 | 0.01 | 0.72 | 0.66 | 0.54 | 0.13 | -0.20 | -0.07 | 2.465 | 0.130 | 5.02 | 18.0 |
| 3.9 | 6.53 | 6.50 | 6.60 | -0.05 | 0.08 | -0.02 | 0.79 | 0.88 | 0.59 | -0.06 | 0.02 | 0.04 | 2.562 | 0.147 | 5.81 | 19.4 |
| 4.0 | 6.70 | 6.60 | 6.94 | 0.03 | -0.06 | -0.07 | 1.16 | 1.11 | 1.12 | -0.06 | 0.09 | 0.03 | 2.607 | 0.216 | 8.76 | 20.1 |
| 4.1 | 6.78 | 6.76 | 6.85 | 0.08 | -0.14 | -0.12 | 1.41 | 1.40 | 1.60 | -0.01 | 0.02 | 0.04 | 2.622 | 0.280 | 11.65 | 20.5 |
| 4.2 | 6.80 | 6.68 | 6.70 | 0.02 | -0.16 | -0.20 | 1.84 | 1.77 | 1.83 | -0.08 | -0.01 | -0.07 | 2.617 | 0.347 | 14.77 | 20.7 |
| 4.3 | 6.46 | 6.50 | 6.55 | 0.21 | -0.21 | -0.08 | 2.07 | 1.94 | 1.99 | -0.20 | -0.10 | -0.21 | 2.579 | 0.387 | 16.88 | 20.4 |
| 4.4 | 6.37 | 6.39 | 6.42 | 0.44 | -0.12 | 0.07 | 1.98 | 1.96 | 2.07 | 0.01 | -0.24 | -0.12 | 2.559 | 0.391 | 17.46 | 20.1 |
| 4.5 | 6.37 | 6.43 | 6.32 | 0.34 | 0.02 | 0.00 | 1.98 | 1.92 | 1.96 | 0.31 | -0.22 | -0.02 | 2.554 | 0.383 | 17.47 | 20.0 |
| 4.6 | 6.54 | 6.63 | 6.59 | 0.09 | 0.09 | 0.02 | 1.96 | 2.05 | 1.88 | 0.36 | -0.15 | -0.08 | 2.594 | 0.378 | 17.63 | 20.6 |
| 4.7 | 6.74 | 6.68 | 6.86 | -0.02 | 0.11 | 0.07 | 2.18 | 2.29 | 2.14 | 0.23 | -0.03 | 0.02 | 2.633 | 0.418 | 19.92 | 21.3 |
| 4.8 | 6.79 | 6.74 | 6.98 | -0.01 | 0.01 | -0.04 | 2.42 | 2.51 | 2.52 | 0.19 | 0.01 | 0.08 | 2.656 | 0.467 | 22.71 | 21.8 |
| 4.9 | 6.87 | 6.69 | 6.84 | -0.07 | -0.03 | -0.14 | 2.68 | 2.79 | 2.88 | 0.13 | -0.04 | 0.03 | 2.660 | 0.523 | 25.98 | 22.2 |
| 5.0 | 6.82 | 6.58 | 6.75 | -0.01 | -0.01 | -0.13 | 2.98 | 2.96 | 3.03 | 0.02 | -0.06 | -0.09 | 2.652 | 0.563 | 28.55 | 22.3 |
| 5.1 | 6.73 | 6.54 | 6.67 | 0.10 | -0.02 | -0.07 | 3.22 | 3.10 | 3.23 | 0.01 | -0.07 | -0.10 | 2.647 | 0.601 | 31.06 | 22.5 |
| 5.2 | 6.61 | 6.49 | 6.63 | 0.21 | 0.05 | -0.05 | 3.38 | 3.23 | 3.37 | 0.06 | -0.06 | -0.10 | 2.641 | 0.630 | 33.20 | 22.6 |
| 5.3 | 6.56 | 6.45 | 6.57 | 0.25 | -0.02 | -0.08 | 3.55 | 3.43 | 3.65 | 0.24 | 0.03 | -0.06 | 2.642 | 0.671 | 36.03 | 22.9 |
| 5.4 | 6.47 | 6.28 | 6.31 | 0.17 | -0.06 | -0.15 | 3.67 | 3.46 | 3.78 | 0.34 | -0.03 | -0.14 | 2.614 | 0.695 | 38.06 | 22.8 |
| 5.5 | 6.52 | 6.50 | 6.25 | 0.09 | -0.08 | -0.12 | 3.78 | 3.46 | 3.71 | 0.51 | -0.01 | -0.25 | 2.627 | 0.694 | 38.71 | 23.0 |
| 5.6 | 6.59 | 6.57 | 6.34 | -0.22 | -0.17 | 0.03 | 4.12 | 3.84 | 3.78 | 0.52 | -0.11 | -0.40 | 2.654 | 0.738 | 41.87 | 23.7 |
| 5.7 | 6.31 | 6.45 | 6.41 | -0.36 | -0.04 | 0.29 | 4.46 | 3.97 | 3.89 | 0.29 | -0.22 | -0.28 | 2.644 | 0.777 | 44.87 | 23.9 |
| 5.8 | 6.16 | 6.70 | 6.66 | -0.29 | 0.00 | 0.26 | 4.45 | 4.15 | 4.03 | 0.13 | -0.16 | -0.09 | 2.670 | 0.788 | 46.32 | 24.2 |
| 5.9 | 6.25 | 6.78 | 6.94 | -0.21 | 0.06 | 0.25 | 4.66 | 4.80 | 4.63 | 0.08 | -0.17 | -0.07 | 2.721 | 0.863 | 51.58 | 25.4 |
| 6.0 | 6.09 | 6.41 | 6.67 | -0.17 | 0.02 | 0.27 | 5.07 | 5.42 | 5.40 | 0.14 | -0.09 | 0.05 | 2.710 | 0.977 | 59.39 | 26.4 |
| 6.1 | 5.75 | 5.78 | 6.10 | -0.27 | -0.03 | 0.16 | 5.31 | 5.68 | 5.81 | 0.13 | -0.16 | 0.12 | 2.645 | 1.059 | 65.45 | 26.6 |
| 6.2 | 5.42 | 5.38 | 5.56 | -0.27 | 0.01 | 0.15 | 5.34 | 5.58 | 5.89 | 0.05 | -0.22 | 0.08 | 2.576 | 1.087 | 68.32 | 26.2 |
| 6.3 | 5.25 | 5.19 | 5.23 | -0.26 | 0.11 | 0.15 | 5.36 | 5.59 | 5.91 | 0.02 | -0.31 | 0.20 | 2.540 | 1.107 | 70.68 | 26.1 |
| 6.4 | 5.05 | 4.91 | 4.81 | -0.28 | 0.30 | -0.05 | 5.32 | 5.62 | 5.84 | -0.01 | -0.20 | 0.23 | 2.487 | 1.124 | 72.90 | 25.9 |
| 6.5 | 5.10 | 4.69 | 4.70 | -0.28 | 0.27 | -0.09 | 5.22 | 5.48 | 5.60 | -0.12 | -0.02 | 0.07 | 2.459 | 1.104 | 72.75 | 25.4 |
| 6.6 | 5.20 | 4.67 | 4.74 | -0.15 | 0.15 | -0.03 | 5.43 | 5.35 | 5.57 | -0.18 | -0.01 | 0.10 | 2.468 | 1.104 | 73.88 | 25.5 |
| 6.7 | 5.11 | 4.77 | 4.81 | -0.11 | 0.20 | -0.11 | 5.63 | 5.30 | 5.66 | -0.11 | -0.06 | 0.12 | 2.478 | 1.116 | 75.78 | 25.7 |
| 6.8 | 5.12 | 4.96 | 4.71 | -0.11 | 0.21 | -0.24 | 5.87 | 5.54 | 5.94 | -0.12 | 0.06 | 0.05 | 2.503 | 1.155 | 79.63 | 26.4 |
| 6.9 | 4.92 | 4.84 | 4.53 | -0.09 | 0.11 | -0.23 | 6.21 | 5.86 | 6.01 | -0.12 | 0.04 | -0.14 | 2.494 | 1.208 | 84.50 | 27.0 |
| 7.0 | 4.72 | 4.74 | 4.50 | -0.09 | 0.18 | -0.14 | 6.40 | 6.06 | 6.19 | -0.15 | -0.04 | -0.23 | 2.492 | 1.247 | 88.47 | 27.5 |
| 7.1 | 4.46 | 4.62 | 4.30 | -0.04 | 0.27 | 0.01 | 6.72 | 6.36 | 6.42 | -0.18 | 0.07 | -0.32 | 2.484 | 1.308 | 94.10 | 28.3 |
| 7.2 | 4.06 | 4.35 | 4.10 | 0.05 | 0.19 | 0.20 | 6.84 | 6.67 | 6.61 | -0.22 | 0.23 | -0.24 | 2.456 | 1.365 | 99.61 | 28.9 |
| 7.3 | 3.79 | 4.02 | 3.78 | 0.17 | 0.05 | 0.26 | 6.87 | 6.84 | 6.71 | -0.11 | 0.22 | -0.05 | 2.417 | 1.408 | 104.18 | 29.2 |
| 7.4 | 3.57 | 3.71 | 3.72 | 0.17 | 0.00 | 0.15 | 6.88 | 6.94 | 6.68 | 0.04 | 0.22 | 0.09 | 2.390 | 1.430 | 107.22 | 29.4 |
| 7.5 | 3.52 | 3.50 | 3.70 | 0.05 | -0.16 | 0.00 | 7.02 | 7.06 | 7.10 | 0.12 | 0.19 | 0.02 | 2.396 | 1.473 | 111.97 | 30.1 |
| 7.6 | 3.22 | 3.20 | 3.15 | -0.06 | -0.22 | 0.11 | 7.31 | 7.27 | 7.58 | 0.07 | -0.03 | -0.09 | 2.371 | 1.558 | 119.99 | 31.2 |
| 7.7 | 2.85 | 2.80 | 2.46 | -0.06 | -0.02 | 0.20 | 7.53 | 7.36 | 7.46 | 0.03 | -0.18 | 0.04 | 2.305 | 1.615 | 126.08 | 31.9 |
| 7.8 | 2.33 | 2.49 | 2.21 | -0.10 | 0.09 | 0.06 | 7.63 | 7.43 | 7.31 | -0.02 | -0.08 | 0.20 | 2.254 | 1.654 | 130.75 | 32.3 |
| 7.9 | 1.85 | 2.02 | 1.89 | -0.05 | 0.11 | -0.14 | 7.53 | 7.55 | 7.25 | -0.09 | -0.08 | 0.02 | 2.192 | 1.698 | 135.98 | 32.9 |
| 8.0 | 1.57 | 1.50 | 1.69 | -0.01 | 0.24 | 0.09 | 7.38 | 7.38 | 7.20 | -0.08 | 0.02 | -0.09 | 2.130 | 1.718 | 139.32 | 33.2 |
| 8.1 | 1.25 | 1.23 | 1.35 | 0.01 | 0.14 | 0.03 | 7.45 | 7.10 | 7.22 | -0.09 | 0.22 | 0.09 | 2.079 | 1.745 | 143.27 | 33.6 |
| 8.2 | 0.70 | 1.13 | 1.04 | 0.10 | -0.07 | -0.04 | 7.26 | 6.98 | 7.09 | -0.14 | 0.20 | -0.05 | 2.016 | 1.763 | 146.55 | 33.9 |
| 8.3 | 0.50 | 0.93 | 0.81 | 0.22 | -0.11 | 0.12 | 6.84 | 7.02 | 6.99 | 0.03 | 0.03 | -0.05 | 1.967 | 1.767 | 148.65 | 34.1 |
| 8.4 | 0.51 | 0.56 | 0.61 | 0.09 | -0.03 | 0.09 | 6.81 | 7.03 | 6.94 | 0.17 | -0.01 | 0.07 | 1.937 | 1.787 | 152.14 | 34.5 |
| 8.5 | 0.16 | 0.23 | 0.30 | -0.01 | 0.00 | -0.01 | 6.85 | 6.85 | 6.94 | 0.10 | -0.02 | 0.03 | 1.886 | 1.824 | 157.12 | 35.3 |
| 8.6 | -0.18 | -0.08 | -0.06 | 0.01 | 0.03 | 0.04 | 6.64 | 6.72 | 6.88 | 0.11 | -0.01 | -0.04 | 1.822 | 1.851 | 161.32 | 36.0 |
| 8.7 | -0.41 | -0.37 | -0.47 | -0.06 | 0.06 | 0.12 | 6.42 | 6.51 | 6.72 | 0.13 | -0.02 | -0.03 | 1.753 | 1.868 | 164.70 | 36.6 |
| 8.8 | -0.61 | -0.67 | -0.90 | -0.10 | 0.09 | 0.18 | 6.27 | 6.25 | 6.44 | 0.08 | 0.02 | 0.10 | 1.679 | 1.882 | 167.87 | 37.4 |
| 8.9 | -0.92 | -0.80 | -1.14 | -0.11 | 0.14 | 0.05 | 6.06 | 5.92 | 5.93 | 0.05 | 0.06 | 0.20 | 1.596 | 1.871 | 168.78 | 37.7 |
| 9.0 | -1.12 | -0.90 | -1.16 | -0.10 | 0.11 | -0.03 | 5.69 | 5.70 | 5.61 | 0.04 | 0.19 | 0.15 | 1.534 | 1.848 | 168.53 | 37.6 |
| 9.1 | -1.16 | -1.03 | -1.23 | -0.13 | -0.06 | -0.06 | 5.43 | 5.51 | 5.34 | 0.01 | 0.23 | 0.16 | 1.484 | 1.828 | 168.61 | 37.6 |
| 9.2 | -1.29 | -1.15 | -1.26 | -0.13 | -0.12 | -0.16 | 5.20 | 5.22 | 5.06 | -0.03 | 0.09 | 0.09 | 1.427 | 1.808 | 168.63 | 37.7 |
| 9.3 | -1.33 | -1.14 | -1.25 | -0.12 | -0.07 | -0.13 | 4.92 | 5.00 | 4.88 | -0.08 | 0.08 | -0.03 | 1.387 | 1.779 | 167.68 | 37.4 |
| 9.4 | -1.33 | -1.16 | -1.31 | -0.05 | -0.10 | -0.05 | 4.71 | 4.84 | 4.70 | -0.11 | 0.08 | -0.05 | 1.351 | 1.758 | 167.45 | 37.3 |
| 9.5 | -1.38 | -1.20 | -1.32 | -0.04 | -0.11 | -0.02 | 4.52 | 4.75 | 4.52 | -0.09 | 0.05 | -0.02 | 1.318 | 1.743 | 167.79 | 37.3 |
| 9.6 | -1.34 | -1.33 | -1.36 | 0.01 | -0.13 | -0.01 | 4.30 | 4.60 | 4.31 | -0.12 | 0.02 | -0.02 | 1.276 | 1.724 | 167.76 | 37.4 |
| 9.7 | -1.31 | -1.37 | -1.29 | 0.07 | -0.14 | -0.03 | 4.18 | 4.37 | 4.13 | -0.06 | -0.04 | 0.03 | 1.246 | 1.696 | 166.73 | 37.1 |
| 9.8 | -1.31 | -1.38 | -1.25 | 0.06 | -0.06 | -0.08 | 4.07 | 4.26 | 4.02 | -0.03 | -0.09 | -0.04 | 1.226 | 1.679 | 166.74 | 36.9 |
| 9.9 | -1.33 | -1.47 | -1.23 | 0.06 | -0.02 | -0.01 | 3.94 | 4.10 | 3.97 | 0.03 | -0.03 | -0.07 | 1.200 | 1.668 | 167.41 | 37.0 |
| 10.0 | -1.33 | -1.48 | -1.29 | 0.01 | -0.06 | 0.02 | 3.86 | 3.92 | 3.92 | 0.05 | -0.03 | -0.05 | 1.175 | 1.658 | 168.07 | 37.2 |
| 10.1 | -1.40 | -1.52 | -1.37 | -0.02 | -0.06 | 0.03 | 3.75 | 3.78 | 3.80 | 0.04 | -0.05 | -0.01 | 1.143 | 1.654 | 169.31 | 37.6 |
| 10.2 | -1.44 | -1.54 | -1.41 | -0.05 | -0.06 | 0.02 | 3.61 | 3.60 | 3.69 | 0.02 | -0.07 | -0.01 | 1.108 | 1.640 | 169.57 | 37.9 |
| 10.3 | -1.50 | -1.53 | -1.50 | -0.03 | -0.03 | 0.03 | 3.47 | 3.47 | 3.55 | -0.03 | -0.11 | 0.01 | 1.072 | 1.631 | 170.28 | 38.4 |
| 10.4 | -1.47 | -1.56 | -1.53 | 0.00 | 0.03 | 0.01 | 3.27 | 3.31 | 3.37 | -0.02 | -0.11 | 0.00 | 1.031 | 1.608 | 169.50 | 38.6 |
| 10.5 | -1.44 | -1.53 | -1.53 | 0.00 | 0.07 | 0.03 | 3.17 | 3.13 | 3.20 | 0.00 | -0.07 | 0.02 | 1.001 | 1.582 | 168.34 | 38.4 |
| 10.6 | -1.44 | -1.48 | -1.51 | -0.01 | 0.06 | -0.01 | 3.04 | 2.99 | 3.03 | 0.00 | -0.02 | 0.04 | 0.971 | 1.556 | 167.14 | 38.4 |
| 10.7 | -1.40 | -1.40 | -1.44 | -0.01 | 0.05 | -0.03 | 2.94 | 2.85 | 2.87 | 0.00 | -0.02 | 0.01 | 0.949 | 1.520 | 164.88 | 37.9 |
| 10.8 | -1.38 | -1.29 | -1.33 | -0.01 | 0.05 | -0.02 | 2.82 | 2.82 | 2.82 | 0.01 | -0.02 | -0.01 | 0.945 | 1.492 | 163.31 | 37.1 |
| 10.9 | -1.28 | -1.29 | -1.35 | -0.02 | 0.06 | -0.01 | 2.73 | 2.83 | 2.81 | 0.00 | -0.02 | -0.01 | 0.942 | 1.481 | 163.61 | 36.8 |
| 11.0 | -1.25 | -1.34 | -1.38 | -0.01 | 0.07 | -0.02 | 2.77 | 2.78 | 2.71 | 0.00 | 0.02 | -0.02 | 0.931 | 1.479 | 164.90 | 37.1 |
| 11.1 | -1.34 | -1.39 | -1.36 | -0.01 | 0.04 | 0.01 | 2.75 | 2.69 | 2.63 | 0.01 | 0.05 | -0.02 | 0.909 | 1.480 | 166.49 | 37.7 |
| 11.2 | -1.44 | -1.41 | -1.38 | -0.04 | 0.01 | 0.01 | 2.64 | 2.60 | 2.57 | 0.02 | 0.04 | -0.01 | 0.881 | 1.479 | 167.84 | 38.4 |
| 11.3 | -1.49 | -1.47 | -1.45 | -0.05 | 0.02 | 0.00 | 2.48 | 2.48 | 2.46 | 0.00 | 0.01 | -0.01 | 0.839 | 1.474 | 168.81 | 39.6 |
| 11.4 | -1.48 | -1.47 | -1.43 | -0.05 | 0.03 | -0.02 | 2.29 | 2.31 | 2.27 | -0.03 | 0.03 | -0.01 | 0.792 | 1.445 | 167.00 | 40.2 |
| 11.5 | -1.37 | -1.41 | -1.35 | -0.02 | 0.01 | 0.01 | 2.14 | 2.18 | 2.16 | -0.02 | 0.05 | -0.04 | 0.770 | 1.404 | 163.64 | 39.7 |
| 11.6 | -1.30 | -1.35 | -1.30 | -0.05 | -0.01 | 0.04 | 2.11 | 2.06 | 2.09 | -0.03 | 0.03 | -0.02 | 0.758 | 1.376 | 161.75 | 39.2 |
| 11.7 | -1.29 | -1.29 | -1.26 | -0.03 | -0.01 | 0.02 | 2.05 | 2.00 | 2.03 | -0.05 | 0.03 | 0.00 | 0.747 | 1.356 | 160.80 | 38.9 |
| 11.8 | -1.29 | -1.24 | -1.23 | -0.01 | -0.02 | 0.01 | 1.97 | 1.93 | 1.97 | -0.06 | 0.02 | 0.00 | 0.731 | 1.337 | 159.95 | 38.9 |
| 11.9 | -1.26 | -1.21 | -1.23 | 0.02 | -0.01 | 0.02 | 1.86 | 1.88 | 1.89 | -0.04 | 0.02 | -0.01 | 0.712 | 1.319 | 159.13 | 39.0 |
| 12.0 | -1.20 | -1.20 | -1.18 | 0.02 | -0.02 | 0.02 | 1.77 | 1.81 | 1.80 | 0.00 | 0.01 | 0.01 | 0.693 | 1.293 | 157.28 | 38.9 |
| 12.1 | -1.15 | -1.15 | -1.14 | -0.02 | -0.02 | 0.00 | 1.73 | 1.74 | 1.76 | 0.00 | 0.00 | 0.01 | 0.685 | 1.272 | 155.99 | 38.5 |
| 12.2 | -1.15 | -1.14 | -1.12 | -0.01 | -0.01 | 0.00 | 1.67 | 1.67 | 1.71 | -0.03 | 0.00 | -0.01 | 0.669 | 1.258 | 155.54 | 38.8 |
| 12.3 | -1.11 | -1.10 | -1.10 | 0.00 | 0.00 | 0.01 | 1.57 | 1.59 | 1.64 | -0.02 | -0.02 | -0.02 | 0.648 | 1.233 | 153.72 | 38.8 |
| 12.4 | -1.03 | -1.04 | -1.08 | -0.01 | 0.02 | 0.03 | 1.52 | 1.53 | 1.57 | -0.02 | -0.01 | 0.00 | 0.638 | 1.206 | 151.60 | 38.3 |
| 12.5 | -1.00 | -1.00 | -1.03 | -0.01 | 0.02 | 0.02 | 1.48 | 1.50 | 1.49 | -0.02 | 0.00 | 0.01 | 0.628 | 1.185 | 150.19 | 38.1 |
| 12.6 | -0.96 | -0.98 | -0.97 | -0.01 | 0.03 | 0.01 | 1.41 | 1.44 | 1.44 | -0.02 | 0.01 | 0.01 | 0.615 | 1.162 | 148.34 | 37.8 |
| 12.7 | -0.89 | -0.93 | -0.93 | -0.01 | 0.01 | 0.02 | 1.37 | 1.36 | 1.41 | -0.02 | 0.03 | 0.01 | 0.608 | 1.134 | 146.03 | 37.2 |
| 12.8 | -0.84 | -0.87 | -0.91 | -0.02 | 0.00 | 0.01 | 1.38 | 1.32 | 1.36 | -0.04 | 0.04 | 0.02 | 0.608 | 1.114 | 144.51 | 36.5 |
| 12.9 | -0.84 | -0.82 | -0.87 | 0.01 | -0.01 | 0.00 | 1.37 | 1.30 | 1.31 | -0.06 | 0.03 | 0.02 | 0.603 | 1.099 | 143.70 | 36.2 |
| 13.0 | -0.84 | -0.78 | -0.83 | 0.02 | -0.02 | 0.00 | 1.31 | 1.26 | 1.27 | -0.03 | 0.03 | 0.00 | 0.592 | 1.082 | 142.50 | 36.0 |
| 13.5 | -0.64 | -0.64 | -0.66 | 0.03 | 0.00 | 0.02 | 1.10 | 1.12 | 1.13 | -0.01 | 0.00 | 0.01 | 0.566 | 0.983 | 134.49 | 33.7 |
| 14.0 | -0.53 | -0.53 | -0.52 | 0.02 | -0.04 | -0.01 | 1.01 | 1.03 | 1.02 | -0.01 | -0.03 | 0.02 | 0.557 | 0.916 | 129.91 | 31.8 |
| 14.5 | -0.40 | -0.41 | -0.41 | 0.02 | -0.01 | -0.01 | 0.91 | 0.92 | 0.89 | 0.03 | -0.02 | 0.00 | 0.541 | 0.836 | 122.90 | 29.6 |
| 15.0 | -0.30 | -0.32 | -0.31 | 0.00 | 0.00 | -0.01 | 0.85 | 0.83 | 0.84 | 0.02 | -0.01 | -0.01 | 0.541 | 0.775 | 117.79 | 27.3 |
| 15.5 | -0.24 | -0.22 | -0.23 | -0.02 | 0.02 | 0.00 | 0.78 | 0.78 | 0.77 | 0.02 | -0.02 | 0.00 | 0.539 | 0.721 | 113.30 | 25.4 |
| 16.0 | -0.16 | -0.17 | -0.17 | -0.02 | 0.03 | 0.01 | 0.72 | 0.72 | 0.72 | 0.01 | -0.01 | 0.00 | 0.534 | 0.672 | 109.04 | 23.8 |
| 16.5 | -0.10 | -0.09 | -0.10 | -0.02 | 0.02 | 0.01 | 0.68 | 0.67 | 0.67 | -0.01 | 0.02 | 0.00 | 0.540 | 0.624 | 104.27 | 21.8 |
| 17.0 | -0.07 | -0.05 | -0.06 | -0.01 | 0.01 | 0.00 | 0.64 | 0.63 | 0.66 | -0.02 | 0.02 | 0.00 | 0.540 | 0.595 | 102.52 | 20.8 |
| 17.5 | -0.03 | -0.01 | -0.05 | 0.00 | 0.01 | 0.00 | 0.57 | 0.60 | 0.59 | -0.02 | 0.02 | 0.01 | 0.527 | 0.557 | 98.72 | 20.2 |
| 18.0 | 0.02 | 0.00 | 0.01 | 0.00 | -0.01 | 0.00 | 0.54 | 0.53 | 0.53 | -0.01 | 0.02 | 0.00 | 0.521 | 0.513 | 93.60 | 19.1 |
| 18.5 | 0.05 | 0.05 | 0.04 | 0.00 | -0.02 | -0.01 | 0.49 | 0.51 | 0.48 | -0.01 | 0.00 | 0.00 | 0.522 | 0.474 | 88.91 | 17.9 |
| 19.0 | 0.09 | 0.08 | 0.09 | -0.01 | 0.00 | -0.01 | 0.44 | 0.45 | 0.45 | -0.01 | 0.00 | 0.00 | 0.521 | 0.431 | 82.96 | 16.6 |
| 19.5 | 0.12 | 0.13 | 0.12 | 0.01 | -0.01 | 0.00 | 0.41 | 0.41 | 0.40 | 0.00 | 0.01 | 0.00 | 0.524 | 0.387 | 76.51 | 15.2 |
| 20.0 | 0.18 | 0.17 | 0.17 | 0.01 | 0.00 | 0.00 | 0.37 | 0.37 | 0.37 | 0.00 | 0.00 | 0.00 | 0.538 | 0.344 | 69.81 | 13.4 |
| 20.5 | 0.21 | 0.20 | 0.21 | 0.00 | 0.00 | 0.00 | 0.35 | 0.35 | 0.34 | 0.01 | -0.01 | 0.00 | 0.552 | 0.317 | 65.78 | 12.0 |
| 21.0 | 0.24 | 0.23 | 0.24 | 0.00 | 0.00 | 0.00 | 0.33 | 0.32 | 0.34 | 0.00 | 0.00 | 0.00 | 0.567 | 0.292 | 62.24 | 10.8 |
| 21.5 | 0.26 | 0.26 | 0.26 | 0.00 | 0.00 | 0.00 | 0.31 | 0.31 | 0.30 | 0.00 | 0.00 | 0.00 | 0.574 | 0.267 | 58.11 | 9.9 |
| 22.0 | 0.28 | 0.28 | 0.29 | 0.00 | 0.00 | 0.00 | 0.29 | 0.29 | 0.29 | 0.00 | 0.00 | 0.00 | 0.588 | 0.246 | 54.77 | 8.9 |
| 22.5 | 0.30 | 0.30 | 0.31 | 0.00 | 0.00 | 0.00 | 0.26 | 0.27 | 0.26 | 0.00 | 0.00 | 0.00 | 0.595 | 0.224 | 51.06 | 8.3 |
| 23.0 | 0.33 | 0.32 | 0.32 | 0.00 | 0.00 | 0.00 | 0.25 | 0.25 | 0.24 | 0.00 | 0.00 | 0.00 | 0.604 | 0.204 | 47.62 | 7.6 |
| 23.5 | 0.33 | 0.34 | 0.34 | 0.00 | 0.00 | 0.00 | 0.23 | 0.23 | 0.24 | 0.00 | 0.00 | 0.00 | 0.611 | 0.191 | 45.53 | 7.2 |

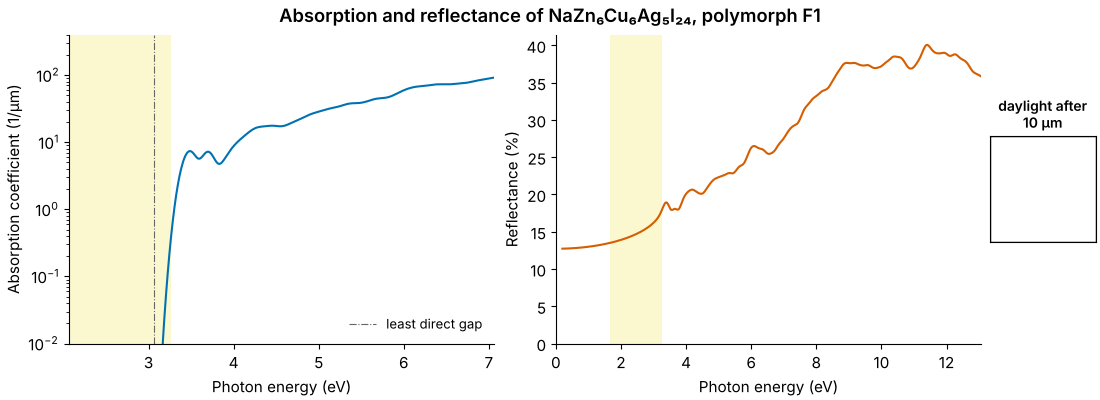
Ordering F1-218 (P1). The absorption coefficient of the mean permittivity (left), and the reflectance face on as a mean over polarisations, smoothed by 0.05 eV (middle), moved up by 0.92 eV to HSE06's gap. Yellow marks the visible range. The square is the colour of daylight after 10 µm of the crystal, with no loss to reflection.

Daylight that has passed 10 µm of the crystal has the CIELAB coordinates L* 100, a* 0, b* 0, which is colourless. With no shift it has L* 85, a* 23, b* 142, which is yellow. Daylight and the eye are the CIE's standards, D65 and the observer of 1931. Excitons, which are left out, absorb below the gap, and so could colour it.

These are the most prominent peaks of the mean ε₂ between bands below 13 eV, after smoothing by 0.1 eV. The shares are those of the transitions within 0.25 eV of each, by the shells on which they start and end.

| Energy (eV) | ε₂ | Largest shares |
| --- | --- | --- |
| 7.80 | 7.44 | Cu d → I d 10%, I p → I p 10% and I p → I d 9% |

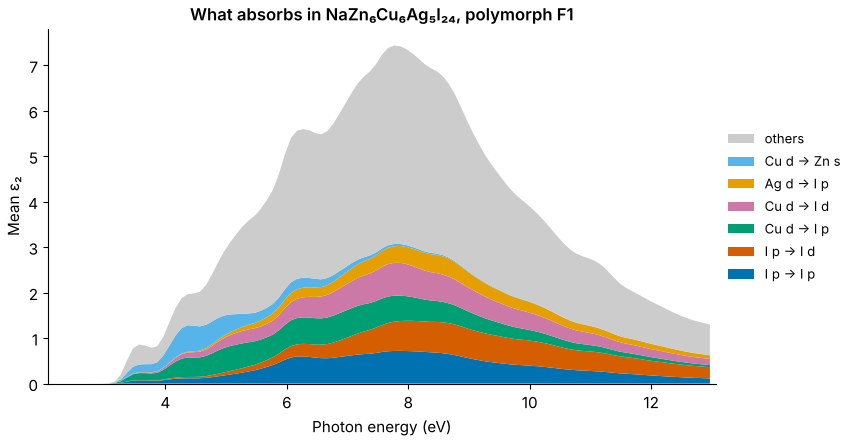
Ordering F1-218 (P1). The mean ε₂, moved up by 0.92 eV to HSE06's gap, smoothed by 0.1 eV and split by the shells on which its transitions start and end. The shares are those at the coarser mesh's points, by the states' weights in the atoms' spheres.

#### Energy loss and films

A fast electron loses energy in proportion to −Im(1/ε), which peaks at a plasmon, where ε₁ passes through zero. A peak at which ε₁ stays far from zero comes from transitions between bands, and the main plasmon can lie above the range shown. Local fields, which are left out, move such peaks, and transitions above 30 eV count here only by their static part.

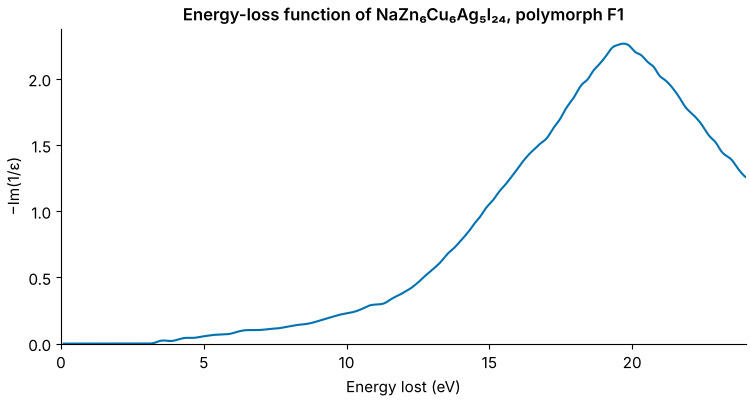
Ordering F1-218 (P1). The loss function of the mean permittivity, as fast electrons would see it at small angles, moved up by 0.92 eV to HSE06's gap, smoothed by 0.1 eV.

| Peak (eV) | −Im(1/ε) | ε₁ there | ε₂ there |
| --- | --- | --- | --- |
| 19.70 | 2.27 | 0.14 | 0.39 |

A free-standing film of thickness d passes the share |(1 − r²) e^(iδ) / (1 − r² e^(2iδ))|² of the light, with r = (√ε − 1)/(√ε + 1) and δ = 2π √ε d/λ. The table gives it in %, for the mean permittivity.

| Wavelength (nm) | 50 nm | 200 nm | 1000 nm |
| --- | --- | --- | --- |
| 193 | 1.7 | 0.0 | 0.0 |
| 248 | 16.3 | 0.2 | 0.0 |
| 355 | 43.9 | 15.9 | 0.0 |
| 405 | 53.2 | 58.3 | 59.9 |
| 486 | 55.2 | 86.5 | 67.2 |
| 589 | 60.7 | 56.8 | 57.0 |
| 656 | 64.4 | 64.7 | 62.6 |
| 1064 | 80.6 | 81.0 | 99.9 |
| 1550 | 89.4 | 60.1 | 73.0 |
| 2500 | 95.6 | 66.1 | 68.5 |

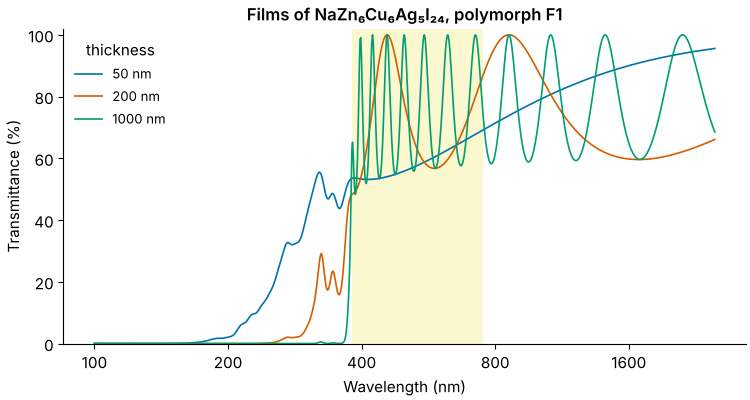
Ordering F1-218 (P1). The transmittance of free-standing films of fine grains, with their interference fringes, moved up by 0.92 eV to HSE06's gap. Yellow marks the visible range.

#### Refractive index

Under the gap the principal indices are the roots of the tensor's eigenvalues, and the birefringence is the greatest less the least. The lattice's part, which lowers the index in the infrared, is left out.

| Wavelength (nm) | Least | Middle | Greatest | Mean | Birefringence |
| --- | --- | --- | --- | --- | --- |
| 486 | 2.247 | 2.251 | 2.268 | 2.255 | 0.021 |
| 589 | 2.191 | 2.196 | 2.212 | 2.200 | 0.020 |
| 656 | 2.172 | 2.176 | 2.191 | 2.180 | 0.020 |
| 1064 | 2.126 | 2.131 | 2.144 | 2.134 | 0.018 |
| 1550 | 2.113 | 2.118 | 2.131 | 2.120 | 0.018 |
| 2500 | 2.106 | 2.110 | 2.123 | 2.113 | 0.018 |
| 5000 | 2.102 | 2.107 | 2.120 | 2.110 | 0.018 |

The Abbe number is (n₅₈₉ − 1)/(n₄₈₆ − n₆₅₆) = 1.1997/0.07548 = 16. Infrared phonons and excitons, which are missing, would both lower it.

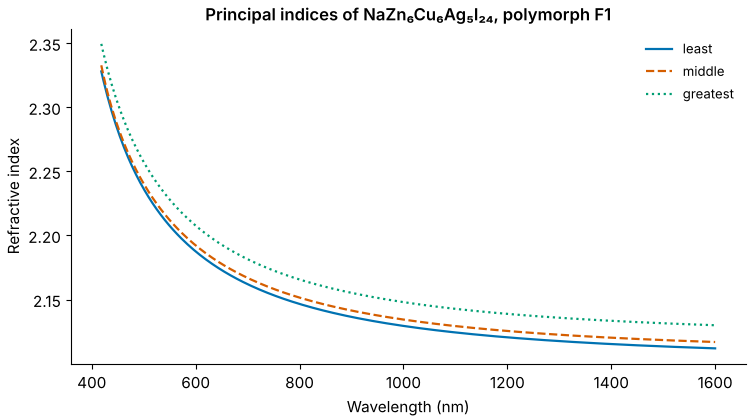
Ordering F1-218 (P1). The three principal refractive indices where the crystal doesn't absorb by direct transitions, moved up by 0.92 eV to HSE06's gap. The lattice's part is left out.

Up to 2.30 eV the mean permittivity fits Sellmeier's form n² = 2.4278 + 2.0192 λ²/(λ² − 0.05639), with λ in µm, and misses by 2.1e-04 as a root mean square. From it come the group index, n − λ dn/dλ, and the dispersion of the group velocity, λ³/(2πc²) d²n/dλ². The lattice's part, which turns the dispersion negative in the infrared, is left out.

| Wavelength (nm) | Index | Group index | Dispersion (fs²/mm) |
| --- | --- | --- | --- |
| 589 | 2.200 | 2.413 | 817 |
| 656 | 2.180 | 2.341 | 659 |
| 1064 | 2.134 | 2.186 | 313 |
| 1550 | 2.120 | 2.144 | 198 |
| 2500 | 2.113 | 2.122 | 118 |

#### Excitons

The band structure's run gave the edges' curvatures along x, y and z, as inverse masses in units of the free electron's: 0.945, 1.480, 0.231 for holes and 3.874, 4.042, 4.032 for electrons. Their means are 0.885 and 3.983, so the reduced mass is μ = 1/(0.885 + 3.983) = 0.205. With the electronic permittivity ε = 4.45, the hydrogen model binds an exciton by 13.606 eV × μ/ε² = 141 meV, at a radius of 0.529 Å × ε/μ = 11.5 Å. The model leaves out the masses' anisotropy, and the lattice's own screening, which would lower the binding. kT at 300 K is 25.9 meV.

#### As a solar absorber

A film of thickness d with a mirror behind it absorbs the share 1 − exp(−2αd) of each energy in the standard spectrum AM1.5G (ASTM G173, 1000 W/m²), which gives its short-circuit current J. Its dark current is taken as the emission of a perfect absorber with its gap of 3.0638 eV, without spin–orbit coupling, at 300 K: J₀ = 2πq (kT)³ (x² + 2x + 2) exp(−x)/(h³c²) = 1.33e-45 mA/cm², with q the electron's charge and x the gap over kT. So a weak edge lowers the current, and isn't allowed to raise the open-circuit voltage, V = kT ln(J/J₀ + 1)/q. The efficiency is the greatest power on the diode's curve, J × V × the fill factor, over the sunlight's. All the sunlight above the gap would give 1.5 mA/cm² and 3.9%, which is Shockley and Queisser's limit. Defects, reflection and transport are left out.

| Thickness (nm) | J (mA/cm²) | Share of the light above the gap (%) | V (V) | Fill factor | Efficiency (%) |
| --- | --- | --- | --- | --- | --- |
| 50 | 0.34 | 22 | 2.644 | 0.945 | 0.9 |
| 100 | 0.53 | 35 | 2.655 | 0.946 | 1.3 |
| 200 | 0.72 | 47 | 2.663 | 0.946 | 1.8 |
| 500 | 0.86 | 56 | 2.668 | 0.946 | 2.2 |
| 1000 | 0.93 | 60 | 2.669 | 0.946 | 2.3 |
| 2000 | 0.98 | 64 | 2.671 | 0.946 | 2.5 |
| 5000 | 1.04 | 68 | 2.672 | 0.946 | 2.6 |

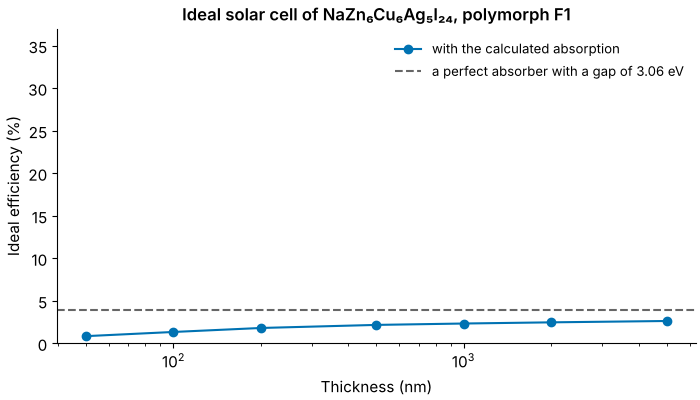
Ordering F1-218 (P1). An ideal solar cell's efficiency against the film's thickness, with two passes of the light and a perfect absorber's dark current.

#### Error bars

Each value was found again from the coarser mesh's spectrum, and with the gap raised by its own error bar. Its error bar is the root of the sum of the two changes' squares. That covers the sampling of the Brillouin zone alone. The last column has each value with r²SCAN+rVV10's own gap, and so shows how much it hangs on the functional. Neither covers excitons, local fields or the lattice's motion.

|  | Finer mesh | Coarser mesh | Gap raised by its error bar | ± | With no shift |
| --- | --- | --- | --- | --- | --- |
| Mean electronic permittivity after the shift | 4.447 | 4.458 | 4.444 | 0.012 | 4.961 |
| Least principal permittivity | 4.415 | 4.426 | 4.412 | 0.011 | 4.923 |
| Greatest principal permittivity | 4.490 | 4.501 | 4.487 | 0.012 | 5.014 |
| Mean index at 589 nm | 2.1997 | 2.2047 | 2.1986 | 0.0051 | – |
| Birefringence at 589 nm without local fields | 0.0202 | 0.0252 | 0.0202 | 0.0050 | – |
| Abbe number | 15.9 | 15.3 | 16.0 | 0.6 | – |
| Energy at which absorption first reaches 1 per µm (eV) | 3.302 | 3.325 | 3.307 | 0.024 | 2.401 |
| Absorption 0.5 eV above the least direct gap (1/µm) | 5.97 | 12.24 | 5.98 | 6.27 | 4.34 |
| Absorption 1 eV above the least direct gap (1/µm) | 10.61 | 10.38 | 10.63 | 0.23 | 8.09 |
| Ideal solar efficiency of a 500 nm film (%) | 2.17 | 2.00 | 2.14 | 0.17 | 13.02 |
| Ideal solar efficiency of a 2 µm film (%) | 2.47 | 2.24 | 2.44 | 0.23 | 14.41 |
| Solar limit of a perfect absorber with the same gap (%) | 3.88 | 3.88 | 3.81 | 0.07 | 19.70 |
| Reflectance at 589 nm (%) | 14.06 | 14.13 | 14.04 | 0.07 | 17.06 |

The error bar of HSE06's gaps is the 0.0064 eV between its two meshes, and covers the mesh alone.

### Ordering F1-615 (P1)

#### Set-up

The cell has 42 atoms, and these vectors in Å, which fix the axes x, y and z and all fractional coordinates: a₁ = (10.3100, 0.0315, -0.0107); a₂ = (4.9125, 10.0351, -0.0661); a₃ = (0.5559, 2.0724, 13.3103). The ground state is that of r²SCAN+rVV10 in VASP, at 600 eV on a 3×3×2 mesh, with 408 valence electrons.

```
       N       E                     dE             d eps       ncg     rms          rms(c)
DAV:   1    -0.814800814706E+03   -0.81480E+03   -0.10486E+01  7665   0.170E+01    0.596E+00
DAV:   2    -0.814685169057E+03    0.11565E+00   -0.15297E+00  8295   0.139E+01    0.432E+00
DAV:   3    -0.814697334178E+03   -0.12165E-01   -0.26191E-01  7860   0.439E+00    0.227E+00
DAV:   4    -0.814699264088E+03   -0.19299E-02   -0.95324E-02  8805   0.206E+00    0.474E-01
DAV:   5    -0.814699007039E+03    0.25705E-03   -0.16702E-02  8130   0.128E+00    0.313E-01
DAV:   6    -0.814698993222E+03    0.13818E-04   -0.38985E-03  9045   0.451E-01    0.243E-01
DAV:   7    -0.814698964051E+03    0.29170E-04   -0.11530E-03  8655   0.202E-01    0.126E-01
DAV:   8    -0.814698883068E+03    0.80983E-04   -0.24518E-04  6510   0.158E-01    0.335E-02
DAV:   9    -0.814698908350E+03   -0.25282E-04   -0.77054E-05  4785   0.838E-02    0.222E-02
DAV:  10    -0.814698903440E+03    0.49106E-05   -0.16543E-05  3555   0.318E-02
   1 F= -.81469890E+03 E0= -.81469890E+03  d E =-.104637E-22
```

Its density was then held while many empty bands were found on other meshes. ε₂ is the sum of the squared dipoles of all the vertical transitions at each energy, broadened by Gaussians of 0.1 eV, since tetrahedra need too much memory in so large a cell. This treats electrons and holes as independent, so it has no excitons, no local fields and no transitions that need a phonon. These are the optical run's main settings.

```
ENCUT = 600
NBANDS = 582
ISMEAR = 0
SIGMA = 0.1
METAGGA = R2SCAN
LUSE_VDW = True
BPARAM = 11.95
CPARAM = 0.0093
ICHARG = 11
LOPTICS = True
OMEGAMAX = 120
NEDOS = 12001
CSHIFT = 1e-06
```

#### Convergence

Both meshes are moved off Γ by half a step, along each axis that has more than one point. A point that lies right on a light band's edge gives that edge too much weight, and here the edge is at Γ.

On the 2×2×1 mesh VASP's real part begins with the static tensor:

```
  frequency dependent      REAL DIELECTRIC FUNCTION (independent particle, no local field effects) density-density
     E(ev)        X           Y           Z
    0.000000    4.949532    4.990134    5.048212
```

On the 3×3×2 mesh VASP's real part begins with the static tensor:

```
  frequency dependent      REAL DIELECTRIC FUNCTION (independent particle, no local field effects) density-density
     E(ev)        X           Y           Z
    0.000000    4.981508    4.977534    4.988102
```

| Mesh | Distinct points | Bands | Complete to (eV) | Least direct gap (eV) | ε₁(0) along x | Along y | Along z | Mean |
| --- | --- | --- | --- | --- | --- | --- | --- | --- |
| 2×2×1 | 2 | 600 | 23.25 | 2.578 | 4.949 | 4.989 | 5.048 | 4.995 |
| 3×3×2 | 9 | 600 | 23.14 | 2.500 | 4.981 | 4.977 | 4.987 | 4.982 |

A run is complete up to its top band's lowest level, measured from the valence top. VASP rounds the number of bands up to suit its processors, so two meshes can have unlike numbers. The finer mesh is the one used from here on. As a check, the static limit was also summed directly from the dipoles at the mesh's points, as ε = 1 + (8π e²/V) Σ w r²/ΔE, where r² is the squared dipole as a mean over x, y and z, with e² = 14.400 eV Å, V = 1376.40 Å³ and w each point's weight with its spins. That gives 4.982, against 4.982 from VASP. Up to 21 eV, where both runs are complete, this sum is 4.964 on the coarser mesh and 4.951 on the finer. The table shows how this sum and the oscillator strengths build up with the transitions' energy.

| Up to (eV) | ε₁(0) so far | Electrons' worth of strength |
| --- | --- | --- |
| 3 | 1.115 | 0.84 |
| 4 | 1.448 | 5.00 |
| 5 | 1.976 | 15.80 |
| 6 | 2.626 | 35.42 |
| 7 | 3.304 | 64.10 |
| 8 | 3.893 | 97.04 |
| 9 | 4.256 | 122.96 |
| 10 | 4.480 | 142.95 |
| 12 | 4.709 | 169.86 |
| 14 | 4.812 | 187.02 |
| 16 | 4.874 | 200.94 |
| 18 | 4.915 | 212.70 |
| 20 | 4.941 | 221.97 |
| 22 | 4.959 | 229.75 |
| 24 | 4.971 | 236.07 |
| 26 | 4.977 | 239.95 |
| 28 | 4.979 | 241.52 |
| 30 | 4.980 | 242.25 |
| all | 4.982 | 246.30 |

A complete set of bands would give about the cell's 408 electrons, so 162 are missing, all in transitions above 23.14 eV. One electron's strength at the energy ΔE adds (4π e² ħ²/mV)/ΔE² = 1.00 eV²/ΔE² to the static permittivity. So the permittivity here is too low, by at most 162 × 1.00/23.14² = 0.30, and by less as far as those transitions lie higher.

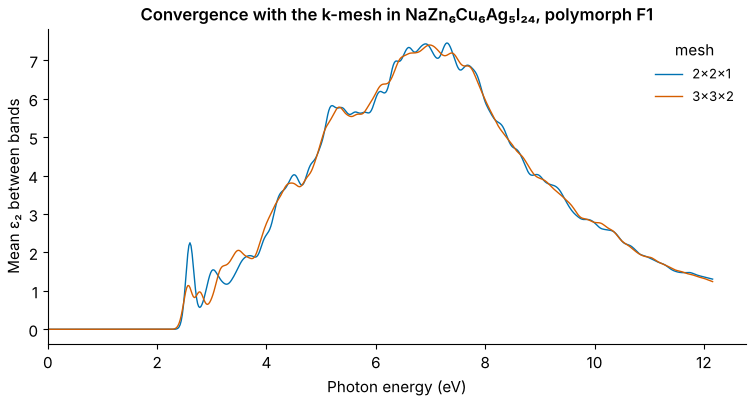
Ordering F1-615 (P1). The mean ε₂ of transitions between bands on each k-mesh, as calculated, with no shift and no further smoothing.

#### The gap

The band edges were sought on the finer mesh and in a further run at the held density, at Γ and at the band edges' own points. These are VASP's levels in eV round the gap, where the edges and the least direct gap lie.

```
 k-point     2 :       0.0000    0.0000    0.0000
  band No.  band energies     occupation
    203       2.8277      2.00000
    204       2.8415      2.00000
    205       5.0031      0.00000
    206       5.6021      0.00000
```

So r²SCAN+rVV10 has the valence top at Γ and the conduction bottom at Γ, and its gap is 5.0031 − 2.8415 = 2.162 eV. The least direct gap is 2.162 eV, at Γ.

A semilocal functional tends to make gaps too narrow, so the levels were calculated again in the hybrid HSE06. A gap needs fewer k-points than a spectrum does. It was run at 500 eV on a 2×2×1 mesh, with the band edges' own points added at no weight where the mesh lacks them. r²SCAN was run first with the same settings and no rVV10, to give the starting orbitals and a gap to compare with.

```
 k-point     1 :       0.0000    0.0000    0.0000
  band No.  band energies     occupation
    203       2.8473      2.00000
    204       2.8608      2.00000
    205       5.0552      0.00000
    206       5.6360      0.00000
```

Its gap is 5.0552 − 2.8608 = 2.194 eV, and its least direct gap among these few points 2.194 eV. The hybrid then took these settings and cycles.

```
ENCUT = 500
NBANDS = 240
GGA = PE
LHFCALC = True
HFSCREEN = 0.20787
PRECFOCK = Fast
```

```
       N       E                     dE             d eps       ncg     rms          rms(c)
DAV:   1    -0.977192030489E+02   -0.97719E+02   -0.52860E+00  3480   0.249E+01    0.207E+00
DAV:   2    -0.979144743910E+02   -0.19527E+00   -0.23485E+00  2955   0.731E+00    0.289E+00
DAV:   3    -0.979181123100E+02   -0.36379E-02   -0.29630E-01  3465   0.283E+00    0.224E+00
DAV:   4    -0.979102600340E+02    0.78523E-02   -0.50572E-02  3450   0.134E+00    0.171E+00
DAV:   5    -0.979085234794E+02    0.17366E-02   -0.13970E-02  2595   0.566E-01    0.127E+00
DAV:   6    -0.979072096419E+02    0.13138E-02   -0.20469E-03  1470   0.303E-01    0.897E-01
DAV:   7    -0.979064824347E+02    0.72721E-03   -0.94644E-04  1275   0.148E-01    0.662E-01
DAV:   8    -0.979061133916E+02    0.36904E-03   -0.58032E-04  1140   0.147E-01
   1 F= -.97906113E+02 E0= -.97906113E+02  d E =-.157343E-71
```

These are its levels at every point that was run.

```
 k-point     1 :       0.0000    0.0000    0.0000
  band No.  band energies     occupation
    203       2.1232      2.00000
    204       2.1536      2.00000
    205       5.2130      0.00000
    206       5.8712      0.00000
 k-point     2 :       0.5000    0.0000    0.0000
  band No.  band energies     occupation
    203       1.8863      2.00000
    204       1.9164      2.00000
    205       5.9540      0.00000
    206       6.0416      0.00000
 k-point     3 :       0.0000    0.5000    0.0000
  band No.  band energies     occupation
    203       1.8906      2.00000
    204       2.0004      2.00000
    205       5.8781      0.00000
    206       5.9415      0.00000
 k-point     4 :       0.5000    0.5000    0.0000
  band No.  band energies     occupation
    203       1.8734      2.00000
    204       1.9712      2.00000
    205       5.9499      0.00000
    206       6.0254      0.00000
```

The valence top lies at Γ and the conduction bottom at Γ, so the gap is 5.2130 − 2.1536 = 3.059 eV. Among these points the least direct gap is 3.059 eV, at Γ. At the same settings the hybrid thus changes the gap by +0.865 eV. Those settings, with no rVV10, a lower cutoff and fewer points, take the gap from r²SCAN+rVV10's 2.162 to 2.194 eV, which no error bar here covers. Against the gap of the spectrum's own bands, HSE06's lies 3.0594 − 2.1616 = 0.8978 eV higher. Moving all their empty levels up by that puts their least direct gap at 2.162 + 0.898 = 3.06 eV.

For an error bar both were run again on a 2×1×1 mesh. First r²SCAN, then HSE06:

```
 k-point     1 :       0.0000    0.0000    0.0000
  band No.  band energies     occupation
    203       2.8487      2.00000
    204       2.8621      2.00000
    205       5.0559      0.00000
    206       5.6370      0.00000
```

```
 k-point     1 :       0.0000    0.0000    0.0000
  band No.  band energies     occupation
    203       2.1226      2.00000
    204       2.1506      2.00000
    205       5.2185      0.00000
    206       5.8747      0.00000
```

Here the gaps are 5.0559 − 2.8621 = 2.194 eV and 5.2185 − 2.1506 = 3.068 eV, so the hybrid's change is +0.874 eV. HSE06's gaps on the two meshes differ by |3.0594 − 3.0679| = 0.0085 eV.

Heavy atoms' orbitals make up part of the band edges, so r²SCAN was also run with spinors and spin–orbit coupling, self-consistently on a 2×2×1 mesh with the band edges' own points added. Without the coupling it gave edges that are already printed above. These are the edges with it, where each level holds one electron.

```
 k-point     1 :       0.0000    0.0000    0.0000
  band No.  band energies     occupation
    405       2.9641      1.00000
    406       2.9641      1.00000
    407       3.0123      1.00000
    408       3.0123      1.00000
    409       5.0552      0.00000
    410       5.0552      0.00000
    411       5.6362      0.00000
    412       5.6362      0.00000
```

The gap goes from 5.0552 − 2.8608 = 2.194 eV to 5.0552 − 3.0123 = 2.043 eV, a change of -0.151 eV. Added to HSE06's gap, that gives 2.91 eV. The spectrum below leaves the coupling out.

#### Which transitions are allowed

A transition's oscillator strength along an axis is f = ΔE |r|² / (ħ²/2m), with r the dipole between its two states, read from VASP's file WAVEDER. It is added up over degenerate levels, for one spin. ħ²/2m is 3.810 eV Å². Here and below, physical constants are CODATA's. V1 is the highest filled band and C1 the lowest empty one. Here a transition counts as allowed if f reaches 0.05 along some axis, as forbidden if it stays under 0.001, and as weak in between. These are the lowest at the points of the further run, among those from at most the 11 highest filled bands to at most the 7 lowest empty ones, with r²SCAN+rVV10's own energies.

At (0.167, 0.167, 0.25):

| ΔE (eV) | From | To | r² along x, y, z (Å²) | f along x | f along y | f along z | Kind |
| --- | --- | --- | --- | --- | --- | --- | --- |
| 2.500 | V1 (Cu d 60% and I p 34%) | C1 (Zn s 29%, I s 26% and I p 26%) | 0.2881, 1.3803, 0.0016 | 0.1890 | 0.9057 | 0.0010 | allowed |
| 2.575 | V2 (Cu d 62% and I p 32%) | C1 (Zn s 29%, I s 26% and I p 26%) | 0.8031, 0.1831, 1.0139 | 0.5428 | 0.1238 | 0.6853 | allowed |
| 2.637 | V3 (Cu d 68% and I p 26%) | C1 (Zn s 29%, I s 26% and I p 26%) | 0.2313, 0.0209, 0.2163 | 0.1601 | 0.0144 | 0.1497 | allowed |
| 2.686 | V4 (Cu d 69% and I p 26%) | C1 (Zn s 29%, I s 26% and I p 26%) | 0.0106, 0.0353, 0.0479 | 0.0075 | 0.0249 | 0.0338 | weak |
| 2.768 | V5 (Cu d 73% and I p 22%) | C1 (Zn s 29%, I s 26% and I p 26%) | 0.0003, 0.0020, 0.0813 | 0.0002 | 0.0015 | 0.0591 | allowed |
| 2.817 | V6 (Cu d 71% and I p 23%) | C1 (Zn s 29%, I s 26% and I p 26%) | 0.0050, 0.0501, 0.0122 | 0.0037 | 0.0370 | 0.0090 | weak |
| 2.843 | V7 (Cu d 72% and I p 22%) | C1 (Zn s 29%, I s 26% and I p 26%) | 0.0189, 0.0007, 0.0140 | 0.0141 | 0.0005 | 0.0105 | weak |
| 2.880 | V8 (Cu d 73% and I p 21%) | C1 (Zn s 29%, I s 26% and I p 26%) | 0.0184, 0.0027, 0.0009 | 0.0139 | 0.0020 | 0.0007 | weak |
| 2.885 | V1 (Cu d 60% and I p 34%) | C2 (Zn s 46% and I p 27%) | 0.0049, 0.0154, 0.0043 | 0.0037 | 0.0117 | 0.0032 | weak |
| 2.903 | V9 (Cu d 75% and I p 20%) | C1 (Zn s 29%, I s 26% and I p 26%) | 0.0077, 0.0082, 0.0028 | 0.0059 | 0.0063 | 0.0021 | weak |
| 2.930 | V10 (Cu d 76% and I p 18%) | C1 (Zn s 29%, I s 26% and I p 26%) | 0.0029, 0.0147, 0.0108 | 0.0022 | 0.0113 | 0.0083 | weak |
| 2.953 | V11 (Cu d 77% and I p 18%) | C1 (Zn s 29%, I s 26% and I p 26%) | 0.0010, 0.0106, 0.0066 | 0.0008 | 0.0082 | 0.0051 | weak |

At Γ:

| ΔE (eV) | From | To | r² along x, y, z (Å²) | f along x | f along y | f along z | Kind |
| --- | --- | --- | --- | --- | --- | --- | --- |
| 2.162 | V1 (Cu d 58% and I p 36%) | C1 (I s 33%, Zn s 29%, I p 16% and Cu s 10%) | 0.0830, 2.8313, 0.0999 | 0.0471 | 1.6064 | 0.0567 | allowed |
| 2.175 | V2 (Cu d 59% and I p 34%) | C1 (I s 33%, Zn s 29%, I p 16% and Cu s 10%) | 1.8514, 0.0101, 1.0797 | 1.0571 | 0.0058 | 0.6165 | allowed |
| 2.235 | V3 (Cu d 60% and I p 33%) | C1 (I s 33%, Zn s 29%, I p 16% and Cu s 10%) | 1.0459, 0.2019, 1.8715 | 0.6136 | 0.1184 | 1.0979 | allowed |
| 2.401 | V4 (Cu d 71% and I p 25%) | C1 (I s 33%, Zn s 29%, I p 16% and Cu s 10%) | 0.0027, 0.0008, 0.0452 | 0.0017 | 0.0005 | 0.0285 | weak |
| 2.441 | V5 (Cu d 73% and I p 23%) | C1 (I s 33%, Zn s 29%, I p 16% and Cu s 10%) | 0.0018, 0.0012, 0.0185 | 0.0011 | 0.0008 | 0.0119 | weak |
| 2.527 | V6 (Cu d 73% and I p 22%) | C1 (I s 33%, Zn s 29%, I p 16% and Cu s 10%) | 0.0158, 0.0041, 0.0372 | 0.0105 | 0.0027 | 0.0246 | weak |
| 2.538 | V7 (Cu d 73% and I p 22%) | C1 (I s 33%, Zn s 29%, I p 16% and Cu s 10%) | 0.0186, 0.0096, 0.0152 | 0.0124 | 0.0064 | 0.0101 | weak |
| 2.589 | V8 (Cu d 73% and I p 21%) | C1 (I s 33%, Zn s 29%, I p 16% and Cu s 10%) | 0.0305, 0.0137, 0.0003 | 0.0207 | 0.0093 | 0.0002 | weak |
| 2.605 | V9 (Cu d 75% and I p 20%) | C1 (I s 33%, Zn s 29%, I p 16% and Cu s 10%) | 0.0002, 0.0202, 0.0192 | 0.0001 | 0.0138 | 0.0131 | weak |
| 2.612 | V10 (Cu d 75% and I p 19%) | C1 (I s 33%, Zn s 29%, I p 16% and Cu s 10%) | 0.0035, 0.0000, 0.0117 | 0.0024 | 0.0000 | 0.0080 | weak |
| 2.647 | V11 (Cu d 73% and I p 21%) | C1 (I s 33%, Zn s 29%, I p 16% and Cu s 10%) | 0.0078, 0.0145, 0.0180 | 0.0054 | 0.0101 | 0.0125 | weak |
| 2.761 | V1 (Cu d 58% and I p 36%) | C2 (Zn s 41%, I p 25% and I s 11%) | 0.0031, 0.0186, 0.0022 | 0.0023 | 0.0135 | 0.0016 | weak |

The lowest transition, at Γ, goes from Cu d 58% and I p 36% to I s 33%, Zn s 29%, I p 16% and Cu s 10%. It is allowed, with f = 1.606 along y.

#### The spectrum

These are rows of VASP's imaginary part, every 0.1 eV and then every 0.5, on the 3×3×2 mesh, from just under the gap, before any shift.

```
  frequency dependent IMAGINARY DIELECTRIC FUNCTION (independent particle, no local field effects) density-density
     E(ev)      X         Y         Z
    1.900000    0.000000    0.000000    0.000000
    2.000000    0.000000    0.000000    0.000000
    2.100000    0.000000    0.000000    0.000000
    2.200000    0.000020    0.000093    0.000001
    2.300000    0.003317    0.014518    0.000484
    2.400000    0.100807    0.340375    0.042488
    2.500000    0.691013    1.334981    0.535134
    2.600000    1.078424    1.037363    1.060052
    2.700000    0.865572    0.639790    0.938170
    2.800000    1.025755    0.789954    1.061552
    2.900000    0.571042    0.731156    0.686815
    3.000000    0.585360    1.022748    0.853312
    3.100000    1.187204    1.392641    1.329257
    3.200000    1.609380    1.668677    1.664008
    3.300000    1.709482    1.700657    1.786418
    3.400000    2.001638    1.714891    2.082528
    3.500000    2.080801    1.848634    2.196666
    3.600000    1.910864    1.810200    2.057369
    3.700000    1.875256    1.755778    1.916035
    3.800000    1.920552    1.950241    1.910199
    3.900000    2.272612    2.498637    2.275798
    4.000000    2.708196    2.855788    2.691373
    4.100000    3.088158    3.008228    3.090305
    4.200000    3.540140    3.262193    3.253614
    4.300000    3.756692    3.661037    3.353520
    4.400000    3.789824    3.910816    3.683020
    4.500000    3.854322    3.674442    3.870353
    4.600000    3.914772    3.359017    3.859181
    4.700000    4.096276    3.476178    4.017475
    4.800000    4.147232    3.796874    4.236852
    4.900000    4.383643    4.226858    4.632998
    5.000000    4.840068    4.790882    5.029269
    5.100000    5.394487    5.195977    5.273270
    5.200000    5.550867    5.521748    5.516743
    5.300000    5.514940    5.913861    5.867964
    5.400000    5.446940    6.036239    5.616770
    5.500000    5.467858    5.731379    5.501022
    5.600000    5.610288    5.564495    5.500685
    5.700000    5.711923    5.551005    5.496273
    5.800000    5.703741    5.626753    5.690123
    5.900000    5.871287    5.880083    5.936087
    6.000000    6.141542    6.061467    6.243771
    6.100000    6.397241    6.250639    6.420623
    6.200000    6.609211    6.289241    6.315148
    6.300000    6.573872    6.603631    6.526795
    6.400000    6.770048    7.041564    6.952265
    6.500000    7.155196    7.104721    7.086532
    6.600000    7.130443    7.159852    7.247858
    6.700000    7.006396    7.305073    7.275081
    6.800000    7.182034    7.241387    7.232573
    6.900000    7.543039    7.244218    7.235231
    7.000000    7.569831    7.300121    7.337379
    7.100000    7.390031    7.249118    7.318687
    7.200000    7.246169    7.105232    7.133818
    7.300000    7.341986    7.088006    6.961707
    7.400000    7.253662    7.232150    7.101975
    7.500000    6.927581    7.180133    6.972700
    7.600000    6.818800    7.051894    6.687712
    7.700000    6.835265    6.895095    6.809119
    7.800000    6.724102    6.559256    6.670794
    7.900000    6.381428    6.330431    6.189003
    8.000000    6.031553    6.037173    5.866568
    8.100000    5.649306    5.732768    5.671990
    8.200000    5.289111    5.465909    5.411104
    8.300000    5.079194    5.161934    5.215386
    8.400000    4.975779    4.916843    5.055887
    8.500000    4.796848    4.720810    4.864743
    8.600000    4.629648    4.495299    4.680662
    8.700000    4.464830    4.450514    4.482087
    8.800000    4.248501    4.152441    4.283736
    8.900000    4.011073    3.900808    4.155813
    9.000000    3.927146    3.829000    4.027119
    9.100000    3.873374    3.807563    3.907233
    9.200000    3.659604    3.719533    3.808772
    9.300000    3.552015    3.627987    3.606414
    9.400000    3.499539    3.560968    3.379079
    9.500000    3.371138    3.384614    3.274003
    9.600000    3.183253    3.159609    3.199669
    9.700000    2.969951    2.961727    3.017921
    9.800000    2.893766    2.884928    2.869063
    9.900000    2.865366    2.826931    2.829301
   10.000000    2.810416    2.719478    2.802980
   10.100000    2.777026    2.730360    2.796473
   10.200000    2.684229    2.646378    2.724335
   10.300000    2.587280    2.588775    2.605224
   10.400000    2.440775    2.517859    2.453676
   10.500000    2.258941    2.329909    2.301926
   10.600000    2.183999    2.195076    2.211217
   10.700000    2.064465    2.089438    2.104424
   10.800000    1.950571    2.015084    1.971703
   10.900000    1.893236    1.951468    1.883367
   11.000000    1.861758    1.924121    1.833723
   11.100000    1.804971    1.852949    1.779917
   11.200000    1.753041    1.715676    1.720131
   11.300000    1.665517    1.674377    1.651011
   11.400000    1.556175    1.628437    1.613893
   11.500000    1.506883    1.549017    1.549041
   11.600000    1.505621    1.514847    1.474018
   11.700000    1.444442    1.476794    1.412577
   11.800000    1.409324    1.447470    1.375490
   11.900000    1.344630    1.397861    1.349692
   12.000000    1.308418    1.335775    1.326591
   12.100000    1.269245    1.268303    1.277153
   12.500000    1.138655    1.177303    1.164400
   13.000000    1.043416    1.039285    1.036692
   13.500000    0.914078    0.928488    0.932300
   14.000000    0.842260    0.849935    0.845057
   14.500000    0.773277    0.786308    0.793260
   15.000000    0.739296    0.730541    0.707069
   15.500000    0.686715    0.670260    0.692434
   16.000000    0.656361    0.660416    0.659024
   16.500000    0.593239    0.610063    0.592846
   17.000000    0.545604    0.556057    0.542070
   17.500000    0.496323    0.485533    0.489821
   18.000000    0.460644    0.466688    0.457533
   18.500000    0.414963    0.419944    0.413289
   19.000000    0.374042    0.377992    0.371192
   19.500000    0.353067    0.355745    0.354066
   20.000000    0.335233    0.323947    0.330273
   20.500000    0.310846    0.313742    0.312998
   21.000000    0.291611    0.290729    0.292748
   21.500000    0.279344    0.280514    0.276961
   22.000000    0.258236    0.249129    0.251834
   22.500000    0.235403    0.239077    0.236620
   23.000000    0.219690    0.218879    0.217012
```

Every transition under 30 eV was moved up by the 0.898 eV that brings the gap to HSE06's, with its dipole kept, and ε₁ was found again. That takes the mean static permittivity from 4.98 to 4.47, with principal values from 4.44 to 4.51.

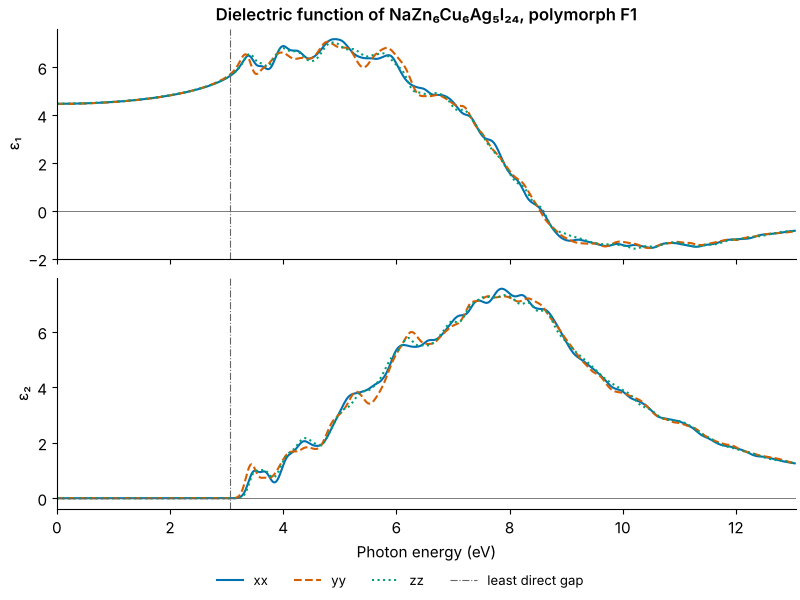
Ordering F1-615 (P1). The real (top) and imaginary (bottom) diagonal parts of the dielectric tensor from independent transitions in r²SCAN+rVV10, moved up by 0.90 eV to HSE06's gap, smoothed by 0.05 eV.

The table gives the tensor that results, in the axes above, each value as a mean over 0.02 eV. The complex index is n + ik = √ε, the absorption coefficient is α = 4πk/λ, and the reflectance face on is |(√ε − 1)/(√ε + 1)|². In the table n, k and α are those of the mean of the tensor's diagonal, and R is the mean over its three principal polarisations.

| Energy (eV) | ε₁ xx | ε₁ yy | ε₁ zz | ε₁ xy | ε₁ xz | ε₁ yz | ε₂ xx | ε₂ yy | ε₂ zz | ε₂ xy | ε₂ xz | ε₂ yz | n | k | α (1/µm) | R (%) |
| --- | --- | --- | --- | --- | --- | --- | --- | --- | --- | --- | --- | --- | --- | --- | --- | --- |
| 0.0 | 4.47 | 4.47 | 4.48 | 0.02 | -0.03 | 0.00 | 0.00 | 0.00 | 0.00 | 0.00 | 0.00 | 0.00 | 2.115 | 0.000 | 0.00 | 12.8 |
| 0.5 | 4.49 | 4.49 | 4.50 | 0.02 | -0.03 | 0.00 | 0.00 | 0.00 | 0.00 | 0.00 | 0.00 | 0.00 | 2.120 | 0.000 | 0.00 | 12.9 |
| 1.0 | 4.55 | 4.55 | 4.56 | 0.02 | -0.03 | 0.00 | 0.00 | 0.00 | 0.00 | 0.00 | 0.00 | 0.00 | 2.134 | 0.000 | 0.00 | 13.1 |
| 1.5 | 4.66 | 4.65 | 4.66 | 0.02 | -0.04 | 0.00 | 0.00 | 0.00 | 0.00 | 0.00 | 0.00 | 0.00 | 2.158 | 0.000 | 0.00 | 13.5 |
| 2.0 | 4.82 | 4.82 | 4.83 | 0.03 | -0.04 | 0.00 | 0.00 | 0.00 | 0.00 | 0.00 | 0.00 | 0.00 | 2.197 | 0.000 | 0.00 | 14.0 |
| 2.1 | 4.87 | 4.87 | 4.88 | 0.03 | -0.04 | 0.00 | 0.00 | 0.00 | 0.00 | 0.00 | 0.00 | 0.00 | 2.207 | 0.000 | 0.00 | 14.2 |
| 2.2 | 4.91 | 4.92 | 4.92 | 0.03 | -0.04 | 0.00 | 0.00 | 0.00 | 0.00 | 0.00 | 0.00 | 0.00 | 2.218 | 0.000 | 0.00 | 14.3 |
| 2.3 | 4.97 | 4.97 | 4.97 | 0.03 | -0.04 | 0.00 | 0.00 | 0.00 | 0.00 | 0.00 | 0.00 | 0.00 | 2.229 | 0.000 | 0.00 | 14.5 |
| 2.4 | 5.02 | 5.03 | 5.03 | 0.03 | -0.04 | 0.00 | 0.00 | 0.00 | 0.00 | 0.00 | 0.00 | 0.00 | 2.242 | 0.000 | 0.00 | 14.7 |
| 2.5 | 5.09 | 5.09 | 5.09 | 0.03 | -0.04 | 0.00 | 0.00 | 0.00 | 0.00 | 0.00 | 0.00 | 0.00 | 2.256 | 0.000 | 0.00 | 14.9 |
| 2.6 | 5.15 | 5.17 | 5.16 | 0.03 | -0.05 | 0.00 | 0.00 | 0.00 | 0.00 | 0.00 | 0.00 | 0.00 | 2.272 | 0.000 | 0.00 | 15.1 |
| 2.7 | 5.23 | 5.25 | 5.24 | 0.03 | -0.05 | 0.00 | 0.00 | 0.00 | 0.00 | 0.00 | 0.00 | 0.00 | 2.289 | 0.000 | 0.00 | 15.4 |
| 2.8 | 5.32 | 5.34 | 5.33 | 0.03 | -0.05 | 0.00 | 0.00 | 0.00 | 0.00 | 0.00 | 0.00 | 0.00 | 2.309 | 0.000 | 0.00 | 15.6 |
| 2.9 | 5.42 | 5.45 | 5.43 | 0.03 | -0.05 | 0.00 | 0.00 | 0.00 | 0.00 | 0.00 | 0.00 | 0.00 | 2.332 | 0.000 | 0.00 | 16.0 |
| 3.0 | 5.54 | 5.59 | 5.55 | 0.02 | -0.05 | 0.01 | 0.00 | 0.00 | 0.00 | 0.00 | 0.00 | 0.00 | 2.358 | 0.000 | 0.00 | 16.4 |
| 3.1 | 5.70 | 5.77 | 5.70 | 0.01 | -0.06 | 0.01 | 0.00 | 0.00 | 0.00 | 0.00 | 0.00 | 0.00 | 2.392 | 0.000 | 0.00 | 16.8 |
| 3.2 | 5.91 | 6.06 | 5.90 | -0.02 | -0.06 | 0.01 | 0.00 | 0.02 | 0.00 | -0.01 | 0.00 | 0.00 | 2.441 | 0.001 | 0.04 | 17.5 |
| 3.3 | 6.28 | 6.58 | 6.24 | -0.08 | -0.07 | 0.02 | 0.10 | 0.34 | 0.04 | -0.13 | 0.00 | 0.00 | 2.524 | 0.032 | 1.07 | 18.7 |
| 3.4 | 6.59 | 6.42 | 6.67 | 0.21 | -0.06 | 0.04 | 0.68 | 1.30 | 0.53 | -0.32 | -0.03 | 0.00 | 2.567 | 0.163 | 5.61 | 19.5 |
| 3.5 | 6.10 | 5.58 | 6.29 | 0.43 | 0.04 | 0.08 | 1.09 | 1.08 | 1.07 | 0.04 | 0.04 | 0.05 | 2.457 | 0.219 | 7.78 | 18.1 |
| 3.6 | 6.08 | 5.91 | 6.20 | 0.25 | -0.17 | -0.03 | 0.89 | 0.68 | 0.96 | 0.30 | 0.20 | 0.15 | 2.468 | 0.171 | 6.22 | 18.1 |
| 3.7 | 5.91 | 6.01 | 6.01 | -0.08 | -0.27 | -0.08 | 1.03 | 0.76 | 1.05 | 0.32 | -0.15 | -0.06 | 2.452 | 0.193 | 7.23 | 18.0 |
| 3.8 | 5.98 | 6.32 | 6.17 | -0.18 | 0.00 | 0.11 | 0.56 | 0.73 | 0.69 | 0.04 | -0.12 | 0.02 | 2.485 | 0.132 | 5.10 | 18.3 |
| 3.9 | 6.64 | 6.58 | 6.67 | -0.05 | 0.02 | 0.03 | 0.60 | 1.03 | 0.86 | -0.09 | 0.02 | 0.13 | 2.580 | 0.161 | 6.35 | 19.7 |
| 4.0 | 6.97 | 6.64 | 6.85 | 0.11 | -0.10 | -0.03 | 1.22 | 1.41 | 1.36 | -0.07 | 0.15 | 0.14 | 2.623 | 0.254 | 10.29 | 20.5 |
| 4.1 | 6.71 | 6.46 | 6.66 | 0.10 | -0.24 | -0.13 | 1.60 | 1.67 | 1.65 | 0.07 | 0.05 | 0.14 | 2.590 | 0.317 | 13.18 | 20.2 |
| 4.2 | 6.71 | 6.32 | 6.69 | 0.03 | -0.26 | -0.19 | 1.69 | 1.68 | 1.77 | 0.01 | 0.00 | 0.05 | 2.585 | 0.332 | 14.13 | 20.2 |
| 4.3 | 6.66 | 6.40 | 6.62 | 0.14 | -0.34 | -0.18 | 2.00 | 1.72 | 2.09 | -0.01 | -0.09 | -0.06 | 2.588 | 0.374 | 16.29 | 20.4 |
| 4.4 | 6.38 | 6.36 | 6.34 | 0.14 | -0.31 | -0.05 | 2.09 | 1.86 | 2.20 | 0.14 | -0.25 | -0.12 | 2.554 | 0.401 | 17.90 | 20.1 |
| 4.5 | 6.36 | 6.36 | 6.23 | 0.01 | -0.21 | -0.04 | 1.91 | 1.80 | 2.06 | 0.16 | -0.34 | -0.02 | 2.542 | 0.379 | 17.28 | 19.9 |
| 4.6 | 6.53 | 6.57 | 6.34 | -0.04 | -0.05 | -0.07 | 1.88 | 1.75 | 1.91 | 0.06 | -0.40 | -0.11 | 2.571 | 0.359 | 16.76 | 20.2 |
| 4.7 | 6.83 | 6.97 | 6.72 | 0.03 | 0.08 | 0.07 | 1.94 | 1.96 | 1.91 | 0.02 | -0.30 | -0.12 | 2.641 | 0.367 | 17.48 | 21.1 |
| 4.8 | 7.11 | 7.10 | 7.01 | 0.05 | 0.09 | 0.12 | 2.28 | 2.51 | 2.29 | 0.04 | -0.21 | 0.05 | 2.696 | 0.438 | 21.32 | 22.2 |
| 4.9 | 7.19 | 6.92 | 7.05 | 0.08 | 0.12 | -0.01 | 2.72 | 2.87 | 2.71 | 0.06 | -0.19 | 0.15 | 2.704 | 0.511 | 25.40 | 22.7 |
| 5.0 | 7.16 | 6.82 | 6.94 | 0.03 | 0.15 | -0.14 | 3.10 | 3.02 | 3.10 | 0.15 | -0.05 | 0.12 | 2.701 | 0.569 | 28.83 | 22.9 |
| 5.1 | 7.00 | 6.83 | 6.72 | -0.02 | 0.00 | -0.24 | 3.54 | 3.26 | 3.24 | 0.04 | 0.07 | 0.01 | 2.690 | 0.622 | 32.15 | 23.2 |
| 5.2 | 6.67 | 6.73 | 6.78 | 0.08 | -0.22 | -0.18 | 3.76 | 3.67 | 3.36 | 0.11 | -0.04 | -0.14 | 2.679 | 0.671 | 35.38 | 23.4 |
| 5.3 | 6.47 | 6.25 | 6.71 | -0.08 | -0.19 | -0.08 | 3.79 | 3.90 | 3.68 | 0.14 | -0.27 | -0.15 | 2.644 | 0.717 | 38.50 | 23.3 |
| 5.4 | 6.39 | 5.95 | 6.51 | -0.05 | -0.06 | -0.06 | 3.85 | 3.66 | 3.87 | -0.02 | -0.34 | -0.13 | 2.610 | 0.727 | 39.78 | 23.0 |
| 5.5 | 6.38 | 6.09 | 6.43 | 0.06 | 0.04 | -0.09 | 3.91 | 3.36 | 3.86 | 0.03 | -0.37 | -0.17 | 2.609 | 0.711 | 39.65 | 22.9 |
| 5.6 | 6.36 | 6.49 | 6.53 | 0.03 | 0.15 | -0.03 | 4.09 | 3.49 | 4.03 | 0.07 | -0.35 | -0.30 | 2.645 | 0.732 | 41.56 | 23.5 |
| 5.7 | 6.36 | 6.67 | 6.55 | 0.02 | 0.25 | 0.23 | 4.17 | 3.81 | 4.24 | 0.06 | -0.29 | -0.31 | 2.667 | 0.763 | 44.11 | 24.0 |
| 5.8 | 6.47 | 6.82 | 6.60 | 0.00 | 0.27 | 0.35 | 4.41 | 4.22 | 4.66 | 0.08 | -0.17 | -0.08 | 2.702 | 0.819 | 48.17 | 24.9 |
| 5.9 | 6.54 | 6.77 | 6.35 | 0.00 | 0.27 | 0.29 | 4.87 | 4.79 | 5.04 | -0.01 | -0.13 | 0.13 | 2.715 | 0.903 | 53.98 | 25.7 |
| 6.0 | 6.16 | 6.47 | 6.08 | 0.12 | 0.26 | 0.10 | 5.39 | 5.21 | 5.27 | 0.02 | -0.03 | 0.23 | 2.685 | 0.985 | 59.93 | 26.2 |
| 6.1 | 5.70 | 6.20 | 5.93 | 0.16 | 0.15 | -0.02 | 5.54 | 5.54 | 5.51 | 0.12 | -0.01 | 0.11 | 2.652 | 1.043 | 64.49 | 26.5 |
| 6.2 | 5.37 | 5.83 | 5.43 | 0.08 | 0.15 | 0.06 | 5.50 | 5.93 | 5.87 | 0.25 | -0.09 | 0.09 | 2.602 | 1.108 | 69.63 | 26.7 |
| 6.3 | 5.22 | 5.16 | 4.95 | -0.03 | 0.22 | -0.02 | 5.45 | 6.03 | 5.60 | 0.19 | -0.07 | 0.19 | 2.526 | 1.127 | 71.96 | 26.3 |
| 6.4 | 5.13 | 4.79 | 4.97 | 0.00 | 0.21 | -0.11 | 5.46 | 5.72 | 5.50 | 0.20 | 0.00 | 0.13 | 2.492 | 1.116 | 72.36 | 25.8 |
| 6.5 | 5.12 | 4.80 | 4.87 | -0.07 | 0.13 | -0.16 | 5.61 | 5.56 | 5.51 | 0.22 | -0.02 | 0.10 | 2.486 | 1.118 | 73.65 | 25.8 |
| 6.6 | 4.87 | 4.78 | 4.89 | -0.09 | 0.24 | -0.20 | 5.73 | 5.56 | 5.52 | 0.24 | -0.13 | 0.00 | 2.475 | 1.131 | 75.67 | 25.9 |
| 6.7 | 4.84 | 4.86 | 4.94 | -0.20 | 0.37 | -0.16 | 5.70 | 5.63 | 5.69 | 0.25 | 0.03 | -0.07 | 2.486 | 1.141 | 77.49 | 26.1 |
| 6.8 | 4.85 | 4.80 | 4.87 | -0.32 | 0.30 | -0.17 | 5.88 | 5.89 | 5.94 | 0.15 | 0.19 | -0.10 | 2.497 | 1.182 | 81.47 | 26.7 |
| 6.9 | 4.77 | 4.66 | 4.72 | -0.31 | 0.18 | -0.12 | 6.14 | 6.06 | 6.25 | -0.04 | 0.25 | -0.22 | 2.497 | 1.232 | 86.17 | 27.3 |
| 7.0 | 4.57 | 4.47 | 4.31 | -0.21 | 0.07 | 0.01 | 6.41 | 6.25 | 6.42 | -0.08 | 0.25 | -0.22 | 2.471 | 1.287 | 91.32 | 27.9 |
| 7.1 | 4.24 | 4.36 | 4.18 | -0.19 | -0.05 | 0.06 | 6.61 | 6.28 | 6.30 | -0.16 | 0.19 | -0.21 | 2.444 | 1.308 | 94.12 | 28.0 |
| 7.2 | 4.01 | 4.41 | 4.27 | 0.00 | -0.02 | 0.18 | 6.58 | 6.61 | 6.54 | -0.22 | 0.05 | -0.16 | 2.454 | 1.340 | 97.81 | 28.5 |
| 7.3 | 4.00 | 4.01 | 3.97 | 0.14 | 0.04 | 0.21 | 6.78 | 7.06 | 6.96 | -0.10 | 0.08 | -0.02 | 2.449 | 1.416 | 104.78 | 29.5 |
| 7.4 | 3.61 | 3.53 | 3.59 | 0.18 | -0.01 | 0.12 | 7.14 | 7.10 | 7.08 | 0.08 | 0.12 | 0.06 | 2.401 | 1.480 | 111.01 | 30.2 |
| 7.5 | 3.16 | 3.30 | 3.25 | 0.05 | -0.09 | 0.06 | 7.13 | 7.15 | 7.25 | 0.20 | 0.06 | 0.07 | 2.356 | 1.522 | 115.72 | 30.6 |
| 7.6 | 2.98 | 2.94 | 2.84 | -0.02 | -0.05 | 0.02 | 7.00 | 7.31 | 7.27 | 0.24 | -0.06 | 0.07 | 2.311 | 1.556 | 119.86 | 30.9 |
| 7.7 | 2.96 | 2.55 | 2.53 | -0.17 | 0.05 | -0.05 | 7.20 | 7.25 | 7.24 | 0.24 | -0.04 | 0.07 | 2.279 | 1.586 | 123.80 | 31.3 |
| 7.8 | 2.53 | 2.33 | 2.30 | -0.27 | 0.10 | -0.11 | 7.55 | 7.25 | 7.24 | 0.17 | -0.02 | -0.03 | 2.249 | 1.633 | 129.14 | 32.0 |
| 7.9 | 1.98 | 2.01 | 1.97 | -0.37 | 0.12 | -0.03 | 7.56 | 7.29 | 7.34 | 0.01 | 0.07 | -0.13 | 2.196 | 1.684 | 134.86 | 32.7 |
| 8.0 | 1.56 | 1.66 | 1.56 | -0.21 | 0.06 | 0.06 | 7.38 | 7.25 | 7.30 | -0.17 | 0.10 | -0.10 | 2.131 | 1.716 | 139.13 | 33.1 |
| 8.1 | 1.38 | 1.39 | 1.21 | -0.07 | 0.00 | 0.05 | 7.25 | 7.11 | 7.12 | -0.07 | 0.13 | -0.05 | 2.075 | 1.725 | 141.65 | 33.2 |
| 8.2 | 1.10 | 1.26 | 1.10 | -0.14 | -0.07 | 0.08 | 7.36 | 7.09 | 6.96 | 0.02 | 0.08 | -0.11 | 2.047 | 1.743 | 144.85 | 33.5 |
| 8.3 | 0.57 | 0.97 | 0.87 | -0.24 | -0.08 | 0.17 | 7.24 | 7.23 | 7.10 | -0.05 | -0.02 | 0.01 | 2.004 | 1.793 | 150.83 | 34.5 |
| 8.4 | 0.33 | 0.52 | 0.38 | -0.20 | 0.02 | 0.00 | 6.91 | 7.16 | 6.97 | -0.18 | -0.10 | 0.07 | 1.929 | 1.819 | 154.85 | 35.1 |
| 8.5 | 0.21 | 0.19 | 0.24 | -0.07 | 0.14 | -0.01 | 6.82 | 7.06 | 6.69 | -0.22 | -0.04 | -0.10 | 1.881 | 1.823 | 157.08 | 35.3 |
| 8.6 | -0.06 | -0.26 | 0.04 | 0.01 | 0.17 | 0.16 | 6.83 | 6.89 | 6.81 | -0.14 | 0.09 | -0.10 | 1.838 | 1.863 | 162.38 | 36.2 |
| 8.7 | -0.52 | -0.55 | -0.53 | -0.01 | 0.04 | 0.19 | 6.71 | 6.55 | 6.66 | -0.05 | 0.16 | 0.04 | 1.751 | 1.897 | 167.28 | 37.3 |
| 8.8 | -0.86 | -0.76 | -0.84 | -0.11 | 0.00 | 0.13 | 6.38 | 6.32 | 6.19 | -0.08 | 0.08 | 0.09 | 1.662 | 1.893 | 168.86 | 37.7 |
| 8.9 | -1.12 | -1.01 | -0.87 | -0.06 | 0.03 | 0.10 | 6.02 | 6.03 | 5.85 | -0.16 | 0.13 | 0.12 | 1.589 | 1.877 | 169.33 | 37.9 |
| 9.0 | -1.23 | -1.14 | -0.97 | -0.01 | -0.07 | 0.08 | 5.64 | 5.72 | 5.65 | -0.14 | 0.11 | 0.13 | 1.528 | 1.856 | 169.28 | 37.9 |
| 9.1 | -1.26 | -1.26 | -1.06 | 0.00 | -0.02 | 0.03 | 5.29 | 5.46 | 5.42 | -0.12 | 0.05 | 0.15 | 1.471 | 1.832 | 168.96 | 37.8 |
| 9.2 | -1.18 | -1.35 | -1.11 | -0.01 | -0.03 | 0.00 | 5.09 | 5.17 | 5.22 | -0.14 | 0.11 | 0.13 | 1.430 | 1.805 | 168.28 | 37.6 |
| 9.3 | -1.23 | -1.35 | -1.19 | 0.07 | -0.07 | -0.03 | 4.96 | 4.91 | 5.05 | -0.14 | 0.07 | 0.15 | 1.391 | 1.787 | 168.46 | 37.5 |
| 9.4 | -1.30 | -1.39 | -1.27 | 0.05 | -0.10 | -0.12 | 4.79 | 4.71 | 4.87 | -0.08 | 0.10 | 0.14 | 1.351 | 1.773 | 168.93 | 37.7 |
| 9.5 | -1.35 | -1.34 | -1.34 | 0.05 | -0.17 | -0.16 | 4.63 | 4.50 | 4.68 | -0.11 | 0.00 | 0.03 | 1.314 | 1.751 | 168.63 | 37.6 |
| 9.6 | -1.42 | -1.41 | -1.39 | 0.10 | -0.08 | -0.09 | 4.45 | 4.44 | 4.47 | -0.10 | -0.07 | -0.04 | 1.277 | 1.744 | 169.69 | 37.9 |
| 9.7 | -1.48 | -1.51 | -1.39 | 0.12 | -0.05 | -0.04 | 4.24 | 4.14 | 4.29 | -0.05 | -0.04 | -0.02 | 1.227 | 1.721 | 169.22 | 38.0 |
| 9.8 | -1.43 | -1.40 | -1.39 | 0.10 | -0.04 | -0.05 | 4.01 | 3.90 | 4.15 | 0.00 | -0.06 | -0.04 | 1.194 | 1.683 | 167.17 | 37.5 |
| 9.9 | -1.35 | -1.28 | -1.41 | 0.06 | 0.01 | 0.00 | 3.93 | 3.83 | 4.03 | 0.00 | -0.04 | -0.02 | 1.184 | 1.658 | 166.41 | 37.0 |
| 10.0 | -1.43 | -1.29 | -1.44 | 0.08 | -0.03 | -0.04 | 3.87 | 3.80 | 3.90 | -0.02 | -0.02 | 0.02 | 1.165 | 1.656 | 167.85 | 37.3 |
| 10.1 | -1.47 | -1.34 | -1.50 | 0.09 | 0.00 | -0.05 | 3.66 | 3.72 | 3.80 | 0.03 | -0.06 | -0.06 | 1.131 | 1.648 | 168.68 | 37.7 |
| 10.2 | -1.41 | -1.36 | -1.59 | 0.03 | 0.05 | 0.02 | 3.56 | 3.62 | 3.60 | 0.06 | -0.02 | -0.07 | 1.101 | 1.632 | 168.72 | 37.8 |
| 10.3 | -1.45 | -1.44 | -1.54 | 0.03 | 0.02 | 0.08 | 3.49 | 3.56 | 3.36 | 0.01 | 0.04 | -0.02 | 1.071 | 1.620 | 169.12 | 38.0 |
| 10.4 | -1.51 | -1.54 | -1.45 | 0.05 | -0.05 | 0.02 | 3.36 | 3.38 | 3.27 | 0.04 | 0.01 | 0.09 | 1.039 | 1.606 | 169.32 | 38.3 |
| 10.5 | -1.56 | -1.56 | -1.49 | 0.01 | -0.03 | -0.09 | 3.19 | 3.16 | 3.20 | 0.05 | -0.04 | 0.03 | 0.999 | 1.592 | 169.41 | 38.8 |
| 10.6 | -1.50 | -1.48 | -1.50 | -0.01 | -0.02 | -0.05 | 2.96 | 2.95 | 3.01 | 0.03 | -0.04 | -0.06 | 0.958 | 1.553 | 166.84 | 38.6 |
| 10.7 | -1.37 | -1.36 | -1.40 | -0.01 | 0.00 | 0.02 | 2.89 | 2.88 | 2.87 | 0.03 | -0.06 | -0.05 | 0.953 | 1.512 | 163.93 | 37.5 |
| 10.8 | -1.34 | -1.36 | -1.33 | -0.03 | 0.03 | 0.04 | 2.86 | 2.83 | 2.83 | 0.02 | -0.04 | 0.02 | 0.948 | 1.498 | 163.95 | 37.2 |
| 10.9 | -1.33 | -1.31 | -1.30 | -0.02 | 0.03 | -0.02 | 2.82 | 2.72 | 2.80 | -0.03 | -0.03 | 0.03 | 0.938 | 1.482 | 163.69 | 36.9 |
| 11.0 | -1.37 | -1.29 | -1.33 | 0.03 | 0.05 | -0.02 | 2.78 | 2.73 | 2.79 | 0.01 | -0.03 | -0.01 | 0.933 | 1.483 | 165.36 | 37.1 |
| 11.1 | -1.42 | -1.34 | -1.41 | -0.01 | 0.05 | -0.01 | 2.68 | 2.64 | 2.72 | 0.03 | 0.00 | 0.00 | 0.903 | 1.485 | 167.05 | 38.0 |
| 11.2 | -1.46 | -1.33 | -1.46 | -0.03 | 0.03 | -0.04 | 2.59 | 2.58 | 2.60 | 0.00 | 0.00 | 0.00 | 0.877 | 1.478 | 167.73 | 38.5 |
| 11.3 | -1.51 | -1.41 | -1.49 | 0.00 | 0.04 | -0.04 | 2.43 | 2.51 | 2.45 | -0.02 | 0.00 | -0.03 | 0.836 | 1.474 | 168.77 | 39.7 |
| 11.4 | -1.45 | -1.43 | -1.45 | 0.01 | 0.04 | -0.02 | 2.25 | 2.33 | 2.30 | 0.00 | 0.02 | -0.05 | 0.796 | 1.442 | 166.63 | 40.0 |
| 11.5 | -1.40 | -1.38 | -1.42 | 0.00 | 0.02 | 0.00 | 2.18 | 2.20 | 2.21 | 0.01 | 0.03 | -0.05 | 0.776 | 1.415 | 164.94 | 39.8 |
| 11.6 | -1.39 | -1.33 | -1.41 | -0.02 | 0.01 | 0.01 | 2.06 | 2.09 | 2.10 | 0.01 | 0.03 | -0.04 | 0.749 | 1.392 | 163.62 | 40.0 |
| 11.7 | -1.32 | -1.27 | -1.36 | -0.02 | 0.01 | 0.03 | 1.95 | 2.01 | 1.97 | 0.00 | 0.01 | -0.04 | 0.727 | 1.358 | 161.04 | 39.7 |
| 11.8 | -1.23 | -1.22 | -1.27 | -0.03 | 0.02 | 0.03 | 1.89 | 1.94 | 1.88 | -0.02 | 0.02 | -0.01 | 0.719 | 1.326 | 158.54 | 39.0 |
| 11.9 | -1.20 | -1.18 | -1.22 | -0.01 | 0.02 | 0.01 | 1.87 | 1.93 | 1.84 | -0.05 | 0.04 | 0.00 | 0.717 | 1.308 | 157.79 | 38.5 |
| 12.0 | -1.18 | -1.23 | -1.19 | 0.02 | -0.01 | 0.00 | 1.81 | 1.85 | 1.78 | -0.04 | 0.03 | -0.02 | 0.698 | 1.299 | 158.00 | 38.9 |
| 12.1 | -1.17 | -1.17 | -1.16 | 0.03 | -0.01 | 0.02 | 1.75 | 1.71 | 1.72 | -0.02 | 0.01 | -0.02 | 0.678 | 1.274 | 156.28 | 38.9 |
| 12.2 | -1.16 | -1.10 | -1.12 | 0.03 | 0.01 | 0.02 | 1.66 | 1.68 | 1.65 | -0.01 | 0.01 | -0.01 | 0.665 | 1.252 | 154.87 | 38.7 |
| 12.3 | -1.11 | -1.08 | -1.09 | 0.03 | 0.02 | 0.02 | 1.55 | 1.63 | 1.61 | 0.02 | 0.03 | -0.02 | 0.648 | 1.231 | 153.41 | 38.7 |
| 12.4 | -1.01 | -1.04 | -1.06 | 0.00 | 0.01 | 0.04 | 1.50 | 1.55 | 1.54 | 0.02 | 0.03 | -0.02 | 0.637 | 1.201 | 151.00 | 38.2 |
| 12.5 | -0.98 | -0.98 | -1.03 | -0.01 | 0.00 | 0.05 | 1.50 | 1.51 | 1.47 | -0.01 | 0.04 | 0.00 | 0.633 | 1.182 | 149.79 | 37.7 |
| 12.6 | -0.96 | -0.95 | -0.97 | 0.01 | -0.02 | 0.04 | 1.45 | 1.48 | 1.42 | -0.01 | 0.05 | 0.02 | 0.623 | 1.161 | 148.25 | 37.4 |
| 12.7 | -0.94 | -0.93 | -0.92 | 0.02 | -0.04 | 0.03 | 1.41 | 1.45 | 1.38 | 0.00 | 0.03 | 0.03 | 0.617 | 1.145 | 147.36 | 37.2 |
| 12.8 | -0.91 | -0.92 | -0.87 | 0.01 | -0.03 | 0.01 | 1.34 | 1.40 | 1.35 | 0.01 | 0.01 | 0.03 | 0.606 | 1.126 | 146.02 | 37.0 |
| 12.9 | -0.86 | -0.90 | -0.86 | 0.00 | -0.02 | 0.00 | 1.31 | 1.34 | 1.33 | 0.01 | 0.01 | 0.02 | 0.597 | 1.108 | 144.90 | 36.8 |
| 13.0 | -0.84 | -0.86 | -0.84 | 0.00 | -0.03 | -0.01 | 1.27 | 1.27 | 1.28 | 0.01 | 0.01 | 0.01 | 0.584 | 1.089 | 143.46 | 36.8 |
| 13.5 | -0.64 | -0.67 | -0.65 | 0.01 | -0.03 | 0.02 | 1.11 | 1.16 | 1.14 | -0.02 | 0.03 | 0.02 | 0.573 | 0.991 | 135.56 | 33.7 |
| 14.0 | -0.54 | -0.53 | -0.54 | 0.01 | -0.02 | -0.01 | 1.02 | 1.03 | 1.01 | 0.01 | -0.03 | 0.00 | 0.555 | 0.920 | 130.52 | 32.0 |
| 14.5 | -0.41 | -0.41 | -0.38 | 0.02 | -0.01 | 0.00 | 0.89 | 0.90 | 0.93 | 0.02 | -0.04 | 0.03 | 0.543 | 0.834 | 122.62 | 29.5 |
| 15.0 | -0.30 | -0.33 | -0.33 | -0.01 | 0.01 | -0.02 | 0.82 | 0.82 | 0.82 | 0.01 | -0.03 | 0.01 | 0.531 | 0.775 | 117.87 | 27.9 |
| 15.5 | -0.22 | -0.25 | -0.24 | -0.01 | 0.02 | -0.01 | 0.78 | 0.76 | 0.78 | 0.01 | -0.01 | -0.01 | 0.535 | 0.723 | 113.51 | 25.7 |
| 16.0 | -0.17 | -0.18 | -0.16 | -0.01 | 0.04 | 0.01 | 0.72 | 0.72 | 0.70 | 0.00 | -0.01 | -0.01 | 0.532 | 0.672 | 108.95 | 24.0 |
| 16.5 | -0.11 | -0.08 | -0.11 | -0.01 | 0.03 | 0.01 | 0.67 | 0.67 | 0.67 | 0.00 | 0.01 | 0.00 | 0.539 | 0.623 | 104.23 | 21.9 |
| 17.0 | -0.07 | -0.07 | -0.07 | 0.00 | 0.01 | 0.01 | 0.64 | 0.65 | 0.65 | -0.01 | 0.03 | 0.00 | 0.539 | 0.601 | 103.59 | 21.1 |
| 17.5 | -0.04 | -0.05 | -0.05 | -0.01 | 0.00 | 0.01 | 0.59 | 0.59 | 0.57 | -0.01 | 0.02 | 0.01 | 0.519 | 0.560 | 99.35 | 20.9 |
| 18.0 | 0.02 | 0.00 | 0.01 | 0.00 | 0.00 | 0.00 | 0.54 | 0.54 | 0.53 | -0.01 | 0.02 | 0.00 | 0.522 | 0.512 | 93.49 | 19.1 |
| 18.5 | 0.05 | 0.06 | 0.05 | 0.00 | -0.01 | 0.00 | 0.48 | 0.48 | 0.48 | -0.01 | 0.00 | 0.00 | 0.517 | 0.465 | 87.17 | 17.9 |
| 19.0 | 0.08 | 0.08 | 0.08 | 0.00 | 0.01 | 0.00 | 0.45 | 0.45 | 0.45 | 0.00 | 0.00 | 0.00 | 0.519 | 0.432 | 83.26 | 16.8 |
| 19.5 | 0.12 | 0.12 | 0.12 | 0.00 | -0.01 | -0.01 | 0.41 | 0.41 | 0.41 | -0.01 | 0.01 | -0.01 | 0.523 | 0.389 | 76.96 | 15.3 |
| 20.0 | 0.17 | 0.16 | 0.17 | 0.00 | -0.01 | 0.00 | 0.37 | 0.37 | 0.37 | 0.00 | 0.00 | 0.00 | 0.536 | 0.345 | 69.90 | 13.5 |
| 20.5 | 0.20 | 0.20 | 0.21 | 0.00 | -0.01 | 0.00 | 0.34 | 0.35 | 0.35 | 0.00 | 0.00 | 0.00 | 0.548 | 0.316 | 65.74 | 12.2 |
| 21.0 | 0.24 | 0.24 | 0.23 | 0.00 | 0.00 | 0.00 | 0.33 | 0.32 | 0.32 | 0.00 | 0.00 | 0.00 | 0.564 | 0.289 | 61.45 | 10.8 |
| 21.5 | 0.26 | 0.26 | 0.26 | 0.00 | 0.00 | 0.00 | 0.31 | 0.31 | 0.31 | 0.00 | 0.00 | 0.00 | 0.575 | 0.268 | 58.46 | 9.9 |
| 22.0 | 0.28 | 0.29 | 0.28 | 0.00 | 0.00 | 0.00 | 0.29 | 0.29 | 0.29 | 0.00 | 0.00 | 0.00 | 0.587 | 0.246 | 54.86 | 8.9 |
| 22.5 | 0.30 | 0.29 | 0.30 | 0.00 | 0.00 | 0.00 | 0.27 | 0.27 | 0.27 | 0.00 | 0.00 | 0.00 | 0.593 | 0.228 | 52.03 | 8.4 |
| 23.0 | 0.32 | 0.33 | 0.32 | 0.00 | 0.00 | 0.00 | 0.26 | 0.25 | 0.25 | 0.00 | 0.00 | 0.00 | 0.606 | 0.208 | 48.39 | 7.6 |
| 23.5 | 0.34 | 0.34 | 0.34 | 0.00 | 0.00 | 0.00 | 0.23 | 0.23 | 0.23 | 0.00 | 0.00 | 0.00 | 0.611 | 0.188 | 44.70 | 7.1 |
| 24.0 | 0.36 | 0.35 | 0.35 | 0.00 | 0.00 | 0.00 | 0.22 | 0.21 | 0.21 | 0.00 | 0.00 | 0.00 | 0.619 | 0.172 | 41.85 | 6.6 |

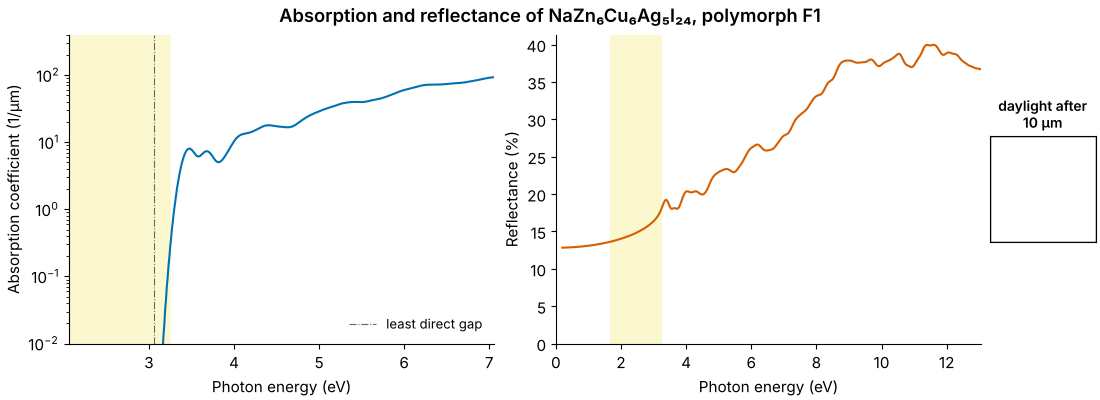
Ordering F1-615 (P1). The absorption coefficient of the mean permittivity (left), and the reflectance face on as a mean over polarisations, smoothed by 0.05 eV (middle), moved up by 0.90 eV to HSE06's gap. Yellow marks the visible range. The square is the colour of daylight after 10 µm of the crystal, with no loss to reflection.

Daylight that has passed 10 µm of the crystal has the CIELAB coordinates L* 100, a* 0, b* 0, which is colourless. With no shift it has L* 87, a* 17, b* 143, which is yellow. Daylight and the eye are the CIE's standards, D65 and the observer of 1931. Excitons, which are left out, absorb below the gap, and so could colour it.

These are the most prominent peaks of the mean ε₂ between bands below 13 eV, after smoothing by 0.1 eV. The shares are those of the transitions within 0.25 eV of each, by the shells on which they start and end.

| Energy (eV) | ε₂ | Largest shares |
| --- | --- | --- |
| 7.88 | 7.34 | Cu d → I d 10%, I p → I p 10% and I p → I d 9% |

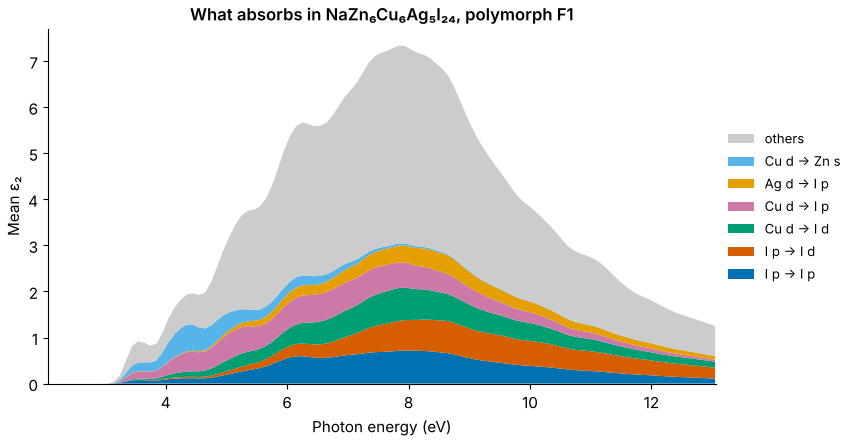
Ordering F1-615 (P1). The mean ε₂, moved up by 0.90 eV to HSE06's gap, smoothed by 0.1 eV and split by the shells on which its transitions start and end. The shares are those at the coarser mesh's points, by the states' weights in the atoms' spheres.

#### Energy loss and films

A fast electron loses energy in proportion to −Im(1/ε), which peaks at a plasmon, where ε₁ passes through zero. A peak at which ε₁ stays far from zero comes from transitions between bands, and the main plasmon can lie above the range shown. Local fields, which are left out, move such peaks, and transitions above 30 eV count here only by their static part.

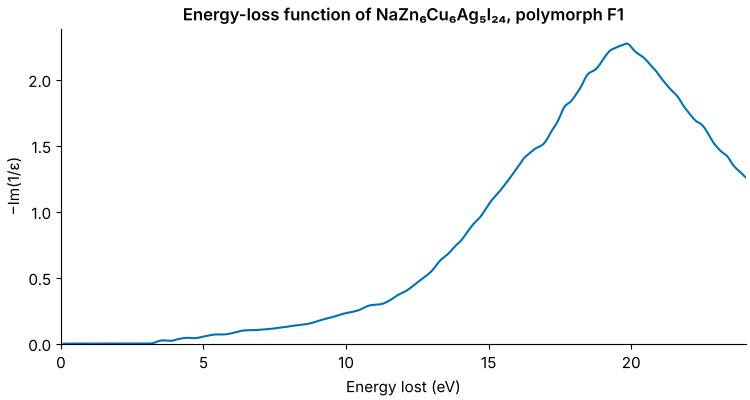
Ordering F1-615 (P1). The loss function of the mean permittivity, as fast electrons would see it at small angles, moved up by 0.90 eV to HSE06's gap, smoothed by 0.1 eV.

| Peak (eV) | −Im(1/ε) | ε₁ there | ε₂ there |
| --- | --- | --- | --- |
| 19.84 | 2.27 | 0.15 | 0.38 |

A free-standing film of thickness d passes the share |(1 − r²) e^(iδ) / (1 − r² e^(2iδ))|² of the light, with r = (√ε − 1)/(√ε + 1) and δ = 2π √ε d/λ. The table gives it in %, for the mean permittivity.

| Wavelength (nm) | 50 nm | 200 nm | 1000 nm |
| --- | --- | --- | --- |
| 193 | 1.7 | 0.0 | 0.0 |
| 248 | 15.7 | 0.2 | 0.0 |
| 355 | 43.0 | 14.3 | 0.0 |
| 405 | 53.0 | 56.9 | 66.6 |
| 486 | 54.9 | 87.4 | 63.1 |
| 589 | 60.4 | 56.5 | 56.5 |
| 656 | 64.1 | 64.0 | 64.2 |
| 1064 | 80.4 | 81.2 | 99.6 |
| 1550 | 89.3 | 59.9 | 73.8 |
| 2500 | 95.5 | 65.8 | 68.8 |

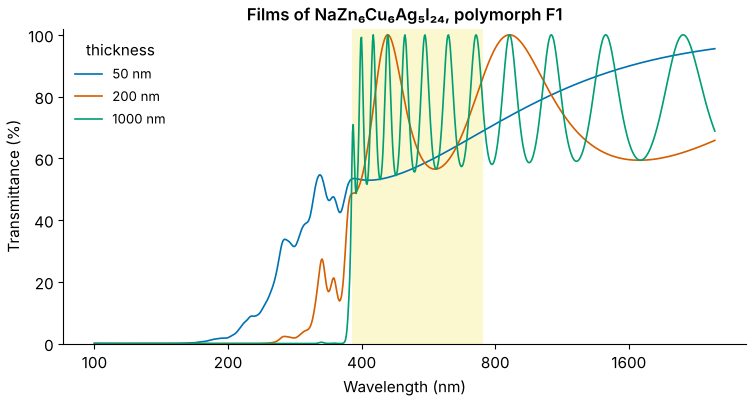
Ordering F1-615 (P1). The transmittance of free-standing films of fine grains, with their interference fringes, moved up by 0.90 eV to HSE06's gap. Yellow marks the visible range.

#### Refractive index

Under the gap the principal indices are the roots of the tensor's eigenvalues, and the birefringence is the greatest less the least. The lattice's part, which lowers the index in the infrared, is left out.

| Wavelength (nm) | Least | Middle | Greatest | Mean | Birefringence |
| --- | --- | --- | --- | --- | --- |
| 486 | 2.252 | 2.265 | 2.276 | 2.264 | 0.024 |
| 589 | 2.197 | 2.207 | 2.218 | 2.207 | 0.022 |
| 656 | 2.177 | 2.187 | 2.198 | 2.187 | 0.021 |
| 1064 | 2.131 | 2.140 | 2.151 | 2.140 | 0.019 |
| 1550 | 2.118 | 2.126 | 2.137 | 2.127 | 0.019 |
| 2500 | 2.111 | 2.119 | 2.129 | 2.120 | 0.019 |
| 5000 | 2.108 | 2.115 | 2.126 | 2.116 | 0.018 |

The Abbe number is (n₅₈₉ − 1)/(n₄₈₆ − n₆₅₆) = 1.2074/0.07693 = 16. Infrared phonons and excitons, which are missing, would both lower it.

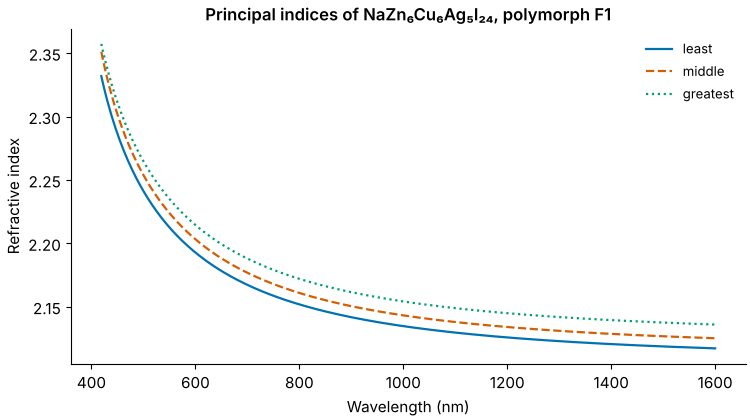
Ordering F1-615 (P1). The three principal refractive indices where the crystal doesn't absorb by direct transitions, moved up by 0.90 eV to HSE06's gap. The lattice's part is left out.

Up to 2.29 eV the mean permittivity fits Sellmeier's form n² = 2.4510 + 2.0230 λ²/(λ² − 0.05716), with λ in µm, and misses by 2.2e-04 as a root mean square. From it come the group index, n − λ dn/dλ, and the dispersion of the group velocity, λ³/(2πc²) d²n/dλ². The lattice's part, which turns the dispersion negative in the infrared, is left out.

| Wavelength (nm) | Index | Group index | Dispersion (fs²/mm) |
| --- | --- | --- | --- |
| 589 | 2.207 | 2.424 | 833 |
| 656 | 2.187 | 2.351 | 671 |
| 1064 | 2.140 | 2.193 | 318 |
| 1550 | 2.127 | 2.151 | 201 |
| 2500 | 2.120 | 2.128 | 119 |

#### Excitons

The band structure's run gave the edges' curvatures along x, y and z, as inverse masses in units of the free electron's: 0.441, 1.764, 0.315 for holes and 3.801, 4.074, 3.979 for electrons. Their means are 0.840 and 3.951, so the reduced mass is μ = 1/(0.840 + 3.951) = 0.209. With the electronic permittivity ε = 4.47, the hydrogen model binds an exciton by 13.606 eV × μ/ε² = 142 meV, at a radius of 0.529 Å × ε/μ = 11.3 Å. The model leaves out the masses' anisotropy, and the lattice's own screening, which would lower the binding. kT at 300 K is 25.9 meV.

#### As a solar absorber

A film of thickness d with a mirror behind it absorbs the share 1 − exp(−2αd) of each energy in the standard spectrum AM1.5G (ASTM G173, 1000 W/m²), which gives its short-circuit current J. Its dark current is taken as the emission of a perfect absorber with its gap of 3.0594 eV, without spin–orbit coupling, at 300 K: J₀ = 2πq (kT)³ (x² + 2x + 2) exp(−x)/(h³c²) = 1.57e-45 mA/cm², with q the electron's charge and x the gap over kT. So a weak edge lowers the current, and isn't allowed to raise the open-circuit voltage, V = kT ln(J/J₀ + 1)/q. The efficiency is the greatest power on the diode's curve, J × V × the fill factor, over the sunlight's. All the sunlight above the gap would give 1.6 mA/cm² and 3.9%, which is Shockley and Queisser's limit. Defects, reflection and transport are left out.

| Thickness (nm) | J (mA/cm²) | Share of the light above the gap (%) | V (V) | Fill factor | Efficiency (%) |
| --- | --- | --- | --- | --- | --- |
| 50 | 0.36 | 23 | 2.641 | 0.945 | 0.9 |
| 100 | 0.56 | 36 | 2.652 | 0.946 | 1.4 |
| 200 | 0.74 | 48 | 2.659 | 0.946 | 1.9 |
| 500 | 0.87 | 56 | 2.664 | 0.946 | 2.2 |
| 1000 | 0.93 | 60 | 2.665 | 0.946 | 2.4 |
| 2000 | 0.99 | 63 | 2.667 | 0.946 | 2.5 |
| 5000 | 1.05 | 67 | 2.668 | 0.946 | 2.6 |

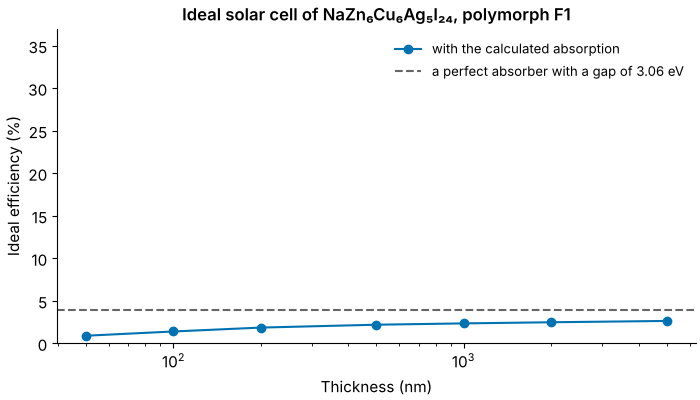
Ordering F1-615 (P1). An ideal solar cell's efficiency against the film's thickness, with two passes of the light and a perfect absorber's dark current.

#### Error bars

Each value was found again from the coarser mesh's spectrum, and with the gap raised by its own error bar. Its error bar is the root of the sum of the two changes' squares. That covers the sampling of the Brillouin zone alone. The last column has each value with r²SCAN+rVV10's own gap, and so shows how much it hangs on the functional. Neither covers excitons, local fields or the lattice's motion.

|  | Finer mesh | Coarser mesh | Gap raised by its error bar | ± | With no shift |
| --- | --- | --- | --- | --- | --- |
| Mean electronic permittivity after the shift | 4.474 | 4.483 | 4.470 | 0.010 | 4.982 |
| Least principal permittivity | 4.437 | 4.444 | 4.433 | 0.008 | 4.935 |
| Greatest principal permittivity | 4.515 | 4.530 | 4.511 | 0.016 | 5.032 |
| Mean index at 589 nm | 2.2074 | 2.2116 | 2.2060 | 0.0044 | – |
| Birefringence at 589 nm without local fields | 0.0219 | 0.0293 | 0.0218 | 0.0074 | – |
| Abbe number | 15.7 | 15.2 | 15.8 | 0.5 | – |
| Energy at which absorption first reaches 1 per µm (eV) | 3.297 | 3.325 | 3.305 | 0.029 | 2.414 |
| Absorption 0.5 eV above the least direct gap (1/µm) | 6.29 | 12.80 | 6.35 | 6.51 | 4.61 |
| Absorption 1 eV above the least direct gap (1/µm) | 12.45 | 10.84 | 12.45 | 1.61 | 9.56 |
| Ideal solar efficiency of a 500 nm film (%) | 2.20 | 2.01 | 2.16 | 0.19 | 12.82 |
| Ideal solar efficiency of a 2 µm film (%) | 2.48 | 2.24 | 2.44 | 0.25 | 14.11 |
| Solar limit of a perfect absorber with the same gap (%) | 3.93 | 3.93 | 3.83 | 0.10 | 19.39 |
| Reflectance at 589 nm (%) | 14.17 | 14.23 | 14.15 | 0.06 | 17.13 |

The error bar of HSE06's gaps is the 0.0085 eV between its two meshes, and covers the mesh alone.

### Means over the orderings

The weights are scaled to add to one: 0.422, 0.355 and 0.224. The spread is the weighted standard deviation, and the error bar is the weighted mean of the orderings' own.

|  | F1-45 (P1) | F1-218 (P1) | F1-615 (P1) | Weighted mean | Spread |
| --- | --- | --- | --- | --- | --- |
| Gap in r²SCAN+rVV10 (eV) | 2.20 | 2.15 | 2.16 | 2.17 | 0.03 |
| Least direct gap in r²SCAN+rVV10 (eV) | 2.20 | 2.15 | 2.16 | 2.17 | 0.03 |
| Gap in HSE06 (eV) | 3.11 | 3.06 | 3.06 | 3.08 ± 0.01 | 0.02 |
| Least direct gap after the shift (eV) | 3.11 | 3.06 | 3.06 | 3.08 ± 0.01 | 0.02 |
| Change of the gap by spin–orbit coupling (eV) | -0.14 | -0.14 | -0.15 | -0.14 | 0.01 |
| Gap in HSE06 with r²SCAN's spin–orbit change (eV) | 2.96 | 2.93 | 2.91 | 2.94 ± 0.01 | 0.02 |
| Mean electronic permittivity after the shift | 4.44 | 4.45 | 4.47 | 4.45 ± 0.01 | 0.01 |
| Most that the missing bands could add to it, by the sum rule | 0.30 | 0.30 | 0.30 | 0.30 | 0.00 |
| Least principal permittivity | 4.40 | 4.41 | 4.44 | 4.41 ± 0.01 | 0.01 |
| Greatest principal permittivity | 4.48 | 4.49 | 4.51 | 4.49 ± 0.02 | 0.01 |
| Mean permittivity with no shift | 4.95 | 4.96 | 4.98 | 4.96 | 0.01 |
| Mean index at 589 nm | 2.198 | 2.200 | 2.207 | 2.201 ± 0.005 | 0.004 |
| Birefringence at 589 nm without local fields | 0.022 | 0.020 | 0.022 | 0.021 ± 0.005 | 0.001 |
| Abbe number | 16 | 16 | 16 | 16 ± 1 | 0 |
| Energy at which absorption first reaches 1 per µm (eV) | 3.36 | 3.30 | 3.30 | 3.33 ± 0.03 | 0.03 |
| Absorption 0.5 eV above the least direct gap (1/µm) | 7.0 | 6.0 | 6.3 | 6.5 ± 6.6 | 0.5 |
| Absorption 1 eV above the least direct gap (1/µm) | 11.3 | 10.6 | 12.5 | 11.3 ± 1.0 | 0.7 |
| Exciton's binding in the hydrogen model (meV) | 140 | 141 | 142 | 141 | 1 |
| Exciton's radius in the hydrogen model (Å) | 11.5 | 11.5 | 11.3 | 11.5 | 0.1 |
| Ideal solar efficiency of a 500 nm film (%) | 1.9 | 2.2 | 2.2 | 2.0 ± 0.2 | 0.2 |
| Ideal solar efficiency of a 2 µm film (%) | 2.1 | 2.5 | 2.5 | 2.3 ± 0.3 | 0.2 |
| Solar limit of a perfect absorber with the same gap (%) | 3.4 | 3.9 | 3.9 | 3.7 ± 0.1 | 0.3 |
| Reflectance at 589 nm (%) | 14.0 | 14.1 | 14.2 | 14.1 ± 0.1 | 0.1 |

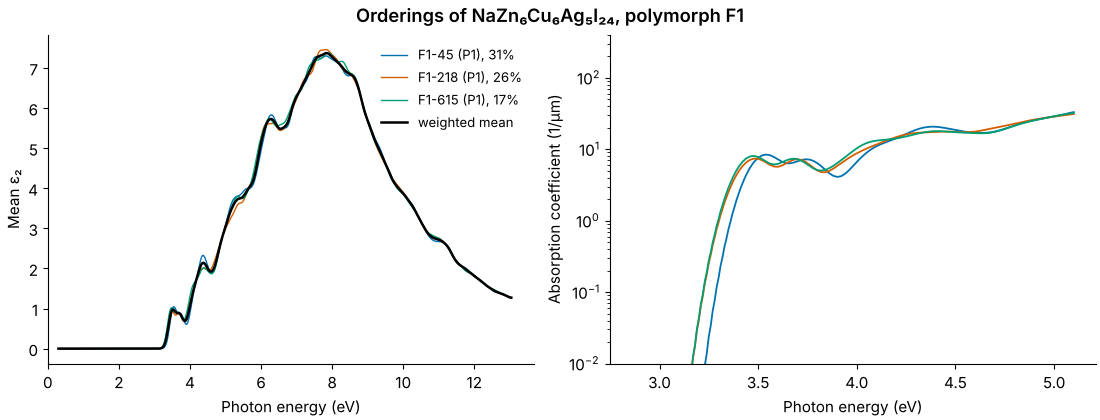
The mean ε₂ of each ordering, with the weight that it stands for at 300 K, and their weighted mean, smoothed by 0.05 eV (left), and each one's absorption near its edge (right). Any shift is each ordering's own.

### Limits

The shift rests on HSE06. Another hybrid can give another gap, which the error bars don't cover.

Local fields differ between the axes, so they can change the birefringence by far more than its error bar here. A self-consistent response to a field includes them, and this spectrum doesn't.

Gaussians at a few k-points give the absorption just above the edge as separate bumps, and what they spill under the least direct gap is cut from ε₂ but kept in ε₁. So the onset and any thin film's efficiency are rough.



Further known sources of error: the limited number of empty bands.

## Carrier masses

The bands are VASP's, in r²SCAN, with a Hubbard U where the polymorph has one.

### Carrier masses of NaZn6Cu6Ag5I24 (F1)

The values are means over the orderings F1-1 (15%), F1-45 (31%) and F1-218 (26%), by the shares that they stand for at 300 K. The other 27% of the polymorph is left out, and may differ. Each is treated as a perfect crystal, so the scattering by disorder among them is left out.

### Ordering F1-1

#### The bands

The cell, in Å, is the one relaxed in r²SCAN+rVV10, with 42 atoms. Tensors below are in its Cartesian frame, directions in square brackets are the nearest short multiples of its vectors, within 8°, and k-points are fractions of its reciprocal vectors.

```
   10.2923     0.0070    -0.0067
    4.9255    10.1411    -0.0023
    0.4635     2.3273    13.2749
```

The density was found in r²SCAN without spin–orbit coupling, in VASP, with plane waves to 500 eV on a 3×3×2 mesh. rVV10, which serves the forces, is left out.

VASP printed these iterations, with the energy, its change and the residuals:

```
       N       E                     dE             d eps       ncg     rms          rms(c)
DAV:   1    -0.828716366164E+03   -0.82872E+03   -0.12261E+01  8250   0.163E+01    0.751E+00
DAV:   2    -0.828415624324E+03    0.30074E+00   -0.29691E+00  7080   0.176E+01    0.524E+00
DAV:   3    -0.828438208066E+03   -0.22584E-01   -0.69447E-01  8655   0.533E+00    0.293E+00
DAV:   4    -0.828441242853E+03   -0.30348E-02   -0.85423E-02  8550   0.245E+00    0.850E-01
DAV:   5    -0.828438411106E+03    0.28317E-02   -0.47714E-02  7260   0.194E+00    0.296E-01
DAV:   6    -0.828439161282E+03   -0.75018E-03   -0.95407E-03  8910   0.435E-01    0.252E-01
DAV:   7    -0.828439007851E+03    0.15343E-03   -0.89757E-04  6495   0.202E-01    0.173E-01
DAV:   8    -0.828438920094E+03    0.87758E-04   -0.28324E-04  4050   0.154E-01    0.975E-02
DAV:   9    -0.828438887963E+03    0.32131E-04   -0.37241E-04  4935   0.165E-01    0.532E-02
DAV:  10    -0.828438899325E+03   -0.11362E-04   -0.19935E-04  3855   0.807E-02    0.399E-02
DAV:  11    -0.828438905280E+03   -0.59553E-05   -0.79200E-05  3390   0.643E-02
   1 F= -.82843891E+03 E0= -.82843891E+03  d E =-.136533E-24
```

Transport needs the bands' slopes within a few kT of each edge, which a uniform mesh smooths over where a valley is narrow. So the levels were found on a 6×4×4 mesh, and its spacing was then halved, up to three times, wherever a band bends sharply near an edge. That gave 84 distinct k-points, 52 of them on the uniform mesh. 30 valence and 7 conduction bands come within 1.2 eV of the edges, and BoltzTraP2 fitted each by a Fourier series that reaches 102 Å in real space. The density, the levels and the fit took 2924 s on 60 CPUs (Intel Xeon).

These are the levels in eV that VASP returned at those k-points, beginning with the nearest to either edge. V1 is the highest valence level and C1 the lowest conduction level.

| k | V3 | V2 | V1 | C1 | C2 | C3 |
| --- | --- | --- | --- | --- | --- | --- |
| (0, 0, 0) | 2.6804 | 2.7279 | 2.7552 | 5.0268 | 5.6152 | 5.7888 |
| (0.083, 0.125, 0) | 2.6314 | 2.7146 | 2.7473 | 5.1084 | 5.6313 | 5.7904 |
| (0.083, 0, −0.125) | 2.6468 | 2.6892 | 2.7458 | 5.1238 | 5.6402 | 5.7758 |
| (0, 0.125, 0.125) | 2.6395 | 2.6862 | 2.7453 | 5.1448 | 5.7010 | 5.7348 |
| (0, 0, 0.125) | 2.6682 | 2.7053 | 2.7451 | 5.0790 | 5.6341 | 5.7961 |
| (0, 0.125, 0) | 2.6401 | 2.7076 | 2.7411 | 5.1163 | 5.6630 | 5.7424 |
| (0.083, 0.125, 0.125) | 2.6388 | 2.6972 | 2.7386 | 5.1366 | 5.6864 | 5.7767 |
| (0.083, 0.125, −0.125) | 2.5896 | 2.7053 | 2.7384 | 5.1726 | 5.6124 | 5.8202 |
| (0.083, 0, 0) | 2.6726 | 2.7139 | 2.7364 | 5.0730 | 5.6385 | 5.7766 |
| (0.083, 0, −0.25) | 2.5808 | 2.6568 | 2.7322 | 5.2605 | 5.6760 | 5.7917 |
| (0, 0.125, 0.25) | 2.5925 | 2.6543 | 2.7318 | 5.2613 | 5.7405 | 5.7664 |
| (0.083, −0.125, −0.125) | 2.6060 | 2.6620 | 2.7313 | 5.2325 | 5.6981 | 5.7576 |
| (0, 0, 0.25) | 2.6122 | 2.6628 | 2.7248 | 5.2203 | 5.6855 | 5.8057 |
| (0.167, 0.25, 0) | 2.5190 | 2.6753 | 2.7244 | 5.3184 | 5.6739 | 5.8075 |
| (0.167, 0, −0.125) | 2.5955 | 2.6598 | 2.7242 | 5.2459 | 5.6881 | 5.7649 |
| (0.083, 0.125, 0.25) | 2.5998 | 2.6626 | 2.7222 | 5.2512 | 5.7567 | 5.7697 |
| (0.167, 0.125, 0) | 2.5981 | 2.7056 | 2.7218 | 5.1838 | 5.6434 | 5.8361 |
| (0.083, −0.125, 0) | 2.6184 | 2.6785 | 2.7196 | 5.2046 | 5.6992 | 5.7421 |
| (0.167, 0, −0.25) | 2.5364 | 2.6352 | 2.7193 | 5.3688 | 5.7052 | 5.7763 |
| (0.083, 0, 0.125) | 2.6691 | 2.6918 | 2.7191 | 5.1212 | 5.6718 | 5.8051 |
| (0, 0.125, −0.125) | 2.6066 | 2.7053 | 2.7144 | 5.1815 | 5.6596 | 5.7776 |
| (0, 0.25, 0) | 2.5301 | 2.6631 | 2.7133 | 5.3434 | 5.6799 | 5.7819 |
| (0.083, 0.125, −0.25) | 2.5705 | 2.6761 | 2.7130 | 5.3098 | 5.6332 | 5.8489 |
| (0.167, 0, 0) | 2.6346 | 2.6676 | 2.7127 | 5.1987 | 5.7010 | 5.7715 |
| (0, 0.25, 0.25) | 2.4989 | 2.6433 | 2.7103 | 5.4291 | 5.6829 | 5.8512 |
| (0.167, 0.125, 0.125) | 2.6103 | 2.6883 | 2.7102 | 5.2090 | 5.7105 | 5.8220 |
| (0, 0.125, 0.375) | 2.5618 | 2.6217 | 2.7076 | 5.4375 | 5.7259 | 5.8360 |
| (0.167, −0.125, −0.125) | 2.5409 | 2.6346 | 2.7065 | 5.3788 | 5.6837 | 5.7932 |
| (0.083, 0, −0.375) | 2.5832 | 2.6171 | 2.7053 | 5.4498 | 5.7337 | 5.7703 |
| (0.083, 0, 0.25) | 2.6133 | 2.6534 | 2.7042 | 5.2541 | 5.7308 | 5.8243 |
| (0.167, 0.25, 0.25) | 2.5142 | 2.6507 | 2.7036 | 5.4038 | 5.7382 | 5.8497 |
| (0.167, 0, 0.125) | 2.6232 | 2.6571 | 2.7009 | 5.2371 | 5.7400 | 5.8022 |
| (0.083, 0.125, 0.375) | 2.5812 | 2.6294 | 2.6975 | 5.4246 | 5.7173 | 5.8444 |
| (0, 0, 0.375) | 2.6031 | 2.6238 | 2.6961 | 5.4153 | 5.7523 | 5.7697 |
| (0.167, −0.125, 0) | 2.5615 | 2.6456 | 2.6941 | 5.3512 | 5.6906 | 5.8040 |
| (0.167, 0.25, −0.25) | 2.5766 | 2.6549 | 2.6930 | 5.4563 | 5.6368 | 5.8639 |
| (0.25, 0, −0.125) | 2.5240 | 2.6248 | 2.6923 | 5.4183 | 5.7575 | 5.7686 |
| (0, 0.125, −0.25) | 2.5848 | 2.6702 | 2.6899 | 5.3196 | 5.6888 | 5.8325 |
| (0.25, 0.125, 0) | 2.5428 | 2.6735 | 2.6877 | 5.3242 | 5.6932 | 5.8600 |
| (0.167, 0, 0.25) | 2.5842 | 2.6399 | 2.6848 | 5.3492 | 5.7931 | 5.8441 |
| (0.25, 0, 0) | 2.5546 | 2.6344 | 2.6835 | 5.3738 | 5.7696 | 5.7963 |
| (0.25, 0.125, 0.125) | 2.5548 | 2.6566 | 2.6834 | 5.3420 | 5.7627 | 5.8677 |
| (0.167, −0.25, −0.25) | 2.5106 | 2.5954 | 2.6733 | 5.6285 | 5.6625 | 5.7380 |
| (0, 0, 0.5) | 2.5879 | 2.6363 | 2.6701 | 5.5992 | 5.6430 | 5.7987 |
| (0.333, 0.25, −0.25) | 2.5396 | 2.6216 | 2.6669 | 5.5572 | 5.6751 | 5.8857 |
| (0.167, 0, 0.5) | 2.5762 | 2.6139 | 2.6640 | 5.6608 | 5.7139 | 5.8232 |
| (0, 0.25, 0.5) | 2.5697 | 2.5825 | 2.6615 | 5.6701 | 5.7230 | 5.8427 |
| (0.167, −0.25, 0) | 2.5304 | 2.6182 | 2.6602 | 5.5714 | 5.6474 | 5.7456 |
| (0.167, 0.25, 0.5) | 2.5946 | 2.6002 | 2.6573 | 5.6020 | 5.6821 | 5.8448 |
| (0.333, 0, −0.25) | 2.5471 | 2.5642 | 2.6545 | 5.6930 | 5.7250 | 5.8222 |
| (0.333, 0.25, 0) | 2.4967 | 2.6426 | 2.6523 | 5.5296 | 5.7041 | 5.9168 |
| (0, 0.25, −0.25) | 2.5867 | 2.6329 | 2.6490 | 5.5116 | 5.7582 | 5.7782 |
| (0.167, 0.5, 0) | 2.5450 | 2.5701 | 2.6470 | 5.6929 | 5.7349 | 5.7902 |
| (0.333, 0, 0) | 2.4968 | 2.5987 | 2.6456 | 5.5615 | 5.7980 | 5.8232 |
| (0.333, 0, 0.25) | 2.5402 | 2.5899 | 2.6386 | 5.6087 | 5.8151 | 5.8963 |
| (0.333, 0.25, 0.25) | 2.5345 | 2.6148 | 2.6386 | 5.5849 | 5.7884 | 5.8806 |
| (0.333, 0.5, 0) | 2.5241 | 2.5388 | 2.6378 | 5.7616 | 5.7893 | 5.8463 |
| (0.167, 0.5, 0.25) | 2.5177 | 2.5648 | 2.6356 | 5.7325 | 5.8012 | 5.8129 |
| (0, 0.5, 0) | 2.5519 | 2.6087 | 2.6303 | 5.6300 | 5.6881 | 5.8059 |
| (0.333, 0.5, −0.25) | 2.5539 | 2.5608 | 2.6254 | 5.6497 | 5.7707 | 5.8355 |
| (0.333, 0.25, 0.5) | 2.5716 | 2.5944 | 2.6248 | 5.6180 | 5.7615 | 5.8495 |
| (0.333, 0.5, 0.25) | 2.5053 | 2.5408 | 2.6229 | 5.7777 | 5.8192 | 5.8375 |
| (0, 0.5, 0.25) | 2.5497 | 2.5620 | 2.6212 | 5.6511 | 5.7512 | 5.7848 |
| (0.167, −0.25, 0.5) | 2.5401 | 2.5625 | 2.6199 | 5.7009 | 5.8255 | 5.8531 |
| (0.333, 0, 0.5) | 2.5410 | 2.6026 | 2.6198 | 5.6964 | 5.8454 | 5.8761 |
| (0.5, 0, 0.5) | 2.5347 | 2.5491 | 2.6165 | 5.6590 | 5.8731 | 5.8869 |
| (0.333, −0.25, −0.25) | 2.5343 | 2.5477 | 2.6102 | 5.6795 | 5.7297 | 5.8757 |
| (0.167, −0.25, 0.25) | 2.5472 | 2.5826 | 2.6093 | 5.6713 | 5.7466 | 5.8288 |
| (0.167, 0.5, −0.25) | 2.5665 | 2.5937 | 2.6092 | 5.6729 | 5.7171 | 5.7424 |
| (0.167, 0.5, 0.5) | 2.5230 | 2.5609 | 2.6071 | 5.7125 | 5.7373 | 5.8255 |
| (0.333, 0.5, 0.5) | 2.5445 | 2.5556 | 2.5984 | 5.6673 | 5.8140 | 5.8539 |
| (0.5, 0, 0.25) | 2.5235 | 2.5540 | 2.5942 | 5.7030 | 5.8444 | 5.8866 |
| (0.333, −0.25, 0) | 2.5381 | 2.5522 | 2.5886 | 5.7106 | 5.7838 | 5.8260 |
| (0.5, 0.25, 0.25) | 2.5293 | 2.5420 | 2.5847 | 5.7262 | 5.8526 | 5.8837 |
| (0, 0.5, 0.5) | 2.5134 | 2.5655 | 2.5846 | 5.7126 | 5.7223 | 5.8678 |
| (0.5, 0.25, 0) | 2.5255 | 2.5408 | 2.5802 | 5.7563 | 5.7973 | 5.9220 |
| (0.5, 0.5, 0.25) | 2.5308 | 2.5527 | 2.5799 | 5.6844 | 5.8099 | 5.8373 |
| (0.5, 0.5, 0) | 2.5236 | 2.5536 | 2.5793 | 5.7529 | 5.7927 | 5.8954 |
| (0.5, 0.25, −0.25) | 2.5272 | 2.5442 | 2.5781 | 5.7129 | 5.8209 | 5.8541 |
| (0.333, −0.25, 0.5) | 2.5197 | 2.5613 | 2.5780 | 5.6860 | 5.8243 | 5.8675 |
| (0.5, 0.25, 0.5) | 2.5228 | 2.5644 | 2.5772 | 5.7421 | 5.7486 | 5.8941 |
| (0.333, −0.25, 0.25) | 2.5214 | 2.5324 | 2.5712 | 5.7649 | 5.7783 | 5.8924 |
| (0.5, 0, 0) | 2.5216 | 2.5467 | 2.5712 | 5.7853 | 5.8050 | 5.8636 |
| (0.5, 0.5, 0.5) | 2.5405 | 2.5561 | 2.5656 | 5.6515 | 5.7656 | 5.8512 |

BoltzTraP2 returned 2.7552 eV for the valence band's top and 5.0268 eV for the conduction band's bottom. Their difference is a gap of 2.272 eV, against 2.228 eV in the run that relaxed the cell, which had rVV10 and other settings. A semilocal gap is too narrow, and a hybrid functional widens it by mixing in exact exchange. In separate runs in our DFT code, the dielectric-dependent hybrid of r²SCAN made this state's gap 1.592 eV wider than r²SCAN did, so for transport the two sides were moved that much further apart. That matters only for carriers that heat excites across it, and leaves the masses as they are.

A series can swing between its points, so 24 further k-points beside the edges were calculated and kept out of the fit:

| k | V1 calculated | V1 fitted | C1 calculated | C1 fitted |
| --- | --- | --- | --- | --- |
| (−0.002, 0.007, −0.018) | 2.7545 | 2.7545 | 5.0285 | 5.0285 |
| (−0.007, −0.039, −0.013) | 2.7544 | 2.7543 | 5.0347 | 5.0346 |
| (−0.063, −0.024, 0.048) | 2.7505 | 2.7495 | 5.0585 | 5.0584 |
| (−0.03, −0.102, 0.088) | 2.7389 | 2.7381 | 5.1139 | 5.1147 |
| (−0.002, 0.007, 0.232) | 2.7299 | 2.7297 | 5.1947 | 5.1963 |
| (−0.007, −0.039, 0.237) | 2.7208 | 2.7203 | 5.2187 | 5.2187 |
| (−0.063, −0.024, 0.298) | 2.7202 | 2.7206 | 5.3154 | 5.3108 |
| (−0.03, −0.102, 0.338) | 2.6853 | 2.6876 | 5.4113 | 5.4216 |
| (−0.002, 0.257, −0.018) | 2.7082 | 2.7065 | 5.3661 | 5.3647 |
| (−0.007, 0.211, −0.013) | 2.7198 | 2.7198 | 5.2723 | 5.2740 |
| (−0.063, 0.226, 0.048) | 2.7095 | 2.7107 | 5.3595 | 5.3640 |
| (−0.03, 0.148, 0.088) | 2.7379 | 2.7386 | 5.1831 | 5.1832 |
| (0.164, 0.007, −0.018) | 2.7161 | 2.7158 | 5.1910 | 5.1909 |
| (0.159, −0.039, −0.013) | 2.7126 | 2.7124 | 5.2203 | 5.2187 |
| (0.103, −0.024, 0.048) | 2.7196 | 2.7207 | 5.1201 | 5.1207 |
| (0.136, −0.102, 0.088) | 2.6954 | 2.6941 | 5.2845 | 5.2872 |
| (0.164, 0.007, −0.268) | 2.7181 | 2.7178 | 5.3841 | 5.3847 |
| (0.159, −0.039, −0.263) | 2.7161 | 2.7162 | 5.3959 | 5.3998 |
| (0.103, −0.024, −0.202) | 2.7362 | 2.7364 | 5.2307 | 5.2306 |
| (0.136, −0.102, −0.162) | 2.7209 | 2.7211 | 5.3137 | 5.3150 |
| (0.164, 0.257, −0.018) | 2.7238 | 2.7237 | 5.3326 | 5.3315 |
| (0.159, 0.211, −0.013) | 2.7298 | 2.7290 | 5.2588 | 5.2571 |
| (0.103, 0.226, 0.048) | 2.7344 | 2.7367 | 5.2480 | 5.2491 |
| (0.136, 0.148, 0.088) | 2.7281 | 2.7274 | 5.1729 | 5.1736 |

Over all the bands, weighted by how near each level is to its edge, the root mean square miss is 2.8 meV. The series doesn't overshoot the calculated edges.

#### Valleys and band edges

A valley is a minimum of a band's distance from the gap. Minima with a barrier of under 15 meV between them count as one valley, which is placed at a point of symmetry if it holds one, and its depth is that of its lowest point. These lie within 0.3 eV of their edge. Copies are those that symmetry makes, less any that are joined in that way, and more copies or bands hold more carriers at the same energy.

| Carriers | k | Depth (eV) | Copies | Bands |
| --- | --- | --- | --- | --- |
| holes | (0, 0, 0) | 0.000 | 1 | 1 |
| holes | (0, 0, 0) | 0.027 | 1 | 1 |
| holes | (0, 0, 0) | 0.073 | 1 | 1 |
| holes | (0, 0, 0.5) | 0.187 | 1 | 1 |
| holes | (0.5, 0.5, 0.5) | 0.239 | 1 | 4 |
| electrons | (0, 0, 0) | 0.000 | 1 | 1 |

The highest valence band is 0.19 eV wide among the calculated points, and the lowest conduction band 0.76 eV.

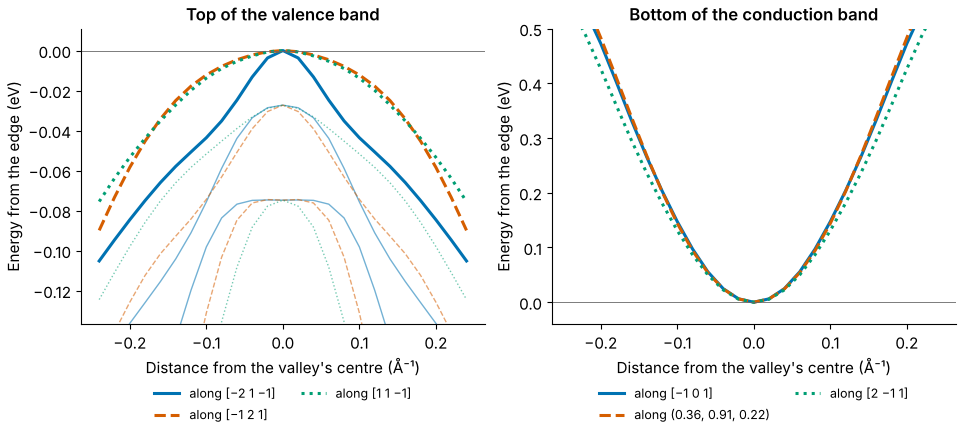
The interpolated bands of ordering F1-1 of NaZn6Cu6Ag5I24 (F1) near each edge, in r²SCAN, along the three principal axes of that side's conductivity. Thick lines are the band at the edge, and thin ones any of the next three that come into view. The two panels have their own scales.

The band at the holes' edge, in eV from that edge, through k = (0, 0, 0):

| Distance (Å⁻¹) | Along [−2 1 −1] | Along [−1 2 1] | Along [1 1 −1] |
| --- | --- | --- | --- |
| −0.24 | −0.1052 | −0.0899 | −0.0755 |
| −0.22 | −0.0947 | −0.0734 | −0.0639 |
| −0.20 | −0.0846 | −0.0584 | −0.0534 |
| −0.18 | −0.0750 | −0.0453 | −0.0439 |
| −0.16 | −0.0660 | −0.0342 | −0.0352 |
| −0.14 | −0.0579 | −0.0250 | −0.0272 |
| −0.12 | −0.0507 | −0.0178 | −0.0199 |
| −0.10 | −0.0436 | −0.0122 | −0.0138 |
| −0.08 | −0.0352 | −0.0079 | −0.0090 |
| −0.06 | −0.0248 | −0.0046 | −0.0054 |
| −0.04 | −0.0132 | −0.0022 | −0.0027 |
| −0.02 | −0.0037 | −0.0006 | −0.0007 |
| 0.00 | 0.0000 | 0.0000 | 0.0000 |
| 0.02 | −0.0037 | −0.0006 | −0.0007 |
| 0.04 | −0.0132 | −0.0022 | −0.0027 |
| 0.06 | −0.0248 | −0.0046 | −0.0054 |
| 0.08 | −0.0352 | −0.0079 | −0.0090 |
| 0.10 | −0.0436 | −0.0122 | −0.0138 |
| 0.12 | −0.0507 | −0.0178 | −0.0199 |
| 0.14 | −0.0579 | −0.0250 | −0.0272 |
| 0.16 | −0.0660 | −0.0342 | −0.0352 |
| 0.18 | −0.0750 | −0.0453 | −0.0439 |
| 0.20 | −0.0846 | −0.0584 | −0.0534 |
| 0.22 | −0.0947 | −0.0734 | −0.0639 |
| 0.24 | −0.1052 | −0.0899 | −0.0755 |

Its rise is its mean move away from the gap at ±0.04 Å⁻¹, and a parabola has m/mₑ = 3.81 eV Å² × k² over that rise. These masses are the fitted series' at this one point, and the next section's average over all the warm carriers. A rise that is smaller than the fit's miss of 2.8 meV gives only a rough one.

| Along | Rise (meV) | Mass (mₑ) |
| --- | --- | --- |
| [−2 1 −1] | 13.20 | 0.46 |
| [−1 2 1] | 2.20 | 2.8 |
| [1 1 −1] | 2.70 | 2.3 |

The band at the electrons' edge, in eV from that edge, through k = (0, 0, 0):

| Distance (Å⁻¹) | Along [−1 0 1] | Along (0.36, 0.91, 0.22) | Along [2 −1 1] |
| --- | --- | --- | --- |
| −0.24 | 0.5807 | 0.6098 | 0.5423 |
| −0.22 | 0.5335 | 0.5503 | 0.4886 |
| −0.20 | 0.4728 | 0.4833 | 0.4265 |
| −0.18 | 0.4037 | 0.4116 | 0.3607 |
| −0.16 | 0.3330 | 0.3388 | 0.2962 |
| −0.14 | 0.2657 | 0.2681 | 0.2363 |
| −0.12 | 0.2039 | 0.2025 | 0.1812 |
| −0.10 | 0.1474 | 0.1441 | 0.1310 |
| −0.08 | 0.0972 | 0.0942 | 0.0867 |
| −0.06 | 0.0555 | 0.0539 | 0.0499 |
| −0.04 | 0.0248 | 0.0243 | 0.0225 |
| −0.02 | 0.0062 | 0.0061 | 0.0056 |
| 0.00 | 0.0000 | 0.0000 | 0.0000 |
| 0.02 | 0.0062 | 0.0061 | 0.0056 |
| 0.04 | 0.0248 | 0.0243 | 0.0225 |
| 0.06 | 0.0555 | 0.0539 | 0.0499 |
| 0.08 | 0.0972 | 0.0942 | 0.0867 |
| 0.10 | 0.1474 | 0.1441 | 0.1310 |
| 0.12 | 0.2039 | 0.2025 | 0.1812 |
| 0.14 | 0.2657 | 0.2681 | 0.2363 |
| 0.16 | 0.3330 | 0.3388 | 0.2962 |
| 0.18 | 0.4037 | 0.4116 | 0.3607 |
| 0.20 | 0.4728 | 0.4833 | 0.4265 |
| 0.22 | 0.5335 | 0.5503 | 0.4886 |
| 0.24 | 0.5807 | 0.6098 | 0.5423 |

Its rises and masses are found in the same way.

| Along | Rise (meV) | Mass (mₑ) |
| --- | --- | --- |
| [−1 0 1] | 24.80 | 0.25 |
| (0.36, 0.91, 0.22) | 24.30 | 0.25 |
| [2 −1 1] | 22.50 | 0.27 |

#### Effective masses

The mass that counts for conduction averages over every valley and band that the carriers occupy. With one time τ between collisions, σ = ne²τ/m, so the calculated σ/τ and n give the tensor 1/m without any knowledge of τ.

For holes at 300 K, BoltzTraP2 returned these densities and conductivities, with σ/τ in 10¹⁶ S/(m s):

| Fermi level into the band (eV) | Holes per cm³ | xx | xy | xz | yy | yz | zz |
| --- | --- | --- | --- | --- | --- | --- | --- |
| −0.230 | 1.25×10¹⁶ | 0.0202 | −0.0034 | 0.0047 | 0.0155 | −0.0014 | 0.0162 |
| −0.210 | 2.71×10¹⁶ | 0.0439 | −0.0073 | 0.0101 | 0.0336 | −0.0030 | 0.0350 |
| −0.190 | 5.88×10¹⁶ | 0.0951 | −0.0158 | 0.0219 | 0.0729 | −0.0066 | 0.0759 |
| −0.170 | 1.27×10¹⁷ | 0.2060 | −0.0342 | 0.0475 | 0.1580 | −0.0142 | 0.1645 |
| −0.150 | 2.76×10¹⁷ | 0.4464 | −0.0741 | 0.1028 | 0.3424 | −0.0307 | 0.3564 |
| −0.130 | 5.98×10¹⁷ | 0.9664 | −0.1603 | 0.2223 | 0.7414 | −0.0664 | 0.7716 |
| −0.110 | 1.29×10¹⁸ | 2.0891 | −0.3459 | 0.4797 | 1.6036 | −0.1428 | 1.6680 |
| −0.090 | 2.79×10¹⁸ | 4.5022 | −0.7426 | 1.0297 | 3.4598 | −0.3048 | 3.5941 |
| −0.070 | 5.99×10¹⁸ | 9.6397 | −1.5769 | 2.1865 | 7.4252 | −0.6390 | 7.6932 |
| −0.050 | 1.27×10¹⁹ | 20.3668 | −3.2748 | 4.5400 | 15.7631 | −1.2905 | 16.2421 |
| −0.030 | 2.65×10¹⁹ | 41.9472 | −6.5132 | 9.0271 | 32.7631 | −2.4183 | 33.3860 |
| −0.010 | 5.34×10¹⁹ | 82.6864 | −12.0049 | 16.6369 | 65.5903 | −3.9294 | 65.4543 |

Between those rows, the 1.0×10¹⁷ holes per cm³ of a net doping of 10¹⁷ have this σ/τ, in the same unit:

```
    0.1618    -0.0269     0.0373
   -0.0269     0.1241    -0.0111
    0.0373    -0.0111     0.1292
```

Dividing by ne²/mₑ = 0.2818, also in that unit, gives 1/m in 1/mₑ:

```
    0.574    -0.095     0.132
   -0.095     0.440    -0.040
    0.132    -0.040     0.458
```

Its principal masses are 1.4 along [2 −1 1], 2.4 along [−1 2 1] and 2.8 along [−1 −1 1]. The conductivity mass of grains side by side is their harmonic mean, 2.04 mₑ. The Fermi level lies 0.176 eV from the edge, inside the gap, where one parabolic band of free electrons would hold 2.74×10¹⁶ per cm³. The density-of-states mass is therefore (1.00×10¹⁷/2.74×10¹⁶)^(2/3) = 2.37 mₑ.

With four different tenths of the k-points left out of the fit, though never the two at the edges, the conductivity mass is 2.036, 2.046, 2.024 and 2.073. Its largest change, 0.036 mₑ, is taken as the error from the sampling.

For electrons at 300 K, BoltzTraP2 returned these densities and conductivities, with σ/τ in 10¹⁶ S/(m s):

| Fermi level into the band (eV) | Electrons per cm³ | xx | xy | xz | yy | yz | zz |
| --- | --- | --- | --- | --- | --- | --- | --- |
| −0.150 | 1.01×10¹⁶ | 0.1046 | 0.0025 | −0.0052 | 0.1060 | 0.0022 | 0.1065 |
| −0.130 | 2.18×10¹⁶ | 0.2265 | 0.0053 | −0.0113 | 0.2294 | 0.0048 | 0.2307 |
| −0.110 | 4.71×10¹⁶ | 0.4897 | 0.0115 | −0.0243 | 0.4959 | 0.0104 | 0.4987 |
| −0.090 | 1.02×10¹⁷ | 1.0553 | 0.0248 | −0.0524 | 1.0687 | 0.0225 | 1.0747 |
| −0.070 | 2.18×10¹⁷ | 2.2591 | 0.0530 | −0.1124 | 2.2880 | 0.0484 | 2.3009 |
| −0.050 | 4.60×10¹⁷ | 4.7708 | 0.1118 | −0.2377 | 4.8330 | 0.1031 | 4.8610 |
| −0.030 | 9.48×10¹⁷ | 9.8144 | 0.2289 | −0.4905 | 9.9468 | 0.2158 | 10.0071 |
| −0.010 | 1.87×10¹⁸ | 19.2890 | 0.4459 | −0.9692 | 19.5660 | 0.4378 | 19.6925 |
| +0.010 | 3.46×10¹⁸ | 35.4203 | 0.8062 | −1.7945 | 35.9820 | 0.8465 | 36.2281 |
| +0.030 | 5.91×10¹⁸ | 59.8492 | 1.3322 | −3.0644 | 60.9351 | 1.5364 | 61.3432 |
| +0.050 | 9.30×10¹⁸ | 92.9538 | 2.0168 | −4.8115 | 94.9261 | 2.6004 | 95.4330 |
| +0.070 | 1.37×10¹⁹ | 134.0780 | 2.8403 | −6.9952 | 137.4350 | 4.1182 | 137.7410 |
| +0.090 | 1.89×10¹⁹ | 182.1940 | 3.7863 | −9.5198 | 187.5760 | 6.1496 | 187.0670 |
| +0.110 | 2.50×10¹⁹ | 236.3580 | 4.8396 | −12.2519 | 244.5320 | 8.7164 | 242.2940 |
| +0.130 | 3.20×10¹⁹ | 295.8440 | 5.9927 | −15.0341 | 307.6450 | 11.7967 | 302.6040 |
| +0.150 | 3.98×10¹⁹ | 360.1290 | 7.2362 | −17.7071 | 376.3800 | 15.3542 | 367.5580 |

Between those rows, the 1.0×10¹⁷ electrons per cm³ of a net doping of 10¹⁷ have this σ/τ, in the same unit:

```
    1.0386     0.0244    -0.0516
    0.0244     1.0518     0.0221
   -0.0516     0.0221     1.0577
```

Dividing by ne²/mₑ = 0.2818, also in that unit, gives 1/m in 1/mₑ:

```
    3.686     0.087    -0.183
    0.087     3.733     0.079
   -0.183     0.079     3.753
```

Its principal masses are 0.26 along [−1 0 1], 0.26 along (0.35, 0.91, 0.24) and 0.29 along [2 −1 1]. The conductivity mass of grains side by side is their harmonic mean, 0.269 mₑ. The Fermi level lies 0.090 eV from the edge, inside the gap, where one parabolic band of free electrons would hold 7.52×10¹⁷ per cm³. The density-of-states mass is therefore (1.00×10¹⁷/7.52×10¹⁷)^(2/3) = 0.261 mₑ.

With four different tenths of the k-points left out of the fit, though never the two at the edges, the conductivity mass is 0.2689, 0.2697, 0.2696 and 0.2704. Its largest change, 0.0018 mₑ, is taken as the error from the sampling. BoltzTraP2's four fits and sums, for both carriers, took 15 s on 4 CPUs (Intel Xeon @ 2.80GHz).

Hotter carriers reach further from the edge, where a band is no longer a parabola and other valleys begin:

| Carriers | T (K) | Lightest | Middle | Heaviest | Conductivity mass | Density-of-states mass |
| --- | --- | --- | --- | --- | --- | --- |
| holes | 300 | 1.43 | 2.44 | 2.75 | 2.04 | 2.37 |
| holes | 600 | 2.83 | 3.75 | 4.60 | 3.58 | 3.11 |
| holes | 900 | 5.06 | 6.39 | 8.03 | 6.27 | 3.75 |
| electrons | 300 | 0.256 | 0.264 | 0.287 | 0.269 | 0.261 |
| electrons | 600 | 0.276 | 0.284 | 0.313 | 0.290 | 0.271 |
| electrons | 900 | 0.306 | 0.319 | 0.348 | 0.324 | 0.286 |

#### The undoped crystal

A band holds carriers as N = 2(m kT/2πħ²)^(3/2) levels at its edge would, with m the density-of-states mass above. Heat then excites nᵢ = √(N_c N_v) exp(−E_g/2kT) of each kind. The gap is 2.272 + 1.592 = 3.864 eV, with the correction from the dielectric-dependent hybrid of r²SCAN, and is kept at its value for atoms at rest. Hybrids differ in how much exact exchange they mix in, and so in the gap. In the calculation of this polymorph's optics, HSE06 widens it by 3.082 − 2.174 = 0.908 eV. That would multiply nᵢ at 300 K by exp((1.592 − 0.908) eV/2kT), which is about 5.6×10⁵, and shows how uncertain nᵢ is.

| T (K) | N_c (per cm³) | N_v (per cm³) | E_g/2kT | nᵢ (per cm³) | Fermi level above the valence top (eV) |
| --- | --- | --- | --- | --- | --- |
| 300 | 3.34×10¹⁸ | 9.14×10¹⁹ | 74.73 | 6.16×10⁻¹⁴ | 1.975 |
| 600 | 9.99×10¹⁸ | 3.89×10²⁰ | 37.36 | 3700 | 2.026 |
| 900 | 2.00×10¹⁹ | 9.45×10²⁰ | 24.91 | 2.09×10⁹ | 2.081 |

#### The Hall effect

With one kind of carrier alone, a Hall measurement gives n/r in place of the carriers' density n. With one time between collisions, the factor r is 1 for a single parabolic band, and departs from it where bands are warped or where light and heavy carriers conduct together. The sums were taken on a mesh of 55×49×45. For each carrier, S is the sum of v²(−∂f/∂E) along an axis, in 1/mₑ, and A is that of the slopes times the band's curvature in the plane of two axes, in 1/mₑ². For a field along axis 3, r₃ = A₁₂/(S₁S₂), and likewise for the others. None is given where the carriers would have to move along an axis with a mass over 3, since they would hop. A time that changes with energy would raise r. The fit and these sums took 13 s on 16 CPUs (AMD EPYC).

For holes, axes 1, 2 and 3 lie along [−2 1 −1], [−1 2 1] and [1 1 −1].

| T (K) | Per cm³ | S₁ | S₂ | S₃ | A₂₃ | A₁₃ | A₁₂ | r₁ | r₂ | r₃ |
| --- | --- | --- | --- | --- | --- | --- | --- | --- | --- | --- |
| 300 | 10¹⁷ | 0.7002 | 0.4091 | 0.3633 | 0.1834 | 0.2642 | 0.2858 | 1.23 | 1.04 | 1.00 |
| 300 | 10¹⁹ | 0.6894 | 0.4098 | 0.3629 | 0.1843 | 0.2607 | 0.2839 | 1.24 | 1.04 | 1.00 |
| 300 | 10²⁰ | 0.6114 | 0.4107 | 0.3580 | 0.1906 | 0.2353 | 0.2669 | 1.30 | 1.08 | 1.06 |
| 600 | 10¹⁷ | 0.3447 | 0.2562 | 0.2370 | 0.1266 | 0.1294 | 0.1380 | 2.10 | 1.60 | 1.56 |
| 600 | 10¹⁹ | 0.3425 | 0.2552 | 0.2363 | 0.1262 | 0.1286 | 0.1372 | 2.11 | 1.61 | 1.57 |
| 600 | 10²⁰ | 0.3245 | 0.2469 | 0.2295 | 0.1230 | 0.1217 | 0.1294 | 2.19 | 1.66 | 1.62 |
| 900 | 10¹⁷ | 0.1883 | 0.1474 | 0.1430 | 0.07174 | 0.06630 | 0.06827 | 3.43 | 2.51 | 2.46 |
| 900 | 10¹⁹ | 0.1876 | 0.1470 | 0.1426 | 0.07152 | 0.06602 | 0.06796 | 3.44 | 2.52 | 2.47 |
| 900 | 10²⁰ | 0.1815 | 0.1431 | 0.1393 | 0.06963 | 0.06358 | 0.06522 | 3.53 | 2.56 | 2.51 |

For electrons, axes 1, 2 and 3 lie along [−1 0 1], (0.34, 0.91, 0.25) and [2 −1 1].

| T (K) | Per cm³ | S₁ | S₂ | S₃ | A₂₃ | A₁₃ | A₁₂ | r₁ | r₂ | r₃ |
| --- | --- | --- | --- | --- | --- | --- | --- | --- | --- | --- |
| 300 | 10¹⁷ | 3.907 | 3.787 | 3.479 | 13.20 | 13.62 | 14.82 | 1.00 | 1.00 | 1.00 |
| 300 | 10¹⁹ | 3.773 | 3.665 | 3.339 | 12.27 | 12.63 | 13.85 | 1.00 | 1.00 | 1.00 |
| 300 | 10²⁰ | 3.006 | 3.075 | 2.730 | 8.390 | 8.164 | 9.196 | 1.00 | 1.00 | 1.00 |
| 600 | 10¹⁷ | 3.597 | 3.535 | 3.198 | 11.41 | 11.62 | 12.82 | 1.01 | 1.01 | 1.01 |
| 600 | 10¹⁹ | 3.497 | 3.456 | 3.110 | 10.85 | 10.98 | 12.19 | 1.01 | 1.01 | 1.01 |
| 600 | 10²⁰ | 2.861 | 2.906 | 2.604 | 7.707 | 7.558 | 8.421 | 1.02 | 1.01 | 1.01 |
| 900 | 10¹⁷ | 3.208 | 3.193 | 2.875 | 9.591 | 9.651 | 10.70 | 1.04 | 1.05 | 1.05 |
| 900 | 10¹⁹ | 3.124 | 3.121 | 2.805 | 9.188 | 9.209 | 10.23 | 1.05 | 1.05 | 1.05 |
| 900 | 10²⁰ | 2.497 | 2.537 | 2.290 | 6.468 | 6.365 | 7.043 | 1.11 | 1.11 | 1.11 |

### Ordering F1-45

#### The bands

The cell, in Å, is the one relaxed in r²SCAN+rVV10, with 42 atoms. Tensors below are in its Cartesian frame, directions in square brackets are the nearest short multiples of its vectors, within 8°, and k-points are fractions of its reciprocal vectors.

```
   10.3232     0.0384    -0.0215
    4.9254    10.1103     0.0264
    0.5443     2.2167    13.2850
```

The density was found in r²SCAN without spin–orbit coupling, in VASP, with plane waves to 500 eV on a 3×3×2 mesh. rVV10, which serves the forces, is left out.

VASP printed these iterations, with the energy, its change and the residuals:

```
       N       E                     dE             d eps       ncg     rms          rms(c)
DAV:   1    -0.828628538117E+03   -0.82863E+03   -0.12196E+01  8070   0.162E+01    0.759E+00
DAV:   2    -0.828331167763E+03    0.29737E+00   -0.30010E+00  7065   0.176E+01    0.527E+00
DAV:   3    -0.828356493620E+03   -0.25326E-01   -0.70274E-01  8790   0.527E+00    0.293E+00
DAV:   4    -0.828359532024E+03   -0.30384E-02   -0.97109E-02  8475   0.264E+00    0.942E-01
DAV:   5    -0.828355683186E+03    0.38488E-02   -0.58908E-02  7035   0.208E+00    0.304E-01
DAV:   6    -0.828356570530E+03   -0.88734E-03   -0.10445E-02  8970   0.415E-01    0.260E-01
DAV:   7    -0.828356377566E+03    0.19296E-03   -0.81945E-04  5955   0.174E-01    0.173E-01
DAV:   8    -0.828356289043E+03    0.88524E-04   -0.41468E-04  4590   0.128E-01    0.980E-02
DAV:   9    -0.828356267331E+03    0.21712E-04   -0.30299E-04  4650   0.146E-01    0.576E-02
DAV:  10    -0.828356290444E+03   -0.23113E-04   -0.25323E-04  4020   0.654E-02    0.431E-02
DAV:  11    -0.828356293957E+03   -0.35127E-05   -0.67293E-05  3435   0.615E-02
   1 F= -.82835629E+03 E0= -.82835629E+03  d E =-.332008E-13
```

Transport needs the bands' slopes within a few kT of each edge, which a uniform mesh smooths over where a valley is narrow. So the levels were found on a 6×4×4 mesh, and its spacing was then halved, up to three times, wherever a band bends sharply near an edge. That gave 84 distinct k-points, 52 of them on the uniform mesh. 32 valence and 7 conduction bands come within 1.2 eV of the edges, and BoltzTraP2 fitted each by a Fourier series that reaches 103 Å in real space. The density, the levels and the fit took 5316 s on 60 CPUs (Intel Xeon).

These are the levels in eV that VASP returned at those k-points, beginning with the nearest to either edge. V1 is the highest valence level and C1 the lowest conduction level.

| k | V3 | V2 | V1 | C1 | C2 | C3 |
| --- | --- | --- | --- | --- | --- | --- |
| (0, 0, 0) | 2.7157 | 2.7685 | 2.7954 | 5.0426 | 5.6115 | 5.7974 |
| (0.083, 0.125, 0) | 2.6850 | 2.7421 | 2.7877 | 5.1267 | 5.6247 | 5.8044 |
| (0.083, 0, −0.125) | 2.6640 | 2.7517 | 2.7861 | 5.1377 | 5.6362 | 5.7767 |
| (0, 0, 0.125) | 2.6921 | 2.7607 | 2.7849 | 5.0937 | 5.6303 | 5.7943 |
| (0, 0.125, 0) | 2.7014 | 2.7226 | 2.7846 | 5.1346 | 5.6586 | 5.7762 |
| (0, 0.125, 0.125) | 2.6842 | 2.7226 | 2.7844 | 5.1612 | 5.6963 | 5.7504 |
| (0.083, 0.125, −0.125) | 2.6324 | 2.7462 | 2.7812 | 5.1913 | 5.6044 | 5.8142 |
| (0.083, 0.125, 0.125) | 2.7009 | 2.7171 | 2.7798 | 5.1530 | 5.6795 | 5.7841 |
| (0.083, 0, 0) | 2.7041 | 2.7602 | 2.7777 | 5.0880 | 5.6339 | 5.7958 |
| (0.083, 0, −0.25) | 2.5963 | 2.7283 | 2.7731 | 5.2721 | 5.6715 | 5.7684 |
| (0.083, −0.125, −0.125) | 2.6410 | 2.7098 | 2.7718 | 5.2472 | 5.7126 | 5.7573 |
| (0, 0.125, 0.25) | 2.6221 | 2.7139 | 2.7710 | 5.2736 | 5.7323 | 5.7649 |
| (0, 0.125, −0.125) | 2.6552 | 2.7301 | 2.7680 | 5.1998 | 5.6534 | 5.8108 |
| (0.167, 0.125, 0) | 2.6478 | 2.7389 | 2.7680 | 5.2001 | 5.6329 | 5.8284 |
| (0.167, 0.25, 0) | 2.5972 | 2.6990 | 2.7675 | 5.3427 | 5.6596 | 5.8194 |
| (0.083, −0.125, 0) | 2.6731 | 2.7003 | 2.7667 | 5.2209 | 5.7186 | 5.7562 |
| (0, 0, 0.25) | 2.6271 | 2.7364 | 2.7643 | 5.2324 | 5.6800 | 5.7881 |
| (0.083, 0.125, 0.25) | 2.6414 | 2.7108 | 2.7642 | 5.2635 | 5.7441 | 5.7728 |
| (0.167, 0, −0.125) | 2.6154 | 2.7268 | 2.7639 | 5.2577 | 5.6813 | 5.7648 |
| (0, 0.25, 0) | 2.6030 | 2.6775 | 2.7599 | 5.3676 | 5.7120 | 5.7702 |
| (0.167, 0, −0.25) | 2.5635 | 2.7055 | 2.7598 | 5.3787 | 5.6996 | 5.7504 |
| (0.167, 0.125, 0.125) | 2.6799 | 2.7030 | 2.7591 | 5.2236 | 5.6992 | 5.8214 |
| (0.083, 0.125, −0.25) | 2.5933 | 2.7309 | 2.7582 | 5.3300 | 5.6193 | 5.8117 |
| (0.083, 0, 0.125) | 2.7002 | 2.7472 | 2.7567 | 5.1351 | 5.6663 | 5.8162 |
| (0.167, 0, 0) | 2.6623 | 2.7275 | 2.7524 | 5.2113 | 5.6929 | 5.7948 |
| (0.167, 0.25, 0.25) | 2.6022 | 2.6711 | 2.7522 | 5.4198 | 5.7400 | 5.8331 |
| (0, 0.125, 0.375) | 2.5994 | 2.6883 | 2.7495 | 5.4437 | 5.7198 | 5.8335 |
| (0.083, 0, −0.375) | 2.6068 | 2.6927 | 2.7493 | 5.4589 | 5.7197 | 5.7501 |
| (0, 0.25, 0.25) | 2.5744 | 2.6806 | 2.7492 | 5.4447 | 5.6859 | 5.8351 |
| (0.167, −0.125, −0.125) | 2.5815 | 2.6853 | 2.7483 | 5.3906 | 5.6965 | 5.7640 |
| (0.083, 0.125, 0.375) | 2.6089 | 2.6902 | 2.7432 | 5.4301 | 5.7221 | 5.8422 |
| (0.167, 0.25, −0.25) | 2.6002 | 2.7021 | 2.7431 | 5.5078 | 5.5886 | 5.8201 |
| (0, 0, 0.375) | 2.6212 | 2.7004 | 2.7416 | 5.4231 | 5.7310 | 5.7708 |
| (0.167, 0, 0.125) | 2.6794 | 2.6965 | 2.7412 | 5.2485 | 5.7313 | 5.8358 |
| (0.167, −0.125, 0) | 2.6099 | 2.6839 | 2.7407 | 5.3641 | 5.7182 | 5.7682 |
| (0.083, 0, 0.25) | 2.6441 | 2.7245 | 2.7402 | 5.2648 | 5.7225 | 5.8144 |
| (0, 0.125, −0.25) | 2.6095 | 2.7217 | 2.7378 | 5.3379 | 5.6765 | 5.8260 |
| (0.25, 0, −0.125) | 2.5590 | 2.6888 | 2.7339 | 5.4264 | 5.7403 | 5.7634 |
| (0.25, 0.125, 0) | 2.5965 | 2.7192 | 2.7339 | 5.3364 | 5.6760 | 5.8469 |
| (0.25, 0.125, 0.125) | 2.6301 | 2.6872 | 2.7307 | 5.3531 | 5.7439 | 5.8598 |
| (0, 0, 0.5) | 2.6440 | 2.6734 | 2.7282 | 5.5939 | 5.6487 | 5.8123 |
| (0.25, 0, 0) | 2.5992 | 2.6899 | 2.7259 | 5.3827 | 5.7639 | 5.8011 |
| (0.167, 0, 0.25) | 2.6455 | 2.6879 | 2.7230 | 5.3568 | 5.7822 | 5.8498 |
| (0.333, 0.25, −0.25) | 2.5598 | 2.6807 | 2.7218 | 5.5622 | 5.6532 | 5.8561 |
| (0.333, 0.25, 0) | 2.5423 | 2.6771 | 2.7201 | 5.5397 | 5.6804 | 5.8775 |
| (0.167, 0.25, 0.5) | 2.6236 | 2.6539 | 2.7168 | 5.6305 | 5.6875 | 5.7844 |
| (0.167, −0.25, −0.25) | 2.5457 | 2.6393 | 2.7163 | 5.6306 | 5.6726 | 5.7176 |
| (0, 0.25, −0.25) | 2.6041 | 2.6678 | 2.7152 | 5.5453 | 5.7328 | 5.7920 |
| (0.167, −0.25, 0) | 2.5554 | 2.6487 | 2.7146 | 5.5875 | 5.6531 | 5.7244 |
| (0.167, 0, 0.5) | 2.6124 | 2.6620 | 2.7126 | 5.6421 | 5.7321 | 5.8053 |
| (0, 0.5, 0) | 2.5647 | 2.6200 | 2.7106 | 5.6476 | 5.6643 | 5.8423 |
| (0, 0.25, 0.5) | 2.6123 | 2.6441 | 2.7073 | 5.6853 | 5.7256 | 5.8143 |
| (0.333, 0.25, 0.25) | 2.6027 | 2.6351 | 2.7057 | 5.5946 | 5.8014 | 5.8531 |
| (0.167, 0.5, 0) | 2.5555 | 2.6064 | 2.7041 | 5.6704 | 5.7429 | 5.8437 |
| (0.333, 0, −0.25) | 2.5589 | 2.6283 | 2.7002 | 5.6803 | 5.7110 | 5.8172 |
| (0.333, 0.5, 0) | 2.5542 | 2.6056 | 2.6977 | 5.7228 | 5.7664 | 5.8707 |
| (0.5, 0.5, 0) | 2.5496 | 2.6011 | 2.6947 | 5.7235 | 5.7441 | 5.9028 |
| (0.333, 0, 0) | 2.5556 | 2.6518 | 2.6943 | 5.5647 | 5.7800 | 5.8091 |
| (0.333, 0.25, 0.5) | 2.5988 | 2.6429 | 2.6943 | 5.6325 | 5.7536 | 5.8007 |
| (0.333, 0.5, 0.25) | 2.5562 | 2.5911 | 2.6936 | 5.7503 | 5.7965 | 5.8614 |
| (0.5, 0.5, 0.25) | 2.5572 | 2.6083 | 2.6904 | 5.6541 | 5.7995 | 5.8457 |
| (0.167, 0.5, −0.25) | 2.5612 | 2.6112 | 2.6903 | 5.6408 | 5.7500 | 5.7761 |
| (0.333, 0.5, −0.25) | 2.5801 | 2.6222 | 2.6898 | 5.6522 | 5.7374 | 5.8532 |
| (0, 0.5, 0.25) | 2.5575 | 2.6090 | 2.6863 | 5.6402 | 5.7510 | 5.8182 |
| (0.167, 0.5, 0.25) | 2.5522 | 2.6093 | 2.6858 | 5.7282 | 5.7889 | 5.8351 |
| (0.5, 0.5, 0.5) | 2.5745 | 2.6131 | 2.6840 | 5.6821 | 5.6909 | 5.8725 |
| (0.333, 0.5, 0.5) | 2.5727 | 2.6110 | 2.6812 | 5.6833 | 5.7956 | 5.8295 |
| (0.333, 0, 0.25) | 2.6077 | 2.6268 | 2.6757 | 5.6035 | 5.8248 | 5.8590 |
| (0.167, −0.25, 0.5) | 2.5859 | 2.5975 | 2.6691 | 5.6998 | 5.8071 | 5.8422 |
| (0.167, 0.5, 0.5) | 2.5844 | 2.5963 | 2.6689 | 5.7061 | 5.7502 | 5.8361 |
| (0.167, −0.25, 0.25) | 2.5862 | 2.6217 | 2.6689 | 5.6834 | 5.7628 | 5.7947 |
| (0.333, 0, 0.5) | 2.5724 | 2.6284 | 2.6682 | 5.6715 | 5.8547 | 5.8712 |
| (0.333, −0.25, −0.25) | 2.5591 | 2.5914 | 2.6654 | 5.6878 | 5.6998 | 5.8775 |
| (0, 0.5, 0.5) | 2.5675 | 2.5943 | 2.6582 | 5.6854 | 5.7365 | 5.8680 |
| (0.333, −0.25, 0) | 2.5603 | 2.5942 | 2.6555 | 5.6804 | 5.7694 | 5.8296 |
| (0.5, 0.25, 0.5) | 2.5676 | 2.5964 | 2.6522 | 5.7388 | 5.7542 | 5.8626 |
| (0.5, 0.25, −0.25) | 2.5462 | 2.6176 | 2.6519 | 5.6700 | 5.8118 | 5.8525 |
| (0.5, 0, 0) | 2.5420 | 2.5975 | 2.6502 | 5.7508 | 5.7878 | 5.8629 |
| (0.5, 0, 0.25) | 2.5473 | 2.5953 | 2.6481 | 5.6824 | 5.8258 | 5.8626 |
| (0.5, 0, 0.5) | 2.5592 | 2.6073 | 2.6429 | 5.6431 | 5.8611 | 5.8842 |
| (0.5, 0.25, 0) | 2.5494 | 2.6336 | 2.6403 | 5.7079 | 5.7944 | 5.8990 |
| (0.5, 0.25, 0.25) | 2.5721 | 2.6227 | 2.6399 | 5.7345 | 5.8116 | 5.8817 |
| (0.333, −0.25, 0.5) | 2.5608 | 2.5775 | 2.6374 | 5.6964 | 5.8094 | 5.8681 |
| (0.333, −0.25, 0.25) | 2.5685 | 2.5718 | 2.6315 | 5.7446 | 5.7743 | 5.8736 |

BoltzTraP2 returned 2.7954 eV for the valence band's top and 5.0426 eV for the conduction band's bottom. Their difference is a gap of 2.247 eV, against 2.203 eV in the run that relaxed the cell, which had rVV10 and other settings. A semilocal gap is too narrow, and a hybrid functional widens it by mixing in exact exchange. In separate runs in our DFT code, the dielectric-dependent hybrid of r²SCAN made this state's gap 1.613 eV wider than r²SCAN did, so for transport the two sides were moved that much further apart. That matters only for carriers that heat excites across it, and leaves the masses as they are.

A series can swing between its points, so 28 further k-points beside the edges were calculated and kept out of the fit:

| k | V1 calculated | V1 fitted | C1 calculated | C1 fitted |
| --- | --- | --- | --- | --- |
| (−0.002, 0.007, −0.018) | 2.7949 | 2.7948 | 5.0443 | 5.0442 |
| (−0.007, −0.039, −0.013) | 2.7947 | 2.7945 | 5.0508 | 5.0507 |
| (−0.063, −0.024, 0.048) | 2.7908 | 2.7903 | 5.0740 | 5.0737 |
| (−0.03, −0.102, 0.088) | 2.7834 | 2.7839 | 5.1316 | 5.1313 |
| (−0.002, 0.007, 0.232) | 2.7693 | 2.7693 | 5.2070 | 5.2085 |
| (−0.007, −0.039, 0.237) | 2.7601 | 2.7610 | 5.2322 | 5.2310 |
| (−0.063, −0.024, 0.298) | 2.7624 | 2.7624 | 5.3274 | 5.3239 |
| (−0.03, −0.102, 0.338) | 2.7318 | 2.7346 | 5.4294 | 5.4367 |
| (−0.002, 0.257, −0.018) | 2.7564 | 2.7558 | 5.3910 | 5.3900 |
| (−0.007, 0.211, −0.013) | 2.7666 | 2.7673 | 5.2943 | 5.2972 |
| (−0.063, 0.226, 0.048) | 2.7556 | 2.7558 | 5.3792 | 5.3845 |
| (−0.03, 0.148, 0.088) | 2.7788 | 2.7792 | 5.2004 | 5.2006 |
| (0.164, 0.007, −0.018) | 2.7550 | 2.7554 | 5.2037 | 5.2037 |
| (0.159, −0.039, −0.013) | 2.7546 | 2.7534 | 5.2329 | 5.2311 |
| (0.103, −0.024, 0.048) | 2.7634 | 2.7619 | 5.1344 | 5.1349 |
| (0.136, −0.102, 0.088) | 2.7433 | 2.7421 | 5.2979 | 5.3021 |
| (0.164, 0.007, 0.232) | 2.7277 | 2.7274 | 5.3293 | 5.3265 |
| (0.159, −0.039, 0.237) | 2.7217 | 2.7199 | 5.3690 | 5.3733 |
| (0.103, −0.024, 0.298) | 2.7223 | 2.7243 | 5.3626 | 5.3731 |
| (0.136, −0.102, 0.338) | 2.6938 | 2.6989 | 5.5253 | 5.5603 |
| (0.164, 0.007, −0.268) | 2.7590 | 2.7586 | 5.3941 | 5.3941 |
| (0.159, −0.039, −0.263) | 2.7559 | 2.7563 | 5.4047 | 5.4082 |
| (0.103, −0.024, −0.202) | 2.7761 | 2.7766 | 5.2425 | 5.2426 |
| (0.136, −0.102, −0.162) | 2.7609 | 2.7610 | 5.3256 | 5.3271 |
| (0.164, 0.257, −0.018) | 2.7665 | 2.7664 | 5.3581 | 5.3571 |
| (0.159, 0.211, −0.013) | 2.7729 | 2.7725 | 5.2806 | 5.2815 |
| (0.103, 0.226, 0.048) | 2.7746 | 2.7760 | 5.2708 | 5.2708 |
| (0.136, 0.148, 0.088) | 2.7734 | 2.7737 | 5.1902 | 5.1906 |

Over all the bands, weighted by how near each level is to its edge, the root mean square miss is 2.4 meV. The series doesn't overshoot the calculated edges.

#### Valleys and band edges

A valley is a minimum of a band's distance from the gap. Minima with a barrier of under 15 meV between them count as one valley, which is placed at a point of symmetry if it holds one, and its depth is that of its lowest point. These lie within 0.3 eV of their edge. Copies are those that symmetry makes, less any that are joined in that way, and more copies or bands hold more carriers at the same energy.

| Carriers | k | Depth (eV) | Copies | Bands |
| --- | --- | --- | --- | --- |
| holes | (0, 0, 0) | 0.000 | 1 | 1 |
| holes | (0, 0, 0) | 0.027 | 1 | 1 |
| holes | (0, 0, 0) | 0.078 | 1 | 1 |
| holes | (0, 0, 0.5) | 0.151 | 1 | 1 |
| holes | (0, 0, 0.5) | 0.182 | 1 | 1 |
| holes | (0, 0.028, −0.333) | 0.243 | 2 | 1 |
| holes | (0.5, 0.5, 0.5) | 0.248 | 1 | 1 |
| holes | (0.5, 0.5, 0.5) | 0.284 | 1 | 2 |
| electrons | (0, 0, 0) | 0.000 | 1 | 1 |

The highest valence band is 0.16 eV wide among the calculated points, and the lowest conduction band 0.71 eV.

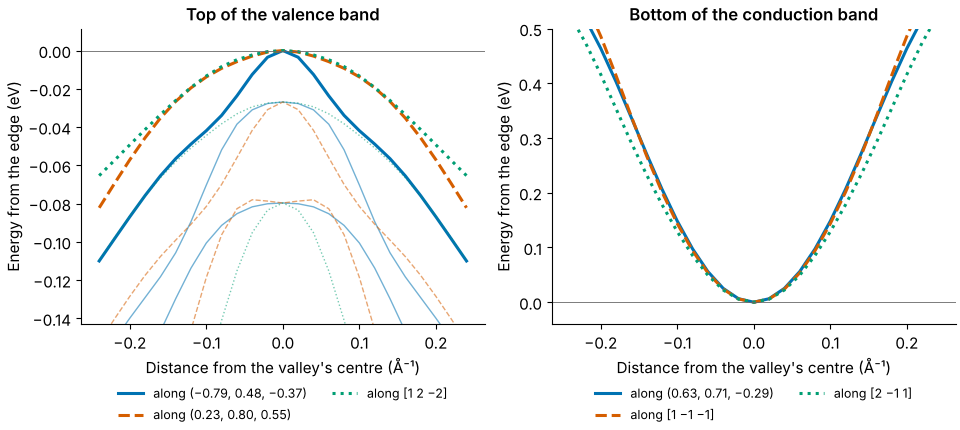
The interpolated bands of ordering F1-45 of NaZn6Cu6Ag5I24 (F1) near each edge, in r²SCAN, along the three principal axes of that side's conductivity. Thick lines are the band at the edge, and thin ones any of the next three that come into view. The two panels have their own scales.

The band at the holes' edge, in eV from that edge, through k = (0, 0, 0):

| Distance (Å⁻¹) | Along (−0.79, 0.48, −0.37) | Along (0.23, 0.80, 0.55) | Along [1 2 −2] |
| --- | --- | --- | --- |
| −0.24 | −0.1100 | −0.0822 | −0.0654 |
| −0.22 | −0.0984 | −0.0695 | −0.0574 |
| −0.20 | −0.0869 | −0.0571 | −0.0493 |
| −0.18 | −0.0758 | −0.0456 | −0.0413 |
| −0.16 | −0.0655 | −0.0353 | −0.0335 |
| −0.14 | −0.0565 | −0.0266 | −0.0261 |
| −0.12 | −0.0489 | −0.0195 | −0.0193 |
| −0.10 | −0.0419 | −0.0138 | −0.0133 |
| −0.08 | −0.0339 | −0.0093 | −0.0084 |
| −0.06 | −0.0237 | −0.0058 | −0.0048 |
| −0.04 | −0.0125 | −0.0029 | −0.0023 |
| −0.02 | −0.0035 | −0.0008 | −0.0006 |
| 0.00 | 0.0000 | 0.0000 | 0.0000 |
| 0.02 | −0.0035 | −0.0008 | −0.0006 |
| 0.04 | −0.0125 | −0.0029 | −0.0023 |
| 0.06 | −0.0237 | −0.0058 | −0.0048 |
| 0.08 | −0.0339 | −0.0093 | −0.0084 |
| 0.10 | −0.0419 | −0.0138 | −0.0133 |
| 0.12 | −0.0489 | −0.0195 | −0.0193 |
| 0.14 | −0.0565 | −0.0266 | −0.0261 |
| 0.16 | −0.0655 | −0.0353 | −0.0335 |
| 0.18 | −0.0758 | −0.0456 | −0.0413 |
| 0.20 | −0.0869 | −0.0571 | −0.0493 |
| 0.22 | −0.0984 | −0.0695 | −0.0574 |
| 0.24 | −0.1100 | −0.0822 | −0.0654 |

Its rise is its mean move away from the gap at ±0.04 Å⁻¹, and a parabola has m/mₑ = 3.81 eV Å² × k² over that rise. These masses are the fitted series' at this one point, and the next section's average over all the warm carriers. A rise that is smaller than the fit's miss of 2.4 meV gives only a rough one.

| Along | Rise (meV) | Mass (mₑ) |
| --- | --- | --- |
| (−0.79, 0.48, −0.37) | 12.50 | 0.49 |
| (0.23, 0.80, 0.55) | 2.90 | 2.1 |
| [1 2 −2] | 2.30 | 2.7 |

The band at the electrons' edge, in eV from that edge, through k = (0, 0, 0):

| Distance (Å⁻¹) | Along (0.63, 0.71, −0.29) | Along [1 −1 −1] | Along [2 −1 1] |
| --- | --- | --- | --- |
| −0.24 | 0.5623 | 0.5977 | 0.5237 |
| −0.22 | 0.5176 | 0.5490 | 0.4744 |
| −0.20 | 0.4639 | 0.4861 | 0.4163 |
| −0.18 | 0.4029 | 0.4141 | 0.3536 |
| −0.16 | 0.3373 | 0.3392 | 0.2913 |
| −0.14 | 0.2708 | 0.2672 | 0.2326 |
| −0.12 | 0.2068 | 0.2016 | 0.1785 |
| −0.10 | 0.1483 | 0.1437 | 0.1290 |
| −0.08 | 0.0975 | 0.0941 | 0.0854 |
| −0.06 | 0.0560 | 0.0536 | 0.0493 |
| −0.04 | 0.0253 | 0.0239 | 0.0223 |
| −0.02 | 0.0064 | 0.0060 | 0.0056 |
| 0.00 | 0.0000 | 0.0000 | 0.0000 |
| 0.02 | 0.0064 | 0.0060 | 0.0056 |
| 0.04 | 0.0253 | 0.0239 | 0.0223 |
| 0.06 | 0.0560 | 0.0536 | 0.0493 |
| 0.08 | 0.0975 | 0.0941 | 0.0854 |
| 0.10 | 0.1483 | 0.1437 | 0.1290 |
| 0.12 | 0.2068 | 0.2016 | 0.1785 |
| 0.14 | 0.2708 | 0.2672 | 0.2326 |
| 0.16 | 0.3373 | 0.3392 | 0.2913 |
| 0.18 | 0.4029 | 0.4141 | 0.3536 |
| 0.20 | 0.4639 | 0.4861 | 0.4163 |
| 0.22 | 0.5176 | 0.5490 | 0.4744 |
| 0.24 | 0.5623 | 0.5977 | 0.5237 |

Its rises and masses are found in the same way.

| Along | Rise (meV) | Mass (mₑ) |
| --- | --- | --- |
| (0.63, 0.71, −0.29) | 25.30 | 0.24 |
| [1 −1 −1] | 23.90 | 0.26 |
| [2 −1 1] | 22.30 | 0.27 |

#### Effective masses

The mass that counts for conduction averages over every valley and band that the carriers occupy. With one time τ between collisions, σ = ne²τ/m, so the calculated σ/τ and n give the tensor 1/m without any knowledge of τ.

For holes at 300 K, BoltzTraP2 returned these densities and conductivities, with σ/τ in 10¹⁶ S/(m s):

| Fermi level into the band (eV) | Holes per cm³ | xx | xy | xz | yy | yz | zz |
| --- | --- | --- | --- | --- | --- | --- | --- |
| −0.240 | 1.03×10¹⁶ | 0.0126 | −0.0025 | 0.0028 | 0.0114 | 0.0000 | 0.0094 |
| −0.220 | 2.24×10¹⁶ | 0.0273 | −0.0054 | 0.0062 | 0.0246 | 0.0001 | 0.0204 |
| −0.200 | 4.85×10¹⁶ | 0.0591 | −0.0118 | 0.0134 | 0.0533 | 0.0002 | 0.0443 |
| −0.180 | 1.05×10¹⁷ | 0.1281 | −0.0255 | 0.0289 | 0.1156 | 0.0004 | 0.0960 |
| −0.160 | 2.28×10¹⁷ | 0.2775 | −0.0552 | 0.0627 | 0.2505 | 0.0009 | 0.2080 |
| −0.140 | 4.93×10¹⁷ | 0.6011 | −0.1196 | 0.1357 | 0.5427 | 0.0020 | 0.4505 |
| −0.120 | 1.07×10¹⁸ | 1.3004 | −0.2587 | 0.2932 | 1.1746 | 0.0046 | 0.9746 |
| −0.100 | 2.31×10¹⁸ | 2.8071 | −0.5578 | 0.6312 | 2.5377 | 0.0112 | 2.1035 |
| −0.080 | 4.97×10¹⁸ | 6.0306 | −1.1961 | 1.3485 | 5.4624 | 0.0302 | 4.5179 |
| −0.060 | 1.06×10¹⁹ | 12.8284 | −2.5337 | 2.8348 | 11.6657 | 0.0912 | 9.6052 |
| −0.040 | 2.25×10¹⁹ | 26.7572 | −5.2405 | 5.7693 | 24.5209 | 0.3037 | 20.0069 |
| −0.020 | 4.63×10¹⁹ | 53.8309 | −10.3795 | 11.0559 | 50.0144 | 1.0394 | 40.1156 |
| 0.000 | 9.13×10¹⁹ | 102.2000 | −19.2055 | 19.1832 | 96.9227 | 3.3206 | 75.5437 |

Between those rows, the 1.0×10¹⁷ holes per cm³ of a net doping of 10¹⁷ have this σ/τ, in the same unit:

```
    0.1219    -0.0243     0.0275
   -0.0243     0.1100     0.0004
    0.0275     0.0004     0.0914
```

Dividing by ne²/mₑ = 0.2818, also in that unit, gives 1/m in 1/mₑ:

```
    0.433    -0.086     0.098
   -0.086     0.390     0.001
    0.098     0.001     0.324
```

Its principal masses are 1.9 along (0.79, −0.48, 0.37), 2.7 along (0.23, 0.80, 0.55) and 4.0 along [−1 −2 2]. The conductivity mass of grains side by side is their harmonic mean, 2.62 mₑ. The Fermi level lies 0.181 eV from the edge, inside the gap, where one parabolic band of free electrons would hold 2.26×10¹⁶ per cm³. The density-of-states mass is therefore (1.00×10¹⁷/2.26×10¹⁶)^(2/3) = 2.70 mₑ.

With four different tenths of the k-points left out of the fit, though never the two at the edges, the conductivity mass is 2.640, 2.616, 2.601 and 2.632. Its largest change, 0.025 mₑ, is taken as the error from the sampling.

For electrons at 300 K, BoltzTraP2 returned these densities and conductivities, with σ/τ in 10¹⁶ S/(m s):

| Fermi level into the band (eV) | Electrons per cm³ | xx | xy | xz | yy | yz | zz |
| --- | --- | --- | --- | --- | --- | --- | --- |
| −0.150 | 1.01×10¹⁶ | 0.1046 | 0.0048 | −0.0048 | 0.1085 | 0.0013 | 0.1048 |
| −0.130 | 2.19×10¹⁶ | 0.2264 | 0.0103 | −0.0105 | 0.2349 | 0.0029 | 0.2269 |
| −0.110 | 4.74×10¹⁶ | 0.4895 | 0.0223 | −0.0226 | 0.5078 | 0.0063 | 0.4906 |
| −0.090 | 1.02×10¹⁷ | 1.0548 | 0.0481 | −0.0488 | 1.0943 | 0.0136 | 1.0573 |
| −0.070 | 2.19×10¹⁷ | 2.2581 | 0.1029 | −0.1046 | 2.3429 | 0.0292 | 2.2637 |
| −0.050 | 4.63×10¹⁷ | 4.7691 | 0.2173 | −0.2217 | 4.9492 | 0.0618 | 4.7821 |
| −0.030 | 9.55×10¹⁷ | 9.8125 | 0.4474 | −0.4595 | 10.1872 | 0.1280 | 9.8435 |
| −0.010 | 1.88×10¹⁸ | 19.2905 | 0.8805 | −0.9151 | 20.0434 | 0.2548 | 19.3661 |
| +0.010 | 3.48×10¹⁸ | 35.4380 | 1.6212 | −1.7156 | 36.8734 | 0.4794 | 35.6162 |
| +0.030 | 5.95×10¹⁸ | 59.9145 | 2.7542 | −2.9809 | 62.4804 | 0.8417 | 60.2944 |
| +0.050 | 9.37×10¹⁸ | 93.1218 | 4.3184 | −4.7832 | 97.4145 | 1.3726 | 93.8218 |
| +0.070 | 1.37×10¹⁹ | 134.4190 | 6.3152 | −7.1350 | 141.1820 | 2.0793 | 135.5150 |
| +0.090 | 1.90×10¹⁹ | 182.7660 | 8.7347 | −9.9986 | 192.8680 | 2.9453 | 184.2280 |
| +0.110 | 2.52×10¹⁹ | 237.1820 | 11.5661 | −13.2994 | 251.5620 | 3.9524 | 238.8750 |
| +0.130 | 3.22×10¹⁹ | 296.8980 | 14.7680 | −16.9458 | 316.5170 | 5.0949 | 298.6760 |
| +0.150 | 4.00×10¹⁹ | 361.3320 | 18.2391 | −20.8369 | 387.1100 | 6.3506 | 363.1910 |

Between those rows, the 1.0×10¹⁷ electrons per cm³ of a net doping of 10¹⁷ have this σ/τ, in the same unit:

```
    1.0315     0.0470    -0.0477
    0.0470     1.0701     0.0133
   -0.0477     0.0133     1.0339
```

Dividing by ne²/mₑ = 0.2818, also in that unit, gives 1/m in 1/mₑ:

```
    3.660     0.167    -0.169
    0.167     3.797     0.047
   -0.169     0.047     3.669
```

Its principal masses are 0.25 along (0.63, 0.72, −0.29), 0.27 along [−1 1 1] and 0.29 along [2 −1 1]. The conductivity mass of grains side by side is their harmonic mean, 0.270 mₑ. The Fermi level lies 0.091 eV from the edge, inside the gap, where one parabolic band of free electrons would hold 7.47×10¹⁷ per cm³. The density-of-states mass is therefore (1.00×10¹⁷/7.47×10¹⁷)^(2/3) = 0.262 mₑ.

With four different tenths of the k-points left out of the fit, though never the two at the edges, the conductivity mass is 0.2700, 0.2708, 0.2706 and 0.2715. Its largest change, 0.0019 mₑ, is taken as the error from the sampling. BoltzTraP2's four fits and sums, for both carriers, took 16 s on 4 CPUs (Intel Xeon @ 2.80GHz).

Hotter carriers reach further from the edge, where a band is no longer a parabola and other valleys begin:

| Carriers | T (K) | Lightest | Middle | Heaviest | Conductivity mass | Density-of-states mass |
| --- | --- | --- | --- | --- | --- | --- |
| holes | 300 | 1.88 | 2.73 | 4.01 | 2.62 | 2.70 |
| holes | 600 | 3.59 | 4.71 | 6.52 | 4.65 | 3.36 |
| holes | 900 | 6.02 | 7.89 | 10.3 | 7.69 | 3.78 |
| electrons | 300 | 0.255 | 0.265 | 0.292 | 0.270 | 0.262 |
| electrons | 600 | 0.274 | 0.284 | 0.318 | 0.291 | 0.272 |
| electrons | 900 | 0.309 | 0.319 | 0.358 | 0.327 | 0.288 |

#### The undoped crystal

A band holds carriers as N = 2(m kT/2πħ²)^(3/2) levels at its edge would, with m the density-of-states mass above. Heat then excites nᵢ = √(N_c N_v) exp(−E_g/2kT) of each kind. The gap is 2.247 + 1.613 = 3.860 eV, with the correction from the dielectric-dependent hybrid of r²SCAN, and is kept at its value for atoms at rest. Hybrids differ in how much exact exchange they mix in, and so in the gap. In the calculation of this polymorph's optics, HSE06 widens it by 3.082 − 2.174 = 0.908 eV. That would multiply nᵢ at 300 K by exp((1.613 − 0.908) eV/2kT), which is about 8.4×10⁵, and shows how uncertain nᵢ is.

| T (K) | N_c (per cm³) | N_v (per cm³) | E_g/2kT | nᵢ (per cm³) | Fermi level above the valence top (eV) |
| --- | --- | --- | --- | --- | --- |
| 300 | 3.36×10¹⁸ | 1.11×10²⁰ | 74.66 | 7.27×10⁻¹⁴ | 1.975 |
| 600 | 1.00×10¹⁹ | 4.38×10²⁰ | 37.33 | 4070 | 2.028 |
| 900 | 2.02×10¹⁹ | 9.60×10²⁰ | 24.89 | 2.17×10⁹ | 2.080 |

#### The Hall effect

With one kind of carrier alone, a Hall measurement gives n/r in place of the carriers' density n. With one time between collisions, the factor r is 1 for a single parabolic band, and departs from it where bands are warped or where light and heavy carriers conduct together. The sums were taken on a mesh of 55×49×45. For each carrier, S is the sum of v²(−∂f/∂E) along an axis, in 1/mₑ, and A is that of the slopes times the band's curvature in the plane of two axes, in 1/mₑ². For a field along axis 3, r₃ = A₁₂/(S₁S₂), and likewise for the others. None is given where the carriers would have to move along an axis with a mass over 3, since they would hop. A time that changes with energy would raise r. The fit and these sums took 15 s on 16 CPUs (Intel Xeon @ 2.80GHz).

For holes, axes 1, 2 and 3 lie along (−0.79, 0.48, −0.37), (0.23, 0.80, 0.55) and [1 2 −2].

| T (K) | Per cm³ | S₁ | S₂ | S₃ | A₂₃ | A₁₃ | A₁₂ | r₃ |
| --- | --- | --- | --- | --- | --- | --- | --- | --- |
| 300 | 10¹⁷ | 0.5308 | 0.3667 | 0.2496 | 0.1262 | 0.1510 | 0.2010 | 1.03 |
| 300 | 10¹⁹ | 0.5236 | 0.3656 | 0.2482 | 0.1260 | 0.1486 | 0.1991 | 1.04 |
| 300 | 10²⁰ | 0.4702 | 0.3541 | 0.2366 | 0.1243 | 0.1307 | 0.1827 | 1.10 |
| 600 | 10¹⁷ | 0.2689 | 0.2184 | 0.1573 | 0.08850 | 0.07359 | 0.09145 | 1.57 |
| 600 | 10¹⁹ | 0.2674 | 0.2175 | 0.1567 | 0.08828 | 0.07315 | 0.09083 | 1.57 |
| 600 | 10²⁰ | 0.2545 | 0.2099 | 0.1521 | 0.08633 | 0.06938 | 0.08537 | 1.61 |
| 900 | 10¹⁷ | 0.1563 | 0.1324 | 0.1015 | 0.05588 | 0.04155 | 0.04785 | 2.34 |
| 900 | 10¹⁹ | 0.1558 | 0.1320 | 0.1012 | 0.05573 | 0.04139 | 0.04762 | 2.34 |
| 900 | 10²⁰ | 0.1508 | 0.1283 | 0.09893 | 0.05446 | 0.03996 | 0.04561 | 2.39 |

For electrons, axes 1, 2 and 3 lie along (0.64, 0.71, −0.30), [1 −1 −1] and [2 −1 1].

| T (K) | Per cm³ | S₁ | S₂ | S₃ | A₂₃ | A₁₃ | A₁₂ | r₁ | r₂ | r₃ |
| --- | --- | --- | --- | --- | --- | --- | --- | --- | --- | --- |
| 300 | 10¹⁷ | 3.927 | 3.772 | 3.428 | 12.96 | 13.49 | 14.83 | 1.00 | 1.00 | 1.00 |
| 300 | 10¹⁹ | 3.802 | 3.664 | 3.289 | 12.08 | 12.53 | 13.95 | 1.00 | 1.00 | 1.00 |
| 300 | 10²⁰ | 3.114 | 3.033 | 2.677 | 8.114 | 8.324 | 9.453 | 1.00 | 1.00 | 1.00 |
| 600 | 10¹⁷ | 3.650 | 3.517 | 3.148 | 11.18 | 11.60 | 12.95 | 1.01 | 1.01 | 1.01 |
| 600 | 10¹⁹ | 3.562 | 3.435 | 3.060 | 10.62 | 11.02 | 12.36 | 1.01 | 1.01 | 1.01 |
| 600 | 10²⁰ | 2.896 | 2.869 | 2.530 | 7.453 | 7.519 | 8.558 | 1.03 | 1.03 | 1.03 |
| 900 | 10¹⁷ | 3.234 | 3.146 | 2.798 | 9.298 | 9.577 | 10.77 | 1.06 | 1.06 | 1.06 |
| 900 | 10¹⁹ | 3.149 | 3.070 | 2.725 | 8.891 | 9.139 | 10.30 | 1.06 | 1.06 | 1.07 |
| 900 | 10²⁰ | 2.455 | 2.463 | 2.178 | 6.178 | 6.159 | 7.018 | 1.15 | 1.15 | 1.16 |

### Ordering F1-218

#### The bands

The cell, in Å, is the one relaxed in r²SCAN+rVV10, with 42 atoms. Tensors below are in its Cartesian frame, directions in square brackets are the nearest short multiples of its vectors, within 8°, and k-points are fractions of its reciprocal vectors.

```
   10.3084     0.0613     0.0136
    4.9408    10.0639    -0.0116
    0.5933     2.1338    13.3631
```

The density was found in r²SCAN without spin–orbit coupling, in VASP, with plane waves to 500 eV on a 3×3×2 mesh. rVV10, which serves the forces, is left out.

VASP printed these iterations, with the energy, its change and the residuals:

```
       N       E                     dE             d eps       ncg     rms          rms(c)
DAV:   1    -0.828569314150E+03   -0.82857E+03   -0.12006E+01  8085   0.160E+01    0.751E+00
DAV:   2    -0.828287212300E+03    0.28210E+00   -0.28666E+00  7095   0.172E+01    0.521E+00
DAV:   3    -0.828310544508E+03   -0.23332E-01   -0.65124E-01  8610   0.521E+00    0.290E+00
DAV:   4    -0.828313162505E+03   -0.26180E-02   -0.76006E-02  8640   0.229E+00    0.739E-01
DAV:   5    -0.828311371963E+03    0.17905E-02   -0.40837E-02  7215   0.173E+00    0.275E-01
DAV:   6    -0.828311918457E+03   -0.54649E-03   -0.74203E-03  8580   0.433E-01    0.236E-01
DAV:   7    -0.828311838849E+03    0.79608E-04   -0.61814E-04  5070   0.141E-01    0.183E-01
DAV:   8    -0.828311735473E+03    0.10338E-03   -0.32174E-04  4065   0.184E-01    0.838E-02
DAV:   9    -0.828311689096E+03    0.46377E-04   -0.31081E-04  4665   0.143E-01    0.313E-02
DAV:  10    -0.828311701310E+03   -0.12214E-04   -0.17780E-04  3600   0.793E-02    0.270E-02
DAV:  11    -0.828311710192E+03   -0.88829E-05   -0.83331E-05  3435   0.764E-02    0.198E-02
DAV:  12    -0.828311714803E+03   -0.46104E-05   -0.40920E-05  3300   0.517E-02
   1 F= -.82831171E+03 E0= -.82831171E+03  d E =-.118754E-20
```

Transport needs the bands' slopes within a few kT of each edge, which a uniform mesh smooths over where a valley is narrow. So the levels were found on a 6×4×4 mesh, and its spacing was then halved, up to three times, wherever a band bends sharply near an edge. That gave 84 distinct k-points, 52 of them on the uniform mesh. 32 valence and 6 conduction bands come within 1.2 eV of the edges, and BoltzTraP2 fitted each by a Fourier series that reaches 102 Å in real space. The density, the levels and the fit took 6152 s on 60 CPUs (Intel Xeon).

These are the levels in eV that VASP returned at those k-points, beginning with the nearest to either edge. V1 is the highest valence level and C1 the lowest conduction level.

| k | V3 | V2 | V1 | C1 | C2 | C3 |
| --- | --- | --- | --- | --- | --- | --- |
| (0, 0, 0) | 2.7574 | 2.8109 | 2.8394 | 5.0274 | 5.6217 | 5.7978 |
| (0, 0, 0.125) | 2.7436 | 2.7919 | 2.8365 | 5.0785 | 5.6356 | 5.8039 |
| (0.083, 0.125, 0) | 2.7190 | 2.7993 | 2.8312 | 5.1091 | 5.6333 | 5.7981 |
| (0.083, 0.125, 0.125) | 2.7313 | 2.7717 | 2.8294 | 5.1369 | 5.6790 | 5.7834 |
| (0, 0, 0.25) | 2.6900 | 2.7637 | 2.8288 | 5.2171 | 5.6715 | 5.8145 |
| (0.083, 0.125, −0.125) | 2.6880 | 2.7940 | 2.8278 | 5.1722 | 5.6086 | 5.8243 |
| (0.083, 0, 0.125) | 2.7445 | 2.7725 | 2.8231 | 5.1169 | 5.6665 | 5.8160 |
| (0.083, 0.125, 0.25) | 2.7062 | 2.7376 | 2.8229 | 5.2490 | 5.7091 | 5.7992 |
| (0.083, 0.125, −0.25) | 2.6508 | 2.7681 | 2.8202 | 5.3087 | 5.6121 | 5.8399 |
| (0, 0, 0.375) | 2.6509 | 2.7452 | 2.8199 | 5.4087 | 5.7116 | 5.7748 |
| (0.083, 0, 0) | 2.7493 | 2.8027 | 2.8194 | 5.0722 | 5.6413 | 5.7926 |
| (0.167, 0.125, 0) | 2.6908 | 2.7861 | 2.8191 | 5.1806 | 5.6348 | 5.8355 |
| (0.167, 0.125, 0.125) | 2.7019 | 2.7602 | 2.8184 | 5.2033 | 5.6915 | 5.8208 |
| (0.083, 0, −0.125) | 2.7272 | 2.7931 | 2.8181 | 5.1243 | 5.6409 | 5.7879 |
| (0.083, 0, 0.25) | 2.6959 | 2.7515 | 2.8165 | 5.2444 | 5.7053 | 5.8344 |
| (0, 0, 0.5) | 2.6589 | 2.7379 | 2.8156 | 5.6060 | 5.6179 | 5.7314 |
| (0.083, 0, −0.25) | 2.6795 | 2.7653 | 2.8156 | 5.2607 | 5.6657 | 5.7974 |
| (0, 0.125, 0.125) | 2.7408 | 2.7675 | 2.8152 | 5.1481 | 5.6874 | 5.7574 |
| (0.083, 0.125, 0.375) | 2.6558 | 2.7269 | 2.8144 | 5.4177 | 5.6959 | 5.8084 |
| (0, 0.125, 0.25) | 2.7081 | 2.7387 | 2.8116 | 5.2636 | 5.6979 | 5.7960 |
| (0, 0.125, 0) | 2.7304 | 2.7992 | 2.8106 | 5.1181 | 5.6671 | 5.7584 |
| (0, 0.125, −0.125) | 2.7005 | 2.7885 | 2.8100 | 5.1795 | 5.6560 | 5.7954 |
| (0.167, 0.25, 0) | 2.6391 | 2.7695 | 2.8088 | 5.3184 | 5.6628 | 5.8079 |
| (0.083, 0, −0.375) | 2.6546 | 2.7435 | 2.8084 | 5.4496 | 5.7041 | 5.7550 |
| (0, 0.125, −0.25) | 2.6638 | 2.7630 | 2.8048 | 5.3133 | 5.6634 | 5.8387 |
| (0, 0.125, 0.375) | 2.6617 | 2.7301 | 2.8036 | 5.4368 | 5.6989 | 5.7896 |
| (0.167, 0.25, 0.25) | 2.6519 | 2.7271 | 2.8033 | 5.4010 | 5.6943 | 5.8339 |
| (0.167, 0, 0.125) | 2.7160 | 2.7407 | 2.7980 | 5.2260 | 5.7202 | 5.8163 |
| (0.167, 0.25, −0.25) | 2.6384 | 2.7505 | 2.7975 | 5.4725 | 5.5776 | 5.8524 |
| (0.167, 0, 0) | 2.7175 | 2.7607 | 2.7966 | 5.1935 | 5.6897 | 5.7898 |
| (0.083, −0.125, 0) | 2.7202 | 2.7571 | 2.7932 | 5.2039 | 5.6990 | 5.7573 |
| (0.083, −0.125, −0.125) | 2.7243 | 2.7375 | 2.7932 | 5.2352 | 5.6814 | 5.7809 |
| (0.25, 0.125, 0.125) | 2.6568 | 2.7381 | 2.7922 | 5.3271 | 5.7213 | 5.8577 |
| (0.25, 0.125, 0) | 2.6483 | 2.7575 | 2.7910 | 5.3141 | 5.6645 | 5.8659 |
| (0.167, 0.25, 0.5) | 2.6580 | 2.6903 | 2.7904 | 5.5872 | 5.6748 | 5.7417 |
| (0.167, 0, 0.25) | 2.6878 | 2.7304 | 2.7896 | 5.3297 | 5.7522 | 5.8483 |
| (0.167, 0, −0.125) | 2.6920 | 2.7679 | 2.7888 | 5.2444 | 5.6766 | 5.7822 |
| (0.167, 0, −0.25) | 2.6603 | 2.7537 | 2.7827 | 5.3693 | 5.6876 | 5.7825 |
| (0, 0.25, 0) | 2.6550 | 2.7480 | 2.7814 | 5.3479 | 5.6813 | 5.7945 |
| (0, 0.25, 0.25) | 2.6609 | 2.7187 | 2.7754 | 5.4342 | 5.6450 | 5.8100 |
| (0.167, −0.125, 0) | 2.6636 | 2.7217 | 2.7742 | 5.3442 | 5.6824 | 5.7994 |
| (0.167, −0.125, −0.125) | 2.6571 | 2.7153 | 2.7737 | 5.3770 | 5.6664 | 5.7730 |
| (0.333, 0.25, 0) | 2.5974 | 2.7316 | 2.7736 | 5.5103 | 5.6536 | 5.8854 |
| (0.25, 0, 0) | 2.6539 | 2.7202 | 2.7727 | 5.3607 | 5.7324 | 5.8052 |
| (0.167, 0, 0.5) | 2.6684 | 2.7236 | 2.7707 | 5.6239 | 5.7245 | 5.7566 |
| (0.25, 0, −0.125) | 2.6397 | 2.7218 | 2.7672 | 5.4111 | 5.7159 | 5.7889 |
| (0.333, 0.25, 0.25) | 2.6251 | 2.7030 | 2.7662 | 5.5555 | 5.7419 | 5.8348 |
| (0.333, 0.25, −0.25) | 2.6183 | 2.7288 | 2.7635 | 5.5513 | 5.6109 | 5.8659 |
| (0.333, 0.25, 0.5) | 2.6357 | 2.6818 | 2.7554 | 5.5862 | 5.7319 | 5.7823 |
| (0, 0.25, 0.5) | 2.6640 | 2.6961 | 2.7514 | 5.6562 | 5.7104 | 5.7532 |
| (0, 0.25, −0.25) | 2.6502 | 2.7403 | 2.7478 | 5.5116 | 5.7110 | 5.7965 |
| (0.5, 0.5, 0) | 2.5961 | 2.6754 | 2.7429 | 5.6758 | 5.7155 | 5.8618 |
| (0.167, −0.25, 0) | 2.5997 | 2.6920 | 2.7416 | 5.5665 | 5.6173 | 5.7515 |
| (0.333, 0, 0) | 2.6079 | 2.6809 | 2.7412 | 5.5359 | 5.7379 | 5.8233 |
| (0.333, 0.5, 0) | 2.6067 | 2.6833 | 2.7383 | 5.6803 | 5.7472 | 5.8257 |
| (0.167, −0.25, −0.25) | 2.5895 | 2.6780 | 2.7378 | 5.6020 | 5.6508 | 5.7095 |
| (0.5, 0.5, 0.25) | 2.6177 | 2.6744 | 2.7378 | 5.6190 | 5.7184 | 5.8175 |
| (0.333, 0.5, 0.25) | 2.6050 | 2.6735 | 2.7354 | 5.6931 | 5.7359 | 5.8401 |
| (0.333, 0, 0.25) | 2.6163 | 2.6734 | 2.7316 | 5.5589 | 5.7804 | 5.8427 |
| (0.5, 0.5, 0.5) | 2.6383 | 2.6644 | 2.7314 | 5.6148 | 5.6452 | 5.8444 |
| (0.333, 0.5, −0.25) | 2.6314 | 2.6858 | 2.7288 | 5.6244 | 5.7068 | 5.7900 |
| (0.333, 0, −0.25) | 2.6115 | 2.6730 | 2.7283 | 5.6784 | 5.7106 | 5.7535 |
| (0.167, 0.5, 0) | 2.6298 | 2.6694 | 2.7268 | 5.6467 | 5.7281 | 5.8287 |
| (0.333, 0.5, 0.5) | 2.6243 | 2.6669 | 2.7257 | 5.6255 | 5.7324 | 5.8118 |
| (0, 0.5, 0) | 2.6419 | 2.6550 | 2.7227 | 5.6346 | 5.6556 | 5.8514 |
| (0.167, 0.5, 0.25) | 2.6153 | 2.6675 | 2.7183 | 5.6998 | 5.7361 | 5.8296 |
| (0.167, 0.5, −0.25) | 2.6366 | 2.6669 | 2.7114 | 5.6283 | 5.7256 | 5.7649 |
| (0.167, −0.25, 0.25) | 2.6249 | 2.6761 | 2.7086 | 5.6496 | 5.7286 | 5.8120 |
| (0, 0.5, 0.25) | 2.6317 | 2.6524 | 2.7045 | 5.6268 | 5.7254 | 5.8185 |
| (0.167, 0.5, 0.5) | 2.6317 | 2.6465 | 2.7044 | 5.6679 | 5.7414 | 5.8047 |
| (0.333, 0, 0.5) | 2.6344 | 2.6765 | 2.7029 | 5.6426 | 5.7906 | 5.8571 |
| (0.5, 0.25, 0) | 2.6058 | 2.6734 | 2.7016 | 5.6504 | 5.7632 | 5.9023 |
| (0.167, −0.25, 0.5) | 2.6377 | 2.6531 | 2.7009 | 5.6983 | 5.7115 | 5.8594 |
| (0.5, 0.25, 0.25) | 2.6269 | 2.6655 | 2.6988 | 5.6651 | 5.7748 | 5.8585 |
| (0.333, −0.25, −0.25) | 2.6193 | 2.6459 | 2.6886 | 5.6285 | 5.7044 | 5.8418 |
| (0.5, 0.25, −0.25) | 2.6097 | 2.6738 | 2.6881 | 5.6352 | 5.8028 | 5.8291 |
| (0, 0.5, 0.5) | 2.6222 | 2.6441 | 2.6843 | 5.6668 | 5.7245 | 5.8210 |
| (0.5, 0, 0) | 2.6110 | 2.6365 | 2.6817 | 5.6941 | 5.7903 | 5.8124 |
| (0.333, −0.25, 0) | 2.6121 | 2.6489 | 2.6812 | 5.6233 | 5.7867 | 5.8059 |
| (0.5, 0.25, 0.5) | 2.6201 | 2.6715 | 2.6798 | 5.6742 | 5.7440 | 5.8418 |
| (0.5, 0, 0.25) | 2.6129 | 2.6496 | 2.6789 | 5.6564 | 5.7741 | 5.8490 |
| (0.5, 0, 0.5) | 2.6256 | 2.6613 | 2.6706 | 5.6204 | 5.7963 | 5.8600 |
| (0.333, −0.25, 0.5) | 2.6224 | 2.6462 | 2.6651 | 5.6726 | 5.7521 | 5.8444 |
| (0.333, −0.25, 0.25) | 2.6075 | 2.6538 | 2.6590 | 5.6882 | 5.7624 | 5.8705 |

BoltzTraP2 returned 2.8394 eV for the valence band's top and 5.0274 eV for the conduction band's bottom. Their difference is a gap of 2.188 eV, against 2.147 eV in the run that relaxed the cell, which had rVV10 and other settings. A semilocal gap is too narrow, and a hybrid functional widens it by mixing in exact exchange. In separate runs in our DFT code, the dielectric-dependent hybrid of r²SCAN made this state's gap 1.620 eV wider than r²SCAN did, so for transport the two sides were moved that much further apart. That matters only for carriers that heat excites across it, and leaves the masses as they are.

A series can swing between its points, so 28 further k-points beside the edges were calculated and kept out of the fit:

| k | V1 calculated | V1 fitted | C1 calculated | C1 fitted |
| --- | --- | --- | --- | --- |
| (−0.002, 0.007, −0.018) | 2.8392 | 2.8390 | 5.0290 | 5.0290 |
| (−0.007, −0.039, −0.013) | 2.8370 | 2.8365 | 5.0355 | 5.0354 |
| (−0.063, −0.024, 0.048) | 2.8317 | 2.8307 | 5.0587 | 5.0584 |
| (−0.03, −0.102, 0.088) | 2.8272 | 2.8256 | 5.1137 | 5.1137 |
| (−0.002, 0.007, 0.232) | 2.8301 | 2.8301 | 5.1924 | 5.1943 |
| (−0.007, −0.039, 0.237) | 2.8278 | 2.8278 | 5.2149 | 5.2141 |
| (−0.063, −0.024, 0.298) | 2.8212 | 2.8215 | 5.3139 | 5.3091 |
| (−0.03, −0.102, 0.338) | 2.8130 | 2.8127 | 5.4066 | 5.4153 |
| (−0.002, 0.007, 0.482) | 2.8157 | 2.8156 | 5.5831 | 5.5987 |
| (−0.007, −0.039, 0.487) | 2.8143 | 2.8142 | 5.6005 | 5.5980 |
| (−0.063, −0.024, −0.452) | 2.8121 | 2.8115 | 5.5276 | 5.5553 |
| (−0.03, −0.102, −0.412) | 2.8120 | 2.8120 | 5.4698 | 5.4709 |
| (0.164, 0.007, −0.018) | 2.7972 | 2.7975 | 5.1866 | 5.1866 |
| (0.159, −0.039, −0.013) | 2.7919 | 2.7914 | 5.2157 | 5.2140 |
| (0.103, −0.024, 0.048) | 2.8098 | 2.8097 | 5.1169 | 5.1175 |
| (0.136, −0.102, 0.088) | 2.7829 | 2.7829 | 5.2755 | 5.2793 |
| (0.164, 0.007, 0.232) | 2.7939 | 2.7939 | 5.3034 | 5.3006 |
| (0.159, −0.039, 0.237) | 2.7822 | 2.7822 | 5.3406 | 5.3450 |
| (0.103, −0.024, 0.298) | 2.8006 | 2.8002 | 5.3381 | 5.3497 |
| (0.136, −0.102, 0.338) | 2.7558 | 2.7580 | 5.4914 | 5.5313 |
| (0.164, 0.257, −0.018) | 2.8065 | 2.8065 | 5.3332 | 5.3320 |
| (0.159, 0.211, −0.013) | 2.8169 | 2.8171 | 5.2581 | 5.2589 |
| (0.103, 0.226, 0.048) | 2.8101 | 2.8104 | 5.2510 | 5.2513 |
| (0.136, 0.148, 0.088) | 2.8255 | 2.8258 | 5.1713 | 5.1719 |
| (0.164, 0.257, 0.232) | 2.8027 | 2.8027 | 5.3955 | 5.3967 |
| (0.159, 0.211, 0.237) | 2.8107 | 2.8110 | 5.3411 | 5.3428 |
| (0.103, 0.226, 0.298) | 2.8029 | 2.8020 | 5.4001 | 5.4010 |
| (0.136, 0.148, 0.338) | 2.8116 | 2.8120 | 5.3925 | 5.3922 |

Over all the bands, weighted by how near each level is to its edge, the root mean square miss is 1.4 meV. The series doesn't overshoot the calculated edges.

#### Valleys and band edges

A valley is a minimum of a band's distance from the gap. Minima with a barrier of under 15 meV between them count as one valley, which is placed at a point of symmetry if it holds one, and its depth is that of its lowest point. These lie within 0.3 eV of their edge. Copies are those that symmetry makes, less any that are joined in that way, and more copies or bands hold more carriers at the same energy.

| Carriers | k | Depth (eV) | Copies | Bands |
| --- | --- | --- | --- | --- |
| holes | (0, 0, 0) | 0.000 | 1 | 1 |
| holes | (0, 0, 0) | 0.029 | 1 | 1 |
| holes | (0, 0, 0) | 0.082 | 1 | 1 |
| holes | (0.5, 0, 0.5) | 0.277 | 1 | 1 |
| holes | (0.5, 0.5, 0.5) | 0.290 | 1 | 1 |
| electrons | (0, 0, 0) | 0.000 | 1 | 1 |

The highest valence band is 0.18 eV wide among the calculated points, and the lowest conduction band 0.67 eV.

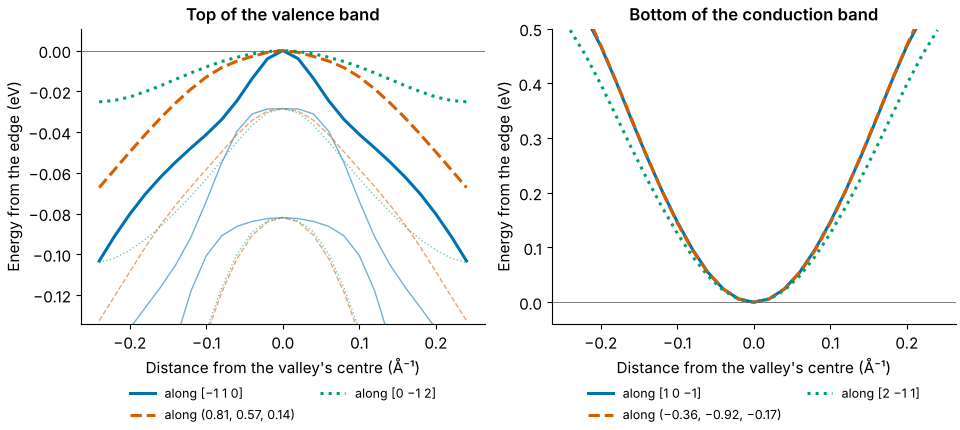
The interpolated bands of ordering F1-218 of NaZn6Cu6Ag5I24 (F1) near each edge, in r²SCAN, along the three principal axes of that side's conductivity. Thick lines are the band at the edge, and thin ones any of the next three that come into view. The two panels have their own scales.

The band at the holes' edge, in eV from that edge, through k = (0, 0, 0):

| Distance (Å⁻¹) | Along [−1 1 0] | Along (0.81, 0.57, 0.14) | Along [0 −1 2] |
| --- | --- | --- | --- |
| −0.24 | −0.1033 | −0.0673 | −0.0252 |
| −0.22 | −0.0912 | −0.0585 | −0.0245 |
| −0.20 | −0.0803 | −0.0498 | −0.0228 |
| −0.18 | −0.0706 | −0.0413 | −0.0202 |
| −0.16 | −0.0622 | −0.0332 | −0.0173 |
| −0.14 | −0.0547 | −0.0257 | −0.0141 |
| −0.12 | −0.0478 | −0.0189 | −0.0110 |
| −0.10 | −0.0412 | −0.0130 | −0.0080 |
| −0.08 | −0.0339 | −0.0084 | −0.0054 |
| −0.06 | −0.0247 | −0.0052 | −0.0033 |
| −0.04 | −0.0137 | −0.0029 | −0.0016 |
| −0.02 | −0.0040 | −0.0009 | −0.0005 |
| 0.00 | 0.0000 | 0.0000 | 0.0000 |
| 0.02 | −0.0040 | −0.0009 | −0.0005 |
| 0.04 | −0.0137 | −0.0029 | −0.0016 |
| 0.06 | −0.0247 | −0.0052 | −0.0033 |
| 0.08 | −0.0339 | −0.0084 | −0.0054 |
| 0.10 | −0.0412 | −0.0130 | −0.0080 |
| 0.12 | −0.0478 | −0.0189 | −0.0110 |
| 0.14 | −0.0547 | −0.0257 | −0.0141 |
| 0.16 | −0.0622 | −0.0332 | −0.0173 |
| 0.18 | −0.0706 | −0.0413 | −0.0202 |
| 0.20 | −0.0803 | −0.0498 | −0.0228 |
| 0.22 | −0.0912 | −0.0585 | −0.0245 |
| 0.24 | −0.1033 | −0.0673 | −0.0252 |

Its rise is its mean move away from the gap at ±0.04 Å⁻¹, and a parabola has m/mₑ = 3.81 eV Å² × k² over that rise. These masses are the fitted series' at this one point, and the next section's average over all the warm carriers.

| Along | Rise (meV) | Mass (mₑ) |
| --- | --- | --- |
| [−1 1 0] | 13.70 | 0.44 |
| (0.81, 0.57, 0.14) | 2.90 | 2.1 |
| [0 −1 2] | 1.60 | 3.8 |

The band at the electrons' edge, in eV from that edge, through k = (0, 0, 0):

| Distance (Å⁻¹) | Along [1 0 −1] | Along (−0.36, −0.92, −0.17) | Along [2 −1 1] |
| --- | --- | --- | --- |
| −0.24 | 0.5582 | 0.5834 | 0.4973 |
| −0.22 | 0.5216 | 0.5304 | 0.4518 |
| −0.20 | 0.4681 | 0.4699 | 0.3984 |
| −0.18 | 0.4032 | 0.4041 | 0.3406 |
| −0.16 | 0.3340 | 0.3358 | 0.2822 |
| −0.14 | 0.2666 | 0.2678 | 0.2264 |
| −0.12 | 0.2039 | 0.2033 | 0.1741 |
| −0.10 | 0.1468 | 0.1450 | 0.1260 |
| −0.08 | 0.0964 | 0.0948 | 0.0834 |
| −0.06 | 0.0547 | 0.0542 | 0.0481 |
| −0.04 | 0.0243 | 0.0243 | 0.0217 |
| −0.02 | 0.0060 | 0.0061 | 0.0054 |
| 0.00 | 0.0000 | 0.0000 | 0.0000 |
| 0.02 | 0.0060 | 0.0061 | 0.0054 |
| 0.04 | 0.0243 | 0.0243 | 0.0217 |
| 0.06 | 0.0547 | 0.0542 | 0.0481 |
| 0.08 | 0.0964 | 0.0948 | 0.0834 |
| 0.10 | 0.1468 | 0.1450 | 0.1260 |
| 0.12 | 0.2039 | 0.2033 | 0.1741 |
| 0.14 | 0.2666 | 0.2678 | 0.2264 |
| 0.16 | 0.3340 | 0.3358 | 0.2822 |
| 0.18 | 0.4032 | 0.4041 | 0.3406 |
| 0.20 | 0.4681 | 0.4699 | 0.3984 |
| 0.22 | 0.5216 | 0.5304 | 0.4518 |
| 0.24 | 0.5582 | 0.5834 | 0.4973 |

Its rises and masses are found in the same way.

| Along | Rise (meV) | Mass (mₑ) |
| --- | --- | --- |
| [1 0 −1] | 24.30 | 0.25 |
| (−0.36, −0.92, −0.17) | 24.30 | 0.25 |
| [2 −1 1] | 21.70 | 0.28 |

#### Effective masses

The mass that counts for conduction averages over every valley and band that the carriers occupy. With one time τ between collisions, σ = ne²τ/m, so the calculated σ/τ and n give the tensor 1/m without any knowledge of τ.

For holes at 300 K, BoltzTraP2 returned these densities and conductivities, with σ/τ in 10¹⁶ S/(m s):

| Fermi level into the band (eV) | Holes per cm³ | xx | xy | xz | yy | yz | zz |
| --- | --- | --- | --- | --- | --- | --- | --- |
| −0.240 | 1.14×10¹⁶ | 0.0137 | −0.0065 | 0.0006 | 0.0182 | 0.0004 | 0.0044 |
| −0.220 | 2.46×10¹⁶ | 0.0296 | −0.0141 | 0.0012 | 0.0395 | 0.0009 | 0.0094 |
| −0.200 | 5.34×10¹⁶ | 0.0642 | −0.0306 | 0.0026 | 0.0856 | 0.0020 | 0.0205 |
| −0.180 | 1.16×10¹⁷ | 0.1391 | −0.0664 | 0.0056 | 0.1856 | 0.0043 | 0.0443 |
| −0.160 | 2.51×10¹⁷ | 0.3014 | −0.1438 | 0.0121 | 0.4020 | 0.0094 | 0.0961 |
| −0.140 | 5.43×10¹⁷ | 0.6527 | −0.3113 | 0.0263 | 0.8707 | 0.0204 | 0.2081 |
| −0.120 | 1.18×10¹⁸ | 1.4121 | −0.6731 | 0.0569 | 1.8835 | 0.0442 | 0.4505 |
| −0.100 | 2.54×10¹⁸ | 3.0482 | −1.4512 | 0.1230 | 4.0652 | 0.0955 | 0.9734 |
| −0.080 | 5.47×10¹⁸ | 6.5487 | −3.1101 | 0.2647 | 8.7307 | 0.2057 | 2.0953 |
| −0.060 | 1.17×10¹⁹ | 13.9306 | −6.5811 | 0.5652 | 18.5593 | 0.4403 | 4.4760 |
| −0.040 | 2.46×10¹⁹ | 29.0512 | −13.5785 | 1.1863 | 38.6506 | 0.9295 | 9.4147 |
| −0.020 | 5.05×10¹⁹ | 58.3909 | −26.7429 | 2.4031 | 77.4890 | 1.9081 | 19.2354 |
| 0.000 | 9.88×10¹⁹ | 110.4720 | −48.8647 | 4.5431 | 146.0160 | 3.7117 | 37.4316 |

Between those rows, the 1.0×10¹⁷ holes per cm³ of a net doping of 10¹⁷ have this σ/τ, in the same unit:

```
    0.1202    -0.0573     0.0048
   -0.0573     0.1603     0.0038
    0.0048     0.0038     0.0383
```

Dividing by ne²/mₑ = 0.2818, also in that unit, gives 1/m in 1/mₑ:

```
    0.427    -0.203     0.017
   -0.203     0.569     0.013
    0.017     0.013     0.136
```

Its principal masses are 1.4 along [−1 1 0], 3.5 along (0.81, 0.57, 0.14) and 7.5 along [0 −1 2]. The conductivity mass of grains side by side is their harmonic mean, 2.65 mₑ. The Fermi level lies 0.184 eV from the edge, inside the gap, where one parabolic band of free electrons would hold 2.05×10¹⁶ per cm³. The density-of-states mass is therefore (1.00×10¹⁷/2.05×10¹⁶)^(2/3) = 2.87 mₑ.

With four different tenths of the k-points left out of the fit, though never the two at the edges, the conductivity mass is 2.662, 2.682, 2.640 and 2.656. Its largest change, 0.031 mₑ, is taken as the error from the sampling.

For electrons at 300 K, BoltzTraP2 returned these densities and conductivities, with σ/τ in 10¹⁶ S/(m s):

| Fermi level into the band (eV) | Electrons per cm³ | xx | xy | xz | yy | yz | zz |
| --- | --- | --- | --- | --- | --- | --- | --- |
| −0.150 | 1.03×10¹⁶ | 0.1035 | 0.0041 | −0.0062 | 0.1087 | 0.0028 | 0.1083 |
| −0.130 | 2.24×10¹⁶ | 0.2242 | 0.0089 | −0.0134 | 0.2354 | 0.0061 | 0.2345 |
| −0.110 | 4.84×10¹⁶ | 0.4846 | 0.0191 | −0.0289 | 0.5089 | 0.0132 | 0.5069 |
| −0.090 | 1.04×10¹⁷ | 1.0443 | 0.0412 | −0.0623 | 1.0968 | 0.0285 | 1.0925 |
| −0.070 | 2.23×10¹⁷ | 2.2356 | 0.0883 | −0.1335 | 2.3481 | 0.0612 | 2.3392 |
| −0.050 | 4.72×10¹⁷ | 4.7211 | 0.1863 | −0.2825 | 4.9598 | 0.1303 | 4.9420 |
| −0.030 | 9.73×10¹⁷ | 9.7119 | 0.3832 | −0.5835 | 10.2077 | 0.2721 | 10.1741 |
| −0.010 | 1.92×10¹⁸ | 19.0867 | 0.7532 | −1.1554 | 20.0786 | 0.5497 | 20.0220 |
| +0.010 | 3.55×10¹⁸ | 35.0477 | 1.3846 | −2.1474 | 36.9229 | 1.0537 | 36.8358 |
| +0.030 | 6.06×10¹⁸ | 59.2223 | 2.3505 | −3.6893 | 62.5272 | 1.8872 | 62.3767 |
| +0.050 | 9.54×10¹⁸ | 91.9962 | 3.6919 | −5.8435 | 97.4132 | 3.1348 | 97.0550 |
| +0.070 | 1.40×10¹⁹ | 132.7360 | 5.4317 | −8.6017 | 141.0590 | 4.8367 | 140.1090 |
| +0.090 | 1.94×10¹⁹ | 180.4320 | 7.5908 | −11.9142 | 192.5510 | 6.9838 | 190.3040 |
| +0.110 | 2.57×10¹⁹ | 234.1290 | 10.1800 | −15.7052 | 251.0110 | 9.5302 | 246.4820 |
| +0.130 | 3.28×10¹⁹ | 293.0690 | 13.1715 | −19.8789 | 315.7180 | 12.4146 | 307.8270 |
| +0.150 | 4.08×10¹⁹ | 356.6700 | 16.4753 | −24.3366 | 386.0830 | 15.5688 | 373.9000 |

Between those rows, the 1.0×10¹⁷ electrons per cm³ of a net doping of 10¹⁷ have this σ/τ, in the same unit:

```
    1.0014     0.0395    -0.0597
    0.0395     1.0517     0.0273
   -0.0597     0.0273     1.0476
```

Dividing by ne²/mₑ = 0.2818, also in that unit, gives 1/m in 1/mₑ:

```
    3.554     0.140    -0.212
    0.140     3.732     0.097
   -0.212     0.097     3.718
```

Its principal masses are 0.26 along [−1 0 1], 0.26 along (0.33, 0.92, 0.21) and 0.30 along [2 −1 1]. The conductivity mass of grains side by side is their harmonic mean, 0.273 mₑ. The Fermi level lies 0.091 eV from the edge, inside the gap, where one parabolic band of free electrons would hold 7.32×10¹⁷ per cm³. The density-of-states mass is therefore (1.00×10¹⁷/7.32×10¹⁷)^(2/3) = 0.265 mₑ.

With four different tenths of the k-points left out of the fit, though never the two at the edges, the conductivity mass is 0.2729, 0.2738, 0.2743 and 0.2751. Its largest change, 0.0024 mₑ, is taken as the error from the sampling. BoltzTraP2's four fits and sums, for both carriers, took 13 s on 4 CPUs (AMD EPYC).

Hotter carriers reach further from the edge, where a band is no longer a parabola and other valleys begin:

| Carriers | T (K) | Lightest | Middle | Heaviest | Conductivity mass | Density-of-states mass |
| --- | --- | --- | --- | --- | --- | --- |
| holes | 300 | 1.40 | 3.51 | 7.53 | 2.65 | 2.87 |
| holes | 600 | 2.67 | 5.62 | 11.1 | 4.67 | 3.44 |
| holes | 900 | 4.59 | 8.99 | 16.9 | 7.73 | 3.77 |
| electrons | 300 | 0.259 | 0.263 | 0.300 | 0.273 | 0.265 |
| electrons | 600 | 0.279 | 0.283 | 0.328 | 0.295 | 0.275 |
| electrons | 900 | 0.314 | 0.322 | 0.374 | 0.335 | 0.293 |

#### The undoped crystal

A band holds carriers as N = 2(m kT/2πħ²)^(3/2) levels at its edge would, with m the density-of-states mass above. Heat then excites nᵢ = √(N_c N_v) exp(−E_g/2kT) of each kind. The gap is 2.188 + 1.620 = 3.808 eV, with the correction from the dielectric-dependent hybrid of r²SCAN, and is kept at its value for atoms at rest. Hybrids differ in how much exact exchange they mix in, and so in the gap. In the calculation of this polymorph's optics, HSE06 widens it by 3.082 − 2.174 = 0.908 eV. That would multiply nᵢ at 300 K by exp((1.620 − 0.908) eV/2kT), which is about 9.6×10⁵, and shows how uncertain nᵢ is.

| T (K) | N_c (per cm³) | N_v (per cm³) | E_g/2kT | nᵢ (per cm³) | Fermi level above the valence top (eV) |
| --- | --- | --- | --- | --- | --- |
| 300 | 3.43×10¹⁸ | 1.22×10²⁰ | 73.65 | 2.12×10⁻¹³ | 1.950 |
| 600 | 1.02×10¹⁹ | 4.52×10²⁰ | 36.83 | 6920 | 2.002 |
| 900 | 2.07×10¹⁹ | 9.55×10²⁰ | 24.55 | 3.06×10⁹ | 2.053 |

#### The Hall effect

With one kind of carrier alone, a Hall measurement gives n/r in place of the carriers' density n. With one time between collisions, the factor r is 1 for a single parabolic band, and departs from it where bands are warped or where light and heavy carriers conduct together. The sums were taken on a mesh of 55×49×45. For each carrier, S is the sum of v²(−∂f/∂E) along an axis, in 1/mₑ, and A is that of the slopes times the band's curvature in the plane of two axes, in 1/mₑ². For a field along axis 3, r₃ = A₁₂/(S₁S₂), and likewise for the others. None is given where the carriers would have to move along an axis with a mass over 3, since they would hop. A time that changes with energy would raise r. The fit and these sums took 13 s on 16 CPUs (AMD EPYC).

For electrons, axes 1, 2 and 3 lie along [1 0 −1], (−0.37, −0.92, −0.15) and [2 −1 1].

| T (K) | Per cm³ | S₁ | S₂ | S₃ | A₂₃ | A₁₃ | A₁₂ | r₁ | r₂ | r₃ |
| --- | --- | --- | --- | --- | --- | --- | --- | --- | --- | --- |
| 300 | 10¹⁷ | 3.860 | 3.804 | 3.338 | 12.73 | 12.91 | 14.70 | 1.00 | 1.00 | 1.00 |
| 300 | 10¹⁹ | 3.748 | 3.691 | 3.197 | 11.83 | 12.02 | 13.85 | 1.00 | 1.00 | 1.00 |
| 300 | 10²⁰ | 3.046 | 3.062 | 2.569 | 7.869 | 7.797 | 9.341 | 1.00 | 1.00 | 1.00 |
| 600 | 10¹⁷ | 3.577 | 3.547 | 3.046 | 10.92 | 11.02 | 12.81 | 1.01 | 1.01 | 1.01 |
| 600 | 10¹⁹ | 3.486 | 3.467 | 2.957 | 10.37 | 10.43 | 12.22 | 1.01 | 1.01 | 1.01 |
| 600 | 10²⁰ | 2.868 | 2.839 | 2.407 | 7.069 | 7.103 | 8.418 | 1.03 | 1.03 | 1.03 |
| 900 | 10¹⁷ | 3.158 | 3.136 | 2.674 | 8.950 | 9.004 | 10.56 | 1.07 | 1.07 | 1.07 |
| 900 | 10¹⁹ | 3.075 | 3.056 | 2.599 | 8.539 | 8.581 | 10.09 | 1.08 | 1.07 | 1.07 |
| 900 | 10²⁰ | 2.429 | 2.391 | 2.040 | 5.747 | 5.813 | 6.843 | 1.18 | 1.17 | 1.18 |

### The polymorph's means

Each ordering counts by the share that it stands for at 300 K, among those that have the value.

| Ordering | Share | Holes' mass | Electrons' mass |
| --- | --- | --- | --- |
| F1-1 | 0.151 | 2.04 | 0.269 |
| F1-45 | 0.314 | 2.62 | 0.270 |
| F1-218 | 0.264 | 2.65 | 0.273 |
| Mean | 0.729 | 2.51 | 0.270 |

#### Limits

A mass's error bar is its largest change when a tenth of the k-points is left out of the fit. That covers the sampling alone, and not the functional or the model. Spin–orbit coupling is left out of F1-1, F1-45 and F1-218, though heavy elements make up much of a band edge in the run that relaxed the cell, so that side's mass is uncertain. No Boltzmann mobility of F1-1 is given. It would need the static permittivity and the elastic constants of this cell from DFT. Whether the crystal can be doped is a question for its defects.

## Molecular dynamics of NaZn6Cu6Ag5I24, polymorph F1

Classical molecular dynamics in a learned interatomic potential, by velocity Verlet with stochastic rescaling of the velocities and of the cell, which sample the constant-temperature, constant-pressure ensemble. It asks whether the structure survives heat, where it melts, and how its atoms move. The nuclei are classical, which overstates the heat capacity and the expansion of light or stiffly bound atoms near room temperature, and understates their motion. The potential has no explicit electrons. The runs last tens of picoseconds in small boxes, so surviving them shows that nothing happens quickly, and says nothing of slow decomposition.

Polymorph F1 has several orderings. Those run were F1-45 (31%) and F1-218 (26%), with the shares that they stand for at 300 K, by which the averages are weighted. No run is long enough for the orderings to come to equilibrium, so each keeps the one that it began with unless atoms are seen to move.

### Ordering F1-45

#### The box

Relaxed again in the learned potential, the cell has 42 atoms, with a = 10.291, b = 11.215 and c = 13.458 Å, α = 80.3°, β = 87.8° and γ = 64.0°. Its volume is 32.731 Å³ per atom, 0.6% less than in r²SCAN+rVV10. This is the smallest cell with its shortest edges, and all directions below refer to it.

| Atom | Element | x | y | z |
| --- | --- | --- | --- | --- |
| 1 | Zn | 0.3549 | 0.9372 | 0.8183 |
| 2 | Cu | 0.8713 | 0.5625 | 0.4485 |
| 3 | Cu | 0.7695 | 0.6062 | 0.9034 |
| 4 | Cu | 0.5408 | 0.2236 | 0.7852 |
| 5 | Ag | 0.4431 | 0.2802 | 0.2320 |
| 6 | Cu | 0.2138 | 0.8817 | 0.1191 |
| 7 | Cu | 0.1038 | 0.9387 | 0.5670 |
| 8 | Ag | 0.9634 | 0.8936 | 0.8752 |
| 9 | Ag | 0.5127 | 0.6106 | 0.6465 |
| 10 | Cu | 0.6402 | 0.5499 | 0.2074 |
| 11 | Ag | 0.1769 | 0.2770 | 0.9784 |
| 12 | Na | 0.2944 | 0.2225 | 0.5347 |
| 13 | Ag | 0.8465 | 0.9442 | 0.3149 |
| 14 | Zn | 0.1199 | 0.5608 | 0.7021 |
| 15 | Zn | 0.0141 | 0.6123 | 0.1467 |
| 16 | Zn | 0.7957 | 0.2212 | 0.0358 |
| 17 | Zn | 0.6973 | 0.2773 | 0.4839 |
| 18 | Zn | 0.4583 | 0.8817 | 0.3632 |
| 19 | I | 0.4816 | 0.8133 | 0.1845 |
| 20 | I | 0.2507 | 0.8005 | 0.9454 |
| 21 | I | 0.8231 | 0.7630 | 0.0017 |
| 22 | I | 0.6459 | 0.4827 | 0.0277 |
| 23 | I | 0.5941 | 0.7698 | 0.7482 |
| 24 | I | 0.9856 | 0.4379 | 0.8138 |
| 25 | I | 0.3795 | 0.4816 | 0.7809 |
| 26 | I | 0.7737 | 0.4224 | 0.5789 |
| 27 | I | 0.1291 | 0.5199 | 0.5154 |
| 28 | I | 0.9036 | 0.4801 | 0.2747 |
| 29 | I | 0.5103 | 0.4393 | 0.3383 |
| 30 | I | 0.2958 | 0.1408 | 0.3356 |
| 31 | I | 0.2484 | 0.4505 | 0.0686 |
| 32 | I | 0.6683 | 0.0883 | 0.1410 |
| 33 | I | 0.0545 | 0.1404 | 0.1142 |
| 34 | I | 0.4336 | 0.0859 | 0.9093 |
| 35 | I | 0.8017 | 0.1757 | 0.8513 |
| 36 | I | 0.5942 | 0.1405 | 0.6116 |
| 37 | I | 0.1552 | 0.0852 | 0.6782 |
| 38 | I | 0.9685 | 0.8208 | 0.6830 |
| 39 | I | 0.9305 | 0.1045 | 0.4121 |
| 40 | I | 0.3213 | 0.7675 | 0.4816 |
| 41 | I | 0.7085 | 0.8192 | 0.4483 |
| 42 | I | 0.1008 | 0.7498 | 0.2438 |

It was repeated 2×2×2 times, which gives 336 atoms and a box 18.5 Å wide at its narrowest. The time step was 3 fs, set by the lightest atom.

#### Heating until it flows

Three independent runs began at 100 K and were heated at 20 K/ps at zero pressure, with the cell free to change size and shape. The first run's table has every element. Each row is a mean over 2 ps. An element's order is the projection of its 20 strongest Bragg amplitudes on those of the crystal at rest, Re Σ F(hkl) F₀(hkl)* / Σ |F₀(hkl)|². Vibration lowers it gently, and melting takes it to 0. Its move is the mean squared shift, in Å², of its atoms' mean positions since two rows before. The order counts as lost from where its mean over the atoms stays under 0.25, which sliding layers or turning groups can bring about too. The box flows from where every element's move stays over 1.5 Å².

| T (K) | Enthalpy (meV/atom) | V (Å³/atom) | Zn order | Cu order | Ag order | Na order | I order | Mean order | Zn move | Cu move | Ag move | Na move | I move |
| --- | --- | --- | --- | --- | --- | --- | --- | --- | --- | --- | --- | --- | --- |
| 120 | 0.0 | 32.993 | 0.99 | 0.97 | 0.97 | 0.99 | 0.97 | 0.97 | 0.00 | 0.00 | 0.00 | 0.00 | 0.00 |
| 160 | 10.1 | 32.952 | 0.98 | 0.96 | 0.95 | 0.99 | 0.95 | 0.96 | 0.00 | 0.00 | 0.01 | 0.01 | 0.00 |
| 199 | 21.6 | 33.193 | 0.97 | 0.95 | 0.95 | 0.98 | 0.94 | 0.95 | 0.00 | 0.00 | 0.00 | 0.01 | 0.00 |
| 239 | 31.1 | 33.142 | 0.97 | 0.93 | 0.94 | 0.98 | 0.93 | 0.94 | 0.00 | 0.00 | 0.01 | 0.01 | 0.00 |
| 279 | 42.5 | 33.217 | 0.97 | 0.93 | 0.92 | 0.97 | 0.92 | 0.93 | 0.00 | 0.01 | 0.01 | 0.01 | 0.00 |
| 319 | 54.2 | 33.336 | 0.96 | 0.92 | 0.91 | 0.97 | 0.91 | 0.92 | 0.00 | 0.01 | 0.01 | 0.01 | 0.00 |
| 358 | 64.8 | 33.323 | 0.96 | 0.90 | 0.89 | 0.95 | 0.90 | 0.91 | 0.00 | 0.01 | 0.02 | 0.08 | 0.00 |
| 398 | 76.4 | 33.507 | 0.95 | 0.88 | 0.89 | 0.92 | 0.90 | 0.90 | 0.00 | 0.02 | 0.01 | 0.36 | 0.00 |
| 438 | 87.8 | 33.604 | 0.95 | 0.88 | 0.85 | 0.85 | 0.88 | 0.89 | 0.01 | 0.02 | 0.05 | 1.06 | 0.01 |
| 478 | 102.4 | 33.778 | 0.95 | 0.85 | 0.84 | 0.94 | 0.87 | 0.88 | 0.01 | 0.04 | 0.03 | 0.37 | 0.01 |
| 518 | 111.0 | 33.921 | 0.94 | 0.83 | 0.83 | 0.91 | 0.86 | 0.86 | 0.01 | 0.05 | 0.07 | 0.57 | 0.01 |
| 557 | 120.7 | 34.415 | 0.93 | 0.82 | 0.79 | 0.94 | 0.84 | 0.84 | 0.01 | 0.07 | 0.06 | 0.12 | 0.01 |
| 597 | 139.7 | 34.216 | 0.93 | 0.76 | 0.73 | 0.81 | 0.81 | 0.81 | 0.02 | 0.25 | 0.15 | 0.95 | 0.02 |
| 637 | 148.8 | 34.253 | 0.92 | 0.74 | 0.76 | 0.85 | 0.81 | 0.81 | 0.02 | 0.93 | 0.10 | 0.32 | 0.02 |
| 677 | 158.4 | 34.086 | 0.90 | 0.73 | 0.71 | 0.72 | 0.79 | 0.78 | 0.03 | 0.63 | 0.16 | 2.58 | 0.03 |
| 716 | 170.9 | 34.443 | 0.90 | 0.70 | 0.67 | 0.69 | 0.78 | 0.77 | 0.03 | 0.16 | 0.82 | 1.92 | 0.03 |
| 756 | 187.7 | 34.290 | 0.88 | 0.68 | 0.60 | 0.81 | 0.76 | 0.75 | 0.04 | 0.24 | 1.46 | 2.33 | 0.04 |
| 796 | 211.7 | 34.740 | 0.88 | 0.61 | 0.49 | 0.73 | 0.73 | 0.71 | 0.06 | 0.48 | 2.55 | 2.61 | 0.05 |
| 836 | 230.1 | 35.213 | 0.84 | 0.48 | 0.45 | 0.64 | 0.68 | 0.64 | 0.09 | 2.05 | 2.60 | 2.87 | 0.08 |
| 876 | 251.9 | 35.704 | 0.80 | 0.39 | 0.32 | 0.48 | 0.66 | 0.60 | 0.23 | 3.87 | 7.39 | 7.50 | 0.10 |
| 915 | 270.3 | 36.088 | 0.75 | 0.26 | 0.26 | 0.32 | 0.61 | 0.53 | 0.28 | 5.51 | 9.20 | 11.19 | 0.13 |
| 955 | 274.1 | 36.068 | 0.72 | 0.24 | 0.25 | 0.26 | 0.59 | 0.51 | 0.49 | 7.03 | 11.67 | 12.45 | 0.16 |
| 995 | 301.0 | 36.243 | 0.64 | 0.22 | 0.11 | 0.00 | 0.53 | 0.44 | 0.76 | 7.96 | 11.83 | 11.07 | 0.23 |
| 1035 | 316.2 | 37.495 | 0.57 | 0.15 | 0.14 | 0.06 | 0.51 | 0.41 | 1.22 | 7.33 | 15.34 | 18.08 | 0.32 |
| 1074 | 338.3 | 38.512 | 0.46 | 0.07 | 0.10 | 0.02 | 0.41 | 0.32 | 1.97 | 10.05 | 17.57 | 24.77 | 0.53 |
| 1114 | 351.5 | 38.977 | 0.42 | 0.04 | 0.06 | 0.06 | 0.30 | 0.25 | 2.39 | 11.11 | 16.13 | 12.35 | 0.69 |
| 1154 | 374.3 | 39.298 | 0.28 | 0.03 | 0.06 | 0.04 | 0.17 | 0.15 | 4.11 | 10.61 | 19.94 | 16.12 | 2.12 |
| 1194 | 394.2 | 40.338 | 0.10 | 0.02 | 0.01 | 0.03 | 0.05 | 0.05 | 6.37 | 12.78 | 22.15 | 32.66 | 4.98 |
| 1234 | 402.8 | 41.258 | 0.08 | 0.00 | 0.03 | -0.02 | 0.04 | 0.04 | 6.38 | 16.19 | 22.45 | 36.84 | 5.15 |
| 1273 | 425.4 | 42.054 | 0.01 | -0.03 | 0.01 | -0.03 | 0.00 | 0.00 | 8.96 | 19.65 | 23.75 | 35.72 | 6.73 |
| 1313 | 435.3 | 43.396 | 0.01 | -0.02 | 0.02 | 0.00 | 0.00 | 0.00 | 11.25 | 16.85 | 22.19 | 31.34 | 8.90 |
| 1353 | 452.1 | 43.695 | -0.01 | 0.01 | 0.02 | -0.06 | 0.00 | 0.00 | 11.49 | 24.25 | 25.37 | 34.57 | 10.47 |

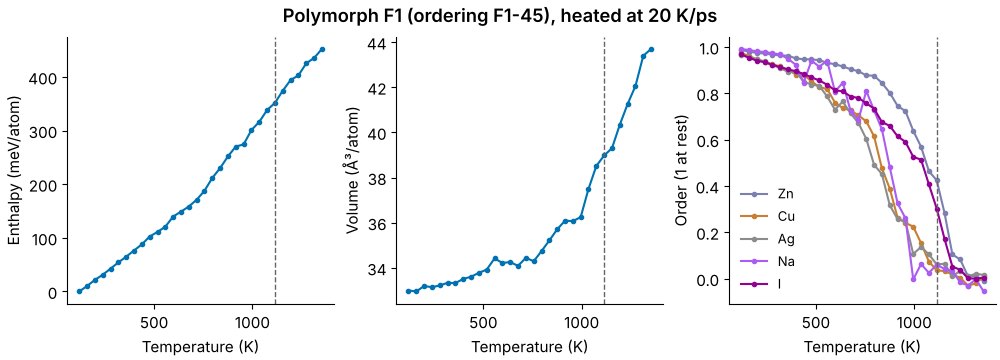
The enthalpy (from the first point), volume and each element's order as polymorph F1 (ordering F1-45) is heated at 20 K/ps in the learned potential. The dashed line, at 1114 K, is where the order's mean over the atoms falls under 0.25 for good.

Heated at 20 K/ps, the crystal lost its order at about 1114 K, and all its atoms flowed from about 1154 K. A perfect crystal with no surface superheats at this rate, so it would melt below where it flowed.

Another run, with the order's mean over the atoms, and the least move among the elements:

| T (K) | Enthalpy (meV/atom) | V (Å³/atom) | Mean order | Move |
| --- | --- | --- | --- | --- |
| 120 | 0.0 | 32.926 | 0.97 | 0.00 |
| 160 | 10.0 | 32.859 | 0.96 | 0.00 |
| 199 | 21.4 | 33.003 | 0.95 | 0.00 |
| 239 | 31.2 | 33.093 | 0.94 | 0.00 |
| 279 | 43.8 | 33.196 | 0.92 | 0.00 |
| 319 | 52.6 | 33.393 | 0.92 | 0.00 |
| 358 | 63.3 | 33.338 | 0.91 | 0.00 |
| 398 | 76.5 | 33.695 | 0.90 | 0.01 |
| 438 | 87.9 | 33.774 | 0.88 | 0.01 |
| 478 | 103.1 | 33.705 | 0.86 | 0.01 |
| 518 | 112.1 | 34.048 | 0.85 | 0.01 |
| 557 | 120.9 | 33.994 | 0.85 | 0.01 |
| 597 | 134.0 | 33.656 | 0.83 | 0.01 |
| 637 | 143.1 | 34.002 | 0.82 | 0.02 |
| 677 | 162.8 | 34.463 | 0.80 | 0.03 |
| 716 | 178.9 | 34.834 | 0.75 | 0.03 |
| 756 | 198.2 | 35.169 | 0.71 | 0.06 |
| 796 | 220.7 | 34.892 | 0.65 | 0.08 |
| 836 | 236.9 | 35.250 | 0.61 | 0.10 |
| 876 | 252.3 | 36.004 | 0.55 | 0.14 |
| 915 | 278.0 | 36.513 | 0.48 | 0.17 |
| 955 | 286.4 | 37.338 | 0.46 | 0.25 |
| 995 | 303.9 | 37.213 | 0.41 | 0.24 |
| 1035 | 320.7 | 37.407 | 0.32 | 0.54 |
| 1074 | 343.6 | 38.608 | 0.26 | 0.83 |
| 1114 | 370.1 | 40.089 | 0.10 | 2.86 |
| 1154 | 378.1 | 40.998 | 0.05 | 4.04 |
| 1194 | 404.4 | 42.437 | 0.01 | 8.02 |
| 1234 | 416.2 | 42.653 | 0.01 | 9.10 |
| 1273 | 424.5 | 43.869 | 0.00 | 7.05 |

Another run, with the order's mean over the atoms, and the least move among the elements:

| T (K) | Enthalpy (meV/atom) | V (Å³/atom) | Mean order | Move |
| --- | --- | --- | --- | --- |
| 120 | 0.0 | 32.880 | 0.97 | 0.00 |
| 160 | 9.8 | 32.993 | 0.96 | 0.00 |
| 199 | 22.8 | 33.054 | 0.95 | 0.00 |
| 239 | 30.5 | 33.182 | 0.94 | 0.00 |
| 279 | 41.2 | 33.278 | 0.93 | 0.00 |
| 319 | 49.8 | 33.315 | 0.92 | 0.00 |
| 358 | 65.5 | 33.592 | 0.90 | 0.00 |
| 398 | 76.1 | 33.777 | 0.89 | 0.01 |
| 438 | 89.7 | 33.970 | 0.87 | 0.01 |
| 478 | 94.8 | 33.734 | 0.88 | 0.01 |
| 518 | 107.9 | 33.944 | 0.87 | 0.01 |
| 557 | 121.8 | 33.759 | 0.86 | 0.01 |
| 597 | 138.2 | 33.958 | 0.82 | 0.02 |
| 637 | 155.2 | 34.483 | 0.80 | 0.02 |
| 677 | 160.2 | 34.774 | 0.78 | 0.03 |
| 716 | 179.7 | 34.738 | 0.75 | 0.04 |
| 756 | 191.3 | 34.935 | 0.70 | 0.04 |
| 796 | 206.3 | 35.130 | 0.68 | 0.07 |
| 836 | 227.1 | 35.476 | 0.66 | 0.06 |
| 876 | 247.8 | 35.855 | 0.59 | 0.08 |
| 915 | 261.6 | 36.189 | 0.55 | 0.14 |
| 955 | 280.9 | 36.510 | 0.48 | 0.21 |
| 995 | 297.3 | 37.100 | 0.47 | 0.15 |
| 1035 | 314.3 | 37.026 | 0.42 | 0.38 |
| 1074 | 332.3 | 37.532 | 0.37 | 0.30 |
| 1114 | 357.2 | 37.906 | 0.31 | 0.70 |
| 1154 | 362.4 | 38.218 | 0.23 | 1.00 |
| 1194 | 398.5 | 39.713 | 0.11 | 2.55 |
| 1234 | 411.6 | 40.926 | 0.04 | 5.70 |
| 1273 | 423.7 | 41.714 | 0.00 | 7.98 |
| 1313 | 444.6 | 43.972 | 0.00 | 10.39 |
| 1353 | 461.7 | 45.166 | 0.01 | 12.64 |

Read in the same way, the runs give:

| Run | Order lost (K) | Flows (K) |
| --- | --- | --- |
| 1 | 1114 | 1154 |
| 2 | 1114 | 1114 |
| 3 | 1154 | 1194 |

Over 3 independent heating runs the order was lost at 1128 ± 20 K. That error is the runs' scatter, and leaves out the potential's own. It is the standard error of the mean, or half the step between rows if that is larger.

#### The crystal beside its own melt

A second copy of the box was melted, and cooled to 840 K. That melt and the crystal were each followed there for 8 ps at zero pressure. The enthalpy is from the crystal at rest. Errors are from five blocks, and are doubled, since blocks so short are correlated.

|  | Enthalpy (meV/atom) | V (Å³/atom) |
| --- | --- | --- |
| Crystal | 276.0 ± 8.3 | 36.208 ± 0.233 |
| Melt | 325.9 ± 1.7 | 40.655 ± 0.273 |

So the heat of melting at that temperature is 325.9 − 276.0 = 50 ± 8 meV per atom, and the volume changes by 40.655/36.208 − 1 = 12%. A melt that is thick at that temperature may not have had time to settle, which those errors leave out.

A surface takes away the barrier to melting, so such a melt was stacked on a slab of the crystal 40.7 Å thick, cut across the b axis where that leaves the least dipole. That gave 1008 atoms, 65.1 Å long, with two interfaces of 581 Å². Copies settled for 4 ps at each temperature and then ran for 40 ps at zero pressure. Melting takes up heat and freezing gives it out, so the enthalpy shows which side grows. The table has it in meV per atom, from the mean of each run's first three values.

| Time (ps) | 670 K | 750 K | 840 K | 920 K | 1000 K | 1090 K |
| --- | --- | --- | --- | --- | --- | --- |
| 1 | -1.0 | 1.4 | 0.0 | -2.7 | -0.9 | -7.0 |
| 3 | 0.7 | -3.4 | -1.1 | 0.9 | -1.6 | 1.1 |
| 5 | 0.4 | 2.0 | 1.1 | 1.8 | 2.5 | 5.9 |
| 7 | -3.8 | 1.5 | 2.2 | 1.1 | -0.8 | 8.7 |
| 9 | -5.1 | 0.5 | 7.0 | 3.3 | 5.6 | 8.5 |
| 11 | -6.3 | 0.9 | 7.8 | 7.9 | 7.9 | 11.8 |
| 13 | -4.6 | 2.3 | 13.7 | 14.9 | 10.9 | 9.1 |
| 15 | 0.4 | 4.1 | 11.1 | 10.4 | 8.3 | 9.9 |
| 17 | -2.2 | 6.4 | 11.8 | 11.8 | 14.1 | 15.7 |
| 19 | -1.0 | 2.5 | 4.8 | 11.2 | 22.0 | 18.3 |
| 21 | -1.7 | 4.9 | 15.2 | 14.6 | 16.3 | 21.0 |
| 23 | -1.3 | 7.9 | 16.0 | 22.5 | 15.5 | 18.4 |
| 25 | 5.1 | 5.9 | 17.7 | 13.2 | 21.0 | 15.3 |
| 27 | 1.3 | 9.1 | 17.0 | 17.7 | 18.1 | 18.7 |
| 29 | 1.7 | 8.0 | 15.6 | 21.4 | 18.1 | 20.4 |
| 31 | 2.4 | 7.2 | 18.8 | 18.5 | 14.4 | 21.7 |
| 33 | -0.3 | 11.1 | 21.1 | 20.0 | 9.0 | 17.9 |
| 35 | 1.1 | 11.9 | 21.9 | 20.2 | 14.4 | 10.1 |
| 37 | 2.6 | 11.6 | 21.1 | 19.8 | 20.0 | 14.2 |
| 39 | -0.5 | 9.6 | 15.7 | 20.9 | 19.9 | 13.4 |

The mean of the last three values, over the heat of melting of 50 meV per atom, is the run's rise, which is about the share of the box that melted between those times. It misses what melted sooner, so it can be small in a hot run whose slab has gone. Its error is from the scatter between successive values, taken 1.6 times since they are correlated. The table also gives the share of each element's atoms in the slab that ended within 1.5 Å of where they began, and the share of the melt's atoms within 0.7 Å of the crystal's lattice, carried on beyond its faces, at the start and at the end. A run melts if its rise is over 6% and over twice its error. If instead no element kept 30% of its places, its slab counts as gone, by melting while it settled, provided that a colder run melted. Otherwise it has only left its places, as sliding would do too. It grows if half the melt ends on the lattice, or if the enthalpy fell by 6% and the share on the lattice rose by 10 points, since a cold melt also gives out heat by relaxing.

| T (K) | Rise (%) | Zn kept (%) | Cu kept (%) | Ag kept (%) | Na kept (%) | I kept (%) | Melt on the lattice (%) | Verdict |
| --- | --- | --- | --- | --- | --- | --- | --- | --- |
| 670 | 2 ± 5 | 81 | 44 | 34 | 6 | 94 | 2 to 1 | steady |
| 750 | 22 ± 5 | 75 | 21 | 16 | 12 | 85 | 2 to 1 | melts |
| 840 | 39 ± 7 | 11 | 0 | 0 | 0 | 16 | 2 to 0 | melts |
| 920 | 41 ± 7 | 6 | 0 | 0 | 0 | 5 | 1 to 1 | melts |
| 1000 | 36 ± 8 | 2 | 0 | 0 | 6 | 0 | 2 to 1 | melts |
| 1090 | 25 ± 7 | 1 | 0 | 0 | 0 | 1 | 2 to 1 | melts |

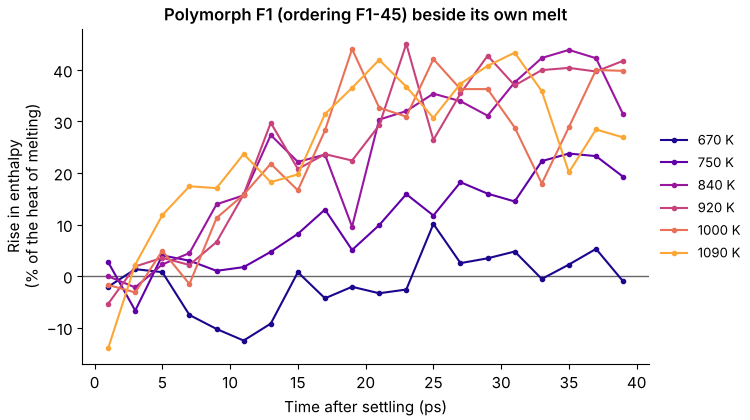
The enthalpy of a box of polymorph F1 (ordering F1-45) and its melt against time, at 6 temperatures, from each run's start and as a share of the heat of melting. A rising line is melting, and a falling one is growth or a relaxing melt. A level line is a slab that neither melts nor grows, or one that has already gone.

Beside its own melt it melted from 750 K, and at 670 K did not clearly melt in 40 ps. It was never seen to grow, so the melting point may be well below 750 K, and below runs in which the slab stood. A complex crystal grows far more slowly than it melts, and a slab this thin can melt a little below the bulk. This is melting to a liquid of the same composition, and a real sample may first split into other compounds, which takes longer than any of these runs.

#### Runs at fixed temperatures

Independent runs began from the crystal at rest. Each settled for 10 ps and was measured for 20 ps at zero pressure, and then ran for 20 ps in its mean cell with a weak thermostat, so that the vibrations are undisturbed. The temperatures were chosen from the runs above. The enthalpy is measured from the crystal at rest, and errors are from five blocks.

| T set (K) | T found (K) | Enthalpy (meV/atom) | V (Å³/atom) | a (Å) | b (Å) | c (Å) | α (°) | β (°) | γ (°) |
| --- | --- | --- | --- | --- | --- | --- | --- | --- | --- |
| 300 | 297 | 79.6 ± 0.7 | 33.418 ± 0.023 | 10.376 ± 0.020 | 11.263 ± 0.011 | 13.581 ± 0.023 | 80.06 ± 0.10 | 87.74 ± 0.13 | 63.98 ± 0.12 |
| 400 | 397 | 108.0 ± 0.6 | 33.601 ± 0.025 | 10.391 ± 0.014 | 11.319 ± 0.025 | 13.610 ± 0.018 | 79.87 ± 0.10 | 87.59 ± 0.06 | 63.69 ± 0.19 |
| 500 | 501 | 139.4 ± 0.8 | 33.865 ± 0.071 | 10.413 ± 0.033 | 11.361 ± 0.011 | 13.619 ± 0.025 | 79.93 ± 0.29 | 87.48 ± 0.14 | 63.82 ± 0.18 |
| 600 | 594 | 171.5 ± 1.5 | 34.382 ± 0.064 | 10.404 ± 0.022 | 11.385 ± 0.025 | 13.738 ± 0.013 | 79.79 ± 0.11 | 87.45 ± 0.15 | 64.47 ± 0.27 |
| 700 | 700 | 220.8 ± 2.7 | 34.968 ± 0.059 | 10.439 ± 0.017 | 11.560 ± 0.027 | 13.765 ± 0.010 | 80.22 ± 0.12 | 87.26 ± 0.29 | 63.86 ± 0.39 |

A run that is still changing shows a drift. These are successive tenths of each measured stretch, as the enthalpy in meV per atom and V in Å³ per atom.

| Tenth | 300 K | 400 K | 500 K | 600 K | 700 K |
| --- | --- | --- | --- | --- | --- |
| 1 | 81.6, 33.393 | 106.6, 33.478 | 137.7, 34.074 | 175.4, 34.511 | 208.3, 34.637 |
| 2 | 81.3, 33.489 | 108.1, 33.844 | 142.5, 34.033 | 177.6, 34.304 | 215.0, 34.941 |
| 3 | 81.8, 33.427 | 109.4, 33.638 | 146.7, 33.833 | 172.2, 34.368 | 224.8, 35.086 |
| 4 | 80.2, 33.298 | 109.4, 33.454 | 137.1, 33.843 | 173.4, 34.738 | 228.1, 35.182 |
| 5 | 77.6, 33.472 | 107.5, 33.569 | 136.9, 33.769 | 170.2, 34.631 | 225.6, 35.219 |
| 6 | 80.2, 33.483 | 104.9, 33.530 | 137.2, 33.783 | 170.7, 34.312 | 223.2, 34.850 |
| 7 | 79.2, 33.394 | 108.1, 33.568 | 138.2, 33.998 | 168.4, 34.185 | 225.7, 34.978 |
| 8 | 78.2, 33.341 | 107.1, 33.616 | 140.5, 33.994 | 171.8, 34.360 | 221.7, 34.986 |
| 9 | 77.9, 33.440 | 108.8, 33.579 | 137.9, 33.576 | 167.3, 34.275 | 216.9, 34.666 |
| 10 | 77.6, 33.442 | 110.1, 33.738 | 138.9, 33.753 | 168.2, 34.133 | 218.7, 35.134 |

Straight lines were put through the runs at 300, 400, 500 and 600 K. They take the two coldest runs, and further ones for as long as the framework stands, no element diffuses and the relaxed frame stays within 3 meV per atom of the coldest's (below). A line's slope is Σ (T − T̄) y / Σ (T − T̄)², where T is the temperature found and Σ (T − T̄)² = 49525 K². With y = ln V, the volume's expansion is 4.612/49525 = 93 ± 17 × 10⁻⁶/K. The same for a, b and c gives 10 ± 9, 36 ± 8 and 35 ± 13 × 10⁻⁶/K. With y the enthalpy in meV, the heat capacity is 15280/49525 = 0.3085 meV/K per atom, or 3.58 ± 0.11 k. The errors are from the blocks' errors, or from the points' scatter about the line where that is larger. These are means over that range with classical nuclei, and a classical harmonic crystal has exactly 3 k.

#### Whether it survives

The last frame of each run was relaxed at 0 K, cell and all. A crystal that only vibrated returns to its starting energy, one that gathered defects ends above it, and an end below it is a lower structure or distortion that this box can hold. The framework counts as standing if the order's mean over the atoms is over 0.2 and some element's is over 0.3.

| T (K) | Zn order | Cu order | Ag order | Na order | I order | Mean order | Relaxed energy (meV/atom) | Relaxed V (Å³/atom) | Atoms off their sites |
| --- | --- | --- | --- | --- | --- | --- | --- | --- | --- |
| 300 | 0.96 | 0.91 | 0.91 | 0.96 | 0.91 | 0.92 | 0.0 | 32.728 | 0 |
| 400 | 0.95 | 0.88 | 0.87 | 0.96 | 0.88 | 0.89 | 0.3 | 32.704 | 1 Na |
| 500 | 0.93 | 0.82 | 0.75 | 0.89 | 0.85 | 0.85 | 2.8 | 32.735 | 1 Cu, 1 Ag, 1 Na |
| 600 | 0.92 | 0.76 | 0.71 | 0.78 | 0.82 | 0.81 | 2.8 | 32.773 | 1 Cu, 2 Ag, 1 Na |
| 700 | 0.85 | 0.26 | 0.35 | 0.14 | 0.73 | 0.62 | 21.0 | 32.824 | 1 Zn, 36 Cu, 25 Ag, 7 Na, 2 I |

The framework stood for 50 ps at 300, 400, 500, 600 and 700 K. Relaxed at 0 K, the last frame from 300 K returned to the starting structure. That from 700 K ended 21.0 meV per atom above the starting structure, with 71 atoms more than 0.7 Å from any starting site of their element, and 500 and 600 K gave a higher state too. That from 400 K ended level with the starting structure, with 1 atom more than 0.7 Å from any starting site of its element. Cu diffused through the standing framework at 700 K, with D = 1.0 × 10⁻⁵ cm²/s at 700 K. Most Cu atoms were at some time over 1 Å from their first site at 600 K, though no D was resolved. Wide swings, groups that turn or tilt, and a few hops can each do that. Ag diffused through the standing framework at 700 K, with D = 1.4 × 10⁻⁵ cm²/s at 700 K. Most Ag atoms were at some time over 1 Å from their first site at 600 K, though no D was resolved. Wide swings, groups that turn or tilt, and a few hops can each do that. Na diffused through the standing framework at 700 K, with D = 2.5 × 10⁻⁵ cm²/s at 700 K. Most Na atoms were at some time over 1 Å from their first site at 500 and 600 K, though no D was resolved. Wide swings, groups that turn or tilt, and a few hops can each do that.

#### Thermal motion

The atoms' paths were followed over the last 40 ps of each run.

The mean squared displacement of Zn, in Å²:

| Time (ps) | 300 K | 400 K | 500 K | 600 K | 700 K |
| --- | --- | --- | --- | --- | --- |
| 0.05 | 0.025 | 0.033 | 0.041 | 0.049 | 0.059 |
| 0.10 | 0.063 | 0.084 | 0.106 | 0.127 | 0.157 |
| 0.15 | 0.081 | 0.110 | 0.142 | 0.174 | 0.226 |
| 0.26 | 0.155 | 0.206 | 0.261 | 0.311 | 0.406 |
| 0.46 | 0.185 | 0.251 | 0.328 | 0.402 | 0.584 |
| 0.77 | 0.155 | 0.220 | 0.293 | 0.375 | 0.618 |
| 1.33 | 0.119 | 0.175 | 0.227 | 0.319 | 0.579 |
| 2.29 | 0.143 | 0.201 | 0.267 | 0.327 | 0.600 |
| 3.98 | 0.138 | 0.193 | 0.260 | 0.339 | 0.655 |
| 6.02 | 0.137 | 0.199 | 0.261 | 0.342 | 0.675 |
| 8.01 | 0.133 | 0.188 | 0.257 | 0.341 | 0.728 |
| 10.00 | 0.137 | 0.201 | 0.254 | 0.324 | 0.729 |
| 11.98 | 0.139 | 0.197 | 0.264 | 0.339 | 0.750 |
| 13.97 | 0.133 | 0.192 | 0.258 | 0.334 | 0.765 |
| 16.01 | 0.135 | 0.200 | 0.247 | 0.351 | 0.696 |

The mean squared displacement of Cu, in Å²:

| Time (ps) | 300 K | 400 K | 500 K | 600 K | 700 K |
| --- | --- | --- | --- | --- | --- |
| 0.05 | 0.028 | 0.038 | 0.047 | 0.057 | 0.066 |
| 0.10 | 0.088 | 0.120 | 0.151 | 0.183 | 0.213 |
| 0.15 | 0.146 | 0.202 | 0.259 | 0.321 | 0.385 |
| 0.26 | 0.230 | 0.338 | 0.459 | 0.600 | 0.768 |
| 0.46 | 0.346 | 0.520 | 0.734 | 1.001 | 1.416 |
| 0.77 | 0.243 | 0.396 | 0.622 | 0.940 | 1.735 |
| 1.33 | 0.247 | 0.402 | 0.583 | 0.949 | 2.050 |
| 2.29 | 0.239 | 0.388 | 0.604 | 0.988 | 2.736 |
| 3.98 | 0.244 | 0.383 | 0.609 | 1.071 | 3.903 |
| 6.02 | 0.240 | 0.386 | 0.619 | 1.163 | 5.227 |
| 8.01 | 0.240 | 0.385 | 0.626 | 1.246 | 6.450 |
| 10.00 | 0.235 | 0.384 | 0.634 | 1.340 | 7.703 |
| 11.98 | 0.233 | 0.373 | 0.616 | 1.434 | 8.668 |
| 13.97 | 0.243 | 0.406 | 0.623 | 1.405 | 10.150 |
| 16.01 | 0.238 | 0.389 | 0.591 | 1.549 | 11.080 |

The mean squared displacement of Ag, in Å²:

| Time (ps) | 300 K | 400 K | 500 K | 600 K | 700 K |
| --- | --- | --- | --- | --- | --- |
| 0.05 | 0.018 | 0.023 | 0.029 | 0.034 | 0.042 |
| 0.10 | 0.061 | 0.081 | 0.101 | 0.120 | 0.145 |
| 0.15 | 0.114 | 0.152 | 0.191 | 0.231 | 0.282 |
| 0.26 | 0.217 | 0.298 | 0.385 | 0.480 | 0.615 |
| 0.46 | 0.422 | 0.591 | 0.788 | 1.016 | 1.401 |
| 0.77 | 0.387 | 0.589 | 0.902 | 1.298 | 2.241 |
| 1.33 | 0.229 | 0.343 | 0.590 | 1.006 | 2.799 |
| 2.29 | 0.286 | 0.434 | 0.785 | 1.140 | 3.681 |
| 3.98 | 0.299 | 0.432 | 0.842 | 1.180 | 5.178 |
| 6.02 | 0.286 | 0.436 | 0.890 | 1.286 | 6.881 |
| 8.01 | 0.279 | 0.429 | 0.908 | 1.288 | 8.494 |
| 10.00 | 0.280 | 0.424 | 0.971 | 1.377 | 10.112 |
| 11.98 | 0.285 | 0.457 | 0.973 | 1.439 | 11.824 |
| 13.97 | 0.268 | 0.427 | 1.165 | 1.531 | 13.792 |
| 16.01 | 0.290 | 0.435 | 1.137 | 1.599 | 15.256 |

The mean squared displacement of Na, in Å²:

| Time (ps) | 300 K | 400 K | 500 K | 600 K | 700 K |
| --- | --- | --- | --- | --- | --- |
| 0.05 | 0.074 | 0.093 | 0.124 | 0.144 | 0.167 |
| 0.10 | 0.173 | 0.223 | 0.316 | 0.375 | 0.458 |
| 0.15 | 0.186 | 0.257 | 0.411 | 0.496 | 0.648 |
| 0.26 | 0.298 | 0.402 | 0.656 | 0.744 | 0.946 |
| 0.46 | 0.492 | 0.684 | 1.175 | 1.346 | 1.643 |
| 0.77 | 0.493 | 0.732 | 1.556 | 1.793 | 2.346 |
| 1.33 | 0.366 | 0.579 | 1.742 | 2.056 | 3.360 |
| 2.29 | 0.457 | 0.749 | 2.087 | 2.469 | 4.909 |
| 3.98 | 0.465 | 0.813 | 2.408 | 2.969 | 7.822 |
| 6.02 | 0.399 | 0.883 | 2.573 | 3.224 | 11.410 |
| 8.01 | 0.422 | 0.861 | 2.578 | 3.268 | 14.674 |
| 10.00 | 0.385 | 0.801 | 2.812 | 3.364 | 18.177 |
| 11.98 | 0.417 | 0.806 | 2.946 | 3.370 | 20.291 |
| 13.97 | 0.411 | 0.877 | 2.572 | 3.383 | 22.284 |
| 16.01 | 0.381 | 0.902 | 3.009 | 3.380 | 26.363 |

The mean squared displacement of I, in Å²:

| Time (ps) | 300 K | 400 K | 500 K | 600 K | 700 K |
| --- | --- | --- | --- | --- | --- |
| 0.05 | 0.015 | 0.019 | 0.024 | 0.029 | 0.034 |
| 0.10 | 0.048 | 0.064 | 0.080 | 0.096 | 0.114 |
| 0.15 | 0.082 | 0.111 | 0.140 | 0.171 | 0.205 |
| 0.26 | 0.137 | 0.188 | 0.241 | 0.297 | 0.372 |
| 0.46 | 0.204 | 0.279 | 0.361 | 0.445 | 0.589 |
| 0.77 | 0.175 | 0.247 | 0.331 | 0.418 | 0.611 |
| 1.33 | 0.128 | 0.188 | 0.239 | 0.331 | 0.519 |
| 2.29 | 0.146 | 0.207 | 0.278 | 0.344 | 0.512 |
| 3.98 | 0.148 | 0.205 | 0.271 | 0.349 | 0.535 |
| 6.02 | 0.142 | 0.207 | 0.278 | 0.355 | 0.534 |
| 8.01 | 0.141 | 0.200 | 0.273 | 0.352 | 0.544 |
| 10.00 | 0.142 | 0.202 | 0.268 | 0.345 | 0.552 |
| 11.98 | 0.141 | 0.208 | 0.265 | 0.359 | 0.538 |
| 13.97 | 0.138 | 0.205 | 0.285 | 0.346 | 0.543 |
| 16.01 | 0.140 | 0.202 | 0.264 | 0.357 | 0.560 |

U is the variance of an atom's position along one direction, for the atoms that kept to one site, with their mean position over each picosecond within 1 Å of it, and B = 8π²U is the thermal factor that diffraction would measure. Their errors are from the scatter among copies of one site, and from how far the run was off its temperature, and are doubled, since the copies don't move independently. The counts and the furthest move compare an atom's mean position in the last picosecond with that in the first, so they leave out vibration and fast turning. D is a sixth of the slope of the mean squared displacement, between a tenth and four tenths of the run. It is resolved if it's over three times its error, from resampling the atoms, and ten atoms went beyond 2 Å, or if it's over twice its error and five went beyond 6 Å. The element then diffuses if two went beyond 6 Å, and otherwise D is an upper limit. Short of that, it changes place if any atom went beyond 2 Å, and strays if over a quarter of its atoms didn't keep to one site. Otherwise it vibrates, off its site if half its atoms ended over 0.5 Å from any.

| T (K) | Element | Atoms | Kept one site | Median from a site (Å) | U (Å²) | B (Å²) | Over 2 Å | Over 6 Å | Furthest (Å) | D (cm²/s) | Verdict |
| --- | --- | --- | --- | --- | --- | --- | --- | --- | --- | --- | --- |
| 300 | Zn | 48 | 48 | 0.08 | 0.0230 ± 0.0007 | 1.81 ± 0.05 | 0 | 0 | 0.2 | not resolved | vibrates |
| 300 | Cu | 48 | 48 | 0.09 | 0.0404 ± 0.0013 | 3.19 ± 0.11 | 0 | 0 | 0.4 | not resolved | vibrates |
| 300 | Ag | 40 | 39 | 0.14 | 0.0470 ± 0.0017 | 3.71 ± 0.14 | 0 | 0 | 0.3 | not resolved | vibrates |
| 300 | Na | 8 | 6 | 0.16 | 0.0608 ± 0.0023 | 4.80 ± 0.18 | 0 | 0 | 0.4 | not resolved | vibrates |
| 300 | I | 192 | 192 | 0.09 | 0.0240 ± 0.0006 | 1.90 ± 0.04 | 0 | 0 | 0.4 | not resolved | vibrates |
| 400 | Zn | 48 | 48 | 0.09 | 0.0324 ± 0.0009 | 2.55 ± 0.07 | 0 | 0 | 0.3 | not resolved | vibrates |
| 400 | Cu | 48 | 45 | 0.12 | 0.0632 ± 0.0029 | 4.99 ± 0.23 | 0 | 0 | 0.4 | not resolved | vibrates |
| 400 | Ag | 40 | 40 | 0.14 | 0.0715 ± 0.0035 | 5.65 ± 0.28 | 0 | 0 | 0.4 | not resolved | vibrates |
| 400 | Na | 8 | 5 | 0.20 | 0.0873 ± 0.0079 | 6.89 ± 0.63 | 0 | 0 | 0.4 | not resolved | strays |
| 400 | I | 192 | 192 | 0.10 | 0.0340 ± 0.0006 | 2.68 ± 0.05 | 0 | 0 | 0.4 | not resolved | vibrates |
| 500 | Zn | 48 | 48 | 0.11 | 0.0431 ± 0.0009 | 3.41 ± 0.07 | 0 | 0 | 0.3 | not resolved | vibrates |
| 500 | Cu | 48 | 38 | 0.17 | 0.0944 ± 0.0044 | 7.45 ± 0.34 | 0 | 0 | 1.0 | not resolved | vibrates |
| 500 | Ag | 40 | 27 | 0.17 | 0.1000 ± 0.0070 | 7.90 ± 0.55 | 2 | 0 | 2.9 | not resolved | changes place |
| 500 | Na | 8 | 0 | 0.23 | none | none | 0 | 0 | 1.9 | not resolved | strays |
| 500 | I | 192 | 192 | 0.11 | 0.0454 ± 0.0007 | 3.58 ± 0.06 | 0 | 0 | 0.6 | not resolved | vibrates |
| 600 | Zn | 48 | 47 | 0.15 | 0.0559 ± 0.0020 | 4.41 ± 0.16 | 0 | 0 | 0.5 | not resolved | vibrates |
| 600 | Cu | 48 | 22 | 0.26 | 0.1320 ± 0.0070 | 10.42 ± 0.55 | 2 | 0 | 5.3 | not resolved | changes place |
| 600 | Ag | 40 | 9 | 0.30 | 0.1324 ± 0.0126 | 10.45 ± 0.99 | 2 | 0 | 4.8 | not resolved | changes place |
| 600 | Na | 8 | 0 | 0.37 | none | none | 3 | 0 | 2.9 | not resolved | changes place |
| 600 | I | 192 | 192 | 0.15 | 0.0587 ± 0.0016 | 4.63 ± 0.12 | 0 | 0 | 0.5 | not resolved | vibrates |
| 700 | Zn | 48 | 33 | 0.30 | 0.0908 ± 0.0031 | 7.17 ± 0.25 | 0 | 0 | 2.0 | not resolved | strays |
| 700 | Cu | 48 | 0 | 3.39 | none | none | 34 | 11 | 11.4 | 1.00e-5 ± 1.59e-6 | diffuses |
| 700 | Ag | 40 | 0 | 3.28 | none | none | 35 | 11 | 12.3 | 1.41e-5 ± 2.21e-6 | diffuses |
| 700 | Na | 8 | 0 | 5.97 | none | none | 7 | 5 | 15.1 | 2.47e-5 ± 6.79e-6 | diffuses |
| 700 | I | 192 | 189 | 0.36 | 0.0903 ± 0.0016 | 7.13 ± 0.13 | 0 | 0 | 1.3 | not resolved | vibrates |

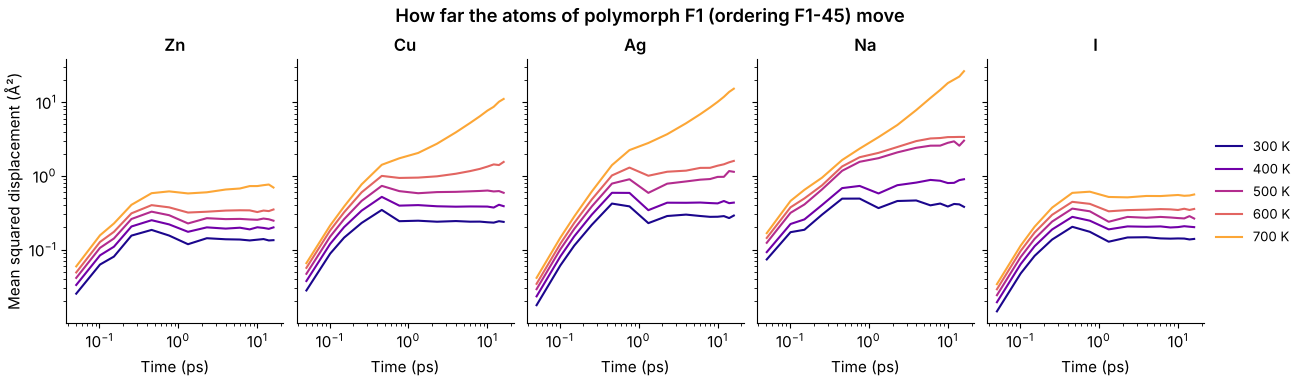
Each element's mean squared displacement against time in polymorph F1 (ordering F1-45), with no defects put in. A level line is bounded motion, such as vibration or a group's turning, and one that keeps rising is hopping, diffusion or the sliding of layers or chains.

#### Radial distributions

g(r) is the density of one element's atoms at a distance r from another's, over their mean density. It was gathered in the mean cell in steps of 0.05 Å, and is printed in steps of 0.1 Å from the first that isn't empty.

At 300 K:

| r (Å) | Zn–Zn | Zn–Cu | Zn–Ag | Zn–Na | Zn–I | Cu–Cu | Cu–Ag | Cu–Na | Cu–I | Ag–Ag | Ag–Na | Ag–I | Na–Na | Na–I | I–I |
| --- | --- | --- | --- | --- | --- | --- | --- | --- | --- | --- | --- | --- | --- | --- | --- |
| 2.35 | 0 | 0 | 0 | 0 | 0.01 | 0 | 0 | 0 | 0.08 | 0 | 0 | 0 | 0 | 0 | 0 |
| 2.45 | 0 | 0 | 0 | 0 | 1.10 | 0 | 0 | 0 | 2.01 | 0 | 0 | 0 | 0 | 0 | 0 |
| 2.55 | 0 | 0 | 0 | 0 | 9.26 | 0 | 0 | 0 | 7.79 | 0 | 0 | 0.18 | 0 | 0 | 0 |
| 2.65 | 0 | 0 | 0 | 0 | 11.84 | 0 | 0 | 0 | 8.84 | 0 | 0 | 2.43 | 0 | 0.02 | 0 |
| 2.75 | 0 | 0 | 0 | 0 | 4.09 | 0 | 0 | 0 | 4.71 | 0 | 0 | 6.87 | 0 | 0.86 | 0 |
| 2.85 | 0 | 0 | 0 | 0 | 0.59 | 0 | 0 | 0 | 1.86 | 0 | 0 | 7.28 | 0 | 3.53 | 0 |
| 2.95 | 0 | 0 | 0 | 0 | 0.05 | 0 | 0 | 0 | 0.70 | 0 | 0 | 3.91 | 0 | 6.12 | 0 |
| 3.05 | 0 | 0 | 0 | 0 | 0.01 | 0 | 0.01 | 0 | 0.24 | 0 | 0 | 1.58 | 0 | 5.25 | 0 |
| 3.15 | 0 | 0 | 0 | 0 | 0 | 0 | 0.01 | 0.05 | 0.09 | 0 | 0 | 0.53 | 0 | 2.99 | 0 |
| 3.25 | 0 | 0 | 0.01 | 0 | 0 | 0 | 0 | 0 | 0.04 | 0 | 0 | 0.15 | 0 | 1.30 | 0 |
| 3.35 | 0 | 0 | 0 | 0 | 0 | 0 | 0.05 | 0.04 | 0.02 | 0.06 | 0 | 0.06 | 0 | 0.28 | 0 |
| 3.45 | 0 | 0.01 | 0 | 0 | 0 | 0.08 | 0.06 | 0 | 0.01 | 0.08 | 0.05 | 0.05 | 0 | 0.15 | 0 |
| 3.55 | 0 | 0.04 | 0.06 | 0 | 0 | 0.06 | 0.13 | 0.15 | 0.01 | 0.14 | 0 | 0.04 | 0 | 0.05 | 0.01 |
| 3.65 | 0 | 0.08 | 0.11 | 0.04 | 0 | 0.08 | 0.26 | 0.21 | 0.01 | 0.15 | 0.13 | 0.04 | 0 | 0.03 | 0.05 |
| 3.75 | 0 | 0.19 | 0.26 | 0.07 | 0 | 0.20 | 0.48 | 0.37 | 0.01 | 0.23 | 0.36 | 0.08 | 0 | 0.08 | 0.23 |
| 3.85 | 0 | 0.79 | 0.63 | 0.25 | 0 | 0.38 | 1.05 | 0.67 | 0.03 | 0.48 | 0.30 | 0.13 | 0 | 0.06 | 0.65 |
| 3.95 | 0 | 1.79 | 1.49 | 0.73 | 0.01 | 0.50 | 1.59 | 1.45 | 0.05 | 0.58 | 0.70 | 0.17 | 0 | 0.08 | 1.46 |
| 4.05 | 0 | 3.52 | 2.77 | 1.82 | 0.04 | 1.11 | 2.19 | 2.46 | 0.12 | 0.51 | 1.18 | 0.28 | 0 | 0.18 | 2.69 |
| 4.15 | 0 | 5.49 | 4.32 | 2.56 | 0.11 | 1.49 | 3.17 | 2.98 | 0.21 | 0.73 | 1.06 | 0.39 | 0 | 0.33 | 3.92 |
| 4.25 | 0 | 7.43 | 6.12 | 3.89 | 0.20 | 1.24 | 4.21 | 3.23 | 0.29 | 1.01 | 1.35 | 0.45 | 0 | 0.34 | 4.72 |
| 4.35 | 0 | 7.26 | 6.80 | 5.04 | 0.34 | 1.46 | 4.14 | 4.02 | 0.40 | 1.11 | 1.48 | 0.52 | 0 | 0.53 | 4.70 |
| 4.45 | 0 | 5.96 | 6.37 | 6.14 | 0.46 | 1.34 | 4.10 | 3.62 | 0.57 | 1.06 | 1.44 | 0.70 | 0 | 0.69 | 3.77 |
| 4.55 | 0 | 3.91 | 4.49 | 5.69 | 0.55 | 0.75 | 3.00 | 3.40 | 0.83 | 1.00 | 1.29 | 0.82 | 0 | 0.91 | 2.66 |
| 4.65 | 0 | 1.92 | 2.85 | 4.71 | 0.70 | 0.68 | 2.37 | 2.66 | 1.09 | 0.87 | 0.95 | 1.09 | 0 | 1.13 | 1.80 |
| 4.75 | 0 | 0.97 | 1.68 | 3.06 | 1.00 | 0.32 | 1.46 | 1.60 | 1.37 | 0.62 | 0.81 | 1.38 | 0 | 1.37 | 1.17 |
| 4.85 | 0 | 0.38 | 0.74 | 1.86 | 1.47 | 0.19 | 0.76 | 1.09 | 1.78 | 0.37 | 0.36 | 1.72 | 0 | 1.81 | 0.76 |
| 4.95 | 0 | 0.14 | 0.27 | 0.83 | 2.01 | 0.10 | 0.31 | 0.56 | 2.10 | 0.23 | 0.16 | 2.08 | 0 | 2.13 | 0.46 |
| 5.05 | 0 | 0.05 | 0.09 | 0.35 | 2.39 | 0.04 | 0.15 | 0.32 | 2.34 | 0.11 | 0.09 | 2.27 | 0 | 2.15 | 0.25 |
| 5.15 | 0 | 0.02 | 0.06 | 0.20 | 2.43 | 0.02 | 0.07 | 0.11 | 2.25 | 0.08 | 0.07 | 1.97 | 0 | 2.00 | 0.12 |
| 5.25 | 0 | 0.01 | 0.02 | 0.12 | 2.20 | 0.02 | 0.08 | 0.05 | 1.94 | 0.09 | 0.14 | 1.77 | 0 | 1.79 | 0.07 |
| 5.35 | 0.01 | 0.01 | 0.01 | 0.17 | 1.72 | 0.02 | 0.08 | 0.03 | 1.41 | 0.10 | 0.16 | 1.31 | 0 | 1.35 | 0.04 |
| 5.45 | 0.03 | 0.01 | 0.07 | 0.24 | 1.12 | 0.04 | 0.12 | 0 | 0.92 | 0.17 | 0.40 | 0.90 | 0 | 0.86 | 0.07 |
| 5.55 | 0.04 | 0.02 | 0.14 | 0.31 | 0.70 | 0.14 | 0.19 | 0 | 0.55 | 0.19 | 0.41 | 0.55 | 0 | 0.57 | 0.12 |
| 5.65 | 0.17 | 0.02 | 0.26 | 0.68 | 0.42 | 0.18 | 0.27 | 0.01 | 0.37 | 0.41 | 1.05 | 0.40 | 0 | 0.45 | 0.21 |
| 5.75 | 0.48 | 0.05 | 0.44 | 0.83 | 0.34 | 0.49 | 0.46 | 0.03 | 0.33 | 0.65 | 1.50 | 0.40 | 0 | 0.33 | 0.36 |
| 5.85 | 0.96 | 0.09 | 0.66 | 0.97 | 0.44 | 0.64 | 0.53 | 0 | 0.50 | 0.92 | 1.87 | 0.47 | 0 | 0.44 | 0.55 |
| 5.95 | 1.80 | 0.13 | 0.89 | 1.17 | 0.65 | 1.05 | 0.75 | 0.01 | 0.73 | 0.96 | 1.98 | 0.66 | 0 | 0.61 | 0.81 |

At 400 K:

| r (Å) | Zn–Zn | Zn–Cu | Zn–Ag | Zn–Na | Zn–I | Cu–Cu | Cu–Ag | Cu–Na | Cu–I | Ag–Ag | Ag–Na | Ag–I | Na–Na | Na–I | I–I |
| --- | --- | --- | --- | --- | --- | --- | --- | --- | --- | --- | --- | --- | --- | --- | --- |
| 2.35 | 0 | 0 | 0 | 0 | 0.04 | 0 | 0 | 0 | 0.26 | 0 | 0 | 0 | 0 | 0 | 0 |
| 2.45 | 0 | 0 | 0 | 0 | 1.71 | 0 | 0 | 0 | 2.84 | 0 | 0 | 0.02 | 0 | 0 | 0 |
| 2.55 | 0 | 0 | 0 | 0 | 8.99 | 0 | 0 | 0 | 7.36 | 0 | 0 | 0.43 | 0 | 0 | 0 |
| 2.65 | 0 | 0 | 0 | 0 | 10.55 | 0 | 0.01 | 0 | 7.52 | 0 | 0 | 2.84 | 0 | 0.10 | 0 |
| 2.75 | 0 | 0 | 0 | 0 | 4.53 | 0 | 0 | 0 | 4.47 | 0 | 0 | 6.33 | 0 | 1.16 | 0 |
| 2.85 | 0 | 0 | 0 | 0 | 1.04 | 0 | 0.02 | 0 | 2.11 | 0.06 | 0 | 6.33 | 0 | 3.63 | 0 |
| 2.95 | 0 | 0 | 0.01 | 0 | 0.14 | 0.02 | 0 | 0 | 0.93 | 0 | 0 | 3.74 | 0 | 5.57 | 0 |
| 3.05 | 0 | 0 | 0 | 0 | 0.02 | 0 | 0.02 | 0 | 0.41 | 0.03 | 0 | 1.83 | 0 | 4.91 | 0 |
| 3.15 | 0 | 0.01 | 0 | 0 | 0 | 0.03 | 0.06 | 0 | 0.19 | 0.02 | 0.06 | 0.77 | 0 | 2.98 | 0 |
| 3.25 | 0 | 0 | 0.02 | 0 | 0 | 0.03 | 0.07 | 0 | 0.12 | 0.02 | 0 | 0.40 | 0 | 1.25 | 0 |
| 3.35 | 0 | 0.01 | 0.04 | 0 | 0 | 0.04 | 0.09 | 0.04 | 0.08 | 0.08 | 0 | 0.19 | 0 | 0.58 | 0 |
| 3.45 | 0 | 0.03 | 0.02 | 0.04 | 0 | 0.05 | 0.22 | 0.16 | 0.04 | 0.08 | 0 | 0.10 | 0 | 0.29 | 0 |
| 3.55 | 0 | 0.11 | 0.14 | 0.04 | 0 | 0.09 | 0.34 | 0.19 | 0.04 | 0.18 | 0.09 | 0.07 | 0 | 0.11 | 0.02 |
| 3.65 | 0 | 0.20 | 0.14 | 0.14 | 0 | 0.16 | 0.42 | 0.32 | 0.03 | 0.34 | 0.26 | 0.09 | 0 | 0.09 | 0.11 |
| 3.75 | 0 | 0.53 | 0.49 | 0.24 | 0 | 0.23 | 0.73 | 0.55 | 0.02 | 0.16 | 0.37 | 0.13 | 0 | 0.07 | 0.32 |
| 3.85 | 0 | 1.16 | 0.84 | 0.48 | 0 | 0.56 | 1.19 | 0.96 | 0.05 | 0.49 | 0.54 | 0.16 | 0 | 0.08 | 0.78 |
| 3.95 | 0 | 2.27 | 1.89 | 0.88 | 0.02 | 0.69 | 1.68 | 1.56 | 0.08 | 0.46 | 0.58 | 0.21 | 0 | 0.13 | 1.55 |
| 4.05 | 0 | 3.50 | 2.94 | 1.61 | 0.05 | 0.90 | 2.18 | 2.48 | 0.13 | 0.45 | 1.02 | 0.28 | 0 | 0.20 | 2.65 |
| 4.15 | 0 | 5.17 | 4.22 | 3.21 | 0.11 | 1.17 | 2.96 | 2.49 | 0.23 | 0.97 | 1.40 | 0.38 | 0 | 0.27 | 3.70 |
| 4.25 | 0 | 6.22 | 5.34 | 3.75 | 0.24 | 1.21 | 3.32 | 2.88 | 0.31 | 0.89 | 1.14 | 0.48 | 0 | 0.38 | 4.42 |
| 4.35 | 0 | 6.52 | 5.86 | 4.11 | 0.34 | 1.26 | 3.78 | 3.46 | 0.47 | 0.81 | 1.46 | 0.56 | 0 | 0.59 | 4.34 |
| 4.45 | 0 | 5.12 | 5.39 | 5.59 | 0.49 | 1.12 | 3.21 | 3.73 | 0.66 | 0.96 | 1.16 | 0.72 | 0 | 0.85 | 3.66 |
| 4.55 | 0 | 3.98 | 4.31 | 5.33 | 0.60 | 0.86 | 3.07 | 2.75 | 0.89 | 0.82 | 0.92 | 0.94 | 0 | 1.11 | 2.71 |
| 4.65 | 0 | 2.57 | 3.21 | 4.31 | 0.80 | 0.63 | 2.34 | 2.50 | 1.17 | 0.82 | 0.93 | 1.12 | 0 | 1.20 | 1.92 |
| 4.75 | 0 | 1.29 | 2.08 | 3.20 | 1.07 | 0.45 | 1.74 | 2.14 | 1.42 | 0.60 | 0.66 | 1.39 | 0 | 1.42 | 1.32 |
| 4.85 | 0 | 0.72 | 1.15 | 2.26 | 1.41 | 0.24 | 0.93 | 1.39 | 1.67 | 0.49 | 0.49 | 1.66 | 0 | 1.65 | 0.85 |
| 4.95 | 0 | 0.31 | 0.57 | 1.19 | 1.88 | 0.18 | 0.62 | 0.51 | 1.92 | 0.34 | 0.28 | 1.86 | 0 | 2.01 | 0.53 |
| 5.05 | 0 | 0.16 | 0.30 | 0.66 | 2.19 | 0.09 | 0.37 | 0.53 | 1.97 | 0.25 | 0.36 | 1.93 | 0 | 1.91 | 0.35 |
| 5.15 | 0 | 0.07 | 0.13 | 0.25 | 2.18 | 0.06 | 0.23 | 0.32 | 2.02 | 0.20 | 0.20 | 1.80 | 0 | 1.76 | 0.16 |
| 5.25 | 0 | 0.06 | 0.08 | 0.28 | 2.01 | 0.06 | 0.14 | 0.12 | 1.72 | 0.12 | 0.37 | 1.60 | 0 | 1.58 | 0.10 |
| 5.35 | 0.01 | 0.02 | 0.08 | 0.17 | 1.65 | 0.06 | 0.17 | 0.02 | 1.48 | 0.12 | 0.34 | 1.32 | 0 | 1.29 | 0.07 |
| 5.45 | 0.02 | 0.03 | 0.14 | 0.26 | 1.29 | 0.10 | 0.15 | 0.02 | 1.03 | 0.30 | 0.54 | 1.01 | 0 | 1.03 | 0.09 |
| 5.55 | 0.12 | 0.04 | 0.20 | 0.40 | 0.88 | 0.18 | 0.26 | 0.02 | 0.78 | 0.31 | 0.97 | 0.75 | 0 | 0.72 | 0.15 |
| 5.65 | 0.27 | 0.02 | 0.36 | 0.63 | 0.57 | 0.32 | 0.36 | 0 | 0.56 | 0.49 | 1.09 | 0.57 | 0 | 0.50 | 0.24 |
| 5.75 | 0.56 | 0.07 | 0.48 | 0.92 | 0.47 | 0.59 | 0.47 | 0.01 | 0.52 | 0.67 | 1.16 | 0.51 | 0 | 0.47 | 0.37 |
| 5.85 | 1.09 | 0.10 | 0.66 | 1.12 | 0.52 | 0.76 | 0.57 | 0 | 0.58 | 0.71 | 2.04 | 0.59 | 0 | 0.43 | 0.56 |
| 5.95 | 1.65 | 0.12 | 0.78 | 1.01 | 0.71 | 1.00 | 0.65 | 0 | 0.72 | 0.93 | 2.15 | 0.71 | 0 | 0.63 | 0.74 |

At 500 K:

| r (Å) | Zn–Zn | Zn–Cu | Zn–Ag | Zn–Na | Zn–I | Cu–Cu | Cu–Ag | Cu–Na | Cu–I | Ag–Ag | Ag–Na | Ag–I | Na–Na | Na–I | I–I |
| --- | --- | --- | --- | --- | --- | --- | --- | --- | --- | --- | --- | --- | --- | --- | --- |
| 2.25 | 0 | 0 | 0 | 0 | 0 | 0 | 0 | 0 | 0.01 | 0 | 0 | 0 | 0 | 0 | 0 |
| 2.35 | 0 | 0 | 0 | 0 | 0.08 | 0 | 0 | 0 | 0.55 | 0 | 0 | 0 | 0 | 0 | 0 |
| 2.45 | 0 | 0 | 0 | 0 | 2.35 | 0 | 0 | 0 | 3.39 | 0 | 0 | 0.02 | 0 | 0 | 0 |
| 2.55 | 0 | 0 | 0 | 0 | 8.37 | 0 | 0.03 | 0 | 6.98 | 0 | 0 | 0.60 | 0 | 0 | 0 |
| 2.65 | 0 | 0 | 0 | 0 | 9.65 | 0 | 0.04 | 0.07 | 6.37 | 0.03 | 0 | 3.03 | 0 | 0.19 | 0 |
| 2.75 | 0 | 0 | 0 | 0 | 4.62 | 0 | 0.05 | 0.06 | 4.06 | 0 | 0 | 5.95 | 0 | 1.18 | 0 |
| 2.85 | 0 | 0 | 0 | 0 | 1.59 | 0.04 | 0.07 | 0.24 | 2.28 | 0 | 0 | 5.59 | 0 | 3.26 | 0 |
| 2.95 | 0 | 0.03 | 0 | 0 | 0.35 | 0.06 | 0.10 | 0.17 | 1.06 | 0.03 | 0 | 3.68 | 0 | 4.78 | 0 |
| 3.05 | 0 | 0.03 | 0.01 | 0.15 | 0.07 | 0 | 0.16 | 0.36 | 0.57 | 0 | 0 | 2.01 | 0 | 4.01 | 0 |
| 3.15 | 0 | 0.05 | 0.02 | 0.29 | 0.03 | 0.05 | 0.17 | 0.54 | 0.34 | 0.07 | 0 | 0.98 | 0 | 3.24 | 0 |
| 3.25 | 0 | 0.08 | 0.05 | 0.18 | 0 | 0.03 | 0.20 | 0.41 | 0.25 | 0.20 | 0.16 | 0.53 | 0 | 1.80 | 0 |
| 3.35 | 0 | 0.11 | 0.05 | 0.17 | 0 | 0.09 | 0.19 | 0.86 | 0.16 | 0.10 | 0.10 | 0.32 | 0 | 1.25 | 0 |
| 3.45 | 0 | 0.20 | 0.14 | 0.37 | 0 | 0.11 | 0.34 | 0.92 | 0.12 | 0.08 | 0.05 | 0.18 | 0 | 0.79 | 0.01 |
| 3.55 | 0 | 0.24 | 0.29 | 0.53 | 0 | 0.11 | 0.32 | 1.10 | 0.09 | 0.18 | 0.14 | 0.13 | 0 | 0.71 | 0.04 |
| 3.65 | 0 | 0.49 | 0.31 | 0.36 | 0 | 0.29 | 0.63 | 0.62 | 0.09 | 0.24 | 0.30 | 0.14 | 0 | 0.34 | 0.14 |
| 3.75 | 0 | 0.91 | 0.70 | 0.82 | 0.01 | 0.39 | 0.98 | 1.33 | 0.07 | 0.26 | 0.25 | 0.18 | 0 | 0.27 | 0.43 |
| 3.85 | 0 | 1.58 | 1.23 | 1.04 | 0.01 | 0.54 | 1.36 | 1.46 | 0.11 | 0.50 | 0.51 | 0.21 | 0 | 0.30 | 0.88 |
| 3.95 | 0 | 2.36 | 1.96 | 1.51 | 0.04 | 0.56 | 1.50 | 1.79 | 0.14 | 0.46 | 0.59 | 0.25 | 0 | 0.36 | 1.67 |
| 4.05 | 0 | 3.64 | 2.80 | 1.85 | 0.09 | 0.64 | 2.29 | 1.61 | 0.23 | 0.60 | 0.56 | 0.33 | 0 | 0.42 | 2.59 |
| 4.15 | 0 | 4.72 | 4.08 | 2.04 | 0.14 | 0.86 | 2.64 | 2.18 | 0.25 | 0.78 | 0.67 | 0.42 | 0 | 0.45 | 3.54 |
| 4.25 | 0 | 5.18 | 4.72 | 3.06 | 0.24 | 1.04 | 2.75 | 1.62 | 0.42 | 0.73 | 1.03 | 0.50 | 0 | 0.49 | 3.96 |
| 4.35 | 0 | 5.08 | 4.62 | 3.40 | 0.31 | 1.05 | 3.02 | 2.07 | 0.50 | 0.99 | 0.86 | 0.61 | 0 | 0.65 | 4.04 |
| 4.45 | 0 | 4.79 | 4.84 | 3.92 | 0.47 | 0.92 | 3.13 | 1.95 | 0.68 | 0.83 | 1.05 | 0.79 | 0 | 0.65 | 3.59 |
| 4.55 | 0 | 3.70 | 4.06 | 3.82 | 0.68 | 0.74 | 2.69 | 2.00 | 0.88 | 1.02 | 0.64 | 0.94 | 0 | 0.76 | 2.81 |
| 4.65 | 0 | 2.56 | 3.43 | 3.10 | 0.81 | 0.69 | 2.35 | 1.80 | 1.07 | 0.93 | 0.99 | 1.13 | 0 | 0.94 | 2.03 |
| 4.75 | 0 | 1.64 | 2.31 | 2.47 | 1.07 | 0.50 | 1.77 | 1.66 | 1.26 | 0.76 | 0.64 | 1.37 | 0 | 1.02 | 1.45 |
| 4.85 | 0 | 1.09 | 1.40 | 2.13 | 1.36 | 0.50 | 1.33 | 1.23 | 1.56 | 0.46 | 0.83 | 1.51 | 0 | 1.25 | 0.98 |
| 4.95 | 0 | 0.75 | 0.93 | 1.96 | 1.76 | 0.33 | 0.86 | 1.22 | 1.71 | 0.50 | 0.59 | 1.56 | 0 | 1.35 | 0.64 |
| 5.05 | 0.01 | 0.40 | 0.51 | 1.36 | 1.99 | 0.19 | 0.59 | 0.81 | 1.77 | 0.35 | 0.56 | 1.61 | 0 | 1.28 | 0.39 |
| 5.15 | 0 | 0.22 | 0.35 | 1.14 | 1.99 | 0.18 | 0.52 | 0.51 | 1.74 | 0.36 | 0.41 | 1.59 | 0 | 1.46 | 0.24 |
| 5.25 | 0.02 | 0.11 | 0.24 | 1.00 | 1.89 | 0.15 | 0.36 | 0.52 | 1.61 | 0.29 | 0.52 | 1.51 | 0 | 1.31 | 0.14 |
| 5.35 | 0.03 | 0.10 | 0.23 | 0.91 | 1.67 | 0.26 | 0.29 | 0.34 | 1.44 | 0.32 | 0.50 | 1.37 | 0 | 1.14 | 0.11 |
| 5.45 | 0.06 | 0.08 | 0.20 | 0.50 | 1.35 | 0.28 | 0.30 | 0.29 | 1.20 | 0.32 | 0.68 | 1.07 | 0 | 1.00 | 0.13 |
| 5.55 | 0.17 | 0.06 | 0.27 | 0.71 | 1.02 | 0.31 | 0.35 | 0.38 | 0.99 | 0.34 | 0.96 | 0.95 | 0 | 0.97 | 0.17 |
| 5.65 | 0.41 | 0.07 | 0.40 | 0.75 | 0.74 | 0.47 | 0.42 | 0.15 | 0.78 | 0.59 | 0.80 | 0.76 | 0 | 0.98 | 0.28 |
| 5.75 | 0.70 | 0.07 | 0.47 | 0.77 | 0.63 | 0.66 | 0.42 | 0.26 | 0.71 | 0.57 | 1.15 | 0.67 | 0 | 0.97 | 0.41 |
| 5.85 | 1.17 | 0.12 | 0.67 | 0.91 | 0.65 | 0.71 | 0.60 | 0.32 | 0.71 | 0.68 | 1.45 | 0.68 | 0 | 1.03 | 0.55 |
| 5.95 | 1.57 | 0.12 | 0.80 | 0.80 | 0.74 | 0.88 | 0.69 | 0.35 | 0.83 | 0.80 | 1.47 | 0.80 | 0 | 0.91 | 0.69 |

At 600 K:

| r (Å) | Zn–Zn | Zn–Cu | Zn–Ag | Zn–Na | Zn–I | Cu–Cu | Cu–Ag | Cu–Na | Cu–I | Ag–Ag | Ag–Na | Ag–I | Na–Na | Na–I | I–I |
| --- | --- | --- | --- | --- | --- | --- | --- | --- | --- | --- | --- | --- | --- | --- | --- |
| 2.25 | 0 | 0 | 0 | 0 | 0 | 0 | 0 | 0 | 0.06 | 0 | 0 | 0 | 0 | 0 | 0 |
| 2.35 | 0 | 0 | 0 | 0 | 0.22 | 0 | 0 | 0 | 0.87 | 0 | 0 | 0 | 0 | 0 | 0 |
| 2.45 | 0 | 0 | 0 | 0 | 2.71 | 0.03 | 0.02 | 0 | 3.77 | 0 | 0 | 0.08 | 0 | 0 | 0 |
| 2.55 | 0 | 0 | 0 | 0 | 8.23 | 0.02 | 0.07 | 0 | 6.41 | 0 | 0 | 0.90 | 0 | 0 | 0 |
| 2.65 | 0 | 0 | 0 | 0 | 8.50 | 0.09 | 0.15 | 0 | 5.70 | 0.03 | 0 | 3.33 | 0 | 0.26 | 0 |
| 2.75 | 0 | 0.03 | 0 | 0 | 5.03 | 0.06 | 0.18 | 0 | 3.81 | 0.03 | 0 | 5.55 | 0 | 1.25 | 0 |
| 2.85 | 0 | 0.02 | 0 | 0 | 1.79 | 0.08 | 0.17 | 0.06 | 2.18 | 0 | 0 | 5.01 | 0 | 3.21 | 0 |
| 2.95 | 0 | 0.07 | 0.02 | 0 | 0.64 | 0.02 | 0.25 | 0.28 | 1.30 | 0.03 | 0 | 3.39 | 0 | 3.57 | 0 |
| 3.05 | 0 | 0.05 | 0.05 | 0.21 | 0.18 | 0.11 | 0.24 | 0.32 | 0.65 | 0.10 | 0 | 2.06 | 0 | 4.32 | 0 |
| 3.15 | 0 | 0.07 | 0.06 | 0.24 | 0.06 | 0.10 | 0.29 | 0.64 | 0.46 | 0.07 | 0 | 1.09 | 0 | 3.20 | 0 |
| 3.25 | 0 | 0.11 | 0.25 | 0.27 | 0.02 | 0.14 | 0.32 | 0.69 | 0.30 | 0.18 | 0.11 | 0.65 | 0 | 2.35 | 0 |
| 3.35 | 0 | 0.21 | 0.22 | 0.61 | 0.01 | 0.13 | 0.55 | 0.83 | 0.22 | 0.21 | 0.10 | 0.40 | 0 | 1.44 | 0 |
| 3.45 | 0 | 0.31 | 0.33 | 0.49 | 0.01 | 0.22 | 0.60 | 0.58 | 0.19 | 0.12 | 0.20 | 0.33 | 0 | 1.16 | 0.01 |
| 3.55 | 0 | 0.48 | 0.45 | 0.74 | 0 | 0.14 | 0.63 | 0.93 | 0.18 | 0.17 | 0.23 | 0.27 | 0 | 0.88 | 0.06 |
| 3.65 | 0 | 0.66 | 0.78 | 0.92 | 0.01 | 0.24 | 0.71 | 0.99 | 0.18 | 0.21 | 0.31 | 0.24 | 0 | 0.63 | 0.18 |
| 3.75 | 0 | 1.19 | 1.01 | 0.97 | 0.01 | 0.32 | 1.06 | 1.50 | 0.15 | 0.28 | 0.62 | 0.23 | 0 | 0.32 | 0.47 |
| 3.85 | 0 | 2.01 | 1.63 | 1.02 | 0.03 | 0.37 | 1.31 | 1.32 | 0.20 | 0.46 | 0.40 | 0.31 | 0 | 0.41 | 0.94 |
| 3.95 | 0 | 2.63 | 2.26 | 1.44 | 0.05 | 0.45 | 1.55 | 1.85 | 0.25 | 0.35 | 0.64 | 0.32 | 0 | 0.24 | 1.64 |
| 4.05 | 0 | 3.17 | 2.66 | 1.76 | 0.12 | 0.58 | 1.69 | 1.94 | 0.27 | 0.43 | 0.68 | 0.41 | 0 | 0.38 | 2.42 |
| 4.15 | 0 | 3.98 | 3.34 | 1.71 | 0.18 | 0.76 | 2.17 | 1.47 | 0.33 | 0.73 | 0.75 | 0.45 | 0 | 0.38 | 3.24 |
| 4.25 | 0 | 4.42 | 4.00 | 2.43 | 0.22 | 0.70 | 2.47 | 1.51 | 0.49 | 0.83 | 0.65 | 0.54 | 0 | 0.43 | 3.72 |
| 4.35 | 0 | 4.56 | 3.87 | 2.45 | 0.37 | 0.84 | 2.52 | 1.89 | 0.58 | 0.83 | 0.99 | 0.67 | 0 | 0.46 | 3.85 |
| 4.45 | 0 | 4.45 | 4.10 | 3.30 | 0.48 | 0.86 | 2.62 | 1.75 | 0.70 | 0.60 | 0.77 | 0.80 | 0 | 0.67 | 3.47 |
| 4.55 | 0 | 3.30 | 3.77 | 2.79 | 0.63 | 0.74 | 2.24 | 1.77 | 0.84 | 1.00 | 0.96 | 0.87 | 0 | 0.63 | 2.85 |
| 4.65 | 0 | 2.57 | 2.94 | 3.10 | 0.80 | 0.63 | 2.22 | 1.69 | 1.06 | 0.58 | 1.06 | 1.06 | 0 | 0.81 | 2.15 |
| 4.75 | 0 | 1.95 | 2.54 | 2.58 | 1.07 | 0.56 | 1.88 | 1.52 | 1.20 | 0.66 | 0.70 | 1.16 | 0 | 0.95 | 1.65 |
| 4.85 | 0 | 1.34 | 1.71 | 2.39 | 1.25 | 0.48 | 1.35 | 1.37 | 1.34 | 0.76 | 0.85 | 1.30 | 0 | 1.07 | 1.12 |
| 4.95 | 0.01 | 0.98 | 1.31 | 2.32 | 1.59 | 0.34 | 1.28 | 1.26 | 1.46 | 0.47 | 1.10 | 1.37 | 0 | 1.17 | 0.81 |
| 5.05 | 0.01 | 0.65 | 0.77 | 1.69 | 1.75 | 0.33 | 0.86 | 0.84 | 1.54 | 0.47 | 0.90 | 1.53 | 0 | 1.16 | 0.50 |
| 5.15 | 0.02 | 0.41 | 0.60 | 1.40 | 1.83 | 0.28 | 0.71 | 0.70 | 1.52 | 0.35 | 0.66 | 1.47 | 0 | 1.24 | 0.34 |
| 5.25 | 0.02 | 0.24 | 0.38 | 0.99 | 1.81 | 0.26 | 0.57 | 0.73 | 1.52 | 0.40 | 0.89 | 1.39 | 0 | 1.28 | 0.22 |
| 5.35 | 0.09 | 0.16 | 0.35 | 0.87 | 1.65 | 0.36 | 0.46 | 0.51 | 1.32 | 0.40 | 1.04 | 1.28 | 0 | 1.23 | 0.17 |
| 5.45 | 0.13 | 0.22 | 0.37 | 0.92 | 1.41 | 0.21 | 0.46 | 0.46 | 1.22 | 0.42 | 0.93 | 1.15 | 0 | 1.09 | 0.16 |
| 5.55 | 0.16 | 0.14 | 0.33 | 0.81 | 1.17 | 0.45 | 0.48 | 0.40 | 1.08 | 0.57 | 0.80 | 0.99 | 0 | 1.01 | 0.21 |
| 5.65 | 0.41 | 0.12 | 0.39 | 0.87 | 0.95 | 0.55 | 0.53 | 0.35 | 1.00 | 0.58 | 1.06 | 0.96 | 0 | 1.04 | 0.28 |
| 5.75 | 0.59 | 0.14 | 0.41 | 0.75 | 0.76 | 0.68 | 0.46 | 0.39 | 0.93 | 0.67 | 1.22 | 0.85 | 0 | 1.03 | 0.37 |
| 5.85 | 1.18 | 0.12 | 0.60 | 0.83 | 0.76 | 0.76 | 0.55 | 0.34 | 0.85 | 0.64 | 1.39 | 0.86 | 0 | 1.01 | 0.51 |
| 5.95 | 1.44 | 0.12 | 0.52 | 0.80 | 0.82 | 0.85 | 0.61 | 0.32 | 0.91 | 0.83 | 1.48 | 0.92 | 0 | 0.99 | 0.62 |

At 700 K:

| r (Å) | Zn–Zn | Zn–Cu | Zn–Ag | Zn–Na | Zn–I | Cu–Cu | Cu–Ag | Cu–Na | Cu–I | Ag–Ag | Ag–Na | Ag–I | Na–Na | Na–I | I–I |
| --- | --- | --- | --- | --- | --- | --- | --- | --- | --- | --- | --- | --- | --- | --- | --- |
| 2.25 | 0 | 0 | 0 | 0 | 0 | 0 | 0 | 0 | 0.10 | 0 | 0 | 0 | 0 | 0 | 0 |
| 2.35 | 0 | 0.04 | 0.02 | 0 | 0.50 | 0.12 | 0.02 | 0 | 1.23 | 0 | 0 | 0.01 | 0 | 0 | 0 |
| 2.45 | 0 | 0.10 | 0 | 0 | 3.23 | 0.36 | 0.05 | 0 | 4.09 | 0 | 0 | 0.12 | 0 | 0.02 | 0 |
| 2.55 | 0 | 0.10 | 0.03 | 0 | 7.76 | 0.38 | 0.12 | 0 | 5.86 | 0.07 | 0 | 1.21 | 0 | 0.04 | 0 |
| 2.65 | 0 | 0.22 | 0.03 | 0 | 7.66 | 0.21 | 0.27 | 0.07 | 5.12 | 0.20 | 0 | 3.42 | 0 | 0.26 | 0 |
| 2.75 | 0 | 0.27 | 0.12 | 0 | 4.63 | 0.68 | 0.39 | 0.13 | 3.42 | 0.25 | 0 | 5.12 | 0 | 1.03 | 0 |
| 2.85 | 0 | 0.31 | 0.15 | 0.06 | 2.06 | 0.39 | 0.38 | 0.12 | 1.97 | 0.29 | 0 | 4.24 | 0 | 2.62 | 0 |
| 2.95 | 0 | 0.42 | 0.21 | 0.11 | 0.92 | 0.40 | 0.46 | 0.23 | 1.23 | 0.36 | 0.07 | 3.06 | 0 | 3.42 | 0 |
| 3.05 | 0 | 0.56 | 0.38 | 0.16 | 0.41 | 0.34 | 0.46 | 0.22 | 0.78 | 0.41 | 0 | 1.91 | 0 | 3.42 | 0 |
| 3.15 | 0 | 0.54 | 0.45 | 0.15 | 0.18 | 0.35 | 0.50 | 0.40 | 0.56 | 0.43 | 0.18 | 1.38 | 0 | 3.43 | 0 |
| 3.25 | 0 | 0.65 | 0.46 | 0.56 | 0.08 | 0.44 | 0.49 | 0.47 | 0.43 | 0.43 | 0.28 | 0.89 | 0 | 2.48 | 0 |
| 3.35 | 0 | 0.85 | 0.78 | 0.49 | 0.05 | 0.41 | 0.54 | 0.58 | 0.37 | 0.59 | 0.26 | 0.70 | 0.52 | 2.17 | 0 |
| 3.45 | 0 | 1.01 | 0.77 | 0.71 | 0.05 | 0.51 | 0.65 | 0.54 | 0.31 | 0.38 | 0.40 | 0.58 | 0 | 1.68 | 0.02 |
| 3.55 | 0 | 1.04 | 0.80 | 0.63 | 0.05 | 0.49 | 0.68 | 0.75 | 0.32 | 0.51 | 0.19 | 0.46 | 0 | 1.26 | 0.11 |
| 3.65 | 0 | 1.22 | 1.27 | 0.97 | 0.05 | 0.78 | 0.88 | 0.64 | 0.27 | 0.47 | 0.62 | 0.48 | 0 | 0.91 | 0.30 |
| 3.75 | 0 | 1.58 | 1.40 | 1.41 | 0.04 | 0.53 | 0.74 | 0.95 | 0.30 | 0.54 | 0.59 | 0.40 | 0.42 | 0.72 | 0.58 |
| 3.85 | 0.01 | 1.92 | 2.15 | 1.44 | 0.06 | 0.75 | 1.05 | 1.04 | 0.33 | 0.60 | 0.56 | 0.40 | 0 | 0.67 | 1.10 |
| 3.95 | 0.01 | 2.13 | 1.86 | 1.24 | 0.10 | 0.89 | 1.12 | 0.96 | 0.41 | 0.82 | 0.84 | 0.43 | 0 | 0.51 | 1.77 |
| 4.05 | 0.01 | 2.64 | 2.37 | 1.66 | 0.13 | 0.87 | 1.12 | 1.03 | 0.43 | 0.80 | 0.65 | 0.43 | 0 | 0.41 | 2.32 |
| 4.15 | 0.02 | 3.09 | 2.67 | 1.90 | 0.21 | 0.99 | 1.14 | 1.16 | 0.44 | 0.83 | 0.90 | 0.50 | 0 | 0.43 | 2.91 |
| 4.25 | 0.02 | 2.84 | 2.85 | 1.59 | 0.25 | 1.10 | 1.29 | 1.21 | 0.54 | 1.00 | 1.06 | 0.58 | 0.33 | 0.54 | 3.27 |
| 4.35 | 0.04 | 2.89 | 2.95 | 1.92 | 0.38 | 1.10 | 1.18 | 1.29 | 0.63 | 1.09 | 0.85 | 0.64 | 0 | 0.40 | 3.36 |
| 4.45 | 0.02 | 2.97 | 2.92 | 2.00 | 0.52 | 1.25 | 1.43 | 1.53 | 0.78 | 0.84 | 0.84 | 0.77 | 0.60 | 0.61 | 3.22 |
| 4.55 | 0.02 | 2.59 | 3.02 | 2.60 | 0.69 | 1.09 | 1.47 | 1.30 | 0.89 | 1.25 | 0.72 | 0.83 | 0.87 | 0.53 | 2.80 |
| 4.65 | 0.02 | 2.26 | 2.25 | 2.27 | 0.92 | 1.24 | 1.42 | 1.29 | 0.94 | 1.20 | 0.80 | 0.93 | 0.28 | 0.68 | 2.25 |
| 4.75 | 0.04 | 1.69 | 1.97 | 2.05 | 1.07 | 1.07 | 1.30 | 1.23 | 1.07 | 1.03 | 0.79 | 0.98 | 0.78 | 0.61 | 1.77 |
| 4.85 | 0.06 | 1.43 | 1.72 | 2.05 | 1.23 | 0.91 | 1.20 | 1.52 | 1.18 | 1.03 | 0.79 | 1.01 | 0.25 | 0.74 | 1.31 |
| 4.95 | 0.05 | 1.18 | 1.30 | 1.82 | 1.40 | 0.87 | 1.22 | 1.48 | 1.24 | 1.03 | 1.02 | 1.10 | 0.49 | 0.84 | 0.93 |
| 5.05 | 0.08 | 0.83 | 1.06 | 1.99 | 1.53 | 0.79 | 1.08 | 1.17 | 1.29 | 0.99 | 0.96 | 1.21 | 0.94 | 0.87 | 0.70 |
| 5.15 | 0.15 | 0.76 | 0.96 | 1.59 | 1.64 | 0.69 | 0.99 | 1.31 | 1.38 | 0.88 | 1.01 | 1.23 | 0.90 | 0.92 | 0.51 |
| 5.25 | 0.20 | 0.62 | 0.72 | 1.75 | 1.59 | 0.76 | 0.88 | 0.67 | 1.29 | 0.82 | 1.12 | 1.16 | 0 | 1.09 | 0.38 |
| 5.35 | 0.29 | 0.52 | 0.60 | 1.13 | 1.49 | 0.69 | 0.86 | 1.10 | 1.27 | 0.73 | 0.79 | 1.21 | 0.62 | 1.00 | 0.31 |
| 5.45 | 0.25 | 0.44 | 0.54 | 1.24 | 1.36 | 0.52 | 0.80 | 1.07 | 1.23 | 0.73 | 1.01 | 1.13 | 0.41 | 1.10 | 0.29 |
| 5.55 | 0.45 | 0.44 | 0.45 | 0.97 | 1.22 | 0.65 | 0.78 | 0.89 | 1.16 | 0.73 | 0.97 | 1.13 | 0.19 | 1.15 | 0.28 |
| 5.65 | 0.69 | 0.36 | 0.48 | 0.87 | 1.10 | 0.68 | 0.83 | 0.90 | 1.07 | 0.66 | 1.03 | 1.11 | 0.56 | 1.09 | 0.32 |
| 5.75 | 0.80 | 0.39 | 0.49 | 0.84 | 0.99 | 0.67 | 0.85 | 0.93 | 1.04 | 0.74 | 0.87 | 1.11 | 0.54 | 1.15 | 0.39 |
| 5.85 | 0.96 | 0.37 | 0.47 | 0.73 | 0.98 | 0.75 | 0.89 | 0.77 | 1.05 | 0.72 | 1.20 | 1.03 | 0.70 | 1.10 | 0.47 |
| 5.95 | 1.17 | 0.44 | 0.45 | 0.77 | 0.93 | 0.69 | 0.85 | 0.87 | 1.03 | 0.84 | 1.08 | 1.12 | 1.18 | 1.16 | 0.53 |

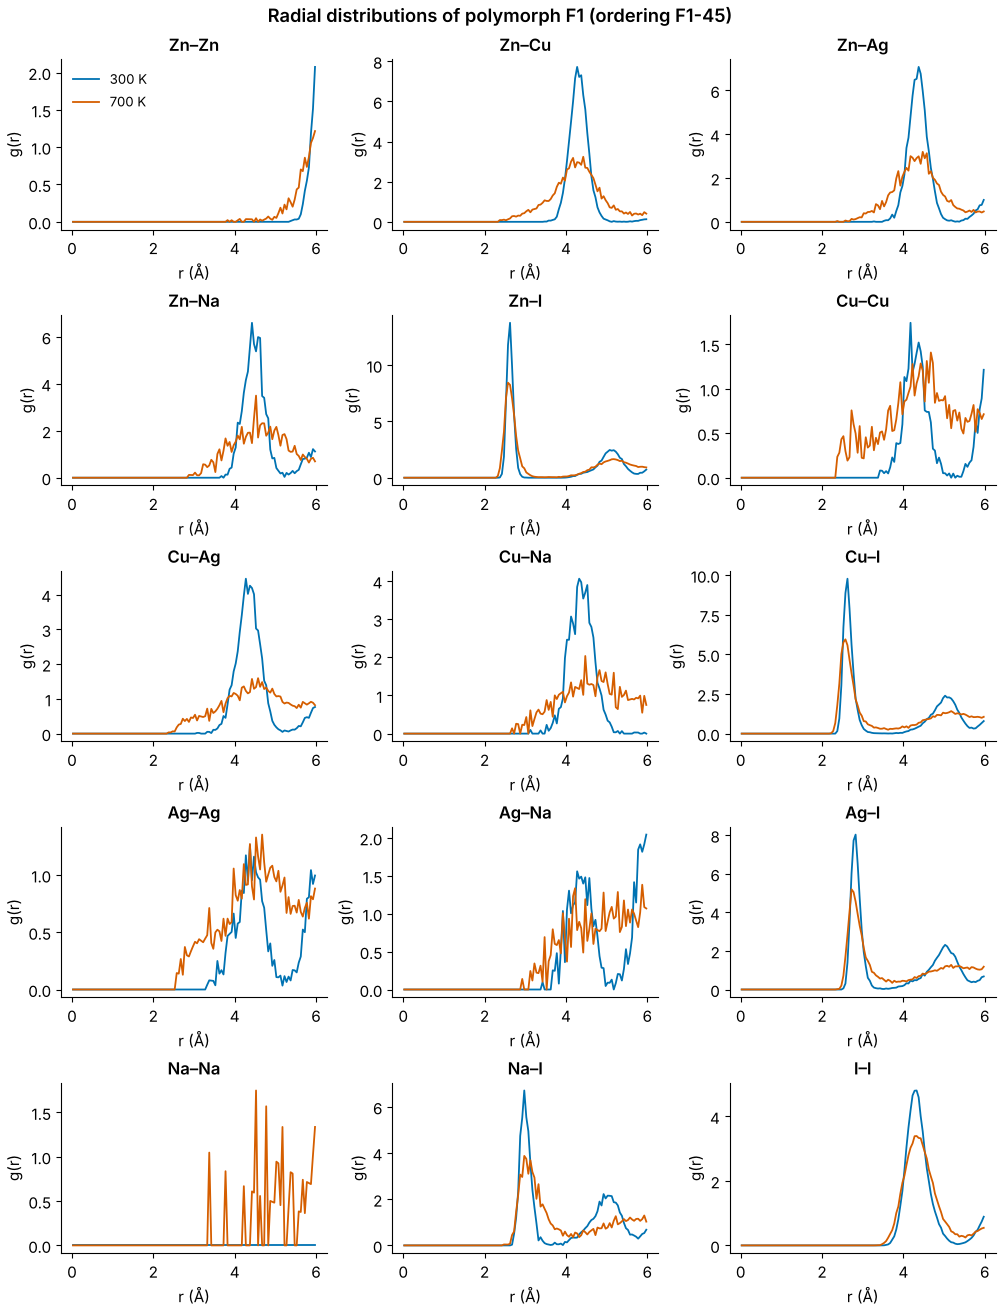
The radial distribution of each pair of elements in polymorph F1 (ordering F1-45), at 300 and 700 K.

The number of neighbours is the integral of 4πr²ρ g(r) out to the minimum after the first peak, on the finer steps. A peak under 0.8 doesn't count, and a pair is left out unless g(r), smoothed, then falls to under 1 and under 0.6 of the peak within the range gathered.

| T (K) | Pair | Peak (Å) | Height | Minimum (Å) | Of the second round the first | Of the first round the second |
| --- | --- | --- | --- | --- | --- | --- |
| 300 | Zn–Cu | 4.28 | 7.7 | 5.45 | 4.00 | 4.00 |
| 400 | Zn–Cu | 4.33 | 6.7 | 5.65 | 4.01 | 4.01 |
| 500 | Zn–Cu | 4.33 | 5.3 | 5.60 | 3.99 | 3.99 |
| 600 | Zn–Cu | 4.38 | 4.7 | 5.65 | 3.97 | 3.97 |
| 700 | Zn–Cu | 4.17 | 3.2 | 5.80 | 3.86 | 3.86 |
| 300 | Zn–Ag | 4.38 | 7.1 | 5.35 | 3.33 | 4.00 |
| 400 | Zn–Ag | 4.38 | 6.0 | 5.30 | 3.33 | 4.00 |
| 500 | Zn–Ag | 4.42 | 5.1 | 5.40 | 3.34 | 4.01 |
| 600 | Zn–Ag | 4.28 | 4.3 | 5.55 | 3.35 | 4.02 |
| 300 | Zn–Na | 4.42 | 6.6 | 5.25 | 0.67 | 4.00 |
| 400 | Zn–Na | 4.48 | 5.8 | 5.35 | 0.67 | 4.04 |
| 500 | Zn–Na | 4.53 | 4.4 | 5.50 | 0.68 | 4.08 |
| 600 | Zn–Na | 4.48 | 3.4 | 5.65 | 0.69 | 4.17 |
| 700 | Zn–Na | 4.53 | 3.5 | 5.85 | 0.70 | 4.21 |
| 300 | Zn–I | 2.62 | 13.8 | 3.20 | 4.00 | 1.00 |
| 400 | Zn–I | 2.62 | 11.9 | 3.40 | 4.00 | 1.00 |
| 500 | Zn–I | 2.62 | 10.5 | 3.40 | 4.00 | 1.00 |
| 600 | Zn–I | 2.58 | 9.4 | 3.60 | 4.00 | 1.00 |
| 700 | Zn–I | 2.58 | 8.4 | 3.45 | 3.97 | 0.99 |
| 300 | Cu–Cu | 4.38 | 1.5 | 5.35 | 1.00 | 1.00 |
| 400 | Cu–Cu | 4.28 | 1.4 | 5.25 | 1.00 | 1.00 |
| 500 | Cu–Cu | 4.28 | 1.2 | 5.25 | 0.99 | 0.99 |
| 600 | Cu–Cu | 4.33 | 0.9 | 5.25 | 0.94 | 0.94 |
| 700 | Cu–Cu | 4.67 | 1.4 | 5.50 | 2.04 | 2.04 |
| 300 | Cu–Ag | 4.28 | 4.5 | 5.30 | 2.51 | 3.01 |
| 400 | Cu–Ag | 4.38 | 3.9 | 5.30 | 2.50 | 3.00 |
| 500 | Cu–Ag | 4.42 | 3.2 | 5.40 | 2.56 | 3.08 |
| 600 | Cu–Ag | 4.48 | 2.7 | 5.45 | 2.56 | 3.08 |
| 700 | Cu–Ag | 4.58 | 1.6 | 5.55 | 2.15 | 2.58 |
| 300 | Cu–Na | 4.33 | 4.1 | 5.55 | 0.50 | 3.00 |
| 500 | Cu–Na | 4.33 | 2.5 | 5.70 | 0.49 | 2.96 |
| 300 | Cu–I | 2.62 | 9.8 | 3.65 | 4.00 | 1.00 |
| 400 | Cu–I | 2.58 | 8.2 | 3.75 | 4.01 | 1.00 |
| 500 | Cu–I | 2.58 | 7.7 | 3.75 | 4.01 | 1.00 |
| 600 | Cu–I | 2.58 | 6.8 | 3.75 | 4.00 | 1.00 |
| 700 | Cu–I | 2.58 | 6.0 | 3.65 | 3.89 | 0.97 |
| 300 | Ag–Ag | 4.38 | 1.3 | 5.20 | 0.80 | 0.80 |
| 400 | Ag–Ag | 4.42 | 1.0 | 5.30 | 0.82 | 0.82 |
| 500 | Ag–Ag | 4.53 | 1.1 | 5.40 | 0.96 | 0.96 |
| 600 | Ag–Ag | 4.28 | 0.8 | 5.20 | 0.83 | 0.83 |
| 700 | Ag–Ag | 4.67 | 1.4 | 5.75 | 1.93 | 1.93 |
| 300 | Ag–Na | 4.28 | 1.6 | 5.20 | 0.20 | 1.00 |
| 400 | Ag–Na | 4.33 | 1.8 | 5.20 | 0.20 | 1.01 |
| 500 | Ag–Na | 4.42 | 1.1 | 5.15 | 0.18 | 0.91 |
| 300 | Ag–I | 2.83 | 8.0 | 3.55 | 4.00 | 0.83 |
| 400 | Ag–I | 2.78 | 6.8 | 3.60 | 4.01 | 0.84 |
| 500 | Ag–I | 2.78 | 6.3 | 3.60 | 4.01 | 0.83 |
| 600 | Ag–I | 2.78 | 5.8 | 3.70 | 4.05 | 0.84 |
| 700 | Ag–I | 2.73 | 5.2 | 3.85 | 4.28 | 0.89 |
| 700 | Na–Na | 4.53 | 1.7 | 4.70 | 0.05 | 0.05 |
| 300 | Na–I | 2.98 | 6.7 | 3.65 | 4.01 | 0.17 |
| 400 | Na–I | 2.93 | 5.7 | 3.75 | 4.03 | 0.17 |
| 500 | Na–I | 2.98 | 5.6 | 3.80 | 4.40 | 0.18 |
| 600 | Na–I | 3.08 | 4.4 | 4.00 | 4.79 | 0.20 |
| 700 | Na–I | 2.98 | 3.9 | 4.15 | 5.43 | 0.23 |
| 300 | I–I | 4.33 | 4.8 | 5.40 | 12.01 | 12.01 |
| 400 | I–I | 4.33 | 4.5 | 5.40 | 12.02 | 12.02 |
| 500 | I–I | 4.33 | 4.1 | 5.40 | 12.02 | 12.02 |
| 600 | I–I | 4.33 | 3.9 | 5.45 | 12.06 | 12.06 |
| 700 | I–I | 4.33 | 3.4 | 5.50 | 12.15 | 12.15 |

#### Vibrational spectra

Each element's spectrum is the power of the Fourier transform of its velocities, in overlapping windows of 4 ps, with the frequencies corrected for the time step. For comparison the 1008 harmonic modes of the same box were found at 0 K by finite displacements, up to 6.0 THz, and none is imaginary beyond 0.3i THz. The difference between the two is from expansion and anharmonic motion.

The spectrum of Zn in 1/THz, smoothed by a Gaussian of σ = 0.15 THz, up to 6.9 THz and without the empty rows:

| THz | Harmonic | 300 K | 400 K | 500 K | 600 K | 700 K |
| --- | --- | --- | --- | --- | --- | --- |
| 0.12 | 0.004 | 0.004 | 0.006 | 0.006 | 0.009 | 0.019 |
| 0.38 | 0.014 | 0.025 | 0.031 | 0.032 | 0.037 | 0.059 |
| 0.62 | 0.064 | 0.070 | 0.077 | 0.081 | 0.084 | 0.116 |
| 0.88 | 0.107 | 0.113 | 0.116 | 0.123 | 0.128 | 0.160 |
| 1.12 | 0.129 | 0.145 | 0.159 | 0.161 | 0.171 | 0.190 |
| 1.38 | 0.184 | 0.219 | 0.245 | 0.226 | 0.223 | 0.213 |
| 1.62 | 0.317 | 0.274 | 0.286 | 0.247 | 0.234 | 0.211 |
| 1.88 | 0.256 | 0.190 | 0.187 | 0.170 | 0.165 | 0.165 |
| 2.12 | 0.049 | 0.074 | 0.076 | 0.084 | 0.091 | 0.108 |
| 2.38 | 0.010 | 0.035 | 0.044 | 0.050 | 0.062 | 0.076 |
| 2.62 | 0.019 | 0.034 | 0.041 | 0.043 | 0.052 | 0.065 |
| 2.88 | 0.031 | 0.036 | 0.039 | 0.041 | 0.047 | 0.065 |
| 3.12 | 0.029 | 0.033 | 0.034 | 0.037 | 0.046 | 0.067 |
| 3.38 | 0.025 | 0.026 | 0.027 | 0.035 | 0.049 | 0.072 |
| 3.62 | 0.017 | 0.022 | 0.025 | 0.040 | 0.061 | 0.087 |
| 3.88 | 0.010 | 0.023 | 0.031 | 0.054 | 0.085 | 0.109 |
| 4.12 | 0.006 | 0.030 | 0.044 | 0.085 | 0.126 | 0.138 |
| 4.38 | 0.003 | 0.051 | 0.081 | 0.156 | 0.192 | 0.169 |
| 4.62 | 0.001 | 0.136 | 0.204 | 0.283 | 0.284 | 0.202 |
| 4.88 | 0.054 | 0.403 | 0.451 | 0.429 | 0.363 | 0.229 |
| 5.12 | 0.518 | 0.696 | 0.622 | 0.484 | 0.381 | 0.239 |
| 5.38 | 0.981 | 0.653 | 0.514 | 0.392 | 0.321 | 0.233 |
| 5.62 | 0.816 | 0.359 | 0.279 | 0.247 | 0.227 | 0.219 |
| 5.88 | 0.311 | 0.138 | 0.128 | 0.147 | 0.156 | 0.194 |
| 6.12 | 0.039 | 0.056 | 0.067 | 0.093 | 0.108 | 0.156 |
| 6.38 | 0.001 | 0.034 | 0.043 | 0.060 | 0.071 | 0.112 |
| 6.62 | 0.000 | 0.023 | 0.029 | 0.038 | 0.044 | 0.075 |
| 6.88 | 0.000 | 0.016 | 0.018 | 0.024 | 0.029 | 0.050 |

The spectrum of Cu in 1/THz, smoothed by a Gaussian of σ = 0.15 THz, up to 6.9 THz and without the empty rows:

| THz | Harmonic | 300 K | 400 K | 500 K | 600 K | 700 K |
| --- | --- | --- | --- | --- | --- | --- |
| 0.12 | 0.004 | 0.007 | 0.012 | 0.020 | 0.031 | 0.097 |
| 0.38 | 0.016 | 0.039 | 0.053 | 0.075 | 0.096 | 0.177 |
| 0.62 | 0.076 | 0.125 | 0.152 | 0.194 | 0.229 | 0.306 |
| 0.88 | 0.189 | 0.267 | 0.296 | 0.341 | 0.394 | 0.403 |
| 1.12 | 0.348 | 0.376 | 0.388 | 0.407 | 0.443 | 0.393 |
| 1.38 | 0.353 | 0.356 | 0.353 | 0.343 | 0.351 | 0.309 |
| 1.62 | 0.255 | 0.260 | 0.257 | 0.237 | 0.241 | 0.217 |
| 1.88 | 0.186 | 0.153 | 0.157 | 0.152 | 0.157 | 0.152 |
| 2.12 | 0.034 | 0.081 | 0.097 | 0.111 | 0.114 | 0.119 |
| 2.38 | 0.013 | 0.080 | 0.102 | 0.114 | 0.109 | 0.103 |
| 2.62 | 0.030 | 0.114 | 0.133 | 0.133 | 0.119 | 0.100 |
| 2.88 | 0.062 | 0.160 | 0.170 | 0.155 | 0.127 | 0.102 |
| 3.12 | 0.107 | 0.225 | 0.208 | 0.175 | 0.138 | 0.109 |
| 3.38 | 0.246 | 0.296 | 0.246 | 0.189 | 0.155 | 0.116 |
| 3.62 | 0.480 | 0.324 | 0.261 | 0.199 | 0.165 | 0.122 |
| 3.88 | 0.535 | 0.295 | 0.242 | 0.197 | 0.162 | 0.125 |
| 4.12 | 0.514 | 0.231 | 0.201 | 0.182 | 0.150 | 0.120 |
| 4.38 | 0.439 | 0.157 | 0.149 | 0.153 | 0.136 | 0.114 |
| 4.62 | 0.086 | 0.104 | 0.111 | 0.122 | 0.120 | 0.108 |
| 4.88 | 0.002 | 0.076 | 0.085 | 0.100 | 0.100 | 0.100 |
| 5.12 | 0.005 | 0.060 | 0.066 | 0.081 | 0.083 | 0.088 |
| 5.38 | 0.009 | 0.045 | 0.051 | 0.062 | 0.068 | 0.075 |
| 5.62 | 0.006 | 0.031 | 0.038 | 0.046 | 0.054 | 0.066 |
| 5.88 | 0.002 | 0.021 | 0.028 | 0.035 | 0.042 | 0.058 |
| 6.12 | 0.000 | 0.016 | 0.021 | 0.027 | 0.033 | 0.048 |
| 6.38 | 0.000 | 0.014 | 0.018 | 0.022 | 0.027 | 0.038 |
| 6.62 | 0.000 | 0.013 | 0.015 | 0.018 | 0.023 | 0.031 |
| 6.88 | 0.000 | 0.012 | 0.013 | 0.016 | 0.019 | 0.026 |

The spectrum of Ag in 1/THz, smoothed by a Gaussian of σ = 0.15 THz, up to 6.9 THz and without the empty rows:

| THz | Harmonic | 300 K | 400 K | 500 K | 600 K | 700 K |
| --- | --- | --- | --- | --- | --- | --- |
| 0.12 | 0.007 | 0.017 | 0.027 | 0.048 | 0.094 | 0.241 |
| 0.38 | 0.041 | 0.121 | 0.161 | 0.213 | 0.296 | 0.428 |
| 0.62 | 0.284 | 0.430 | 0.488 | 0.532 | 0.580 | 0.553 |
| 0.88 | 0.663 | 0.691 | 0.685 | 0.644 | 0.625 | 0.491 |
| 1.12 | 0.605 | 0.551 | 0.499 | 0.436 | 0.408 | 0.333 |
| 1.38 | 0.296 | 0.273 | 0.251 | 0.234 | 0.224 | 0.204 |
| 1.62 | 0.155 | 0.143 | 0.139 | 0.142 | 0.138 | 0.139 |
| 1.88 | 0.083 | 0.082 | 0.086 | 0.098 | 0.098 | 0.111 |
| 2.12 | 0.015 | 0.059 | 0.073 | 0.088 | 0.092 | 0.101 |
| 2.38 | 0.011 | 0.078 | 0.098 | 0.112 | 0.109 | 0.102 |
| 2.62 | 0.039 | 0.135 | 0.151 | 0.153 | 0.138 | 0.107 |
| 2.88 | 0.135 | 0.232 | 0.220 | 0.194 | 0.166 | 0.116 |
| 3.12 | 0.358 | 0.305 | 0.258 | 0.213 | 0.173 | 0.122 |
| 3.38 | 0.600 | 0.275 | 0.229 | 0.194 | 0.161 | 0.119 |
| 3.62 | 0.438 | 0.184 | 0.171 | 0.159 | 0.140 | 0.116 |
| 3.88 | 0.183 | 0.124 | 0.127 | 0.130 | 0.118 | 0.115 |
| 4.12 | 0.062 | 0.091 | 0.092 | 0.099 | 0.095 | 0.105 |
| 4.38 | 0.008 | 0.058 | 0.062 | 0.070 | 0.073 | 0.088 |
| 4.62 | 0.001 | 0.035 | 0.041 | 0.051 | 0.055 | 0.071 |
| 4.88 | 0.000 | 0.023 | 0.028 | 0.039 | 0.042 | 0.055 |
| 5.12 | 0.002 | 0.018 | 0.021 | 0.028 | 0.031 | 0.041 |
| 5.38 | 0.003 | 0.014 | 0.016 | 0.021 | 0.023 | 0.031 |
| 5.62 | 0.003 | 0.010 | 0.013 | 0.016 | 0.017 | 0.023 |
| 5.88 | 0.001 | 0.008 | 0.010 | 0.013 | 0.014 | 0.018 |
| 6.12 | 0.000 | 0.007 | 0.008 | 0.010 | 0.011 | 0.014 |
| 6.38 | 0.000 | 0.006 | 0.007 | 0.009 | 0.009 | 0.010 |
| 6.62 | 0.000 | 0.005 | 0.006 | 0.007 | 0.007 | 0.008 |
| 6.88 | 0.000 | 0.004 | 0.005 | 0.006 | 0.006 | 0.007 |

The spectrum of Na in 1/THz, smoothed by a Gaussian of σ = 0.15 THz, up to 6.9 THz and without the empty rows:

| THz | Harmonic | 300 K | 400 K | 500 K | 600 K | 700 K |
| --- | --- | --- | --- | --- | --- | --- |
| 0.12 | 0.002 | 0.006 | 0.007 | 0.037 | 0.036 | 0.057 |
| 0.38 | 0.011 | 0.033 | 0.037 | 0.078 | 0.072 | 0.080 |
| 0.62 | 0.068 | 0.089 | 0.095 | 0.122 | 0.120 | 0.105 |
| 0.88 | 0.128 | 0.128 | 0.133 | 0.134 | 0.136 | 0.120 |
| 1.12 | 0.126 | 0.122 | 0.128 | 0.117 | 0.118 | 0.122 |
| 1.38 | 0.097 | 0.102 | 0.107 | 0.105 | 0.098 | 0.110 |
| 1.62 | 0.071 | 0.074 | 0.078 | 0.091 | 0.079 | 0.098 |
| 1.88 | 0.042 | 0.042 | 0.045 | 0.076 | 0.062 | 0.095 |
| 2.12 | 0.009 | 0.024 | 0.027 | 0.070 | 0.060 | 0.103 |
| 2.38 | 0.001 | 0.021 | 0.027 | 0.070 | 0.065 | 0.123 |
| 2.62 | 0.004 | 0.026 | 0.033 | 0.076 | 0.079 | 0.149 |
| 2.88 | 0.006 | 0.033 | 0.042 | 0.086 | 0.098 | 0.166 |
| 3.12 | 0.007 | 0.046 | 0.058 | 0.104 | 0.126 | 0.178 |
| 3.38 | 0.008 | 0.066 | 0.089 | 0.123 | 0.162 | 0.202 |
| 3.62 | 0.010 | 0.093 | 0.126 | 0.142 | 0.178 | 0.222 |
| 3.88 | 0.014 | 0.130 | 0.158 | 0.168 | 0.198 | 0.230 |
| 4.12 | 0.015 | 0.192 | 0.209 | 0.215 | 0.245 | 0.224 |
| 4.38 | 0.010 | 0.312 | 0.320 | 0.259 | 0.302 | 0.218 |
| 4.62 | 0.006 | 0.483 | 0.443 | 0.285 | 0.327 | 0.210 |
| 4.88 | 0.234 | 0.547 | 0.445 | 0.298 | 0.291 | 0.192 |
| 5.12 | 1.312 | 0.425 | 0.346 | 0.283 | 0.234 | 0.177 |
| 5.38 | 1.232 | 0.297 | 0.267 | 0.243 | 0.192 | 0.148 |
| 5.62 | 0.443 | 0.223 | 0.201 | 0.194 | 0.156 | 0.112 |
| 5.88 | 0.129 | 0.144 | 0.132 | 0.146 | 0.119 | 0.097 |
| 6.12 | 0.017 | 0.082 | 0.093 | 0.101 | 0.088 | 0.086 |
| 6.38 | 0.000 | 0.049 | 0.069 | 0.067 | 0.065 | 0.066 |
| 6.62 | 0.000 | 0.035 | 0.049 | 0.049 | 0.048 | 0.051 |
| 6.88 | 0.000 | 0.028 | 0.038 | 0.040 | 0.036 | 0.041 |

The spectrum of I in 1/THz, smoothed by a Gaussian of σ = 0.15 THz, up to 6.9 THz and without the empty rows:

| THz | Harmonic | 300 K | 400 K | 500 K | 600 K | 700 K |
| --- | --- | --- | --- | --- | --- | --- |
| 0.12 | 0.008 | 0.008 | 0.012 | 0.013 | 0.018 | 0.032 |
| 0.38 | 0.030 | 0.059 | 0.071 | 0.076 | 0.085 | 0.118 |
| 0.62 | 0.155 | 0.189 | 0.199 | 0.213 | 0.215 | 0.255 |
| 0.88 | 0.314 | 0.324 | 0.316 | 0.325 | 0.332 | 0.363 |
| 1.12 | 0.376 | 0.350 | 0.347 | 0.347 | 0.361 | 0.383 |
| 1.38 | 0.333 | 0.329 | 0.345 | 0.336 | 0.346 | 0.349 |
| 1.62 | 0.339 | 0.314 | 0.323 | 0.309 | 0.316 | 0.309 |
| 1.88 | 0.265 | 0.229 | 0.231 | 0.238 | 0.248 | 0.251 |
| 2.12 | 0.067 | 0.143 | 0.157 | 0.176 | 0.188 | 0.195 |
| 2.38 | 0.071 | 0.140 | 0.163 | 0.168 | 0.177 | 0.166 |
| 2.62 | 0.129 | 0.181 | 0.194 | 0.190 | 0.191 | 0.161 |
| 2.88 | 0.188 | 0.230 | 0.226 | 0.211 | 0.202 | 0.168 |
| 3.12 | 0.233 | 0.251 | 0.234 | 0.212 | 0.197 | 0.173 |
| 3.38 | 0.287 | 0.234 | 0.217 | 0.203 | 0.192 | 0.175 |
| 3.62 | 0.294 | 0.223 | 0.207 | 0.198 | 0.188 | 0.168 |
| 3.88 | 0.265 | 0.194 | 0.176 | 0.168 | 0.155 | 0.142 |
| 4.12 | 0.189 | 0.123 | 0.112 | 0.114 | 0.108 | 0.109 |
| 4.38 | 0.095 | 0.065 | 0.066 | 0.081 | 0.081 | 0.083 |
| 4.62 | 0.017 | 0.050 | 0.058 | 0.074 | 0.073 | 0.068 |
| 4.88 | 0.009 | 0.070 | 0.075 | 0.077 | 0.069 | 0.058 |
| 5.12 | 0.075 | 0.093 | 0.084 | 0.074 | 0.062 | 0.049 |
| 5.38 | 0.123 | 0.082 | 0.067 | 0.057 | 0.049 | 0.042 |
| 5.62 | 0.092 | 0.046 | 0.038 | 0.037 | 0.035 | 0.036 |
| 5.88 | 0.034 | 0.020 | 0.020 | 0.023 | 0.025 | 0.030 |
| 6.12 | 0.004 | 0.010 | 0.012 | 0.016 | 0.018 | 0.024 |
| 6.38 | 0.000 | 0.007 | 0.009 | 0.011 | 0.013 | 0.018 |
| 6.62 | 0.000 | 0.006 | 0.007 | 0.008 | 0.009 | 0.013 |
| 6.88 | 0.000 | 0.004 | 0.005 | 0.006 | 0.007 | 0.009 |

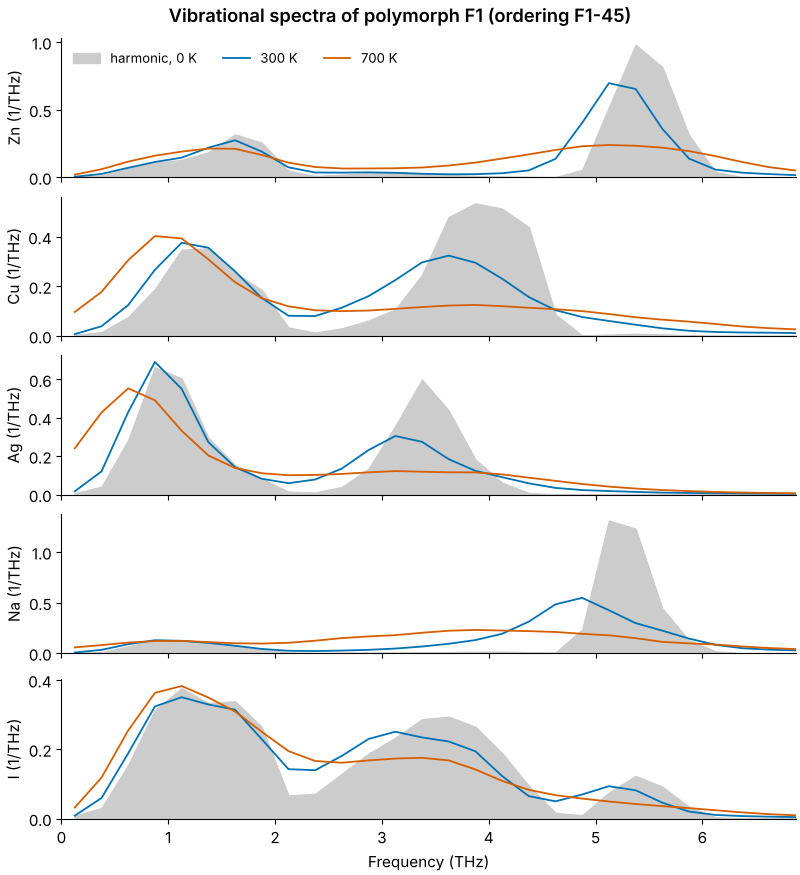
Each element's vibrational spectrum in polymorph F1 (ordering F1-45), from its velocities at 300 and 700 K, over the harmonic spectrum of the same box at 0 K (grey). Each curve has an area of 1.

Each element's mean frequency is the first moment of its spectrum before smoothing, from 0.2 THz to a quarter above the highest harmonic mode. Broad tails count in it, so it can rise while the peaks fall. The table has it in THz, with the error from the scatter between parts of the run, and its change from the harmonic one.

| Element | Harmonic | 300 K | 400 K | 500 K | 600 K | 700 K |
| --- | --- | --- | --- | --- | --- | --- |
| Zn | 4.24 | 4.06 ± 0.03 (−4.2%) | 3.94 ± 0.03 (−7.1%) | 3.93 ± 0.04 (−7.3%) | 3.86 ± 0.05 (−9.0%) | 3.75 ± 0.01 (−11.6%) |
| Cu | 2.94 | 2.75 ± 0.03 (−6.4%) | 2.69 ± 0.03 (−8.4%) | 2.65 ± 0.02 (−10.0%) | 2.56 ± 0.03 (−13.1%) | 2.49 ± 0.02 (−15.2%) |
| Ag | 2.15 | 2.01 ± 0.01 (−6.5%) | 1.98 ± 0.04 (−7.9%) | 1.98 ± 0.04 (−8.1%) | 1.89 ± 0.01 (−12.0%) | 1.87 ± 0.01 (−13.2%) |
| Na | 4.70 | 4.26 ± 0.03 (−9.4%) | 4.18 ± 0.05 (−11.0%) | 3.91 ± 0.04 (−16.6%) | 3.86 ± 0.04 (−17.8%) | 3.61 ± 0.05 (−23.2%) |
| I | 2.60 | 2.51 ± 0.01 (−3.5%) | 2.46 ± 0.02 (−5.4%) | 2.45 ± 0.02 (−5.7%) | 2.40 ± 0.02 (−7.7%) | 2.32 ± 0.01 (−10.9%) |

### Ordering F1-218

#### The box

Relaxed again in the learned potential, the cell has 42 atoms, with a = 10.283, b = 11.183 and c = 13.478 Å, α = 80.7°, β = 87.4° and γ = 63.7°. Its volume is 32.640 Å³ per atom, 0.8% less than in r²SCAN+rVV10. This is the smallest cell with its shortest edges, and all directions below refer to it.

| Atom | Element | x | y | z |
| --- | --- | --- | --- | --- |
| 1 | Na | 0.3559 | 0.9476 | 0.8085 |
| 2 | Ag | 0.8713 | 0.5497 | 0.4509 |
| 3 | Ag | 0.7697 | 0.6025 | 0.9018 |
| 4 | Ag | 0.5457 | 0.2247 | 0.7835 |
| 5 | Cu | 0.4372 | 0.2803 | 0.2306 |
| 6 | Cu | 0.2043 | 0.8869 | 0.1217 |
| 7 | Cu | 0.0971 | 0.9471 | 0.5636 |
| 8 | Zn | 0.9643 | 0.8892 | 0.8763 |
| 9 | Zn | 0.5151 | 0.6080 | 0.6422 |
| 10 | Zn | 0.6269 | 0.5485 | 0.2011 |
| 11 | Zn | 0.1864 | 0.2751 | 0.9924 |
| 12 | Zn | 0.2926 | 0.2269 | 0.5264 |
| 13 | Zn | 0.8524 | 0.9474 | 0.3123 |
| 14 | Ag | 0.1285 | 0.5580 | 0.7061 |
| 15 | Cu | 0.0088 | 0.6180 | 0.1455 |
| 16 | Cu | 0.8056 | 0.2118 | 0.0452 |
| 17 | Cu | 0.6779 | 0.2707 | 0.4724 |
| 18 | Ag | 0.4637 | 0.8860 | 0.3696 |
| 19 | I | 0.4774 | 0.8120 | 0.1776 |
| 20 | I | 0.2252 | 0.7991 | 0.9508 |
| 21 | I | 0.8277 | 0.7782 | 0.9984 |
| 22 | I | 0.6309 | 0.4726 | 0.0266 |
| 23 | I | 0.6184 | 0.7502 | 0.7185 |
| 24 | I | 0.0196 | 0.4004 | 0.8321 |
| 25 | I | 0.4007 | 0.5031 | 0.7858 |
| 26 | I | 0.7447 | 0.4132 | 0.5809 |
| 27 | I | 0.1569 | 0.4894 | 0.5115 |
| 28 | I | 0.8930 | 0.4779 | 0.2588 |
| 29 | I | 0.4962 | 0.4360 | 0.3273 |
| 30 | I | 0.2951 | 0.1688 | 0.3461 |
| 31 | I | 0.2505 | 0.4358 | 0.0801 |
| 32 | I | 0.6707 | 0.0946 | 0.1631 |
| 33 | I | 0.0649 | 0.1481 | 0.1160 |
| 34 | I | 0.4352 | 0.0979 | 0.9388 |
| 35 | I | 0.8288 | 0.1522 | 0.8618 |
| 36 | I | 0.5574 | 0.1431 | 0.5962 |
| 37 | I | 0.1453 | 0.1231 | 0.6416 |
| 38 | I | 0.9618 | 0.8403 | 0.6919 |
| 39 | I | 0.9236 | 0.0993 | 0.4062 |
| 40 | I | 0.3247 | 0.7558 | 0.4967 |
| 41 | I | 0.7364 | 0.8306 | 0.4461 |
| 42 | I | 0.0868 | 0.7603 | 0.2475 |

It was repeated 2×2×2 times, which gives 336 atoms and a box 18.4 Å wide at its narrowest. The time step was 3 fs, set by the lightest atom.

#### Heating until it flows

Three independent runs began at 100 K and were heated at 20 K/ps at zero pressure, with the cell free to change size and shape. The first run's table has every element. Each row is a mean over 2 ps. An element's order is the projection of its 20 strongest Bragg amplitudes on those of the crystal at rest, Re Σ F(hkl) F₀(hkl)* / Σ |F₀(hkl)|². Vibration lowers it gently, and melting takes it to 0. Its move is the mean squared shift, in Å², of its atoms' mean positions since two rows before. The order counts as lost from where its mean over the atoms stays under 0.25, which sliding layers or turning groups can bring about too. The box flows from where every element's move stays over 1.5 Å².

| T (K) | Enthalpy (meV/atom) | V (Å³/atom) | Na order | Ag order | Cu order | Zn order | I order | Mean order | Na move | Ag move | Cu move | Zn move | I move |
| --- | --- | --- | --- | --- | --- | --- | --- | --- | --- | --- | --- | --- | --- |
| 120 | 0.0 | 32.790 | 0.99 | 0.97 | 0.98 | 0.99 | 0.97 | 0.97 | 0.00 | 0.00 | 0.00 | 0.00 | 0.00 |
| 160 | 9.0 | 32.879 | 0.99 | 0.96 | 0.97 | 0.98 | 0.96 | 0.97 | 0.01 | 0.00 | 0.00 | 0.00 | 0.00 |
| 199 | 18.2 | 32.853 | 0.98 | 0.94 | 0.96 | 0.98 | 0.95 | 0.96 | 0.01 | 0.00 | 0.00 | 0.00 | 0.00 |
| 239 | 29.9 | 33.021 | 0.98 | 0.93 | 0.94 | 0.98 | 0.94 | 0.95 | 0.01 | 0.01 | 0.00 | 0.00 | 0.00 |
| 279 | 39.0 | 33.102 | 0.98 | 0.91 | 0.93 | 0.97 | 0.93 | 0.93 | 0.01 | 0.01 | 0.00 | 0.00 | 0.00 |
| 319 | 54.3 | 33.197 | 0.95 | 0.90 | 0.91 | 0.96 | 0.92 | 0.92 | 0.07 | 0.01 | 0.01 | 0.00 | 0.00 |
| 358 | 62.8 | 33.360 | 0.90 | 0.88 | 0.89 | 0.96 | 0.91 | 0.91 | 0.34 | 0.02 | 0.01 | 0.01 | 0.01 |
| 398 | 75.2 | 33.587 | 0.95 | 0.86 | 0.87 | 0.95 | 0.88 | 0.89 | 0.11 | 0.03 | 0.03 | 0.01 | 0.01 |
| 438 | 85.7 | 33.654 | 0.93 | 0.85 | 0.87 | 0.95 | 0.87 | 0.88 | 0.49 | 0.04 | 0.02 | 0.01 | 0.01 |
| 478 | 97.8 | 33.589 | 0.90 | 0.83 | 0.83 | 0.94 | 0.86 | 0.87 | 0.50 | 0.04 | 0.03 | 0.01 | 0.01 |
| 518 | 113.9 | 33.767 | 0.88 | 0.79 | 0.82 | 0.93 | 0.85 | 0.85 | 0.70 | 0.06 | 0.05 | 0.01 | 0.01 |
| 557 | 123.0 | 33.940 | 0.87 | 0.78 | 0.79 | 0.92 | 0.84 | 0.84 | 0.69 | 0.07 | 0.06 | 0.01 | 0.01 |
| 597 | 142.2 | 34.171 | 0.88 | 0.72 | 0.76 | 0.92 | 0.82 | 0.82 | 0.83 | 0.26 | 0.09 | 0.01 | 0.02 |
| 637 | 150.6 | 34.319 | 0.93 | 0.73 | 0.73 | 0.92 | 0.81 | 0.81 | 0.77 | 0.15 | 0.18 | 0.02 | 0.02 |
| 677 | 159.4 | 34.465 | 0.85 | 0.68 | 0.69 | 0.90 | 0.79 | 0.78 | 0.70 | 0.47 | 0.18 | 0.03 | 0.02 |
| 716 | 178.1 | 34.568 | 0.73 | 0.66 | 0.68 | 0.90 | 0.78 | 0.77 | 1.52 | 0.67 | 0.34 | 0.03 | 0.03 |
| 756 | 195.7 | 34.792 | 0.62 | 0.53 | 0.65 | 0.88 | 0.75 | 0.72 | 2.94 | 1.35 | 0.38 | 0.04 | 0.04 |
| 796 | 215.0 | 34.680 | 0.58 | 0.40 | 0.55 | 0.85 | 0.71 | 0.67 | 3.63 | 2.77 | 1.02 | 0.08 | 0.06 |
| 836 | 230.7 | 35.207 | 0.46 | 0.36 | 0.49 | 0.82 | 0.69 | 0.63 | 4.25 | 4.85 | 2.60 | 0.16 | 0.08 |
| 876 | 238.1 | 35.880 | 0.25 | 0.37 | 0.47 | 0.83 | 0.68 | 0.63 | 7.86 | 6.57 | 2.66 | 0.13 | 0.11 |
| 915 | 258.7 | 35.660 | 0.24 | 0.27 | 0.40 | 0.74 | 0.63 | 0.56 | 10.83 | 7.36 | 3.01 | 0.55 | 0.13 |
| 955 | 291.0 | 36.708 | 0.14 | 0.18 | 0.25 | 0.64 | 0.55 | 0.46 | 10.34 | 10.15 | 6.43 | 1.06 | 0.23 |
| 995 | 301.0 | 36.984 | 0.18 | 0.10 | 0.19 | 0.55 | 0.48 | 0.39 | 12.67 | 15.18 | 10.78 | 1.18 | 0.29 |
| 1035 | 316.2 | 36.901 | 0.07 | 0.10 | 0.15 | 0.44 | 0.43 | 0.35 | 21.48 | 16.31 | 10.44 | 2.28 | 0.53 |
| 1074 | 331.4 | 37.562 | 0.01 | 0.08 | 0.08 | 0.37 | 0.33 | 0.26 | 28.56 | 18.26 | 10.12 | 2.71 | 0.81 |
| 1114 | 347.0 | 38.340 | 0.00 | 0.01 | 0.09 | 0.30 | 0.22 | 0.18 | 15.83 | 15.11 | 8.88 | 2.58 | 1.37 |
| 1154 | 372.0 | 39.186 | 0.02 | 0.03 | 0.05 | 0.24 | 0.11 | 0.11 | 11.06 | 18.46 | 10.95 | 2.84 | 2.75 |
| 1194 | 386.5 | 40.855 | -0.02 | 0.03 | 0.01 | 0.13 | 0.03 | 0.04 | 21.93 | 18.08 | 13.03 | 4.17 | 3.95 |
| 1234 | 410.3 | 41.784 | -0.02 | 0.02 | -0.01 | 0.04 | 0.01 | 0.01 | 26.74 | 18.89 | 15.99 | 8.15 | 6.58 |
| 1273 | 420.7 | 42.131 | 0.05 | 0.02 | 0.00 | 0.00 | 0.02 | 0.01 | 41.44 | 23.58 | 16.41 | 8.70 | 7.89 |
| 1313 | 437.9 | 42.502 | 0.01 | 0.01 | 0.02 | -0.02 | 0.01 | 0.01 | 30.91 | 23.03 | 16.66 | 7.39 | 8.68 |

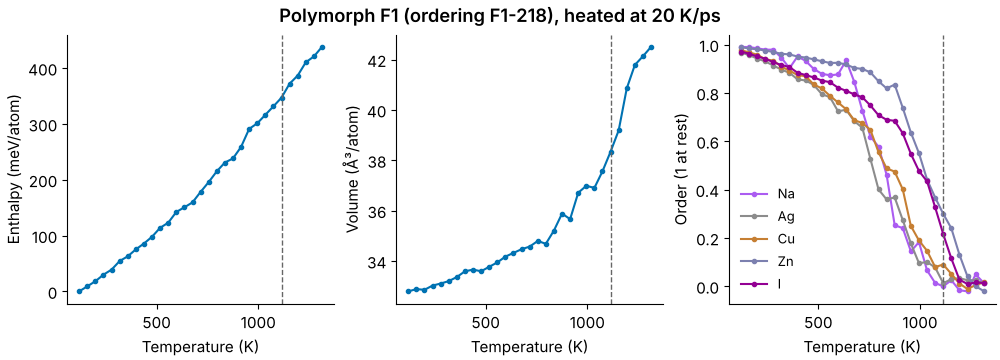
The enthalpy (from the first point), volume and each element's order as polymorph F1 (ordering F1-218) is heated at 20 K/ps in the learned potential. The dashed line, at 1114 K, is where the order's mean over the atoms falls under 0.25 for good.

Heated at 20 K/ps, the crystal lost its order at about 1114 K, and all its atoms flowed from about 1154 K. A perfect crystal with no surface superheats at this rate, so it would melt below where it flowed.

Another run, with the order's mean over the atoms, and the least move among the elements:

| T (K) | Enthalpy (meV/atom) | V (Å³/atom) | Mean order | Move |
| --- | --- | --- | --- | --- |
| 120 | 0.0 | 32.959 | 0.97 | 0.00 |
| 160 | 10.7 | 32.790 | 0.96 | 0.00 |
| 199 | 20.6 | 32.826 | 0.95 | 0.00 |
| 239 | 32.7 | 33.096 | 0.94 | 0.00 |
| 279 | 42.0 | 33.162 | 0.93 | 0.00 |
| 319 | 54.8 | 33.242 | 0.92 | 0.00 |
| 358 | 64.7 | 33.186 | 0.91 | 0.00 |
| 398 | 71.6 | 33.434 | 0.91 | 0.00 |
| 438 | 87.6 | 33.682 | 0.89 | 0.01 |
| 478 | 99.6 | 33.657 | 0.87 | 0.01 |
| 518 | 107.6 | 33.775 | 0.86 | 0.01 |
| 557 | 125.9 | 34.069 | 0.83 | 0.02 |
| 597 | 143.5 | 34.238 | 0.83 | 0.02 |
| 637 | 151.4 | 34.342 | 0.79 | 0.02 |
| 677 | 165.9 | 34.329 | 0.78 | 0.03 |
| 716 | 175.5 | 34.511 | 0.75 | 0.04 |
| 756 | 190.0 | 34.672 | 0.72 | 0.05 |
| 796 | 215.7 | 35.212 | 0.67 | 0.07 |
| 836 | 241.7 | 35.227 | 0.62 | 0.08 |
| 876 | 242.5 | 35.299 | 0.60 | 0.10 |
| 915 | 271.6 | 35.728 | 0.51 | 0.19 |
| 955 | 284.1 | 35.800 | 0.49 | 0.16 |
| 995 | 305.5 | 36.379 | 0.42 | 0.28 |
| 1035 | 321.3 | 37.381 | 0.33 | 0.54 |
| 1074 | 340.8 | 38.189 | 0.25 | 0.87 |
| 1114 | 363.5 | 39.392 | 0.16 | 1.88 |
| 1154 | 378.8 | 39.680 | 0.05 | 3.70 |
| 1194 | 386.1 | 40.378 | 0.02 | 7.19 |
| 1234 | 406.4 | 41.275 | 0.02 | 7.81 |
| 1273 | 430.5 | 41.822 | 0.00 | 8.73 |
| 1313 | 442.5 | 42.422 | 0.00 | 9.06 |

Another run, with the order's mean over the atoms, and the least move among the elements:

| T (K) | Enthalpy (meV/atom) | V (Å³/atom) | Mean order | Move |
| --- | --- | --- | --- | --- |
| 120 | 0.0 | 32.732 | 0.97 | 0.00 |
| 160 | 10.0 | 32.890 | 0.96 | 0.00 |
| 199 | 20.0 | 33.008 | 0.95 | 0.00 |
| 239 | 30.8 | 33.013 | 0.94 | 0.00 |
| 279 | 43.9 | 33.180 | 0.93 | 0.00 |
| 319 | 54.0 | 33.217 | 0.92 | 0.00 |
| 358 | 64.4 | 33.433 | 0.91 | 0.00 |
| 398 | 75.1 | 33.474 | 0.90 | 0.00 |
| 438 | 87.3 | 33.472 | 0.89 | 0.00 |
| 478 | 104.4 | 33.889 | 0.87 | 0.01 |
| 518 | 109.3 | 33.793 | 0.87 | 0.01 |
| 557 | 122.1 | 34.058 | 0.85 | 0.01 |
| 597 | 139.9 | 34.438 | 0.81 | 0.02 |
| 637 | 148.2 | 34.124 | 0.81 | 0.02 |
| 677 | 166.0 | 34.199 | 0.77 | 0.02 |
| 716 | 172.2 | 34.504 | 0.78 | 0.03 |
| 756 | 184.6 | 34.678 | 0.74 | 0.04 |
| 796 | 217.5 | 34.961 | 0.69 | 0.06 |
| 836 | 230.3 | 35.545 | 0.65 | 0.07 |
| 876 | 255.2 | 35.802 | 0.59 | 0.12 |
| 915 | 261.0 | 36.060 | 0.56 | 0.11 |
| 955 | 281.2 | 36.574 | 0.49 | 0.24 |
| 995 | 308.3 | 36.733 | 0.43 | 0.20 |
| 1035 | 318.1 | 36.872 | 0.42 | 0.31 |
| 1074 | 337.6 | 37.681 | 0.32 | 0.79 |
| 1114 | 351.9 | 39.184 | 0.23 | 1.18 |
| 1154 | 384.4 | 40.434 | 0.10 | 3.05 |
| 1194 | 404.4 | 40.320 | 0.03 | 6.45 |
| 1234 | 407.5 | 40.936 | 0.01 | 7.44 |
| 1273 | 426.9 | 41.273 | 0.00 | 8.36 |
| 1313 | 445.3 | 42.885 | 0.00 | 9.19 |

Read in the same way, the runs give:

| Run | Order lost (K) | Flows (K) |
| --- | --- | --- |
| 1 | 1114 | 1154 |
| 2 | 1074 | 1114 |
| 3 | 1114 | 1154 |

Over 3 independent heating runs the order was lost at 1101 ± 20 K. That error is the runs' scatter, and leaves out the potential's own. It is the standard error of the mean, or half the step between rows if that is larger.

#### The crystal beside its own melt

A second copy of the box was melted, and cooled to 800 K. That melt and the crystal were each followed there for 8 ps at zero pressure. The enthalpy is from the crystal at rest. Errors are from five blocks, and are doubled, since blocks so short are correlated.

|  | Enthalpy (meV/atom) | V (Å³/atom) |
| --- | --- | --- |
| Crystal | 256.6 ± 4.8 | 35.544 ± 0.281 |
| Melt | 300.7 ± 3.3 | 38.511 ± 0.440 |

So the heat of melting at that temperature is 300.7 − 256.6 = 44 ± 6 meV per atom, and the volume changes by 38.511/35.544 − 1 = 8%. A melt that is thick at that temperature may not have had time to settle, which those errors leave out.

A surface takes away the barrier to melting, so such a melt was stacked on a slab of the crystal 40.5 Å thick, cut across the b axis where that leaves the least dipole. That gave 1008 atoms, 65.3 Å long, with two interfaces of 575 Å². Copies settled for 4 ps at each temperature and then ran for 40 ps at zero pressure. Melting takes up heat and freezing gives it out, so the enthalpy shows which side grows. The table has it in meV per atom, from the mean of each run's first three values.

| Time (ps) | 650 K | 730 K | 810 K | 890 K | 970 K | 1050 K |
| --- | --- | --- | --- | --- | --- | --- |
| 1 | -0.2 | -6.2 | -0.1 | -2.3 | -3.5 | -9.5 |
| 3 | 1.0 | 3.9 | 1.0 | 0.4 | 0.0 | 5.5 |
| 5 | -0.8 | 2.3 | -0.9 | 1.8 | 3.5 | 4.0 |
| 7 | 0.1 | 1.0 | 5.5 | 11.0 | 10.7 | 2.9 |
| 9 | -0.2 | -0.3 | 5.6 | 14.3 | 17.6 | 12.0 |
| 11 | 1.3 | -2.0 | 4.6 | 12.1 | 9.0 | 14.3 |
| 13 | 1.6 | -2.1 | 5.0 | 17.3 | 15.3 | 12.7 |
| 15 | -1.2 | -4.2 | 4.6 | 13.0 | 24.9 | 13.4 |
| 17 | -1.5 | -1.4 | 13.6 | 11.2 | 18.8 | 14.8 |
| 19 | -4.7 | 1.1 | 13.7 | 16.4 | 17.7 | 20.1 |
| 21 | -7.0 | 0.6 | 8.5 | 18.3 | 14.0 | 17.3 |
| 23 | -8.5 | 4.0 | 13.2 | 15.8 | 18.8 | 18.0 |
| 25 | -10.4 | -0.2 | 13.7 | 20.7 | 18.6 | 21.4 |
| 27 | -8.1 | 8.3 | 13.4 | 16.2 | 19.6 | 19.2 |
| 29 | -6.4 | 4.7 | 15.4 | 16.2 | 20.9 | 16.8 |
| 31 | -7.0 | 6.6 | 14.7 | 15.5 | 18.4 | 17.9 |
| 33 | -6.7 | 9.3 | 14.9 | 17.7 | 15.7 | 16.0 |
| 35 | -3.5 | 8.3 | 11.3 | 27.0 | 10.4 | 12.3 |
| 37 | -2.2 | 5.4 | 13.1 | 26.4 | 17.5 | 13.6 |
| 39 | -2.1 | 6.0 | 17.3 | 25.1 | 24.2 | 21.8 |

The mean of the last three values, over the heat of melting of 44 meV per atom, is the run's rise, which is about the share of the box that melted between those times. It misses what melted sooner, so it can be small in a hot run whose slab has gone. Its error is from the scatter between successive values, taken 1.6 times since they are correlated. The table also gives the share of each element's atoms in the slab that ended within 1.5 Å of where they began, and the share of the melt's atoms within 0.7 Å of the crystal's lattice, carried on beyond its faces, at the start and at the end. A run melts if its rise is over 6% and over twice its error. If instead no element kept 30% of its places, its slab counts as gone, by melting while it settled, provided that a colder run melted. Otherwise it has only left its places, as sliding would do too. It grows if half the melt ends on the lattice, or if the enthalpy fell by 6% and the share on the lattice rose by 10 points, since a cold melt also gives out heat by relaxing.

| T (K) | Rise (%) | Na kept (%) | Ag kept (%) | Cu kept (%) | Zn kept (%) | I kept (%) | Melt on the lattice (%) | Verdict |
| --- | --- | --- | --- | --- | --- | --- | --- | --- |
| 650 | -6 ± 4 | 12 | 52 | 53 | 79 | 91 | 4 to 4 | steady |
| 730 | 15 ± 8 | 0 | 9 | 17 | 61 | 80 | 3 to 1 | steady |
| 810 | 31 ± 7 | 0 | 1 | 1 | 34 | 53 | 2 to 1 | melts |
| 890 | 59 ± 8 | 0 | 1 | 0 | 6 | 11 | 2 to 1 | melts |
| 970 | 39 ± 11 | 0 | 1 | 1 | 1 | 3 | 2 to 1 | melts |
| 1050 | 36 ± 10 | 0 | 0 | 0 | 0 | 0 | 1 to 2 | melts |

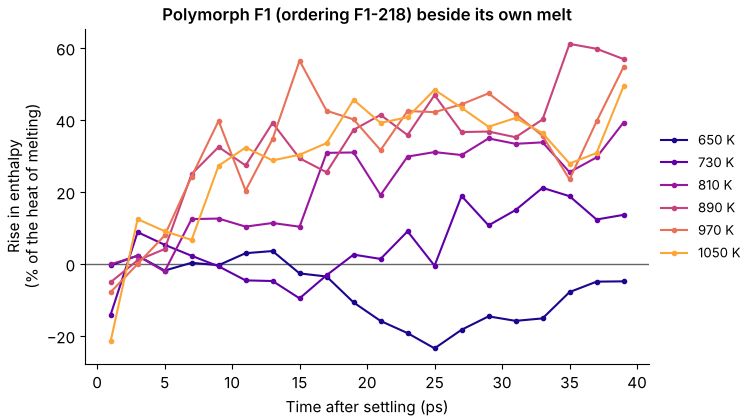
The enthalpy of a box of polymorph F1 (ordering F1-218) and its melt against time, at 6 temperatures, from each run's start and as a share of the heat of melting. A rising line is melting, and a falling one is growth or a relaxing melt. A level line is a slab that neither melts nor grows, or one that has already gone.

Beside its own melt it melted from 810 K, and at 730 K did not clearly melt in 40 ps. It was never seen to grow, so the melting point may be well below 810 K, and below runs in which the slab stood. A complex crystal grows far more slowly than it melts, and a slab this thin can melt a little below the bulk. This is melting to a liquid of the same composition, and a real sample may first split into other compounds, which takes longer than any of these runs.

#### Runs at fixed temperatures

Independent runs began from the crystal at rest. Each settled for 10 ps and was measured for 20 ps at zero pressure, and then ran for 20 ps in its mean cell with a weak thermostat, so that the vibrations are undisturbed. The temperatures were chosen from the runs above. The enthalpy is measured from the crystal at rest, and errors are from five blocks.

| T set (K) | T found (K) | Enthalpy (meV/atom) | V (Å³/atom) | a (Å) | b (Å) | c (Å) | α (°) | β (°) | γ (°) |
| --- | --- | --- | --- | --- | --- | --- | --- | --- | --- |
| 300 | 297 | 79.7 ± 0.3 | 33.307 ± 0.058 | 10.373 ± 0.007 | 11.200 ± 0.015 | 13.574 ± 0.017 | 80.76 ± 0.05 | 87.14 ± 0.17 | 64.03 ± 0.04 |
| 400 | 399 | 108.3 ± 1.2 | 33.501 ± 0.040 | 10.359 ± 0.016 | 11.309 ± 0.018 | 13.564 ± 0.031 | 80.45 ± 0.05 | 87.25 ± 0.14 | 63.94 ± 0.13 |
| 500 | 500 | 140.0 ± 1.4 | 33.842 ± 0.038 | 10.418 ± 0.023 | 11.293 ± 0.020 | 13.632 ± 0.008 | 80.77 ± 0.19 | 87.48 ± 0.12 | 63.94 ± 0.20 |
| 575 | 580 | 168.1 ± 1.9 | 34.179 ± 0.056 | 10.361 ± 0.038 | 11.379 ± 0.020 | 13.784 ± 0.032 | 79.90 ± 0.19 | 86.86 ± 0.11 | 63.84 ± 0.16 |
| 675 | 677 | 214.0 ± 2.3 | 34.823 ± 0.110 | 10.382 ± 0.022 | 11.399 ± 0.037 | 13.833 ± 0.030 | 80.40 ± 0.19 | 88.23 ± 0.23 | 65.12 ± 0.25 |

A run that is still changing shows a drift. These are successive tenths of each measured stretch, as the enthalpy in meV per atom and V in Å³ per atom.

| Tenth | 300 K | 400 K | 500 K | 575 K | 675 K |
| --- | --- | --- | --- | --- | --- |
| 1 | 78.1, 33.022 | 105.1, 33.645 | 141.0, 33.827 | 166.9, 34.107 | 210.5, 34.396 |
| 2 | 80.2, 33.216 | 108.7, 33.610 | 145.9, 33.969 | 164.0, 34.166 | 218.2, 34.943 |
| 3 | 78.2, 33.247 | 108.9, 33.439 | 138.0, 33.765 | 173.3, 34.213 | 208.4, 35.009 |
| 4 | 80.4, 33.328 | 105.9, 33.331 | 141.9, 33.675 | 176.7, 34.202 | 213.5, 35.034 |
| 5 | 79.6, 33.334 | 111.7, 33.427 | 140.4, 33.752 | 168.1, 34.329 | 207.0, 34.671 |
| 6 | 82.0, 33.352 | 114.1, 33.566 | 144.4, 33.813 | 167.7, 34.377 | 207.4, 34.312 |
| 7 | 80.1, 33.496 | 106.6, 33.464 | 137.9, 34.065 | 161.2, 33.962 | 213.1, 34.674 |
| 8 | 79.1, 33.470 | 107.0, 33.464 | 134.2, 33.753 | 166.1, 34.050 | 224.6, 35.024 |
| 9 | 81.1, 33.295 | 110.1, 33.680 | 137.1, 33.809 | 167.1, 34.040 | 221.7, 34.973 |
| 10 | 78.3, 33.306 | 104.3, 33.386 | 139.2, 33.990 | 170.3, 34.340 | 216.0, 35.195 |

Straight lines were put through the runs at 300 and 400 K. They take the two coldest runs, and further ones for as long as the framework stands, no element diffuses and the relaxed frame stays within 3 meV per atom of the coldest's (below). A line's slope is Σ (T − T̄) y / Σ (T − T̄)², where T is the temperature found and Σ (T − T̄)² = 5202 K². With y = ln V, the volume's expansion is 0.297/5202 = 57 ± 21 × 10⁻⁶/K. The same for a, b and c gives -13 ± 17, 95 ± 20 and -7 ± 26 × 10⁻⁶/K. With y the enthalpy in meV, the heat capacity is 1456/5202 = 0.2799 meV/K per atom, or 3.25 ± 0.14 k. The errors are from the blocks' errors, or from the points' scatter about the line where that is larger. These are means over that range with classical nuclei, and a classical harmonic crystal has exactly 3 k.

#### Whether it survives

The last frame of each run was relaxed at 0 K, cell and all. A crystal that only vibrated returns to its starting energy, one that gathered defects ends above it, and an end below it is a lower structure or distortion that this box can hold. The framework counts as standing if the order's mean over the atoms is over 0.2 and some element's is over 0.3.

| T (K) | Na order | Ag order | Cu order | Zn order | I order | Mean order | Relaxed energy (meV/atom) | Relaxed V (Å³/atom) | Atoms off their sites |
| --- | --- | --- | --- | --- | --- | --- | --- | --- | --- |
| 300 | 0.97 | 0.90 | 0.91 | 0.96 | 0.92 | 0.92 | 0.0 | 32.638 | 0 |
| 400 | 0.92 | 0.87 | 0.88 | 0.95 | 0.89 | 0.89 | 0.0 | 32.644 | 0 |
| 500 | 0.64 | 0.73 | 0.80 | 0.93 | 0.84 | 0.83 | 3.1 | 32.605 | 4 Na, 3 Ag |
| 575 | 0.73 | 0.73 | 0.72 | 0.92 | 0.83 | 0.81 | 5.5 | 32.673 | 3 Na, 5 Ag, 4 Cu |
| 675 | 0.14 | 0.30 | 0.41 | 0.83 | 0.73 | 0.63 | 19.5 | 32.830 | 7 Na, 24 Ag, 29 Cu |

The framework stood for 50 ps at 300, 400, 500, 575 and 675 K. Relaxed at 0 K, the last frame from 300 and 400 K returned to the starting structure. That from 675 K ended 19.5 meV per atom above the starting structure, with 60 atoms more than 0.7 Å from any starting site of their element, and 500 and 575 K gave a higher state too. Na diffused through the standing framework at 675 K, with D = 2.9 × 10⁻⁵ cm²/s at 675 K. Most Na atoms were at some time over 1 Å from their first site at 500 and 575 K, though no D was resolved. Wide swings, groups that turn or tilt, and a few hops can each do that. Ag diffused through the standing framework at 675 K, with D = 1.7 × 10⁻⁵ cm²/s at 675 K. Most Ag atoms were at some time over 1 Å from their first site at 575 K, though no D was resolved. Wide swings, groups that turn or tilt, and a few hops can each do that. Cu diffused through the standing framework at 675 K, with D = 7.3 × 10⁻⁶ cm²/s at 675 K. Most Cu atoms were at some time over 1 Å from their first site at 575 K, though no D was resolved. Wide swings, groups that turn or tilt, and a few hops can each do that.

#### Thermal motion

The atoms' paths were followed over the last 40 ps of each run.

The mean squared displacement of Na, in Å²:

| Time (ps) | 300 K | 400 K | 500 K | 575 K | 675 K |
| --- | --- | --- | --- | --- | --- |
| 0.05 | 0.073 | 0.095 | 0.120 | 0.140 | 0.172 |
| 0.10 | 0.173 | 0.229 | 0.308 | 0.369 | 0.467 |
| 0.15 | 0.192 | 0.262 | 0.393 | 0.496 | 0.658 |
| 0.26 | 0.310 | 0.391 | 0.590 | 0.744 | 0.968 |
| 0.46 | 0.541 | 0.679 | 1.052 | 1.341 | 1.682 |
| 0.77 | 0.568 | 0.758 | 1.335 | 1.820 | 2.456 |
| 1.33 | 0.378 | 0.687 | 1.363 | 2.100 | 3.597 |
| 2.29 | 0.462 | 0.820 | 1.655 | 2.451 | 5.281 |
| 3.98 | 0.453 | 0.900 | 1.694 | 2.992 | 8.050 |
| 6.02 | 0.492 | 0.891 | 1.827 | 3.164 | 11.225 |
| 8.01 | 0.452 | 0.941 | 1.863 | 3.357 | 14.065 |
| 10.00 | 0.446 | 1.033 | 1.903 | 3.502 | 18.116 |
| 11.98 | 0.435 | 1.018 | 1.924 | 3.467 | 21.453 |
| 13.97 | 0.455 | 0.809 | 1.946 | 3.219 | 25.288 |
| 16.01 | 0.424 | 0.859 | 2.062 | 3.098 | 29.136 |

The mean squared displacement of Ag, in Å²:

| Time (ps) | 300 K | 400 K | 500 K | 575 K | 675 K |
| --- | --- | --- | --- | --- | --- |
| 0.05 | 0.017 | 0.023 | 0.029 | 0.033 | 0.039 |
| 0.10 | 0.060 | 0.080 | 0.102 | 0.116 | 0.137 |
| 0.15 | 0.112 | 0.150 | 0.194 | 0.222 | 0.265 |
| 0.26 | 0.215 | 0.297 | 0.396 | 0.463 | 0.574 |
| 0.46 | 0.425 | 0.596 | 0.825 | 0.991 | 1.311 |
| 0.77 | 0.405 | 0.617 | 0.985 | 1.324 | 2.153 |
| 1.33 | 0.212 | 0.346 | 0.619 | 1.088 | 2.828 |
| 2.29 | 0.277 | 0.436 | 0.791 | 1.313 | 3.860 |
| 3.98 | 0.297 | 0.463 | 0.786 | 1.446 | 5.468 |
| 6.02 | 0.293 | 0.464 | 0.829 | 1.627 | 7.430 |
| 8.01 | 0.285 | 0.438 | 0.842 | 1.759 | 9.336 |
| 10.00 | 0.285 | 0.452 | 0.865 | 1.863 | 11.289 |
| 11.98 | 0.302 | 0.436 | 0.853 | 1.898 | 13.205 |
| 13.97 | 0.292 | 0.432 | 0.854 | 2.075 | 15.402 |
| 16.01 | 0.292 | 0.425 | 0.867 | 2.132 | 17.650 |

The mean squared displacement of Cu, in Å²:

| Time (ps) | 300 K | 400 K | 500 K | 575 K | 675 K |
| --- | --- | --- | --- | --- | --- |
| 0.05 | 0.028 | 0.037 | 0.048 | 0.055 | 0.065 |
| 0.10 | 0.089 | 0.119 | 0.154 | 0.176 | 0.210 |
| 0.15 | 0.146 | 0.201 | 0.265 | 0.310 | 0.378 |
| 0.26 | 0.230 | 0.334 | 0.462 | 0.572 | 0.753 |
| 0.46 | 0.333 | 0.495 | 0.719 | 0.943 | 1.404 |
| 0.77 | 0.217 | 0.342 | 0.577 | 0.893 | 1.751 |
| 1.33 | 0.238 | 0.385 | 0.585 | 0.948 | 2.115 |
| 2.29 | 0.237 | 0.365 | 0.590 | 1.002 | 2.683 |
| 3.98 | 0.241 | 0.376 | 0.578 | 1.107 | 3.533 |
| 6.02 | 0.233 | 0.359 | 0.588 | 1.159 | 4.446 |
| 8.01 | 0.228 | 0.352 | 0.569 | 1.247 | 5.351 |
| 10.00 | 0.234 | 0.367 | 0.597 | 1.321 | 6.116 |
| 11.98 | 0.236 | 0.359 | 0.579 | 1.344 | 7.123 |
| 13.97 | 0.229 | 0.336 | 0.573 | 1.421 | 8.009 |
| 16.01 | 0.225 | 0.346 | 0.587 | 1.423 | 8.706 |

The mean squared displacement of Zn, in Å²:

| Time (ps) | 300 K | 400 K | 500 K | 575 K | 675 K |
| --- | --- | --- | --- | --- | --- |
| 0.05 | 0.025 | 0.034 | 0.042 | 0.049 | 0.059 |
| 0.10 | 0.062 | 0.084 | 0.107 | 0.126 | 0.154 |
| 0.15 | 0.080 | 0.109 | 0.144 | 0.173 | 0.221 |
| 0.26 | 0.155 | 0.205 | 0.264 | 0.308 | 0.395 |
| 0.46 | 0.188 | 0.254 | 0.332 | 0.397 | 0.565 |
| 0.77 | 0.154 | 0.220 | 0.294 | 0.373 | 0.611 |
| 1.33 | 0.119 | 0.180 | 0.236 | 0.319 | 0.593 |
| 2.29 | 0.145 | 0.198 | 0.267 | 0.331 | 0.600 |
| 3.98 | 0.145 | 0.208 | 0.260 | 0.343 | 0.676 |
| 6.02 | 0.145 | 0.205 | 0.257 | 0.346 | 0.735 |
| 8.01 | 0.134 | 0.191 | 0.260 | 0.340 | 0.772 |
| 10.00 | 0.140 | 0.199 | 0.257 | 0.336 | 0.795 |
| 11.98 | 0.140 | 0.204 | 0.252 | 0.327 | 0.809 |
| 13.97 | 0.138 | 0.185 | 0.253 | 0.366 | 0.807 |
| 16.01 | 0.135 | 0.182 | 0.260 | 0.334 | 0.833 |

The mean squared displacement of I, in Å²:

| Time (ps) | 300 K | 400 K | 500 K | 575 K | 675 K |
| --- | --- | --- | --- | --- | --- |
| 0.05 | 0.014 | 0.019 | 0.024 | 0.028 | 0.033 |
| 0.10 | 0.047 | 0.063 | 0.080 | 0.094 | 0.111 |
| 0.15 | 0.082 | 0.110 | 0.142 | 0.166 | 0.199 |
| 0.26 | 0.138 | 0.185 | 0.242 | 0.288 | 0.358 |
| 0.46 | 0.205 | 0.274 | 0.358 | 0.428 | 0.566 |
| 0.77 | 0.175 | 0.244 | 0.328 | 0.407 | 0.594 |
| 1.33 | 0.126 | 0.187 | 0.243 | 0.321 | 0.517 |
| 2.29 | 0.149 | 0.205 | 0.279 | 0.339 | 0.502 |
| 3.98 | 0.152 | 0.214 | 0.272 | 0.351 | 0.529 |
| 6.02 | 0.151 | 0.211 | 0.268 | 0.361 | 0.535 |
| 8.01 | 0.141 | 0.199 | 0.267 | 0.350 | 0.533 |
| 10.00 | 0.148 | 0.205 | 0.267 | 0.346 | 0.543 |
| 11.98 | 0.150 | 0.205 | 0.266 | 0.337 | 0.542 |
| 13.97 | 0.146 | 0.195 | 0.277 | 0.356 | 0.535 |
| 16.01 | 0.147 | 0.193 | 0.272 | 0.348 | 0.547 |

U is the variance of an atom's position along one direction, for the atoms that kept to one site, with their mean position over each picosecond within 1 Å of it, and B = 8π²U is the thermal factor that diffraction would measure. Their errors are from the scatter among copies of one site, and from how far the run was off its temperature, and are doubled, since the copies don't move independently. The counts and the furthest move compare an atom's mean position in the last picosecond with that in the first, so they leave out vibration and fast turning. D is a sixth of the slope of the mean squared displacement, between a tenth and four tenths of the run. It is resolved if it's over three times its error, from resampling the atoms, and ten atoms went beyond 2 Å, or if it's over twice its error and five went beyond 6 Å. The element then diffuses if two went beyond 6 Å, and otherwise D is an upper limit. Short of that, it changes place if any atom went beyond 2 Å, and strays if over a quarter of its atoms didn't keep to one site. Otherwise it vibrates, off its site if half its atoms ended over 0.5 Å from any.

| T (K) | Element | Atoms | Kept one site | Median from a site (Å) | U (Å²) | B (Å²) | Over 2 Å | Over 6 Å | Furthest (Å) | D (cm²/s) | Verdict |
| --- | --- | --- | --- | --- | --- | --- | --- | --- | --- | --- | --- |
| 300 | Na | 8 | 7 | 0.12 | 0.0679 ± 0.0039 | 5.36 ± 0.31 | 0 | 0 | 0.3 | not resolved | vibrates |
| 300 | Ag | 40 | 40 | 0.10 | 0.0479 ± 0.0018 | 3.78 ± 0.14 | 0 | 0 | 0.4 | not resolved | vibrates |
| 300 | Cu | 48 | 48 | 0.10 | 0.0384 ± 0.0014 | 3.04 ± 0.11 | 0 | 0 | 0.3 | not resolved | vibrates |
| 300 | Zn | 48 | 48 | 0.07 | 0.0230 ± 0.0006 | 1.81 ± 0.05 | 0 | 0 | 0.2 | not resolved | vibrates |
| 300 | I | 192 | 192 | 0.08 | 0.0240 ± 0.0005 | 1.90 ± 0.04 | 0 | 0 | 0.2 | not resolved | vibrates |
| 400 | Na | 8 | 5 | 0.23 | 0.0866 ± 0.0046 | 6.84 ± 0.36 | 0 | 0 | 0.6 | not resolved | strays |
| 400 | Ag | 40 | 39 | 0.14 | 0.0726 ± 0.0028 | 5.73 ± 0.22 | 0 | 0 | 0.8 | not resolved | vibrates |
| 400 | Cu | 48 | 48 | 0.13 | 0.0601 ± 0.0024 | 4.74 ± 0.19 | 0 | 0 | 0.7 | not resolved | vibrates |
| 400 | Zn | 48 | 48 | 0.08 | 0.0326 ± 0.0009 | 2.57 ± 0.07 | 0 | 0 | 0.3 | not resolved | vibrates |
| 400 | I | 192 | 192 | 0.08 | 0.0337 ± 0.0005 | 2.66 ± 0.04 | 0 | 0 | 0.5 | not resolved | vibrates |
| 500 | Na | 8 | 0 | 0.38 | none | none | 1 | 0 | 2.3 | not resolved | changes place |
| 500 | Ag | 40 | 21 | 0.25 | 0.1013 ± 0.0048 | 8.00 ± 0.38 | 3 | 0 | 4.1 | not resolved | changes place |
| 500 | Cu | 48 | 42 | 0.19 | 0.0917 ± 0.0043 | 7.24 ± 0.34 | 0 | 0 | 1.7 | not resolved | vibrates |
| 500 | Zn | 48 | 48 | 0.14 | 0.0437 ± 0.0011 | 3.45 ± 0.08 | 0 | 0 | 0.4 | not resolved | vibrates |
| 500 | I | 192 | 192 | 0.15 | 0.0454 ± 0.0008 | 3.59 ± 0.06 | 0 | 0 | 0.6 | not resolved | vibrates |
| 575 | Na | 8 | 0 | 0.44 | none | none | 2 | 0 | 2.6 | not resolved | changes place |
| 575 | Ag | 40 | 5 | 0.28 | 0.1357 ± 0.0065 | 10.72 ± 0.52 | 5 | 0 | 5.0 | not resolved | changes place |
| 575 | Cu | 48 | 19 | 0.28 | 0.1264 ± 0.0102 | 9.98 ± 0.81 | 3 | 0 | 4.2 | not resolved | changes place |
| 575 | Zn | 48 | 48 | 0.15 | 0.0560 ± 0.0020 | 4.42 ± 0.16 | 0 | 0 | 0.6 | not resolved | vibrates |
| 575 | I | 192 | 192 | 0.16 | 0.0572 ± 0.0013 | 4.51 ± 0.11 | 0 | 0 | 0.5 | not resolved | vibrates |
| 675 | Na | 8 | 0 | 4.12 | none | none | 8 | 5 | 12.6 | 2.94e-5 ± 6.12e-6 | diffuses |
| 675 | Ag | 40 | 0 | 2.80 | none | none | 32 | 14 | 14.8 | 1.68e-5 ± 3.62e-6 | diffuses |
| 675 | Cu | 48 | 0 | 2.65 | none | none | 33 | 6 | 10.0 | 7.27e-6 ± 1.05e-6 | diffuses |
| 675 | Zn | 48 | 30 | 0.25 | 0.0889 ± 0.0038 | 7.02 ± 0.30 | 0 | 0 | 1.6 | not resolved | strays |
| 675 | I | 192 | 185 | 0.29 | 0.0886 ± 0.0018 | 6.99 ± 0.15 | 0 | 0 | 0.9 | not resolved | vibrates |

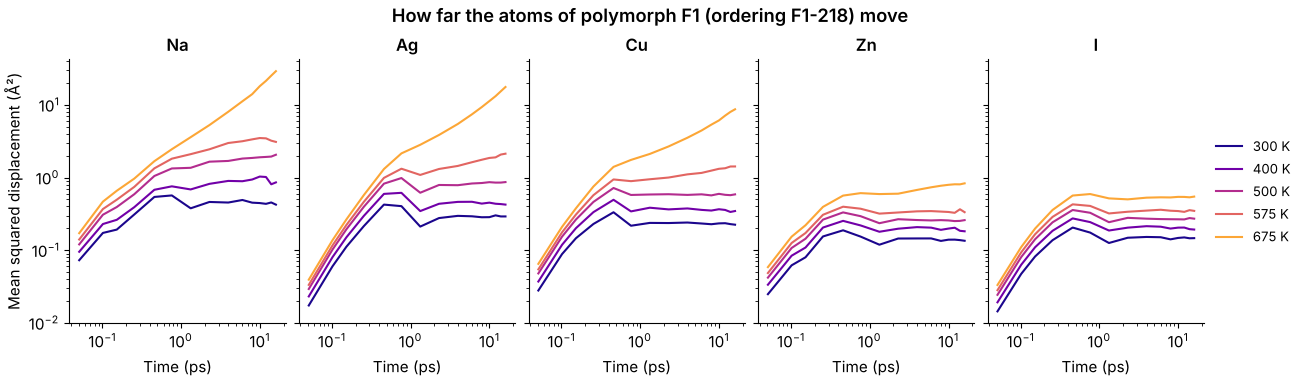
Each element's mean squared displacement against time in polymorph F1 (ordering F1-218), with no defects put in. A level line is bounded motion, such as vibration or a group's turning, and one that keeps rising is hopping, diffusion or the sliding of layers or chains.

#### Radial distributions

g(r) is the density of one element's atoms at a distance r from another's, over their mean density. It was gathered in the mean cell in steps of 0.05 Å, and is printed in steps of 0.1 Å from the first that isn't empty.

At 300 K:

| r (Å) | Na–Na | Na–Ag | Na–Cu | Na–Zn | Na–I | Ag–Ag | Ag–Cu | Ag–Zn | Ag–I | Cu–Cu | Cu–Zn | Cu–I | Zn–Zn | Zn–I | I–I |
| --- | --- | --- | --- | --- | --- | --- | --- | --- | --- | --- | --- | --- | --- | --- | --- |
| 2.35 | 0 | 0 | 0 | 0 | 0 | 0 | 0 | 0 | 0 | 0 | 0 | 0.08 | 0 | 0.01 | 0 |
| 2.45 | 0 | 0 | 0 | 0 | 0 | 0 | 0 | 0 | 0 | 0 | 0 | 2.01 | 0 | 1.16 | 0 |
| 2.55 | 0 | 0 | 0 | 0 | 0 | 0 | 0 | 0 | 0.19 | 0 | 0 | 7.76 | 0 | 9.31 | 0 |
| 2.65 | 0 | 0 | 0 | 0 | 0.03 | 0 | 0 | 0 | 2.44 | 0 | 0 | 8.69 | 0 | 11.60 | 0 |
| 2.75 | 0 | 0 | 0 | 0 | 0.76 | 0 | 0 | 0 | 7.07 | 0 | 0 | 4.81 | 0 | 4.16 | 0 |
| 2.85 | 0 | 0 | 0 | 0 | 3.58 | 0 | 0 | 0 | 7.35 | 0 | 0 | 1.88 | 0 | 0.58 | 0 |
| 2.95 | 0 | 0 | 0 | 0 | 5.64 | 0 | 0 | 0 | 3.76 | 0 | 0 | 0.66 | 0 | 0.03 | 0 |
| 3.05 | 0 | 0 | 0 | 0 | 5.25 | 0.02 | 0 | 0 | 1.44 | 0 | 0 | 0.26 | 0 | 0 | 0 |
| 3.15 | 0 | 0 | 0 | 0 | 3.14 | 0 | 0 | 0 | 0.53 | 0 | 0 | 0.09 | 0 | 0 | 0 |
| 3.25 | 0 | 0 | 0 | 0 | 1.31 | 0.04 | 0 | 0 | 0.14 | 0.03 | 0 | 0.05 | 0 | 0 | 0 |
| 3.35 | 0 | 0 | 0.04 | 0 | 0.44 | 0.04 | 0.02 | 0.02 | 0.06 | 0.03 | 0.01 | 0.02 | 0 | 0 | 0 |
| 3.45 | 0 | 0.05 | 0 | 0.04 | 0.18 | 0.06 | 0.03 | 0.02 | 0.03 | 0.05 | 0.01 | 0 | 0 | 0 | 0 |
| 3.55 | 0 | 0.14 | 0.04 | 0.04 | 0.06 | 0.12 | 0.05 | 0.01 | 0.02 | 0.08 | 0.02 | 0.01 | 0 | 0 | 0.01 |
| 3.65 | 0 | 0.38 | 0.04 | 0.11 | 0.05 | 0.26 | 0.06 | 0.07 | 0.03 | 0.18 | 0.05 | 0.01 | 0 | 0 | 0.07 |
| 3.75 | 0 | 0.57 | 0.24 | 0.33 | 0.16 | 0.40 | 0.19 | 0.24 | 0.05 | 0.42 | 0.31 | 0.03 | 0 | 0 | 0.25 |
| 3.85 | 0 | 0.61 | 0.58 | 0.45 | 0.14 | 0.75 | 0.38 | 0.47 | 0.07 | 0.85 | 0.89 | 0.07 | 0 | 0 | 0.69 |
| 3.95 | 0 | 1.13 | 0.76 | 1.15 | 0.17 | 0.96 | 0.66 | 1.24 | 0.13 | 1.38 | 2.12 | 0.09 | 0 | 0.02 | 1.40 |
| 4.05 | 0 | 1.76 | 1.21 | 2.57 | 0.25 | 1.34 | 1.47 | 2.51 | 0.19 | 2.18 | 4.16 | 0.19 | 0 | 0.05 | 2.64 |
| 4.15 | 0 | 2.24 | 1.70 | 3.98 | 0.47 | 1.60 | 1.96 | 4.36 | 0.29 | 2.97 | 5.93 | 0.28 | 0 | 0.13 | 4.06 |
| 4.25 | 0 | 2.89 | 1.99 | 4.45 | 0.43 | 2.15 | 2.55 | 6.05 | 0.37 | 2.92 | 7.54 | 0.37 | 0 | 0.23 | 4.85 |
| 4.35 | 0 | 2.82 | 2.08 | 6.28 | 0.69 | 2.49 | 3.18 | 6.77 | 0.55 | 2.93 | 7.13 | 0.45 | 0 | 0.36 | 4.80 |
| 4.45 | 0 | 2.75 | 2.78 | 6.12 | 0.76 | 2.19 | 2.67 | 6.45 | 0.70 | 2.27 | 5.71 | 0.59 | 0 | 0.48 | 3.73 |
| 4.55 | 0 | 2.53 | 2.51 | 5.35 | 0.99 | 2.17 | 2.42 | 4.93 | 0.84 | 1.91 | 3.39 | 0.74 | 0 | 0.51 | 2.52 |
| 4.65 | 0 | 1.97 | 1.60 | 3.42 | 1.26 | 1.72 | 1.69 | 2.82 | 1.12 | 1.13 | 1.66 | 1.06 | 0 | 0.71 | 1.67 |
| 4.75 | 0 | 1.53 | 1.72 | 1.85 | 1.35 | 1.20 | 0.99 | 1.62 | 1.45 | 0.51 | 0.72 | 1.49 | 0 | 1.08 | 1.12 |
| 4.85 | 0 | 0.85 | 0.85 | 1.25 | 1.54 | 0.54 | 0.52 | 0.73 | 1.70 | 0.24 | 0.37 | 1.87 | 0 | 1.48 | 0.73 |
| 4.95 | 0 | 0.67 | 0.38 | 0.54 | 1.74 | 0.34 | 0.28 | 0.34 | 2.05 | 0.07 | 0.12 | 2.39 | 0 | 2.03 | 0.43 |
| 5.05 | 0 | 0.20 | 0.30 | 0.22 | 1.83 | 0.21 | 0.13 | 0.12 | 2.09 | 0.07 | 0.05 | 2.43 | 0 | 2.48 | 0.25 |
| 5.15 | 0 | 0.19 | 0.14 | 0.14 | 1.77 | 0.10 | 0.07 | 0.04 | 2.04 | 0.05 | 0.01 | 2.25 | 0 | 2.58 | 0.13 |
| 5.25 | 0 | 0.16 | 0.05 | 0.02 | 1.72 | 0.02 | 0.06 | 0.02 | 1.77 | 0.05 | 0.01 | 1.81 | 0 | 2.17 | 0.06 |
| 5.35 | 0 | 0.14 | 0.03 | 0.03 | 1.18 | 0.05 | 0.08 | 0.02 | 1.31 | 0.08 | 0 | 1.24 | 0.01 | 1.57 | 0.06 |
| 5.45 | 0 | 0.48 | 0.08 | 0.11 | 1.13 | 0.07 | 0.15 | 0.04 | 0.92 | 0.12 | 0.01 | 0.78 | 0 | 1.05 | 0.07 |
| 5.55 | 0 | 0.44 | 0.12 | 0.08 | 0.76 | 0.11 | 0.25 | 0.05 | 0.62 | 0.22 | 0.03 | 0.42 | 0.06 | 0.63 | 0.12 |
| 5.65 | 0 | 1.07 | 0.18 | 0.37 | 0.60 | 0.31 | 0.37 | 0.10 | 0.44 | 0.46 | 0.05 | 0.29 | 0.30 | 0.40 | 0.22 |
| 5.75 | 0 | 1.20 | 0.37 | 0.40 | 0.46 | 0.37 | 0.57 | 0.19 | 0.42 | 0.68 | 0.11 | 0.30 | 0.64 | 0.39 | 0.38 |
| 5.85 | 0 | 1.73 | 0.33 | 0.53 | 0.61 | 0.48 | 1.02 | 0.29 | 0.50 | 1.03 | 0.23 | 0.46 | 1.33 | 0.52 | 0.57 |
| 5.95 | 0 | 1.81 | 0.53 | 0.76 | 0.65 | 0.65 | 1.18 | 0.40 | 0.67 | 1.15 | 0.39 | 0.73 | 2.35 | 0.77 | 0.78 |

At 400 K:

| r (Å) | Na–Na | Na–Ag | Na–Cu | Na–Zn | Na–I | Ag–Ag | Ag–Cu | Ag–Zn | Ag–I | Cu–Cu | Cu–Zn | Cu–I | Zn–Zn | Zn–I | I–I |
| --- | --- | --- | --- | --- | --- | --- | --- | --- | --- | --- | --- | --- | --- | --- | --- |
| 2.35 | 0 | 0 | 0 | 0 | 0 | 0 | 0 | 0 | 0 | 0 | 0 | 0.20 | 0 | 0.05 | 0 |
| 2.45 | 0 | 0 | 0 | 0 | 0 | 0 | 0 | 0 | 0 | 0 | 0 | 2.57 | 0 | 1.95 | 0 |
| 2.55 | 0 | 0 | 0 | 0 | 0 | 0 | 0 | 0 | 0.37 | 0 | 0 | 7.11 | 0 | 8.50 | 0 |
| 2.65 | 0 | 0 | 0 | 0 | 0.12 | 0 | 0 | 0 | 2.85 | 0 | 0 | 7.64 | 0 | 10.36 | 0 |
| 2.75 | 0 | 0 | 0 | 0 | 1.14 | 0 | 0 | 0 | 6.60 | 0 | 0 | 4.62 | 0 | 4.62 | 0 |
| 2.85 | 0 | 0 | 0 | 0 | 3.27 | 0 | 0 | 0.01 | 6.38 | 0 | 0 | 2.18 | 0 | 1.15 | 0 |
| 2.95 | 0 | 0 | 0 | 0.05 | 5.22 | 0 | 0 | 0 | 3.78 | 0.02 | 0 | 1.02 | 0 | 0.23 | 0 |
| 3.05 | 0 | 0.06 | 0 | 0.05 | 4.83 | 0.12 | 0.03 | 0 | 1.73 | 0.02 | 0 | 0.41 | 0 | 0.03 | 0 |
| 3.15 | 0 | 0 | 0 | 0.33 | 3.30 | 0.11 | 0.02 | 0 | 0.69 | 0.02 | 0 | 0.21 | 0 | 0.01 | 0 |
| 3.25 | 0 | 0.05 | 0 | 0.31 | 1.58 | 0.06 | 0.03 | 0.01 | 0.31 | 0.03 | 0 | 0.10 | 0 | 0 | 0 |
| 3.35 | 0 | 0.05 | 0 | 0.13 | 0.68 | 0.16 | 0.03 | 0.01 | 0.13 | 0.04 | 0.02 | 0.07 | 0 | 0 | 0 |
| 3.45 | 0 | 0 | 0.12 | 0.48 | 0.47 | 0.15 | 0.04 | 0.03 | 0.09 | 0.19 | 0.04 | 0.03 | 0 | 0 | 0 |
| 3.55 | 0 | 0.54 | 0.38 | 0.49 | 0.24 | 0.33 | 0.14 | 0.10 | 0.06 | 0.16 | 0.14 | 0.04 | 0 | 0 | 0.02 |
| 3.65 | 0 | 0.34 | 0.50 | 0.43 | 0.21 | 0.45 | 0.24 | 0.19 | 0.05 | 0.34 | 0.27 | 0.03 | 0 | 0 | 0.11 |
| 3.75 | 0 | 0.53 | 0.31 | 0.74 | 0.20 | 0.47 | 0.47 | 0.51 | 0.10 | 0.72 | 0.54 | 0.05 | 0 | 0 | 0.35 |
| 3.85 | 0 | 1.08 | 0.61 | 0.90 | 0.20 | 0.75 | 0.63 | 0.91 | 0.12 | 0.92 | 1.35 | 0.08 | 0 | 0.01 | 0.82 |
| 3.95 | 0 | 1.17 | 0.86 | 1.34 | 0.31 | 1.07 | 0.93 | 1.85 | 0.16 | 1.52 | 2.59 | 0.13 | 0 | 0.03 | 1.59 |
| 4.05 | 0 | 1.70 | 1.28 | 1.94 | 0.33 | 1.50 | 1.39 | 2.70 | 0.24 | 1.90 | 3.92 | 0.21 | 0 | 0.06 | 2.67 |
| 4.15 | 0 | 2.29 | 1.58 | 3.53 | 0.40 | 1.92 | 1.72 | 4.13 | 0.33 | 2.32 | 5.44 | 0.28 | 0 | 0.15 | 3.72 |
| 4.25 | 0 | 1.64 | 1.95 | 3.50 | 0.47 | 1.81 | 2.04 | 5.20 | 0.44 | 2.39 | 6.29 | 0.37 | 0 | 0.26 | 4.36 |
| 4.35 | 0 | 2.60 | 2.06 | 4.91 | 0.60 | 2.02 | 2.52 | 5.54 | 0.55 | 2.66 | 6.26 | 0.51 | 0 | 0.35 | 4.38 |
| 4.45 | 0 | 2.46 | 2.72 | 4.41 | 0.75 | 2.01 | 2.35 | 5.42 | 0.70 | 2.29 | 5.18 | 0.67 | 0 | 0.48 | 3.72 |
| 4.55 | 0 | 2.16 | 2.12 | 4.28 | 0.83 | 1.70 | 2.01 | 4.48 | 0.92 | 1.60 | 3.53 | 0.92 | 0 | 0.58 | 2.68 |
| 4.65 | 0 | 1.43 | 1.76 | 3.53 | 1.03 | 1.58 | 1.77 | 3.30 | 1.13 | 1.27 | 2.33 | 1.14 | 0 | 0.78 | 1.88 |
| 4.75 | 0 | 1.50 | 1.54 | 2.85 | 1.21 | 1.00 | 1.22 | 2.13 | 1.34 | 0.78 | 1.18 | 1.44 | 0 | 1.17 | 1.26 |
| 4.85 | 0 | 0.90 | 1.13 | 1.86 | 1.49 | 0.75 | 0.75 | 1.24 | 1.57 | 0.58 | 0.59 | 1.79 | 0 | 1.51 | 0.83 |
| 4.95 | 0 | 0.70 | 0.70 | 0.86 | 1.65 | 0.51 | 0.51 | 0.65 | 1.80 | 0.29 | 0.34 | 2.01 | 0 | 1.92 | 0.53 |
| 5.05 | 0 | 0.72 | 0.35 | 0.49 | 1.60 | 0.30 | 0.29 | 0.28 | 1.87 | 0.18 | 0.17 | 2.06 | 0 | 2.23 | 0.30 |
| 5.15 | 0 | 0.52 | 0.16 | 0.36 | 1.76 | 0.22 | 0.19 | 0.15 | 1.83 | 0.16 | 0.05 | 1.99 | 0.01 | 2.19 | 0.16 |
| 5.25 | 0 | 0.58 | 0.10 | 0.19 | 1.33 | 0.16 | 0.17 | 0.08 | 1.65 | 0.08 | 0.04 | 1.69 | 0.01 | 2.02 | 0.10 |
| 5.35 | 0 | 0.38 | 0.05 | 0.10 | 1.21 | 0.10 | 0.18 | 0.07 | 1.43 | 0.13 | 0.02 | 1.31 | 0.04 | 1.60 | 0.09 |
| 5.45 | 0 | 0.86 | 0.14 | 0.19 | 1.06 | 0.10 | 0.25 | 0.04 | 1.02 | 0.19 | 0.03 | 0.99 | 0.04 | 1.13 | 0.10 |
| 5.55 | 0 | 0.67 | 0.17 | 0.37 | 0.80 | 0.18 | 0.30 | 0.12 | 0.80 | 0.36 | 0.07 | 0.68 | 0.15 | 0.84 | 0.17 |
| 5.65 | 0 | 1.09 | 0.21 | 0.31 | 0.76 | 0.23 | 0.45 | 0.15 | 0.66 | 0.55 | 0.08 | 0.51 | 0.39 | 0.57 | 0.26 |
| 5.75 | 0 | 1.29 | 0.22 | 0.45 | 0.68 | 0.30 | 0.57 | 0.22 | 0.59 | 0.64 | 0.20 | 0.49 | 0.81 | 0.49 | 0.40 |
| 5.85 | 0 | 1.37 | 0.31 | 0.86 | 0.65 | 0.37 | 0.82 | 0.32 | 0.64 | 0.75 | 0.28 | 0.56 | 1.43 | 0.59 | 0.55 |
| 5.95 | 0 | 1.56 | 0.31 | 0.97 | 0.84 | 0.47 | 1.03 | 0.43 | 0.73 | 0.97 | 0.34 | 0.75 | 2.12 | 0.78 | 0.74 |

At 500 K:

| r (Å) | Na–Na | Na–Ag | Na–Cu | Na–Zn | Na–I | Ag–Ag | Ag–Cu | Ag–Zn | Ag–I | Cu–Cu | Cu–Zn | Cu–I | Zn–Zn | Zn–I | I–I |
| --- | --- | --- | --- | --- | --- | --- | --- | --- | --- | --- | --- | --- | --- | --- | --- |
| 2.25 | 0 | 0 | 0 | 0 | 0 | 0 | 0 | 0 | 0 | 0 | 0 | 0.02 | 0 | 0 | 0 |
| 2.35 | 0 | 0 | 0 | 0 | 0 | 0 | 0 | 0 | 0 | 0 | 0 | 0.54 | 0 | 0.12 | 0 |
| 2.45 | 0 | 0 | 0 | 0 | 0 | 0 | 0 | 0 | 0.03 | 0 | 0 | 3.23 | 0 | 2.23 | 0 |
| 2.55 | 0 | 0 | 0 | 0 | 0 | 0 | 0 | 0 | 0.63 | 0 | 0 | 6.77 | 0 | 8.37 | 0 |
| 2.65 | 0 | 0 | 0 | 0 | 0.22 | 0.03 | 0.01 | 0 | 3.16 | 0.11 | 0 | 6.28 | 0 | 9.56 | 0 |
| 2.75 | 0 | 0 | 0 | 0 | 1.07 | 0.03 | 0.01 | 0 | 6.02 | 0.06 | 0 | 4.16 | 0 | 4.82 | 0 |
| 2.85 | 0 | 0.07 | 0 | 0 | 2.49 | 0.06 | 0.04 | 0 | 5.58 | 0.02 | 0.02 | 2.30 | 0 | 1.47 | 0 |
| 2.95 | 0 | 0.20 | 0 | 0.06 | 4.43 | 0.27 | 0.03 | 0.01 | 3.70 | 0.11 | 0.01 | 1.16 | 0 | 0.37 | 0 |
| 3.05 | 0 | 0.19 | 0 | 0.05 | 4.33 | 0.17 | 0.02 | 0.01 | 1.82 | 0.04 | 0.03 | 0.63 | 0 | 0.09 | 0 |
| 3.15 | 0 | 0.23 | 0.05 | 0.24 | 3.85 | 0.28 | 0.06 | 0.02 | 0.93 | 0.11 | 0.04 | 0.37 | 0 | 0.03 | 0 |
| 3.25 | 0 | 0.60 | 0.14 | 0.23 | 2.49 | 0.20 | 0.14 | 0.06 | 0.54 | 0.11 | 0.08 | 0.23 | 0 | 0.01 | 0 |
| 3.35 | 0 | 0.36 | 0.21 | 0.22 | 1.43 | 0.46 | 0.10 | 0.09 | 0.27 | 0.14 | 0.11 | 0.18 | 0 | 0 | 0 |
| 3.45 | 0 | 0.34 | 0.45 | 0.20 | 0.90 | 0.45 | 0.10 | 0.17 | 0.20 | 0.33 | 0.19 | 0.12 | 0 | 0 | 0.01 |
| 3.55 | 0 | 0.46 | 0.38 | 0.53 | 0.61 | 0.49 | 0.23 | 0.28 | 0.13 | 0.53 | 0.27 | 0.12 | 0 | 0.01 | 0.04 |
| 3.65 | 0 | 0.48 | 0.50 | 0.58 | 0.44 | 0.63 | 0.38 | 0.46 | 0.11 | 0.61 | 0.68 | 0.09 | 0 | 0 | 0.17 |
| 3.75 | 0 | 0.70 | 0.65 | 0.82 | 0.39 | 0.79 | 0.43 | 0.72 | 0.12 | 0.75 | 1.08 | 0.11 | 0 | 0.01 | 0.44 |
| 3.85 | 0 | 1.16 | 0.72 | 1.20 | 0.25 | 1.14 | 0.65 | 1.42 | 0.15 | 1.12 | 1.60 | 0.14 | 0 | 0.01 | 0.90 |
| 3.95 | 0 | 0.70 | 1.02 | 1.32 | 0.29 | 1.28 | 0.95 | 1.91 | 0.22 | 1.30 | 2.82 | 0.16 | 0 | 0.04 | 1.64 |
| 4.05 | 0 | 1.09 | 1.17 | 2.28 | 0.33 | 1.25 | 1.26 | 2.86 | 0.29 | 1.83 | 3.76 | 0.24 | 0 | 0.05 | 2.52 |
| 4.15 | 0 | 1.07 | 1.28 | 2.40 | 0.46 | 1.41 | 1.38 | 3.56 | 0.38 | 1.87 | 4.66 | 0.33 | 0 | 0.14 | 3.42 |
| 4.25 | 0 | 1.44 | 1.20 | 3.38 | 0.52 | 1.62 | 1.77 | 4.40 | 0.50 | 2.00 | 5.47 | 0.40 | 0 | 0.22 | 4.00 |
| 4.35 | 0 | 1.46 | 1.55 | 3.33 | 0.58 | 1.67 | 1.89 | 4.61 | 0.62 | 2.08 | 5.16 | 0.57 | 0 | 0.34 | 4.15 |
| 4.45 | 0 | 1.48 | 1.61 | 2.98 | 0.61 | 1.84 | 1.91 | 4.46 | 0.73 | 1.73 | 4.52 | 0.74 | 0 | 0.48 | 3.65 |
| 4.55 | 0 | 1.70 | 1.37 | 2.89 | 0.77 | 1.45 | 1.81 | 4.41 | 0.96 | 1.58 | 3.43 | 0.94 | 0 | 0.64 | 2.80 |
| 4.65 | 0 | 1.49 | 1.67 | 2.80 | 0.87 | 1.44 | 1.66 | 3.26 | 1.08 | 1.41 | 2.48 | 1.16 | 0 | 0.90 | 2.06 |
| 4.75 | 0 | 1.20 | 1.15 | 2.88 | 0.97 | 1.31 | 1.39 | 2.49 | 1.26 | 1.00 | 1.62 | 1.43 | 0 | 1.19 | 1.43 |
| 4.85 | 0 | 1.08 | 1.10 | 1.98 | 1.11 | 0.97 | 1.08 | 1.50 | 1.47 | 0.55 | 0.90 | 1.60 | 0.01 | 1.45 | 0.94 |
| 4.95 | 0 | 1.08 | 0.84 | 1.82 | 1.28 | 0.71 | 0.78 | 0.98 | 1.58 | 0.45 | 0.64 | 1.71 | 0.01 | 1.86 | 0.62 |
| 5.05 | 0 | 0.95 | 0.66 | 1.74 | 1.17 | 0.58 | 0.55 | 0.58 | 1.64 | 0.40 | 0.36 | 1.81 | 0 | 2.00 | 0.40 |
| 5.15 | 0 | 0.83 | 0.65 | 1.16 | 1.19 | 0.36 | 0.45 | 0.27 | 1.60 | 0.30 | 0.23 | 1.72 | 0.01 | 2.07 | 0.24 |
| 5.25 | 0 | 0.78 | 0.52 | 0.98 | 1.25 | 0.28 | 0.38 | 0.21 | 1.46 | 0.27 | 0.18 | 1.59 | 0.01 | 1.91 | 0.15 |
| 5.35 | 0 | 0.59 | 0.47 | 0.86 | 1.21 | 0.24 | 0.37 | 0.15 | 1.33 | 0.25 | 0.11 | 1.34 | 0.08 | 1.59 | 0.12 |
| 5.45 | 0 | 0.78 | 0.34 | 0.65 | 1.07 | 0.29 | 0.32 | 0.15 | 1.16 | 0.43 | 0.11 | 1.07 | 0.16 | 1.27 | 0.13 |
| 5.55 | 0 | 0.81 | 0.49 | 0.80 | 1.12 | 0.33 | 0.46 | 0.17 | 0.92 | 0.38 | 0.11 | 0.88 | 0.25 | 0.95 | 0.17 |
| 5.65 | 0 | 1.01 | 0.62 | 0.74 | 0.88 | 0.31 | 0.57 | 0.24 | 0.87 | 0.52 | 0.15 | 0.71 | 0.49 | 0.72 | 0.26 |
| 5.75 | 0 | 1.08 | 0.61 | 0.57 | 0.85 | 0.45 | 0.62 | 0.26 | 0.75 | 0.58 | 0.21 | 0.67 | 0.90 | 0.61 | 0.40 |
| 5.85 | 0 | 1.47 | 0.63 | 0.70 | 0.95 | 0.41 | 0.73 | 0.27 | 0.73 | 0.79 | 0.27 | 0.70 | 1.34 | 0.61 | 0.54 |
| 5.95 | 0 | 1.09 | 0.52 | 0.86 | 0.91 | 0.52 | 0.81 | 0.36 | 0.79 | 0.80 | 0.40 | 0.80 | 1.83 | 0.75 | 0.67 |

At 575 K:

| r (Å) | Na–Na | Na–Ag | Na–Cu | Na–Zn | Na–I | Ag–Ag | Ag–Cu | Ag–Zn | Ag–I | Cu–Cu | Cu–Zn | Cu–I | Zn–Zn | Zn–I | I–I |
| --- | --- | --- | --- | --- | --- | --- | --- | --- | --- | --- | --- | --- | --- | --- | --- |
| 2.25 | 0 | 0 | 0 | 0 | 0 | 0 | 0 | 0 | 0 | 0 | 0 | 0.02 | 0 | 0.01 | 0 |
| 2.35 | 0 | 0 | 0 | 0 | 0 | 0 | 0 | 0 | 0 | 0 | 0.01 | 0.81 | 0 | 0.20 | 0 |
| 2.45 | 0 | 0 | 0 | 0 | 0 | 0 | 0 | 0 | 0.06 | 0.08 | 0 | 3.72 | 0 | 2.72 | 0 |
| 2.55 | 0 | 0 | 0 | 0 | 0 | 0 | 0 | 0 | 0.92 | 0.15 | 0.02 | 6.29 | 0 | 8.13 | 0 |
| 2.65 | 0 | 0 | 0 | 0 | 0.20 | 0.07 | 0.14 | 0 | 3.50 | 0.11 | 0.05 | 5.94 | 0 | 8.58 | 0 |
| 2.75 | 0 | 0 | 0.06 | 0 | 1.26 | 0 | 0.06 | 0 | 5.59 | 0.13 | 0.02 | 3.77 | 0 | 4.89 | 0 |
| 2.85 | 0 | 0.07 | 0 | 0 | 2.79 | 0.11 | 0.14 | 0.04 | 5.11 | 0.16 | 0.05 | 2.15 | 0 | 1.82 | 0 |
| 2.95 | 0 | 0.07 | 0 | 0.06 | 4.31 | 0.24 | 0.13 | 0.04 | 3.18 | 0.11 | 0.11 | 1.25 | 0 | 0.59 | 0 |
| 3.05 | 0 | 0 | 0.10 | 0.16 | 3.88 | 0.23 | 0.16 | 0.07 | 1.93 | 0.14 | 0.08 | 0.79 | 0 | 0.19 | 0 |
| 3.15 | 0 | 0.06 | 0.19 | 0.34 | 3.33 | 0.42 | 0.14 | 0.11 | 1.06 | 0.08 | 0.20 | 0.48 | 0 | 0.07 | 0 |
| 3.25 | 0 | 0.11 | 0.32 | 0.46 | 2.11 | 0.44 | 0.18 | 0.17 | 0.64 | 0.17 | 0.22 | 0.30 | 0 | 0.03 | 0 |
| 3.35 | 0 | 0.21 | 0.17 | 0.51 | 1.67 | 0.31 | 0.26 | 0.25 | 0.42 | 0.26 | 0.23 | 0.24 | 0 | 0 | 0 |
| 3.45 | 0 | 0.05 | 0.20 | 0.57 | 1.02 | 0.33 | 0.24 | 0.41 | 0.29 | 0.45 | 0.35 | 0.15 | 0 | 0.01 | 0.01 |
| 3.55 | 0 | 0.28 | 0.46 | 0.73 | 0.83 | 0.59 | 0.39 | 0.45 | 0.28 | 0.42 | 0.58 | 0.15 | 0 | 0.01 | 0.07 |
| 3.65 | 0 | 0.78 | 0.84 | 1.24 | 0.59 | 0.54 | 0.42 | 0.71 | 0.24 | 0.54 | 0.91 | 0.17 | 0 | 0.01 | 0.19 |
| 3.75 | 0 | 0.83 | 0.72 | 1.55 | 0.51 | 0.78 | 0.68 | 1.04 | 0.25 | 0.82 | 1.22 | 0.16 | 0 | 0.02 | 0.50 |
| 3.85 | 0 | 1.14 | 1.12 | 1.64 | 0.38 | 0.85 | 0.79 | 1.43 | 0.26 | 1.06 | 1.82 | 0.21 | 0 | 0.05 | 0.95 |
| 3.95 | 0 | 0.86 | 1.25 | 1.59 | 0.30 | 1.16 | 1.01 | 2.02 | 0.31 | 1.01 | 2.84 | 0.22 | 0 | 0.06 | 1.65 |
| 4.05 | 0 | 0.78 | 1.24 | 1.64 | 0.50 | 1.08 | 1.24 | 2.56 | 0.38 | 1.56 | 3.36 | 0.29 | 0 | 0.12 | 2.51 |
| 4.15 | 0 | 1.52 | 1.33 | 2.28 | 0.48 | 1.33 | 1.39 | 3.29 | 0.42 | 1.77 | 3.98 | 0.40 | 0 | 0.15 | 3.27 |
| 4.25 | 0 | 1.26 | 1.45 | 2.18 | 0.46 | 1.50 | 1.33 | 3.89 | 0.52 | 1.75 | 4.62 | 0.51 | 0 | 0.26 | 3.77 |
| 4.35 | 0 | 1.82 | 1.36 | 3.21 | 0.53 | 1.38 | 1.78 | 4.03 | 0.62 | 1.68 | 4.41 | 0.57 | 0 | 0.36 | 3.86 |
| 4.45 | 0 | 1.76 | 1.30 | 3.29 | 0.75 | 1.63 | 1.67 | 3.89 | 0.76 | 1.59 | 3.90 | 0.74 | 0 | 0.47 | 3.48 |
| 4.55 | 0 | 1.27 | 1.22 | 3.19 | 0.72 | 1.45 | 1.75 | 3.88 | 0.84 | 1.67 | 3.34 | 0.90 | 0 | 0.67 | 2.86 |
| 4.65 | 0 | 1.05 | 1.28 | 2.42 | 0.84 | 1.44 | 1.69 | 3.03 | 0.97 | 1.60 | 2.58 | 1.06 | 0 | 0.91 | 2.12 |
| 4.75 | 0 | 1.40 | 1.23 | 2.00 | 0.85 | 1.15 | 1.32 | 2.52 | 1.19 | 1.06 | 1.94 | 1.21 | 0.01 | 1.05 | 1.54 |
| 4.85 | 0 | 1.26 | 1.18 | 1.96 | 1.01 | 0.96 | 1.11 | 1.83 | 1.31 | 0.88 | 1.21 | 1.41 | 0 | 1.30 | 1.07 |
| 4.95 | 0 | 1.02 | 1.01 | 1.90 | 0.98 | 0.96 | 0.89 | 1.15 | 1.41 | 0.60 | 0.89 | 1.53 | 0 | 1.61 | 0.73 |
| 5.05 | 0 | 1.03 | 0.95 | 1.28 | 1.09 | 0.56 | 0.68 | 0.86 | 1.47 | 0.62 | 0.54 | 1.63 | 0.01 | 1.81 | 0.46 |
| 5.15 | 0 | 1.05 | 0.90 | 1.19 | 1.27 | 0.59 | 0.64 | 0.54 | 1.40 | 0.47 | 0.37 | 1.53 | 0.02 | 1.86 | 0.30 |
| 5.25 | 0 | 1.08 | 0.70 | 1.25 | 1.26 | 0.39 | 0.61 | 0.36 | 1.40 | 0.48 | 0.29 | 1.52 | 0.06 | 1.82 | 0.21 |
| 5.35 | 0 | 0.83 | 0.44 | 1.00 | 1.13 | 0.32 | 0.52 | 0.25 | 1.26 | 0.39 | 0.19 | 1.38 | 0.07 | 1.62 | 0.19 |
| 5.45 | 0 | 0.92 | 0.39 | 0.65 | 1.15 | 0.27 | 0.48 | 0.31 | 1.20 | 0.46 | 0.18 | 1.21 | 0.18 | 1.35 | 0.19 |
| 5.55 | 0 | 1.01 | 0.35 | 0.54 | 1.08 | 0.32 | 0.53 | 0.27 | 1.04 | 0.44 | 0.18 | 1.04 | 0.40 | 1.11 | 0.21 |
| 5.65 | 0 | 1.04 | 0.61 | 0.75 | 1.03 | 0.33 | 0.55 | 0.30 | 0.92 | 0.54 | 0.19 | 0.93 | 0.50 | 0.89 | 0.30 |
| 5.75 | 0 | 1.18 | 0.54 | 0.56 | 1.01 | 0.32 | 0.69 | 0.29 | 0.90 | 0.63 | 0.28 | 0.84 | 0.79 | 0.77 | 0.37 |
| 5.85 | 0 | 1.33 | 0.51 | 0.60 | 1.10 | 0.46 | 0.70 | 0.36 | 0.89 | 0.73 | 0.21 | 0.84 | 1.19 | 0.78 | 0.52 |
| 5.95 | 0 | 1.48 | 0.45 | 0.63 | 1.11 | 0.51 | 0.76 | 0.39 | 0.93 | 0.78 | 0.36 | 0.91 | 1.79 | 0.84 | 0.63 |

At 675 K:

| r (Å) | Na–Na | Na–Ag | Na–Cu | Na–Zn | Na–I | Ag–Ag | Ag–Cu | Ag–Zn | Ag–I | Cu–Cu | Cu–Zn | Cu–I | Zn–Zn | Zn–I | I–I |
| --- | --- | --- | --- | --- | --- | --- | --- | --- | --- | --- | --- | --- | --- | --- | --- |
| 2.25 | 0 | 0 | 0 | 0 | 0 | 0 | 0 | 0 | 0 | 0.07 | 0 | 0.08 | 0 | 0.01 | 0 |
| 2.35 | 0 | 0 | 0 | 0 | 0 | 0 | 0.02 | 0.02 | 0 | 0.12 | 0 | 1.24 | 0 | 0.46 | 0 |
| 2.45 | 0 | 0 | 0 | 0 | 0 | 0 | 0.11 | 0 | 0.13 | 0.44 | 0 | 4.18 | 0 | 3.50 | 0 |
| 2.55 | 0 | 0 | 0.07 | 0 | 0.04 | 0 | 0.18 | 0.01 | 1.21 | 0.58 | 0.10 | 5.92 | 0 | 7.54 | 0 |
| 2.65 | 0 | 0 | 0 | 0 | 0.35 | 0.14 | 0.32 | 0.06 | 3.53 | 0.75 | 0.13 | 4.98 | 0 | 7.30 | 0 |
| 2.75 | 0 | 0.08 | 0 | 0 | 1.19 | 0.15 | 0.26 | 0.05 | 4.85 | 0.39 | 0.21 | 3.45 | 0 | 4.58 | 0 |
| 2.85 | 0 | 0.14 | 0.12 | 0.06 | 2.11 | 0.29 | 0.32 | 0.12 | 4.20 | 0.47 | 0.37 | 2.05 | 0 | 2.21 | 0 |
| 2.95 | 0 | 0.27 | 0.06 | 0.11 | 3.53 | 0.71 | 0.31 | 0.17 | 3.08 | 0.55 | 0.37 | 1.24 | 0 | 0.99 | 0 |
| 3.05 | 0 | 0.38 | 0.16 | 0.32 | 3.93 | 0.54 | 0.45 | 0.27 | 2.04 | 0.57 | 0.45 | 0.76 | 0 | 0.37 | 0 |
| 3.15 | 0 | 0.48 | 0.40 | 0.15 | 3.30 | 0.60 | 0.39 | 0.50 | 1.41 | 0.48 | 0.37 | 0.58 | 0 | 0.18 | 0 |
| 3.25 | 0 | 0.34 | 0.42 | 0.28 | 2.81 | 0.52 | 0.46 | 0.57 | 0.92 | 0.39 | 0.52 | 0.41 | 0 | 0.10 | 0 |
| 3.35 | 0 | 0.32 | 0.40 | 0.57 | 1.96 | 0.59 | 0.49 | 0.63 | 0.68 | 0.45 | 0.76 | 0.33 | 0 | 0.08 | 0.01 |
| 3.45 | 0 | 0.70 | 0.29 | 0.74 | 1.87 | 0.62 | 0.55 | 0.84 | 0.56 | 0.36 | 0.72 | 0.32 | 0 | 0.05 | 0.03 |
| 3.55 | 0.48 | 0.76 | 0.40 | 0.66 | 0.88 | 0.51 | 0.61 | 0.94 | 0.46 | 0.71 | 1.03 | 0.28 | 0 | 0.04 | 0.11 |
| 3.65 | 0 | 0.67 | 0.60 | 1.63 | 0.92 | 0.75 | 0.68 | 1.38 | 0.41 | 0.79 | 1.24 | 0.27 | 0 | 0.04 | 0.29 |
| 3.75 | 0 | 0.76 | 0.67 | 1.27 | 0.80 | 0.78 | 0.67 | 1.54 | 0.36 | 0.89 | 1.56 | 0.34 | 0 | 0.05 | 0.59 |
| 3.85 | 0.40 | 0.80 | 0.86 | 1.44 | 0.77 | 0.85 | 0.78 | 1.75 | 0.42 | 1.14 | 1.88 | 0.33 | 0 | 0.07 | 1.11 |
| 3.95 | 0.39 | 0.80 | 0.99 | 1.30 | 0.63 | 1.16 | 0.89 | 1.83 | 0.46 | 1.03 | 2.31 | 0.35 | 0.01 | 0.12 | 1.66 |
| 4.05 | 0.37 | 0.83 | 0.75 | 1.72 | 0.50 | 0.87 | 0.92 | 2.44 | 0.46 | 1.33 | 2.55 | 0.41 | 0 | 0.16 | 2.38 |
| 4.15 | 0.68 | 1.07 | 0.84 | 1.92 | 0.45 | 1.22 | 1.12 | 2.73 | 0.57 | 1.49 | 2.93 | 0.54 | 0 | 0.21 | 2.94 |
| 4.25 | 0.32 | 0.79 | 0.82 | 1.86 | 0.44 | 0.92 | 1.21 | 2.81 | 0.60 | 1.56 | 3.31 | 0.55 | 0.01 | 0.31 | 3.44 |
| 4.35 | 0 | 1.19 | 0.78 | 1.85 | 0.54 | 1.22 | 1.19 | 2.86 | 0.64 | 1.50 | 3.08 | 0.68 | 0.02 | 0.42 | 3.41 |
| 4.45 | 0.30 | 0.51 | 1.07 | 1.65 | 0.51 | 1.25 | 1.20 | 2.75 | 0.72 | 1.74 | 2.89 | 0.78 | 0.01 | 0.56 | 3.13 |
| 4.55 | 0.29 | 0.80 | 0.88 | 1.82 | 0.49 | 1.34 | 1.31 | 2.59 | 0.82 | 1.46 | 2.67 | 0.81 | 0.02 | 0.67 | 2.79 |
| 4.65 | 0.56 | 0.94 | 1.01 | 2.03 | 0.51 | 1.32 | 1.29 | 2.26 | 0.89 | 1.24 | 2.27 | 0.96 | 0.05 | 0.87 | 2.23 |
| 4.75 | 0.53 | 0.92 | 1.07 | 2.30 | 0.57 | 0.97 | 1.21 | 1.98 | 0.94 | 1.13 | 1.75 | 1.07 | 0.05 | 1.07 | 1.76 |
| 4.85 | 0.76 | 1.14 | 1.16 | 2.40 | 0.65 | 1.31 | 1.06 | 1.79 | 0.99 | 1.11 | 1.49 | 1.14 | 0.08 | 1.21 | 1.28 |
| 4.95 | 1.21 | 1.04 | 1.07 | 1.82 | 0.72 | 1.02 | 0.99 | 1.48 | 1.09 | 0.81 | 1.08 | 1.30 | 0.09 | 1.46 | 0.94 |
| 5.05 | 0.70 | 1.14 | 1.01 | 1.84 | 0.83 | 1.02 | 1.03 | 1.13 | 1.14 | 1.03 | 0.77 | 1.33 | 0.14 | 1.56 | 0.68 |
| 5.15 | 0.23 | 0.92 | 1.06 | 1.75 | 0.82 | 0.97 | 0.90 | 0.81 | 1.17 | 0.73 | 0.69 | 1.32 | 0.23 | 1.62 | 0.48 |
| 5.25 | 0.22 | 1.08 | 1.10 | 1.83 | 0.94 | 0.83 | 0.81 | 0.71 | 1.13 | 0.80 | 0.51 | 1.35 | 0.29 | 1.54 | 0.36 |
| 5.35 | 0.83 | 1.10 | 0.97 | 1.28 | 1.04 | 0.78 | 0.75 | 0.63 | 1.21 | 0.81 | 0.52 | 1.28 | 0.34 | 1.49 | 0.29 |
| 5.45 | 2.60 | 1.32 | 0.90 | 1.23 | 1.02 | 0.67 | 0.84 | 0.49 | 1.13 | 0.78 | 0.45 | 1.18 | 0.42 | 1.39 | 0.28 |
| 5.55 | 1.35 | 1.02 | 0.82 | 1.17 | 1.04 | 0.72 | 0.75 | 0.48 | 1.11 | 0.70 | 0.46 | 1.16 | 0.62 | 1.24 | 0.29 |
| 5.65 | 0.18 | 1.02 | 0.85 | 0.80 | 1.13 | 0.64 | 0.75 | 0.47 | 1.18 | 0.75 | 0.42 | 1.06 | 0.74 | 1.10 | 0.33 |
| 5.75 | 1.44 | 1.26 | 0.90 | 0.79 | 1.16 | 0.77 | 0.77 | 0.41 | 1.07 | 0.71 | 0.33 | 1.07 | 0.93 | 0.98 | 0.39 |
| 5.85 | 1.56 | 1.06 | 0.58 | 0.84 | 1.23 | 0.71 | 0.71 | 0.39 | 1.08 | 0.75 | 0.41 | 1.01 | 1.14 | 0.97 | 0.47 |
| 5.95 | 2.51 | 1.09 | 0.88 | 0.68 | 1.35 | 0.80 | 0.88 | 0.45 | 1.07 | 0.84 | 0.43 | 1.06 | 1.23 | 0.96 | 0.55 |

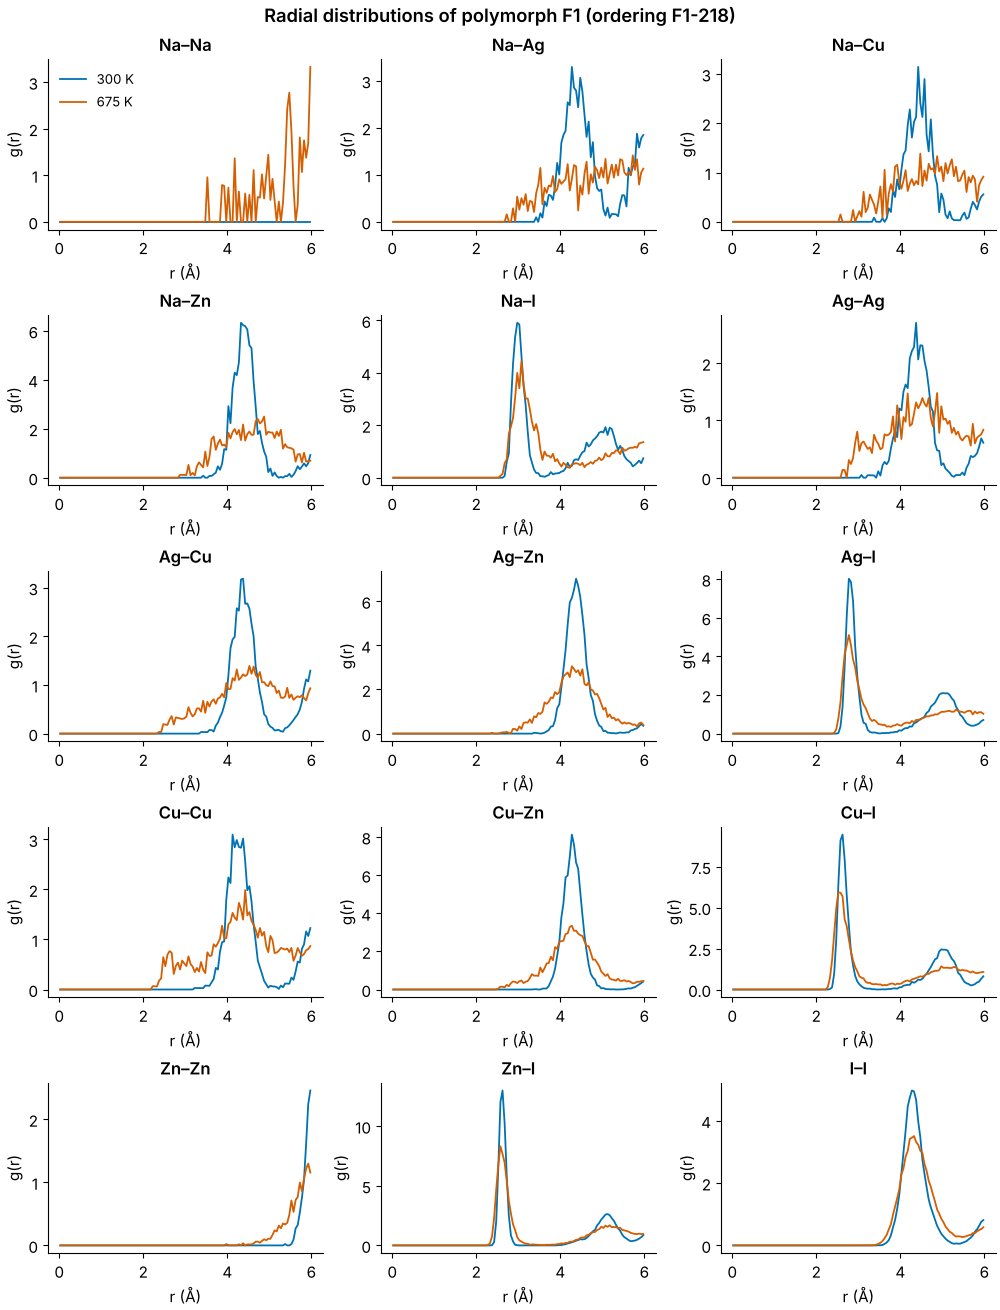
The radial distribution of each pair of elements in polymorph F1 (ordering F1-218), at 300 and 675 K.

The number of neighbours is the integral of 4πr²ρ g(r) out to the minimum after the first peak, on the finer steps. A peak under 0.8 doesn't count, and a pair is left out unless g(r), smoothed, then falls to under 1 and under 0.6 of the peak within the range gathered.

| T (K) | Pair | Peak (Å) | Height | Minimum (Å) | Of the second round the first | Of the first round the second |
| --- | --- | --- | --- | --- | --- | --- |
| 675 | Na–Na | 4.98 | 1.4 | 5.25 | 0.13 | 0.13 |
| 300 | Na–Ag | 4.28 | 3.3 | 5.30 | 2.02 | 0.40 |
| 400 | Na–Ag | 4.42 | 2.9 | 5.35 | 2.02 | 0.40 |
| 500 | Na–Ag | 4.53 | 1.8 | 5.40 | 1.86 | 0.37 |
| 575 | Na–Ag | 4.38 | 1.9 | 5.40 | 1.91 | 0.38 |
| 300 | Na–Cu | 4.42 | 3.1 | 5.35 | 2.01 | 0.33 |
| 400 | Na–Cu | 4.42 | 2.9 | 5.35 | 2.10 | 0.35 |
| 500 | Na–Cu | 4.42 | 2.0 | 5.45 | 2.04 | 0.34 |
| 575 | Na–Cu | 4.33 | 1.6 | 5.55 | 2.24 | 0.37 |
| 300 | Na–Zn | 4.33 | 6.3 | 5.30 | 4.00 | 0.67 |
| 400 | Na–Zn | 4.33 | 5.1 | 5.35 | 3.91 | 0.65 |
| 500 | Na–Zn | 4.23 | 3.5 | 5.80 | 4.38 | 0.73 |
| 575 | Na–Zn | 4.42 | 3.4 | 5.85 | 4.31 | 0.72 |
| 300 | Na–I | 2.98 | 5.9 | 3.65 | 4.01 | 0.17 |
| 400 | Na–I | 2.98 | 5.7 | 3.75 | 4.19 | 0.17 |
| 500 | Na–I | 2.98 | 4.9 | 3.95 | 4.78 | 0.20 |
| 575 | Na–I | 2.98 | 4.6 | 3.95 | 4.78 | 0.20 |
| 675 | Na–I | 3.08 | 4.4 | 4.25 | 5.73 | 0.24 |
| 300 | Ag–Ag | 4.38 | 2.7 | 5.30 | 1.60 | 1.60 |
| 400 | Ag–Ag | 4.33 | 2.2 | 5.40 | 1.62 | 1.62 |
| 500 | Ag–Ag | 4.42 | 2.1 | 5.35 | 1.73 | 1.73 |
| 575 | Ag–Ag | 4.42 | 1.7 | 5.50 | 1.73 | 1.73 |
| 675 | Ag–Ag | 4.53 | 1.4 | 5.60 | 2.03 | 2.03 |
| 300 | Ag–Cu | 4.38 | 3.2 | 5.30 | 2.01 | 1.67 |
| 400 | Ag–Cu | 4.33 | 2.5 | 5.30 | 2.01 | 1.68 |
| 500 | Ag–Cu | 4.38 | 2.0 | 5.45 | 2.10 | 1.75 |
| 575 | Ag–Cu | 4.38 | 2.0 | 5.45 | 2.20 | 1.84 |
| 675 | Ag–Cu | 4.53 | 1.4 | 5.60 | 2.39 | 1.99 |
| 300 | Ag–Zn | 4.38 | 7.0 | 5.30 | 4.00 | 3.33 |
| 400 | Ag–Zn | 4.42 | 5.7 | 5.45 | 4.01 | 3.34 |
| 500 | Ag–Zn | 4.38 | 4.8 | 5.50 | 3.99 | 3.32 |
| 575 | Ag–Zn | 4.38 | 4.5 | 5.40 | 3.91 | 3.26 |
| 675 | Ag–Zn | 4.28 | 3.1 | 5.80 | 3.91 | 3.26 |
| 300 | Ag–I | 2.78 | 8.0 | 3.55 | 4.00 | 0.83 |
| 400 | Ag–I | 2.78 | 7.2 | 3.65 | 4.01 | 0.83 |
| 500 | Ag–I | 2.78 | 6.2 | 3.75 | 4.05 | 0.84 |
| 575 | Ag–I | 2.78 | 5.9 | 3.75 | 4.08 | 0.85 |
| 675 | Ag–I | 2.78 | 5.1 | 3.80 | 4.22 | 0.88 |
| 300 | Cu–Cu | 4.12 | 3.1 | 5.25 | 2.00 | 2.00 |
| 400 | Cu–Cu | 4.38 | 2.7 | 5.30 | 2.02 | 2.02 |
| 500 | Cu–Cu | 4.28 | 2.1 | 5.30 | 2.02 | 2.02 |
| 575 | Cu–Cu | 4.28 | 1.9 | 5.40 | 2.13 | 2.13 |
| 675 | Cu–Cu | 4.42 | 2.0 | 5.60 | 2.66 | 2.66 |
| 300 | Cu–Zn | 4.28 | 8.1 | 5.40 | 4.00 | 4.00 |
| 400 | Cu–Zn | 4.33 | 6.4 | 5.40 | 4.00 | 4.00 |
| 500 | Cu–Zn | 4.28 | 5.6 | 5.50 | 3.99 | 3.99 |
| 575 | Cu–Zn | 4.28 | 4.7 | 5.60 | 3.97 | 3.97 |
| 675 | Cu–Zn | 4.28 | 3.3 | 5.80 | 3.85 | 3.85 |
| 300 | Cu–I | 2.62 | 9.5 | 3.50 | 4.00 | 1.00 |
| 400 | Cu–I | 2.62 | 8.4 | 3.50 | 3.99 | 1.00 |
| 500 | Cu–I | 2.58 | 7.3 | 3.70 | 4.01 | 1.00 |
| 575 | Cu–I | 2.62 | 6.5 | 3.55 | 3.93 | 0.98 |
| 675 | Cu–I | 2.53 | 5.9 | 3.65 | 3.90 | 0.98 |
| 300 | Zn–I | 2.62 | 13.0 | 3.35 | 4.00 | 1.00 |
| 400 | Zn–I | 2.62 | 11.7 | 3.45 | 4.00 | 1.00 |
| 500 | Zn–I | 2.62 | 10.8 | 3.70 | 4.00 | 1.00 |
| 575 | Zn–I | 2.62 | 9.4 | 3.45 | 4.00 | 1.00 |
| 675 | Zn–I | 2.58 | 8.3 | 3.65 | 3.99 | 1.00 |
| 300 | I–I | 4.28 | 5.0 | 5.35 | 12.00 | 12.00 |
| 400 | I–I | 4.33 | 4.5 | 5.35 | 11.99 | 11.99 |
| 500 | I–I | 4.33 | 4.2 | 5.40 | 12.03 | 12.03 |
| 575 | I–I | 4.33 | 4.0 | 5.40 | 12.01 | 12.01 |
| 675 | I–I | 4.33 | 3.5 | 5.50 | 12.16 | 12.16 |

#### Vibrational spectra

Each element's spectrum is the power of the Fourier transform of its velocities, in overlapping windows of 4 ps, with the frequencies corrected for the time step. For comparison the 1008 harmonic modes of the same box were found at 0 K by finite displacements, up to 6.0 THz, and none is imaginary beyond 0.3i THz. The difference between the two is from expansion and anharmonic motion.

The spectrum of Na in 1/THz, smoothed by a Gaussian of σ = 0.15 THz, up to 6.6 THz and without the empty rows:

| THz | Harmonic | 300 K | 400 K | 500 K | 575 K | 675 K |
| --- | --- | --- | --- | --- | --- | --- |
| 0.12 | 0.002 | 0.005 | 0.021 | 0.027 | 0.037 | 0.063 |
| 0.38 | 0.013 | 0.033 | 0.050 | 0.067 | 0.072 | 0.078 |
| 0.62 | 0.071 | 0.092 | 0.090 | 0.113 | 0.108 | 0.089 |
| 0.88 | 0.135 | 0.131 | 0.123 | 0.121 | 0.124 | 0.103 |
| 1.12 | 0.131 | 0.114 | 0.120 | 0.106 | 0.117 | 0.115 |
| 1.38 | 0.082 | 0.082 | 0.090 | 0.095 | 0.104 | 0.108 |
| 1.62 | 0.064 | 0.061 | 0.064 | 0.079 | 0.097 | 0.095 |
| 1.88 | 0.044 | 0.040 | 0.041 | 0.059 | 0.084 | 0.098 |
| 2.12 | 0.011 | 0.022 | 0.029 | 0.053 | 0.078 | 0.115 |
| 2.38 | 0.001 | 0.018 | 0.028 | 0.061 | 0.085 | 0.132 |
| 2.62 | 0.003 | 0.023 | 0.035 | 0.075 | 0.097 | 0.144 |
| 2.88 | 0.005 | 0.032 | 0.048 | 0.091 | 0.111 | 0.158 |
| 3.12 | 0.006 | 0.044 | 0.065 | 0.124 | 0.130 | 0.178 |
| 3.38 | 0.006 | 0.068 | 0.100 | 0.173 | 0.165 | 0.195 |
| 3.62 | 0.013 | 0.105 | 0.156 | 0.217 | 0.206 | 0.216 |
| 3.88 | 0.020 | 0.142 | 0.213 | 0.244 | 0.225 | 0.229 |
| 4.12 | 0.015 | 0.209 | 0.285 | 0.274 | 0.238 | 0.215 |
| 4.38 | 0.005 | 0.357 | 0.366 | 0.311 | 0.259 | 0.201 |
| 4.62 | 0.054 | 0.495 | 0.403 | 0.319 | 0.257 | 0.211 |
| 4.88 | 0.766 | 0.478 | 0.376 | 0.290 | 0.245 | 0.214 |
| 5.12 | 1.083 | 0.373 | 0.306 | 0.247 | 0.224 | 0.184 |
| 5.38 | 0.770 | 0.304 | 0.238 | 0.198 | 0.187 | 0.148 |
| 5.62 | 0.497 | 0.243 | 0.183 | 0.148 | 0.158 | 0.128 |
| 5.88 | 0.179 | 0.159 | 0.131 | 0.107 | 0.126 | 0.110 |
| 6.12 | 0.022 | 0.092 | 0.089 | 0.077 | 0.090 | 0.087 |
| 6.38 | 0.000 | 0.057 | 0.063 | 0.056 | 0.065 | 0.064 |
| 6.62 | 0.000 | 0.039 | 0.048 | 0.044 | 0.049 | 0.046 |

The spectrum of Ag in 1/THz, smoothed by a Gaussian of σ = 0.15 THz, up to 6.6 THz and without the empty rows:

| THz | Harmonic | 300 K | 400 K | 500 K | 575 K | 675 K |
| --- | --- | --- | --- | --- | --- | --- |
| 0.12 | 0.007 | 0.017 | 0.027 | 0.053 | 0.098 | 0.261 |
| 0.38 | 0.044 | 0.131 | 0.165 | 0.241 | 0.297 | 0.440 |
| 0.62 | 0.312 | 0.455 | 0.492 | 0.560 | 0.561 | 0.557 |
| 0.88 | 0.722 | 0.677 | 0.687 | 0.635 | 0.588 | 0.469 |
| 1.12 | 0.552 | 0.490 | 0.498 | 0.417 | 0.385 | 0.306 |
| 1.38 | 0.240 | 0.239 | 0.251 | 0.236 | 0.222 | 0.199 |
| 1.62 | 0.159 | 0.145 | 0.151 | 0.154 | 0.149 | 0.139 |
| 1.88 | 0.095 | 0.090 | 0.096 | 0.104 | 0.108 | 0.107 |
| 2.12 | 0.018 | 0.060 | 0.070 | 0.085 | 0.098 | 0.099 |
| 2.38 | 0.010 | 0.075 | 0.088 | 0.099 | 0.113 | 0.103 |
| 2.62 | 0.042 | 0.129 | 0.130 | 0.133 | 0.135 | 0.108 |
| 2.88 | 0.136 | 0.217 | 0.187 | 0.176 | 0.158 | 0.116 |
| 3.12 | 0.337 | 0.300 | 0.240 | 0.201 | 0.168 | 0.123 |
| 3.38 | 0.511 | 0.304 | 0.241 | 0.195 | 0.161 | 0.126 |
| 3.62 | 0.476 | 0.220 | 0.190 | 0.165 | 0.146 | 0.125 |
| 3.88 | 0.255 | 0.139 | 0.136 | 0.130 | 0.129 | 0.118 |
| 4.12 | 0.059 | 0.094 | 0.097 | 0.100 | 0.105 | 0.102 |
| 4.38 | 0.007 | 0.061 | 0.067 | 0.074 | 0.081 | 0.086 |
| 4.62 | 0.000 | 0.037 | 0.046 | 0.054 | 0.063 | 0.070 |
| 4.88 | 0.000 | 0.024 | 0.032 | 0.039 | 0.046 | 0.053 |
| 5.12 | 0.002 | 0.018 | 0.023 | 0.028 | 0.035 | 0.040 |
| 5.38 | 0.003 | 0.014 | 0.016 | 0.021 | 0.026 | 0.030 |
| 5.62 | 0.003 | 0.010 | 0.012 | 0.016 | 0.019 | 0.022 |
| 5.88 | 0.001 | 0.008 | 0.009 | 0.012 | 0.014 | 0.017 |
| 6.12 | 0.000 | 0.007 | 0.008 | 0.010 | 0.011 | 0.013 |
| 6.38 | 0.000 | 0.006 | 0.006 | 0.008 | 0.009 | 0.010 |
| 6.62 | 0.000 | 0.005 | 0.006 | 0.007 | 0.007 | 0.008 |

The spectrum of Cu in 1/THz, smoothed by a Gaussian of σ = 0.15 THz, up to 6.6 THz and without the empty rows:

| THz | Harmonic | 300 K | 400 K | 500 K | 575 K | 675 K |
| --- | --- | --- | --- | --- | --- | --- |
| 0.12 | 0.004 | 0.006 | 0.009 | 0.018 | 0.035 | 0.095 |
| 0.38 | 0.014 | 0.034 | 0.043 | 0.067 | 0.093 | 0.181 |
| 0.62 | 0.066 | 0.108 | 0.125 | 0.170 | 0.210 | 0.304 |
| 0.88 | 0.154 | 0.235 | 0.281 | 0.317 | 0.363 | 0.398 |
| 1.12 | 0.315 | 0.363 | 0.429 | 0.419 | 0.431 | 0.391 |
| 1.38 | 0.386 | 0.379 | 0.408 | 0.375 | 0.367 | 0.301 |
| 1.62 | 0.296 | 0.280 | 0.278 | 0.252 | 0.259 | 0.209 |
| 1.88 | 0.190 | 0.156 | 0.160 | 0.154 | 0.167 | 0.145 |
| 2.12 | 0.039 | 0.078 | 0.092 | 0.108 | 0.117 | 0.111 |
| 2.38 | 0.012 | 0.077 | 0.091 | 0.108 | 0.110 | 0.097 |
| 2.62 | 0.031 | 0.112 | 0.120 | 0.127 | 0.121 | 0.095 |
| 2.88 | 0.061 | 0.163 | 0.163 | 0.151 | 0.135 | 0.104 |
| 3.12 | 0.100 | 0.235 | 0.215 | 0.182 | 0.149 | 0.112 |
| 3.38 | 0.224 | 0.312 | 0.259 | 0.209 | 0.164 | 0.117 |
| 3.62 | 0.486 | 0.346 | 0.273 | 0.214 | 0.167 | 0.124 |
| 3.88 | 0.605 | 0.319 | 0.250 | 0.202 | 0.162 | 0.130 |
| 4.12 | 0.600 | 0.236 | 0.192 | 0.179 | 0.156 | 0.130 |
| 4.38 | 0.344 | 0.142 | 0.131 | 0.148 | 0.142 | 0.125 |
| 4.62 | 0.043 | 0.088 | 0.096 | 0.116 | 0.118 | 0.118 |
| 4.88 | 0.002 | 0.067 | 0.078 | 0.093 | 0.095 | 0.107 |
| 5.12 | 0.006 | 0.055 | 0.063 | 0.076 | 0.076 | 0.093 |
| 5.38 | 0.009 | 0.043 | 0.047 | 0.058 | 0.062 | 0.076 |
| 5.62 | 0.007 | 0.030 | 0.034 | 0.044 | 0.051 | 0.064 |
| 5.88 | 0.003 | 0.021 | 0.026 | 0.034 | 0.040 | 0.055 |
| 6.12 | 0.000 | 0.016 | 0.020 | 0.027 | 0.031 | 0.047 |
| 6.38 | 0.000 | 0.014 | 0.017 | 0.022 | 0.025 | 0.039 |
| 6.62 | 0.000 | 0.013 | 0.014 | 0.018 | 0.021 | 0.031 |

The spectrum of Zn in 1/THz, smoothed by a Gaussian of σ = 0.15 THz, up to 6.6 THz and without the empty rows:

| THz | Harmonic | 300 K | 400 K | 500 K | 575 K | 675 K |
| --- | --- | --- | --- | --- | --- | --- |
| 0.12 | 0.004 | 0.004 | 0.005 | 0.006 | 0.008 | 0.021 |
| 0.38 | 0.014 | 0.025 | 0.029 | 0.033 | 0.034 | 0.061 |
| 0.62 | 0.064 | 0.073 | 0.073 | 0.081 | 0.083 | 0.114 |
| 0.88 | 0.108 | 0.114 | 0.113 | 0.123 | 0.132 | 0.153 |
| 1.12 | 0.130 | 0.146 | 0.154 | 0.170 | 0.175 | 0.184 |
| 1.38 | 0.191 | 0.217 | 0.221 | 0.237 | 0.225 | 0.210 |
| 1.62 | 0.308 | 0.264 | 0.253 | 0.253 | 0.238 | 0.205 |
| 1.88 | 0.255 | 0.183 | 0.172 | 0.173 | 0.173 | 0.160 |
| 2.12 | 0.055 | 0.072 | 0.072 | 0.085 | 0.097 | 0.106 |
| 2.38 | 0.009 | 0.034 | 0.039 | 0.050 | 0.063 | 0.075 |
| 2.62 | 0.019 | 0.034 | 0.034 | 0.042 | 0.052 | 0.066 |
| 2.88 | 0.029 | 0.034 | 0.034 | 0.040 | 0.051 | 0.063 |
| 3.12 | 0.028 | 0.030 | 0.031 | 0.038 | 0.052 | 0.066 |
| 3.38 | 0.021 | 0.024 | 0.028 | 0.039 | 0.056 | 0.077 |
| 3.62 | 0.016 | 0.021 | 0.029 | 0.044 | 0.066 | 0.091 |
| 3.88 | 0.011 | 0.022 | 0.036 | 0.060 | 0.089 | 0.112 |
| 4.12 | 0.007 | 0.030 | 0.053 | 0.092 | 0.130 | 0.143 |
| 4.38 | 0.003 | 0.053 | 0.099 | 0.152 | 0.195 | 0.177 |
| 4.62 | 0.002 | 0.154 | 0.235 | 0.271 | 0.280 | 0.209 |
| 4.88 | 0.070 | 0.428 | 0.487 | 0.425 | 0.340 | 0.232 |
| 5.12 | 0.537 | 0.697 | 0.636 | 0.485 | 0.346 | 0.237 |
| 5.38 | 1.008 | 0.647 | 0.506 | 0.389 | 0.305 | 0.228 |
| 5.62 | 0.792 | 0.359 | 0.270 | 0.240 | 0.232 | 0.214 |
| 5.88 | 0.283 | 0.134 | 0.125 | 0.136 | 0.160 | 0.190 |
| 6.12 | 0.032 | 0.053 | 0.069 | 0.083 | 0.110 | 0.155 |
| 6.38 | 0.001 | 0.032 | 0.044 | 0.057 | 0.074 | 0.117 |
| 6.62 | 0.000 | 0.022 | 0.029 | 0.038 | 0.048 | 0.080 |

The spectrum of I in 1/THz, smoothed by a Gaussian of σ = 0.15 THz, up to 6.6 THz and without the empty rows:

| THz | Harmonic | 300 K | 400 K | 500 K | 575 K | 675 K |
| --- | --- | --- | --- | --- | --- | --- |
| 0.12 | 0.008 | 0.008 | 0.011 | 0.013 | 0.016 | 0.033 |
| 0.38 | 0.031 | 0.062 | 0.068 | 0.077 | 0.078 | 0.120 |
| 0.62 | 0.155 | 0.191 | 0.190 | 0.200 | 0.203 | 0.252 |
| 0.88 | 0.303 | 0.307 | 0.311 | 0.303 | 0.317 | 0.346 |
| 1.12 | 0.349 | 0.335 | 0.360 | 0.348 | 0.357 | 0.369 |
| 1.38 | 0.342 | 0.336 | 0.356 | 0.359 | 0.354 | 0.349 |
| 1.62 | 0.352 | 0.322 | 0.324 | 0.329 | 0.323 | 0.307 |
| 1.88 | 0.269 | 0.231 | 0.233 | 0.246 | 0.251 | 0.245 |
| 2.12 | 0.075 | 0.138 | 0.152 | 0.177 | 0.192 | 0.190 |
| 2.38 | 0.067 | 0.136 | 0.149 | 0.167 | 0.179 | 0.168 |
| 2.62 | 0.130 | 0.184 | 0.178 | 0.187 | 0.190 | 0.170 |
| 2.88 | 0.189 | 0.229 | 0.211 | 0.209 | 0.201 | 0.175 |
| 3.12 | 0.240 | 0.250 | 0.225 | 0.216 | 0.202 | 0.176 |
| 3.38 | 0.262 | 0.246 | 0.222 | 0.212 | 0.198 | 0.176 |
| 3.62 | 0.294 | 0.234 | 0.219 | 0.202 | 0.189 | 0.167 |
| 3.88 | 0.297 | 0.195 | 0.185 | 0.164 | 0.157 | 0.142 |
| 4.12 | 0.204 | 0.120 | 0.115 | 0.109 | 0.112 | 0.111 |
| 4.38 | 0.082 | 0.062 | 0.068 | 0.076 | 0.084 | 0.086 |
| 4.62 | 0.010 | 0.050 | 0.062 | 0.069 | 0.074 | 0.071 |
| 4.88 | 0.016 | 0.070 | 0.081 | 0.074 | 0.067 | 0.061 |
| 5.12 | 0.074 | 0.093 | 0.089 | 0.072 | 0.058 | 0.052 |
| 5.38 | 0.122 | 0.081 | 0.068 | 0.055 | 0.047 | 0.044 |
| 5.62 | 0.090 | 0.046 | 0.038 | 0.035 | 0.035 | 0.037 |
| 5.88 | 0.031 | 0.020 | 0.020 | 0.022 | 0.025 | 0.031 |
| 6.12 | 0.003 | 0.010 | 0.012 | 0.015 | 0.018 | 0.024 |
| 6.38 | 0.000 | 0.007 | 0.009 | 0.011 | 0.013 | 0.019 |
| 6.62 | 0.000 | 0.005 | 0.007 | 0.008 | 0.009 | 0.014 |

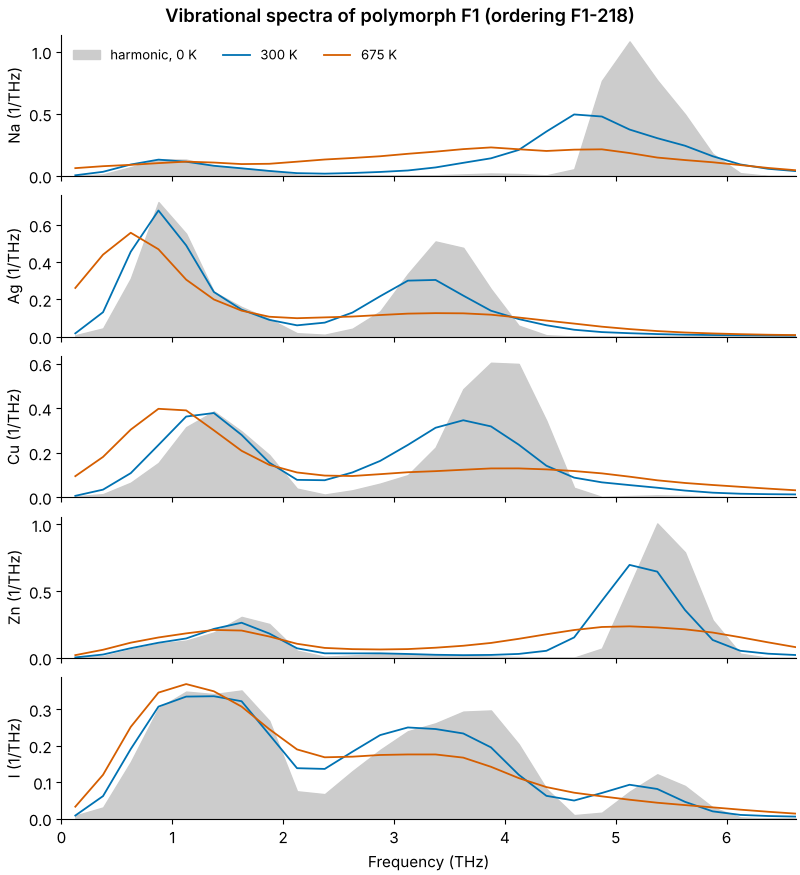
Each element's vibrational spectrum in polymorph F1 (ordering F1-218), from its velocities at 300 and 675 K, over the harmonic spectrum of the same box at 0 K (grey). Each curve has an area of 1.

Each element's mean frequency is the first moment of its spectrum before smoothing, from 0.2 THz to a quarter above the highest harmonic mode. Broad tails count in it, so it can rise while the peaks fall. The table has it in THz, with the error from the scatter between parts of the run, and its change from the harmonic one.

| Element | Harmonic | 300 K | 400 K | 500 K | 575 K | 675 K |
| --- | --- | --- | --- | --- | --- | --- |
| Na | 4.64 | 4.29 ± 0.03 (−7.6%) | 4.14 ± 0.04 (−10.9%) | 3.88 ± 0.05 (−16.4%) | 3.80 ± 0.02 (−18.2%) | 3.65 ± 0.07 (−21.5%) |
| Ag | 2.15 | 2.05 ± 0.03 (−4.7%) | 1.98 ± 0.03 (−7.9%) | 1.96 ± 0.04 (−9.3%) | 1.94 ± 0.02 (−9.8%) | 1.87 ± 0.03 (−13.3%) |
| Cu | 2.94 | 2.77 ± 0.01 (−5.9%) | 2.66 ± 0.02 (−9.6%) | 2.65 ± 0.03 (−9.9%) | 2.56 ± 0.03 (−13.1%) | 2.52 ± 0.01 (−14.2%) |
| Zn | 4.23 | 4.07 ± 0.02 (−3.8%) | 4.02 ± 0.01 (−5.1%) | 3.89 ± 0.03 (−8.1%) | 3.84 ± 0.04 (−9.4%) | 3.77 ± 0.04 (−10.9%) |
| I | 2.61 | 2.52 ± 0.01 (−3.4%) | 2.48 ± 0.01 (−4.9%) | 2.44 ± 0.02 (−6.4%) | 2.41 ± 0.01 (−7.4%) | 2.34 ± 0.03 (−10.0%) |

### Over the orderings

Averaged over these orderings, with their spread and their mean error in quadrature, the volume at 300 K is 33.367 ± 0.068 Å³ per atom, the volume's expansion is 77 ± 26 × 10⁻⁶/K and the heat capacity is 3.43 ± 0.21 k per atom.

## The melt of NaZn6Cu6Ag5I24

Classical molecular dynamics of the melt in a learned interatomic potential, with diffusion from mean squared displacements and viscosity from the Green–Kubo relation. A melt has no memory of a polymorph, so this holds for the composition. The box holds 336 atoms for 82 ps, so the melt cannot part into two liquids or lose a gas as a real one might, and diffusion in so small a box is somewhat too slow. The nuclei are classical, and the potential has no explicit electrons.

A box of 336 atoms was melted at 1274 K and drawn out into a cube. Copies were run at 1.05, 1.2 and 1.35 times 730 K, a working value that was set from the runs on polymorph F1 and is not a melting point. Each settled for 12 ps and was measured for 20 ps at zero pressure, and then ran for 50 ps at its mean volume with a weak thermostat. The time step was 3 fs.

A run is left out if it swelled to over 2.5 times the volume of the crystal at rest, as when something boils off, or if its volume drifted steadily by over 6% from the first three tenths of the measured stretch to the last three. So is any run hotter than one that swelled.

| T (K) | Volume over the crystal's | Drift (%) | Kept |
| --- | --- | --- | --- |
| 770 | 1.21 ± 0.01 | 0.9 | yes |
| 880 | 1.29 ± 0.03 | -0.9 | yes |
| 990 | 1.31 ± 0.02 | 0.2 | yes |

### Density and heat capacity

The enthalpy is measured from the crystal at rest, whose volume is 32.64 Å³ per atom. Errors are from five blocks, and are doubled, since a melt's blocks are correlated. The density is 1.66054 × 104.324/V, where 104.324 is the mean atomic mass.

| T set (K) | T found (K) | Enthalpy (meV/atom) | V (Å³/atom) | Density (g/cm³) |
| --- | --- | --- | --- | --- |
| 770 | 779 | 300.8 ± 5.6 | 39.57 ± 0.26 | 4.378 ± 0.029 |
| 880 | 884 | 344.9 ± 8.3 | 42.00 ± 0.87 | 4.125 ± 0.086 |
| 990 | 979 | 375.5 ± 4.1 | 42.79 ± 0.50 | 4.049 ± 0.048 |

A melt that is still settling, or boiling, shows a drift. These are successive tenths of each measured stretch, as the enthalpy and V.

| Tenth | 770 K | 880 K | 990 K |
| --- | --- | --- | --- |
| 1 | 316.2, 39.29 | 332.7, 41.19 | 375.3, 42.32 |
| 2 | 303.4, 39.40 | 329.9, 41.19 | 386.2, 42.39 |
| 3 | 305.5, 38.85 | 340.0, 42.31 | 386.9, 43.26 |
| 4 | 296.7, 39.72 | 348.0, 42.81 | 373.8, 43.15 |
| 5 | 306.0, 40.18 | 345.7, 43.38 | 372.3, 43.96 |
| 6 | 299.8, 39.84 | 351.8, 42.75 | 370.7, 42.71 |
| 7 | 295.5, 39.77 | 357.5, 42.77 | 369.9, 41.80 |
| 8 | 298.8, 39.63 | 356.0, 42.05 | 373.8, 42.28 |
| 9 | 293.6, 39.56 | 344.1, 41.21 | 371.1, 43.32 |
| 10 | 292.6, 39.46 | 343.5, 40.33 | 375.5, 42.67 |

A straight line's slope is Σ (T − T̄) y / Σ (T − T̄)², with the temperatures found, and its error is from the points' errors or their scatter, whichever is larger. With y = ln V the expansion is 7.88/20017 = 394 ± 107 × 10⁻⁶/K, and with y the enthalpy the heat capacity is 7496/20017 = 0.3745 meV/K per atom, or 4.35 ± 0.41 k.

### Structure

g(r) is the density of one element's atoms at a distance r from another's, over their mean density. It was gathered in steps of 0.05 Å, and is printed in steps of 0.1 Å from the first that isn't empty.

At 770 K:

| r (Å) | Na–Na | Na–Ag | Na–Cu | Na–Zn | Na–I | Ag–Ag | Ag–Cu | Ag–Zn | Ag–I | Cu–Cu | Cu–Zn | Cu–I | Zn–Zn | Zn–I | I–I |
| --- | --- | --- | --- | --- | --- | --- | --- | --- | --- | --- | --- | --- | --- | --- | --- |
| 2.15 | 0 | 0 | 0 | 0 | 0 | 0 | 0 | 0 | 0 | 0.05 | 0 | 0 | 0 | 0 | 0 |
| 2.25 | 0 | 0 | 0 | 0 | 0 | 0 | 0.01 | 0 | 0 | 0.13 | 0.03 | 0.24 | 0 | 0.03 | 0 |
| 2.35 | 0 | 0 | 0 | 0 | 0 | 0 | 0.03 | 0 | 0 | 0.72 | 0.06 | 1.93 | 0 | 0.78 | 0 |
| 2.45 | 0 | 0 | 0 | 0 | 0 | 0 | 0.25 | 0.01 | 0.17 | 1.45 | 0.17 | 5.17 | 0 | 4.49 | 0 |
| 2.55 | 0 | 0 | 0.07 | 0 | 0.01 | 0.08 | 0.63 | 0.04 | 1.42 | 1.95 | 0.34 | 5.91 | 0 | 8.02 | 0 |
| 2.65 | 0 | 0.04 | 0 | 0 | 0.19 | 0.32 | 1.30 | 0.12 | 3.54 | 2.18 | 0.44 | 4.69 | 0 | 7.43 | 0 |
| 2.75 | 0 | 0.03 | 0.17 | 0 | 0.71 | 0.70 | 1.32 | 0.18 | 4.70 | 2.30 | 0.50 | 2.85 | 0.02 | 4.62 | 0 |
| 2.85 | 0 | 0.10 | 0.03 | 0 | 1.89 | 1.08 | 1.37 | 0.30 | 4.16 | 1.91 | 0.60 | 1.78 | 0.04 | 2.33 | 0 |
| 2.95 | 0 | 0.18 | 0.22 | 0 | 2.63 | 1.12 | 1.45 | 0.38 | 3.21 | 1.69 | 0.75 | 1.17 | 0.10 | 1.15 | 0 |
| 3.05 | 0 | 0.11 | 0.33 | 0.05 | 2.84 | 1.10 | 1.43 | 0.50 | 2.11 | 1.49 | 0.71 | 0.77 | 0.23 | 0.60 | 0 |
| 3.15 | 0 | 0.05 | 0.44 | 0.15 | 3.11 | 1.16 | 1.16 | 0.62 | 1.58 | 1.43 | 0.82 | 0.62 | 0.41 | 0.34 | 0 |
| 3.25 | 0 | 0.27 | 0.37 | 0.29 | 2.63 | 1.18 | 1.24 | 0.82 | 1.13 | 1.27 | 0.89 | 0.52 | 0.55 | 0.23 | 0 |
| 3.35 | 0.23 | 0.35 | 0.64 | 0.33 | 2.45 | 0.99 | 1.21 | 0.85 | 0.90 | 1.19 | 1.03 | 0.50 | 0.59 | 0.17 | 0.03 |
| 3.45 | 0.43 | 0.57 | 0.73 | 0.67 | 1.88 | 1.00 | 1.16 | 1.15 | 0.78 | 1.30 | 1.10 | 0.45 | 0.73 | 0.16 | 0.10 |
| 3.55 | 0.20 | 0.68 | 0.86 | 0.33 | 1.64 | 0.97 | 1.08 | 1.19 | 0.68 | 1.03 | 1.23 | 0.44 | 0.89 | 0.15 | 0.25 |
| 3.65 | 0 | 0.78 | 0.89 | 0.85 | 1.22 | 1.08 | 1.04 | 1.39 | 0.63 | 1.25 | 1.23 | 0.47 | 0.78 | 0.16 | 0.52 |
| 3.75 | 1.29 | 0.57 | 0.92 | 0.83 | 1.03 | 0.99 | 1.16 | 1.49 | 0.63 | 1.21 | 1.21 | 0.47 | 0.96 | 0.19 | 0.92 |
| 3.85 | 0.52 | 0.72 | 1.27 | 1.16 | 0.88 | 0.98 | 1.22 | 1.46 | 0.63 | 1.26 | 1.31 | 0.53 | 0.85 | 0.23 | 1.31 |
| 3.95 | 0.51 | 0.98 | 1.10 | 1.39 | 0.88 | 1.11 | 1.16 | 1.57 | 0.63 | 1.24 | 1.36 | 0.58 | 0.96 | 0.28 | 1.82 |
| 4.05 | 0.96 | 0.90 | 1.06 | 1.46 | 0.75 | 0.97 | 1.17 | 1.53 | 0.61 | 1.04 | 1.38 | 0.61 | 1.18 | 0.32 | 2.22 |
| 4.15 | 0.90 | 0.73 | 1.47 | 1.49 | 0.73 | 1.09 | 1.14 | 1.51 | 0.68 | 1.23 | 1.28 | 0.63 | 1.04 | 0.44 | 2.48 |
| 4.25 | 0.87 | 1.17 | 1.22 | 1.59 | 0.74 | 1.09 | 1.21 | 1.46 | 0.68 | 1.32 | 1.19 | 0.72 | 1.15 | 0.45 | 2.60 |
| 4.35 | 0.69 | 1.01 | 1.36 | 1.32 | 0.75 | 1.14 | 1.13 | 1.44 | 0.72 | 1.12 | 1.19 | 0.72 | 1.14 | 0.54 | 2.59 |
| 4.45 | 0.79 | 0.85 | 1.19 | 1.20 | 0.61 | 1.00 | 1.17 | 1.41 | 0.77 | 1.12 | 1.13 | 0.78 | 0.99 | 0.61 | 2.46 |
| 4.55 | 1.39 | 1.08 | 1.30 | 1.74 | 0.65 | 0.95 | 1.09 | 1.29 | 0.74 | 0.88 | 1.01 | 0.84 | 0.85 | 0.70 | 2.21 |
| 4.65 | 1.32 | 1.11 | 1.01 | 1.52 | 0.59 | 1.09 | 1.07 | 1.20 | 0.78 | 0.77 | 0.96 | 0.89 | 0.77 | 0.79 | 1.95 |
| 4.75 | 0.93 | 1.28 | 1.33 | 1.61 | 0.68 | 1.07 | 1.05 | 1.23 | 0.80 | 0.85 | 0.90 | 0.90 | 0.68 | 0.88 | 1.71 |
| 4.85 | 1.00 | 1.18 | 1.35 | 1.61 | 0.67 | 1.01 | 1.00 | 1.03 | 0.80 | 0.76 | 0.77 | 0.95 | 0.58 | 0.88 | 1.40 |
| 4.95 | 1.49 | 1.35 | 1.37 | 1.45 | 0.67 | 1.08 | 0.93 | 0.98 | 0.83 | 0.79 | 0.69 | 1.01 | 0.48 | 0.98 | 1.15 |
| 5.05 | 1.23 | 1.02 | 1.43 | 1.38 | 0.72 | 1.10 | 1.05 | 0.97 | 0.88 | 0.76 | 0.66 | 1.02 | 0.45 | 0.97 | 1.01 |
| 5.15 | 1.48 | 1.30 | 1.35 | 1.29 | 0.74 | 0.88 | 0.95 | 0.92 | 0.92 | 0.77 | 0.68 | 1.02 | 0.43 | 1.04 | 0.86 |
| 5.25 | 1.22 | 1.32 | 1.24 | 1.16 | 0.78 | 0.94 | 0.92 | 0.90 | 0.94 | 0.76 | 0.60 | 1.02 | 0.37 | 1.09 | 0.78 |
| 5.35 | 1.91 | 1.33 | 1.14 | 1.08 | 0.82 | 0.88 | 0.87 | 0.88 | 0.94 | 0.77 | 0.66 | 1.03 | 0.48 | 1.08 | 0.69 |
| 5.45 | 1.49 | 1.03 | 1.16 | 1.05 | 0.74 | 0.84 | 0.90 | 0.82 | 0.96 | 0.68 | 0.69 | 1.09 | 0.47 | 1.12 | 0.63 |
| 5.55 | 1.19 | 1.50 | 1.26 | 1.05 | 0.82 | 0.91 | 0.88 | 0.75 | 1.00 | 0.75 | 0.68 | 1.04 | 0.48 | 1.10 | 0.60 |
| 5.65 | 1.63 | 1.19 | 1.14 | 0.99 | 0.94 | 0.88 | 0.88 | 0.80 | 1.03 | 0.72 | 0.73 | 1.07 | 0.52 | 1.12 | 0.55 |
| 5.75 | 1.65 | 1.14 | 1.25 | 0.92 | 0.99 | 0.90 | 0.85 | 0.75 | 1.03 | 0.86 | 0.74 | 1.11 | 0.70 | 1.12 | 0.52 |
| 5.85 | 0.99 | 1.17 | 1.11 | 0.98 | 0.92 | 0.85 | 0.93 | 0.86 | 1.04 | 0.72 | 0.78 | 1.08 | 0.68 | 1.16 | 0.52 |
| 5.95 | 1.62 | 1.05 | 1.08 | 0.91 | 1.06 | 0.80 | 0.83 | 0.79 | 1.09 | 0.73 | 0.80 | 1.12 | 0.71 | 1.25 | 0.52 |

At 880 K:

| r (Å) | Na–Na | Na–Ag | Na–Cu | Na–Zn | Na–I | Ag–Ag | Ag–Cu | Ag–Zn | Ag–I | Cu–Cu | Cu–Zn | Cu–I | Zn–Zn | Zn–I | I–I |
| --- | --- | --- | --- | --- | --- | --- | --- | --- | --- | --- | --- | --- | --- | --- | --- |
| 2.15 | 0 | 0 | 0 | 0 | 0 | 0 | 0 | 0 | 0 | 0.03 | 0 | 0.01 | 0 | 0 | 0 |
| 2.25 | 0 | 0 | 0 | 0 | 0 | 0 | 0 | 0 | 0 | 0.27 | 0.01 | 0.33 | 0 | 0.11 | 0 |
| 2.35 | 0 | 0 | 0 | 0 | 0 | 0 | 0.11 | 0 | 0.02 | 0.86 | 0.19 | 2.30 | 0 | 1.28 | 0 |
| 2.45 | 0 | 0 | 0 | 0 | 0 | 0.04 | 0.41 | 0 | 0.30 | 1.44 | 0.31 | 5.21 | 0 | 4.87 | 0 |
| 2.55 | 0 | 0 | 0.04 | 0 | 0.03 | 0.07 | 0.83 | 0.09 | 1.64 | 1.70 | 0.31 | 5.97 | 0 | 7.93 | 0 |
| 2.65 | 0 | 0.08 | 0.03 | 0 | 0.23 | 0.48 | 1.20 | 0.14 | 3.56 | 1.95 | 0.58 | 4.46 | 0.02 | 6.94 | 0 |
| 2.75 | 0 | 0 | 0.06 | 0 | 0.79 | 0.76 | 1.32 | 0.33 | 4.52 | 1.64 | 0.62 | 3.09 | 0.05 | 4.53 | 0 |
| 2.85 | 0 | 0.03 | 0.17 | 0.03 | 1.68 | 1.12 | 1.66 | 0.33 | 4.13 | 1.55 | 0.71 | 1.80 | 0.08 | 2.42 | 0 |
| 2.95 | 0 | 0.03 | 0.24 | 0.03 | 2.64 | 1.46 | 1.42 | 0.39 | 3.12 | 1.46 | 0.97 | 1.21 | 0.09 | 1.34 | 0 |
| 3.05 | 0 | 0.18 | 0.32 | 0.12 | 2.93 | 1.20 | 1.45 | 0.57 | 2.26 | 1.51 | 0.95 | 0.89 | 0.26 | 0.72 | 0 |
| 3.15 | 0 | 0.22 | 0.46 | 0.14 | 2.79 | 1.16 | 1.24 | 0.69 | 1.63 | 1.25 | 1.11 | 0.71 | 0.40 | 0.43 | 0 |
| 3.25 | 0 | 0.29 | 0.46 | 0.24 | 2.71 | 1.22 | 1.22 | 0.95 | 1.31 | 1.26 | 1.13 | 0.56 | 0.47 | 0.30 | 0.01 |
| 3.35 | 0.25 | 0.56 | 0.47 | 0.26 | 2.19 | 1.12 | 1.29 | 1.04 | 0.98 | 1.11 | 1.12 | 0.53 | 0.57 | 0.24 | 0.05 |
| 3.45 | 0 | 0.60 | 0.52 | 0.69 | 1.80 | 1.37 | 1.25 | 1.06 | 0.87 | 1.06 | 1.30 | 0.51 | 0.78 | 0.24 | 0.13 |
| 3.55 | 0.44 | 0.50 | 0.66 | 0.62 | 1.63 | 1.35 | 1.17 | 1.20 | 0.77 | 1.08 | 1.30 | 0.49 | 0.79 | 0.19 | 0.28 |
| 3.65 | 0 | 0.45 | 0.52 | 0.98 | 1.30 | 1.11 | 1.25 | 1.18 | 0.69 | 1.26 | 1.40 | 0.50 | 0.80 | 0.21 | 0.53 |
| 3.75 | 0.19 | 0.65 | 1.00 | 0.98 | 1.12 | 0.97 | 1.10 | 1.32 | 0.67 | 1.17 | 1.35 | 0.51 | 0.77 | 0.24 | 0.92 |
| 3.85 | 0.38 | 0.75 | 1.01 | 1.23 | 0.99 | 1.20 | 1.14 | 1.48 | 0.68 | 1.05 | 1.27 | 0.52 | 0.84 | 0.26 | 1.35 |
| 3.95 | 0.17 | 0.76 | 0.56 | 1.31 | 0.87 | 1.20 | 1.25 | 1.41 | 0.62 | 1.04 | 1.37 | 0.57 | 0.92 | 0.31 | 1.71 |
| 4.05 | 0.68 | 0.73 | 1.13 | 1.55 | 0.80 | 1.07 | 1.19 | 1.52 | 0.63 | 1.11 | 1.33 | 0.62 | 0.93 | 0.36 | 2.04 |
| 4.15 | 0.16 | 0.90 | 0.91 | 1.59 | 0.72 | 1.11 | 1.22 | 1.45 | 0.70 | 1.04 | 1.29 | 0.68 | 0.93 | 0.39 | 2.31 |
| 4.25 | 1.07 | 0.93 | 0.95 | 1.29 | 0.68 | 1.24 | 1.20 | 1.39 | 0.66 | 1.08 | 1.27 | 0.70 | 0.98 | 0.46 | 2.44 |
| 4.35 | 1.02 | 0.95 | 1.05 | 1.28 | 0.67 | 0.99 | 1.19 | 1.39 | 0.70 | 1.08 | 1.25 | 0.74 | 0.88 | 0.55 | 2.43 |
| 4.45 | 1.40 | 1.02 | 1.01 | 1.50 | 0.75 | 1.23 | 1.04 | 1.36 | 0.69 | 0.99 | 1.19 | 0.76 | 0.87 | 0.57 | 2.34 |
| 4.55 | 1.33 | 0.97 | 1.15 | 1.41 | 0.67 | 1.10 | 1.13 | 1.29 | 0.77 | 0.90 | 0.96 | 0.81 | 0.80 | 0.66 | 2.15 |
| 4.65 | 1.28 | 1.15 | 1.09 | 1.43 | 0.59 | 1.17 | 1.15 | 1.21 | 0.74 | 1.06 | 0.93 | 0.85 | 0.75 | 0.74 | 1.98 |
| 4.75 | 0.97 | 1.15 | 1.08 | 1.52 | 0.66 | 1.01 | 0.99 | 1.00 | 0.77 | 0.91 | 0.92 | 0.92 | 0.67 | 0.80 | 1.71 |
| 4.85 | 0.94 | 1.11 | 1.15 | 1.53 | 0.70 | 1.04 | 0.94 | 1.05 | 0.80 | 0.86 | 0.81 | 0.94 | 0.56 | 0.87 | 1.46 |
| 4.95 | 1.35 | 1.22 | 1.03 | 1.53 | 0.70 | 1.04 | 1.02 | 0.92 | 0.86 | 0.78 | 0.75 | 0.99 | 0.56 | 0.88 | 1.25 |
| 5.05 | 0.87 | 1.28 | 1.31 | 1.30 | 0.64 | 1.11 | 0.92 | 0.97 | 0.86 | 0.77 | 0.71 | 1.00 | 0.52 | 0.95 | 1.09 |
| 5.15 | 1.67 | 1.28 | 0.99 | 1.40 | 0.80 | 1.05 | 0.98 | 0.92 | 0.90 | 0.85 | 0.77 | 1.01 | 0.50 | 0.98 | 0.95 |
| 5.25 | 1.20 | 1.12 | 0.99 | 1.42 | 0.72 | 1.07 | 0.92 | 0.90 | 0.90 | 0.74 | 0.74 | 1.05 | 0.44 | 1.03 | 0.85 |
| 5.35 | 1.06 | 1.35 | 0.88 | 1.42 | 0.77 | 1.02 | 0.92 | 0.82 | 0.94 | 0.79 | 0.78 | 1.05 | 0.53 | 1.07 | 0.78 |
| 5.45 | 1.48 | 1.23 | 1.05 | 1.24 | 0.81 | 1.02 | 0.87 | 0.82 | 0.98 | 0.73 | 0.69 | 1.07 | 0.43 | 1.03 | 0.70 |
| 5.55 | 0.90 | 1.26 | 0.96 | 1.10 | 0.87 | 0.91 | 0.87 | 0.78 | 1.00 | 0.77 | 0.75 | 1.09 | 0.59 | 1.10 | 0.63 |
| 5.65 | 1.22 | 1.44 | 1.13 | 1.10 | 0.84 | 0.85 | 0.86 | 0.83 | 1.01 | 0.85 | 0.73 | 1.12 | 0.55 | 1.12 | 0.62 |
| 5.75 | 0.84 | 1.12 | 1.14 | 1.16 | 0.95 | 0.87 | 0.86 | 0.73 | 1.05 | 0.84 | 0.81 | 1.10 | 0.60 | 1.15 | 0.60 |
| 5.85 | 1.78 | 0.97 | 0.73 | 0.92 | 0.98 | 0.83 | 0.88 | 0.80 | 1.06 | 0.83 | 0.82 | 1.12 | 0.62 | 1.17 | 0.57 |
| 5.95 | 1.56 | 1.19 | 1.03 | 0.91 | 1.02 | 0.90 | 0.84 | 0.82 | 1.07 | 0.86 | 0.82 | 1.15 | 0.75 | 1.20 | 0.58 |

At 990 K:

| r (Å) | Na–Na | Na–Ag | Na–Cu | Na–Zn | Na–I | Ag–Ag | Ag–Cu | Ag–Zn | Ag–I | Cu–Cu | Cu–Zn | Cu–I | Zn–Zn | Zn–I | I–I |
| --- | --- | --- | --- | --- | --- | --- | --- | --- | --- | --- | --- | --- | --- | --- | --- |
| 2.15 | 0 | 0 | 0 | 0 | 0 | 0 | 0 | 0 | 0 | 0.08 | 0.01 | 0.02 | 0 | 0 | 0 |
| 2.25 | 0 | 0 | 0 | 0 | 0 | 0 | 0 | 0 | 0 | 0.32 | 0.06 | 0.46 | 0 | 0.12 | 0 |
| 2.35 | 0 | 0 | 0 | 0 | 0 | 0 | 0.21 | 0 | 0.02 | 0.89 | 0.12 | 2.63 | 0 | 1.54 | 0 |
| 2.45 | 0 | 0 | 0.04 | 0 | 0 | 0.06 | 0.40 | 0.02 | 0.37 | 1.46 | 0.33 | 5.25 | 0 | 5.12 | 0 |
| 2.55 | 0 | 0 | 0.04 | 0 | 0.01 | 0.24 | 1.16 | 0.12 | 1.84 | 1.69 | 0.55 | 5.54 | 0.01 | 7.75 | 0 |
| 2.65 | 0 | 0 | 0.03 | 0 | 0.50 | 0.35 | 1.43 | 0.13 | 3.71 | 1.91 | 0.66 | 4.40 | 0.02 | 6.76 | 0 |
| 2.75 | 0 | 0.04 | 0.13 | 0 | 0.84 | 0.74 | 1.75 | 0.22 | 4.49 | 1.84 | 0.69 | 2.84 | 0.03 | 4.36 | 0 |
| 2.85 | 0 | 0.14 | 0.20 | 0.06 | 1.89 | 0.90 | 1.72 | 0.43 | 3.91 | 1.44 | 0.80 | 1.84 | 0.11 | 2.32 | 0 |
| 2.95 | 0 | 0.20 | 0.27 | 0.13 | 2.41 | 1.29 | 1.71 | 0.54 | 2.99 | 1.36 | 0.90 | 1.28 | 0.21 | 1.35 | 0 |
| 3.05 | 0 | 0.24 | 0.30 | 0.23 | 3.11 | 1.11 | 1.62 | 0.51 | 2.32 | 1.27 | 0.84 | 0.89 | 0.22 | 0.77 | 0 |
| 3.15 | 0 | 0.26 | 0.31 | 0.33 | 2.78 | 1.01 | 1.42 | 0.70 | 1.62 | 1.15 | 1.06 | 0.71 | 0.32 | 0.54 | 0 |
| 3.25 | 0 | 0.32 | 0.53 | 0.31 | 2.41 | 1.06 | 1.40 | 0.82 | 1.23 | 1.10 | 0.96 | 0.61 | 0.50 | 0.33 | 0.02 |
| 3.35 | 0.25 | 0.32 | 0.86 | 0.67 | 2.30 | 1.05 | 1.42 | 0.96 | 0.99 | 1.19 | 1.13 | 0.56 | 0.62 | 0.30 | 0.05 |
| 3.45 | 0.24 | 0.33 | 0.65 | 0.51 | 1.99 | 1.21 | 1.48 | 1.13 | 0.86 | 1.10 | 1.18 | 0.51 | 0.68 | 0.24 | 0.15 |
| 3.55 | 0.23 | 0.63 | 0.56 | 1.01 | 1.37 | 0.84 | 1.44 | 1.12 | 0.78 | 1.20 | 1.19 | 0.53 | 0.78 | 0.26 | 0.32 |
| 3.65 | 0 | 0.89 | 0.79 | 1.14 | 1.25 | 1.12 | 1.35 | 1.26 | 0.76 | 1.08 | 1.23 | 0.53 | 0.81 | 0.24 | 0.60 |
| 3.75 | 0.20 | 0.60 | 0.73 | 1.29 | 1.15 | 1.13 | 1.29 | 1.20 | 0.73 | 1.00 | 1.33 | 0.56 | 0.85 | 0.27 | 0.94 |
| 3.85 | 0.37 | 0.80 | 0.60 | 1.50 | 1.04 | 1.12 | 1.29 | 1.33 | 0.62 | 1.03 | 1.30 | 0.56 | 0.85 | 0.30 | 1.35 |
| 3.95 | 0.54 | 0.96 | 0.86 | 1.20 | 0.87 | 1.25 | 1.28 | 1.35 | 0.66 | 0.99 | 1.37 | 0.60 | 1.11 | 0.34 | 1.70 |
| 4.05 | 0.68 | 0.82 | 0.76 | 1.43 | 0.88 | 1.21 | 1.33 | 1.32 | 0.67 | 1.04 | 1.20 | 0.64 | 0.95 | 0.37 | 2.06 |
| 4.15 | 0.66 | 0.70 | 0.87 | 1.49 | 0.74 | 1.11 | 1.24 | 1.38 | 0.66 | 1.08 | 1.25 | 0.60 | 1.01 | 0.42 | 2.20 |
| 4.25 | 0.47 | 0.95 | 1.01 | 1.78 | 0.78 | 1.23 | 1.19 | 1.22 | 0.70 | 1.05 | 1.18 | 0.69 | 1.03 | 0.49 | 2.32 |
| 4.35 | 0.60 | 0.92 | 0.95 | 1.64 | 0.69 | 0.90 | 1.24 | 1.31 | 0.69 | 0.89 | 1.08 | 0.73 | 0.87 | 0.55 | 2.35 |
| 4.45 | 0.43 | 0.80 | 0.95 | 1.55 | 0.64 | 1.25 | 1.33 | 1.13 | 0.71 | 1.00 | 1.13 | 0.79 | 0.86 | 0.58 | 2.26 |
| 4.55 | 0.27 | 0.88 | 0.87 | 1.75 | 0.70 | 1.29 | 1.24 | 1.17 | 0.72 | 0.87 | 1.01 | 0.85 | 0.83 | 0.65 | 2.12 |
| 4.65 | 0.52 | 0.96 | 0.97 | 1.76 | 0.80 | 1.15 | 1.09 | 1.08 | 0.75 | 0.95 | 0.90 | 0.86 | 0.79 | 0.69 | 1.91 |
| 4.75 | 0.75 | 1.05 | 1.05 | 1.61 | 0.71 | 1.21 | 1.14 | 1.02 | 0.81 | 0.85 | 0.88 | 0.91 | 0.65 | 0.76 | 1.72 |
| 4.85 | 1.68 | 1.09 | 0.92 | 1.34 | 0.65 | 1.12 | 1.07 | 1.05 | 0.78 | 0.82 | 0.84 | 0.88 | 0.64 | 0.83 | 1.46 |
| 4.95 | 0.91 | 1.02 | 1.00 | 1.67 | 0.71 | 0.95 | 1.04 | 0.87 | 0.86 | 0.81 | 0.76 | 0.98 | 0.58 | 0.89 | 1.29 |
| 5.05 | 0.77 | 1.11 | 0.97 | 1.54 | 0.67 | 0.98 | 1.07 | 0.87 | 0.84 | 0.79 | 0.77 | 1.00 | 0.54 | 0.96 | 1.13 |
| 5.15 | 1.28 | 1.01 | 1.05 | 1.29 | 0.82 | 1.03 | 0.99 | 0.86 | 0.88 | 0.75 | 0.75 | 1.00 | 0.60 | 0.96 | 0.99 |
| 5.25 | 1.53 | 1.09 | 1.07 | 1.29 | 0.81 | 1.01 | 1.00 | 0.88 | 0.92 | 0.79 | 0.70 | 1.02 | 0.56 | 1.02 | 0.86 |
| 5.35 | 1.47 | 1.09 | 1.03 | 1.42 | 0.83 | 0.88 | 0.97 | 0.84 | 0.97 | 0.74 | 0.78 | 1.02 | 0.53 | 1.05 | 0.77 |
| 5.45 | 0.86 | 0.93 | 0.92 | 1.46 | 0.78 | 1.10 | 0.97 | 0.82 | 0.99 | 0.79 | 0.72 | 1.06 | 0.58 | 1.08 | 0.74 |
| 5.55 | 1.10 | 0.95 | 0.95 | 1.10 | 0.86 | 0.91 | 1.01 | 0.87 | 0.99 | 0.78 | 0.80 | 1.06 | 0.58 | 1.08 | 0.66 |
| 5.65 | 0.88 | 1.18 | 0.97 | 1.11 | 0.93 | 1.00 | 0.93 | 0.80 | 1.01 | 0.80 | 0.77 | 1.13 | 0.57 | 1.11 | 0.64 |
| 5.75 | 0.94 | 1.08 | 0.94 | 1.13 | 0.90 | 1.01 | 0.91 | 0.81 | 1.02 | 0.73 | 0.75 | 1.08 | 0.65 | 1.16 | 0.60 |
| 5.85 | 1.90 | 1.12 | 0.82 | 1.15 | 1.04 | 0.88 | 0.96 | 0.78 | 1.07 | 0.83 | 0.82 | 1.13 | 0.67 | 1.18 | 0.60 |
| 5.95 | 1.11 | 1.11 | 1.12 | 0.84 | 0.98 | 0.88 | 0.88 | 0.77 | 1.06 | 0.81 | 0.87 | 1.16 | 0.68 | 1.20 | 0.59 |

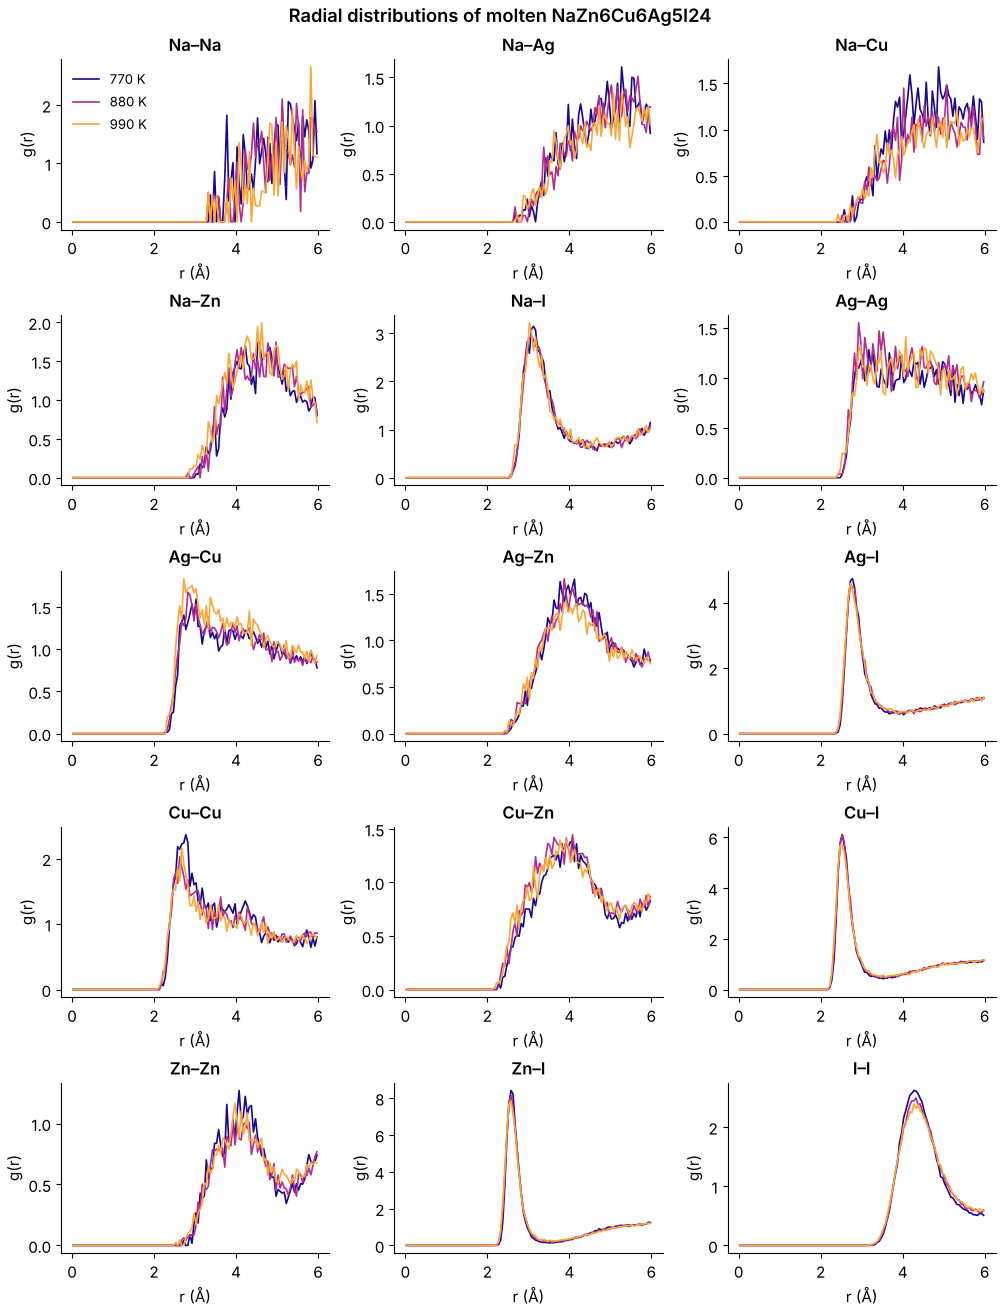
The radial distribution of each pair of elements in molten NaZn6Cu6Ag5I24, at 770, 880 and 990 K.

The number of neighbours is the integral of 4πr²ρ g(r) out to the minimum after the first peak, on the finer steps. A peak under 0.8 doesn't count, and a pair is left out unless g(r), smoothed, then falls to under 1 and under 0.6 of the peak within the range gathered.

| T (K) | Pair | Peak (Å) | Height | Minimum (Å) | Of the second round the first | Of the first round the second |
| --- | --- | --- | --- | --- | --- | --- |
| 770 | Na–I | 3.12 | 3.1 | 4.70 | 6.33 | 0.26 |
| 880 | Na–I | 3.08 | 3.0 | 4.65 | 5.83 | 0.24 |
| 990 | Na–I | 3.03 | 3.2 | 4.50 | 5.43 | 0.23 |
| 880 | Ag–Cu | 2.83 | 1.7 | 5.10 | 1.93 | 1.60 |
| 770 | Ag–Zn | 4.12 | 1.7 | 5.60 | 2.54 | 2.11 |
| 880 | Ag–Zn | 4.08 | 1.6 | 5.80 | 2.55 | 2.13 |
| 770 | Ag–I | 2.78 | 4.7 | 3.95 | 4.34 | 0.90 |
| 880 | Ag–I | 2.73 | 4.6 | 4.00 | 4.32 | 0.90 |
| 990 | Ag–I | 2.73 | 4.6 | 3.90 | 4.09 | 0.85 |
| 770 | Cu–Cu | 2.78 | 2.4 | 4.90 | 1.91 | 1.91 |
| 880 | Cu–Cu | 2.62 | 2.0 | 4.55 | 1.39 | 1.39 |
| 990 | Cu–Cu | 2.68 | 2.2 | 4.80 | 1.52 | 1.52 |
| 770 | Cu–Zn | 3.93 | 1.4 | 5.25 | 1.87 | 1.87 |
| 880 | Cu–Zn | 3.62 | 1.4 | 5.50 | 2.12 | 2.12 |
| 990 | Cu–Zn | 3.93 | 1.4 | 5.25 | 1.80 | 1.80 |
| 770 | Cu–I | 2.53 | 6.1 | 3.55 | 3.50 | 0.88 |
| 880 | Cu–I | 2.53 | 6.1 | 3.60 | 3.48 | 0.87 |
| 990 | Cu–I | 2.53 | 5.7 | 3.60 | 3.42 | 0.86 |
| 770 | Zn–Zn | 4.23 | 1.2 | 5.25 | 1.33 | 1.33 |
| 880 | Zn–Zn | 4.33 | 1.0 | 5.25 | 1.19 | 1.19 |
| 990 | Zn–Zn | 3.98 | 1.2 | 5.35 | 1.29 | 1.29 |
| 770 | Zn–I | 2.58 | 8.4 | 3.55 | 3.91 | 0.98 |
| 880 | Zn–I | 2.58 | 8.2 | 3.60 | 3.85 | 0.96 |
| 990 | Zn–I | 2.58 | 7.8 | 3.60 | 3.81 | 0.95 |
| 770 | I–I | 4.28 | 2.6 | 5.80 | 11.71 | 11.71 |
| 990 | I–I | 4.28 | 2.4 | 5.85 | 11.09 | 11.09 |

### Diffusion

The mean squared displacement of Na, in Å²:

| Time (ps) | 770 K | 880 K | 990 K |
| --- | --- | --- | --- |
| 0.1 | 0.58 | 0.67 | 0.76 |
| 0.2 | 1.30 | 1.59 | 1.84 |
| 0.3 | 1.92 | 2.43 | 2.83 |
| 0.4 | 2.51 | 3.25 | 3.79 |
| 0.7 | 4.00 | 5.38 | 6.48 |
| 1.2 | 5.91 | 8.39 | 10.76 |
| 1.9 | 8.21 | 12.16 | 16.14 |
| 3.1 | 11.58 | 18.58 | 25.44 |
| 5.0 | 16.86 | 29.08 | 40.76 |
| 7.5 | 23.89 | 42.12 | 62.01 |
| 10.0 | 30.23 | 54.73 | 86.67 |
| 12.5 | 36.70 | 71.13 | 110.00 |
| 15.0 | 43.58 | 90.26 | 143.53 |
| 17.5 | 52.53 | 105.84 | 172.43 |
| 20.0 | 55.13 | 119.61 | 204.14 |

The mean squared displacement of Ag, in Å²:

| Time (ps) | 770 K | 880 K | 990 K |
| --- | --- | --- | --- |
| 0.1 | 0.15 | 0.17 | 0.19 |
| 0.2 | 0.46 | 0.54 | 0.60 |
| 0.3 | 0.87 | 1.03 | 1.15 |
| 0.4 | 1.34 | 1.58 | 1.77 |
| 0.7 | 2.67 | 3.24 | 3.64 |
| 1.2 | 4.31 | 5.53 | 6.24 |
| 1.9 | 6.06 | 8.28 | 9.51 |
| 3.1 | 8.63 | 12.79 | 15.00 |
| 5.0 | 12.76 | 20.08 | 23.18 |
| 7.5 | 18.40 | 29.78 | 33.87 |
| 10.0 | 23.38 | 38.86 | 44.33 |
| 12.5 | 28.41 | 48.34 | 54.98 |
| 15.0 | 33.74 | 58.45 | 66.40 |
| 17.5 | 38.62 | 68.48 | 77.73 |
| 20.0 | 43.69 | 81.73 | 90.72 |

The mean squared displacement of Cu, in Å²:

| Time (ps) | 770 K | 880 K | 990 K |
| --- | --- | --- | --- |
| 0.1 | 0.21 | 0.25 | 0.28 |
| 0.2 | 0.61 | 0.72 | 0.81 |
| 0.3 | 1.06 | 1.27 | 1.42 |
| 0.4 | 1.47 | 1.77 | 1.99 |
| 0.7 | 2.33 | 2.86 | 3.32 |
| 1.2 | 3.50 | 4.38 | 5.23 |
| 1.9 | 4.86 | 6.33 | 7.74 |
| 3.1 | 6.98 | 9.67 | 11.76 |
| 5.0 | 9.95 | 14.66 | 18.04 |
| 7.5 | 14.26 | 21.32 | 26.43 |
| 10.0 | 18.85 | 27.70 | 34.63 |
| 12.5 | 22.95 | 33.94 | 43.58 |
| 15.0 | 27.16 | 40.47 | 52.22 |
| 17.5 | 31.09 | 47.16 | 59.72 |
| 20.0 | 34.85 | 51.75 | 67.36 |

The mean squared displacement of Zn, in Å²:

| Time (ps) | 770 K | 880 K | 990 K |
| --- | --- | --- | --- |
| 0.1 | 0.17 | 0.20 | 0.22 |
| 0.2 | 0.37 | 0.47 | 0.53 |
| 0.3 | 0.59 | 0.75 | 0.85 |
| 0.4 | 0.73 | 0.94 | 1.09 |
| 0.7 | 1.01 | 1.42 | 1.70 |
| 1.2 | 1.44 | 2.20 | 2.67 |
| 1.9 | 1.88 | 3.11 | 3.87 |
| 3.1 | 2.55 | 4.48 | 5.80 |
| 5.0 | 3.66 | 6.38 | 8.67 |
| 7.5 | 5.12 | 9.07 | 12.66 |
| 10.0 | 6.46 | 11.74 | 16.60 |
| 12.5 | 7.87 | 14.37 | 20.25 |
| 15.0 | 9.43 | 17.18 | 23.53 |
| 17.5 | 10.97 | 20.18 | 27.25 |
| 20.0 | 12.12 | 22.71 | 30.65 |

The mean squared displacement of I, in Å²:

| Time (ps) | 770 K | 880 K | 990 K |
| --- | --- | --- | --- |
| 0.1 | 0.12 | 0.14 | 0.16 |
| 0.2 | 0.33 | 0.39 | 0.44 |
| 0.3 | 0.54 | 0.66 | 0.75 |
| 0.4 | 0.73 | 0.90 | 1.04 |
| 0.7 | 1.10 | 1.46 | 1.74 |
| 1.2 | 1.51 | 2.21 | 2.70 |
| 1.9 | 1.91 | 3.08 | 3.85 |
| 3.1 | 2.48 | 4.42 | 5.66 |
| 5.0 | 3.33 | 6.40 | 8.46 |
| 7.5 | 4.49 | 9.13 | 12.34 |
| 10.0 | 5.55 | 11.85 | 16.15 |
| 12.5 | 6.61 | 14.44 | 20.06 |
| 15.0 | 7.80 | 17.16 | 24.33 |
| 17.5 | 9.09 | 19.67 | 28.67 |
| 20.0 | 10.05 | 22.49 | 33.00 |

D is a sixth of the slope between a tenth and four tenths of the run, with an error from resampling the atoms. The table has it in 10⁻⁵ cm²/s, which is a tenth of an Å²/ps.

| Element | 770 K | 880 K | 990 K |
| --- | --- | --- | --- |
| Na | 4.40 ± 0.75 | 10.32 ± 1.45 | 18.23 ± 3.07 |
| Ag | 3.41 ± 0.31 | 6.69 ± 0.65 | 7.42 ± 0.67 |
| Cu | 2.77 ± 0.26 | 4.17 ± 0.42 | 5.51 ± 0.47 |
| Zn | 0.95 ± 0.09 | 1.82 ± 0.16 | 2.42 ± 0.20 |
| I | 0.75 ± 0.03 | 1.77 ± 0.09 | 2.72 ± 0.12 |

### Ionic conductivity

If the ions moved independently with their nominal charges, σ would be Σ N q² D / (V kT), which is 16.02 S/cm when q is in e, D in Å²/ps, V in Å³ and kT in eV. At 770 K that is 16.02 × (8 × 1² × 0.4404 + 40 × 1² × 0.3410 + 48 × 1² × 0.2771 + 48 × 2² × 0.0951 + 192 × 1² × 0.0750)/(13296 × 0.0664) = 1.15 S/cm. Ions that are bound in a complex move together and carry less. So the second value uses the growth of the squared total dipole, Σ q r, between 1 and 3 ps, in the place of 6 t Σ N q² D. Its error is from five blocks.

| T (K) | Independent (S/cm) | Dipole's growth over 6 t V (e²/Å ps) | Together (S/cm) |
| --- | --- | --- | --- |
| 770 | 1.15 ± 0.05 | 3.18e-3 ± 7.55e-4 | 0.77 ± 0.18 |
| 880 | 1.86 ± 0.07 | 4.50e-3 ± 2.86e-4 | 0.95 ± 0.06 |
| 990 | 2.21 ± 0.08 | 5.85e-3 ± 1.98e-3 | 1.10 ± 0.37 |

### Viscosity

The viscosity is V/kT times the integral of a shear stress's correlation with itself. Five independent shear stresses were followed, each in two halves of the run, and the error is the standard error of those ten. The table has the integral in mPa s against its upper limit.

| Limit (ps) | 770 K | 880 K | 990 K |
| --- | --- | --- | --- |
| 0.2 | 1.00 ± 0.06 | 0.84 ± 0.04 | 0.76 ± 0.05 |
| 0.4 | 1.39 ± 0.11 | 1.08 ± 0.06 | 1.01 ± 0.09 |
| 0.6 | 1.67 ± 0.16 | 1.22 ± 0.09 | 1.18 ± 0.14 |
| 0.8 | 1.99 ± 0.22 | 1.40 ± 0.12 | 1.32 ± 0.19 |
| 1.0 | 2.31 ± 0.28 | 1.55 ± 0.15 | 1.38 ± 0.23 |
| 1.2 | 2.60 ± 0.33 | 1.69 ± 0.18 | 1.46 ± 0.28 |
| 1.4 | 2.88 ± 0.39 | 1.79 ± 0.21 | 1.54 ± 0.33 |
| 1.6 | 3.15 ± 0.45 | 1.84 ± 0.23 | 1.60 ± 0.37 |
| 1.8 | 3.39 ± 0.48 | 1.88 ± 0.25 | 1.69 ± 0.41 |
| 2.0 | 3.59 ± 0.53 | 1.96 ± 0.30 | 1.77 ± 0.45 |
| 2.2 | 3.81 ± 0.56 | 2.04 ± 0.35 | 1.83 ± 0.49 |
| 2.4 | 4.00 ± 0.62 | 2.11 ± 0.38 | 1.87 ± 0.54 |
| 2.6 | 4.20 ± 0.66 | 2.18 ± 0.40 | 1.90 ± 0.57 |
| 2.8 | 4.42 ± 0.70 | 2.23 ± 0.42 | 1.90 ± 0.60 |
| 3.0 | 4.62 ± 0.75 | 2.25 ± 0.43 | 1.91 ± 0.64 |
| 3.2 | 4.77 ± 0.79 | 2.32 ± 0.45 | 1.89 ± 0.68 |
| 3.4 | 4.97 ± 0.81 | 2.37 ± 0.49 | 1.86 ± 0.71 |
| 3.6 | 5.18 ± 0.82 | 2.42 ± 0.49 | 1.87 ± 0.73 |
| 3.8 | 5.35 ± 0.86 | 2.48 ± 0.50 | 1.93 ± 0.74 |
| 4.0 | 5.50 ± 0.91 | 2.57 ± 0.51 | 1.94 ± 0.74 |

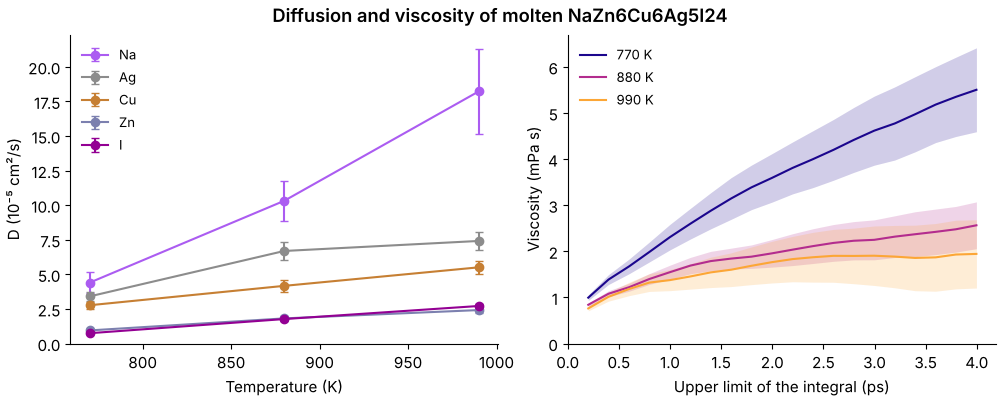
Each element's diffusion coefficient in molten NaZn6Cu6Ag5I24 against temperature (left), and the Green–Kubo integral of its shear stress with its standard error (right). Its noise grows with the limit, so a viscosity is read from the first stretch that rises by under 15%, if there is one, and leaves out any later drift.

Noise grows with the limit, so the value taken is the mean over the first stretch, from 0.6, 1, 1.4 or 2 ps to twice that, in which the integral rises by under 15%. Half that stretch's change is added to its error in quadrature. Failing such a stretch the last is used, and gives only a lower limit if the rise is larger than the error. At 770 K it is over 4.58 ± 1.20 mPa s, from 2 to 4 ps. At 880 K it is over 2.27 ± 0.52 mPa s, from 2 to 4 ps. At 990 K it is 1.88 ± 0.63 mPa s, from 2 to 4 ps.

## Ion migration in NaZn6Cu6Ag5I24, polymorph F1

Barriers to a vacancy's hops by the climbing-image nudged elastic band, and its diffusion by molecular dynamics, in a learned interatomic potential that is given the cell's charge. It asks whether any ion moves easily enough to conduct. Only single vacancies are followed. Interstitials, the cost of making a vacancy, its trapping by dopants, grain boundaries and electronic conduction are left out, and the nuclei are classical. Runs with vacancies were made only for Ag, which needn't be the most mobile ion. No barrier was checked in DFT.

Polymorph F1 has several orderings. Those run were F1-45 (31%) and F1-218 (26%), with the shares that they stand for at 300 K, by which the averages are weighted. No run is long enough for the orderings to come to equilibrium, so each keeps the one that it began with unless atoms are seen to move.

### Ordering F1-45

#### The cell

The hops below are between the numbered atoms of the cell as the potential relaxed it.

Relaxed again in the learned potential, the cell has 42 atoms, with a = 10.291, b = 11.215 and c = 13.458 Å, α = 80.3°, β = 87.8° and γ = 64.0°. Its volume is 32.731 Å³ per atom, 0.6% less than in r²SCAN+rVV10. This is the smallest cell with its shortest edges, and all directions below refer to it.

(This table is printed above, under “Molecular dynamics of NaZn6Cu6Ag5I24, polymorph F1”.)

#### Hops of an Ag vacancy

Taking out one Ag ion leaves a cell of charge -1, by the nominal charges, and that was given to the potential. The box was 2×2×1 cells, with 168 sites and a width of 13.3 Å. All energies are differences at one charge. In P1 the cell's 5 Ag sites are of 5 kinds, with 6 distinct hops of up to 6.5 Å. All were calculated. A longer hop, or a way through another element's sites, can be easier, so the barriers below are upper bounds in that respect.

For each hop both ends were relaxed, and a band of seven images between them was relaxed with its highest image climbing to the saddle, until no nudged force was over 0.03 eV/Å. Each band follows, with the moving ion's fractional coordinates. Energies are measured from the lowest point of all the bands, which is the vacancy's lowest form and can lie between two sites. A band can settle on a ridge or fail to converge, so those that failed, and those within 0.25 eV of the highest crossing, were tried twice more from other starts. The lowest is kept.

Hop 1 takes the ion from the site of atom 13 in cell [0 −1 0] to that of atom 5. At the highest image its neighbours are I at 2.75, I at 3.00, I at 3.02, I at 3.08, I at 3.20, Zn at 3.21 Å. The tries that converged had saddles at 0.265, 0.265 and 0.266 eV.

| Path (Å) | x | y | z | Energy (eV) |
| --- | --- | --- | --- | --- |
| 0.00 | 0.837 | -0.047 | 0.310 | 0.001 |
| 0.60 | 0.795 | -0.011 | 0.318 | 0.048 |
| 1.20 | 0.743 | 0.033 | 0.328 | 0.167 |
| 1.81 | 0.689 | 0.079 | 0.332 | 0.250 |
| 2.42 | 0.637 | 0.126 | 0.328 | 0.265 |
| 3.03 | 0.588 | 0.169 | 0.309 | 0.258 |
| 3.64 | 0.539 | 0.207 | 0.284 | 0.193 |
| 4.25 | 0.491 | 0.244 | 0.256 | 0.099 |
| 4.85 | 0.452 | 0.272 | 0.232 | 0.059 |

Hop 2 takes the ion from the site of atom 11 in cell [0 0 −1] to that of atom 5. At the highest image its neighbours are I at 2.71, I at 2.80, I at 2.83, I at 3.32, I at 3.49, I at 3.98 Å. The tries that converged had saddles at 0.288, 0.289 and 0.288 eV.

| Path (Å) | x | y | z | Energy (eV) |
| --- | --- | --- | --- | --- |
| 0.00 | 0.179 | 0.284 | -0.017 | 0.000 |
| 0.63 | 0.210 | 0.261 | 0.012 | 0.051 |
| 1.25 | 0.250 | 0.230 | 0.049 | 0.177 |
| 1.89 | 0.293 | 0.203 | 0.085 | 0.238 |
| 2.54 | 0.338 | 0.190 | 0.109 | 0.257 |
| 3.19 | 0.367 | 0.204 | 0.135 | 0.288 |
| 3.91 | 0.389 | 0.232 | 0.168 | 0.237 |
| 4.63 | 0.413 | 0.264 | 0.199 | 0.120 |
| 5.37 | 0.432 | 0.289 | 0.224 | 0.054 |

Hop 3 takes the ion from the site of atom 11 in cell [1 1 0] to that of atom 8. At the highest image its neighbours are I at 2.71, I at 2.73, Cu at 2.84, I at 2.91, Zn at 3.20, Zn at 3.35 Å. The tries that converged had saddles at 0.471, 0.471 and 0.473 eV.

| Path (Å) | x | y | z | Energy (eV) |
| --- | --- | --- | --- | --- |
| 0.00 | 1.176 | 1.273 | 0.979 | 0.108 |
| 0.88 | 1.154 | 1.237 | 0.947 | 0.219 |
| 1.75 | 1.127 | 1.193 | 0.913 | 0.358 |
| 2.63 | 1.103 | 1.144 | 0.893 | 0.396 |
| 3.51 | 1.087 | 1.083 | 0.905 | 0.467 |
| 4.37 | 1.051 | 1.033 | 0.925 | 0.471 |
| 5.23 | 1.017 | 0.986 | 0.904 | 0.439 |
| 6.10 | 0.987 | 0.936 | 0.885 | 0.172 |
| 6.96 | 0.966 | 0.896 | 0.875 | 0.054 |

Hop 4 takes the ion from the site of atom 13 in cell [0 0 1] to that of atom 8. At the highest image its neighbours are I at 2.69, I at 2.72, I at 2.84, Zn at 3.08, Cu at 3.15, Zn at 3.38 Å. The tries that converged had saddles at 0.711, 0.711 and 0.710 eV.

| Path (Å) | x | y | z | Energy (eV) |
| --- | --- | --- | --- | --- |
| 0.00 | 0.849 | 0.944 | 1.314 | 0.108 |
| 1.13 | 0.838 | 0.910 | 1.260 | 0.304 |
| 2.26 | 0.839 | 0.884 | 1.189 | 0.598 |
| 3.39 | 0.886 | 0.906 | 1.121 | 0.710 |
| 4.22 | 0.919 | 0.927 | 1.076 | 0.611 |
| 5.04 | 0.943 | 0.932 | 1.027 | 0.454 |
| 5.86 | 0.960 | 0.923 | 0.974 | 0.338 |
| 6.67 | 0.961 | 0.908 | 0.919 | 0.155 |
| 7.48 | 0.962 | 0.895 | 0.876 | 0.059 |

Hop 5 takes the ion from the site of atom 9 in cell [1 0 0] to that of atom 8. At the highest image its neighbours are I at 2.72, I at 2.78, I at 2.80, Zn at 3.17, Cu at 3.17, Zn at 3.33 Å. The tries that converged had saddles at 0.586, 0.586 and 0.586 eV.

| Path (Å) | x | y | z | Energy (eV) |
| --- | --- | --- | --- | --- |
| 0.00 | 1.511 | 0.613 | 0.648 | 0.108 |
| 0.81 | 1.454 | 0.655 | 0.665 | 0.201 |
| 1.62 | 1.382 | 0.707 | 0.685 | 0.352 |
| 2.44 | 1.319 | 0.740 | 0.715 | 0.411 |
| 3.25 | 1.273 | 0.749 | 0.752 | 0.506 |
| 4.07 | 1.226 | 0.734 | 0.787 | 0.586 |
| 5.31 | 1.152 | 0.707 | 0.845 | 0.465 |
| 6.54 | 1.049 | 0.794 | 0.866 | 0.257 |
| 7.78 | 0.967 | 0.891 | 0.872 | 0.054 |

Hop 6 takes the ion from the site of atom 11 in cell [1 0 0] to that of atom 8. At the highest image its neighbours are I at 2.68, I at 2.68, Cu at 2.74, I at 2.96, Zn at 3.11, Zn at 3.67 Å. The tries that converged had saddles at 0.542, 0.544 and 0.542 eV.

| Path (Å) | x | y | z | Energy (eV) |
| --- | --- | --- | --- | --- |
| 0.00 | 1.174 | 0.282 | 0.976 | 0.108 |
| 0.84 | 1.128 | 0.339 | 0.985 | 0.223 |
| 1.67 | 1.073 | 0.413 | 0.986 | 0.439 |
| 2.50 | 1.060 | 0.488 | 0.963 | 0.542 |
| 3.50 | 1.072 | 0.559 | 0.923 | 0.523 |
| 4.49 | 1.087 | 0.627 | 0.897 | 0.399 |
| 5.49 | 1.077 | 0.703 | 0.892 | 0.319 |
| 6.49 | 1.020 | 0.799 | 0.882 | 0.206 |
| 7.49 | 0.964 | 0.889 | 0.876 | 0.054 |

A hop's forward barrier is its saddle less its start, and its backward one the saddle less its end. The last column is the furthest that any other atom ends from where it began, which is large when the hop rearranges its surroundings.

| Hop | Length (Å) | Start (eV) | Saddle (eV) | End (eV) | Forward (eV) | Back (eV) | Steps | Others move (Å) |
| --- | --- | --- | --- | --- | --- | --- | --- | --- |
| 1 | 4.23 | 0.001 | 0.265 | 0.059 | 0.264 | 0.206 | 42 | 0.35 |
| 2 | 4.47 | 0.000 | 0.288 | 0.054 | 0.288 | 0.234 | 55 | 0.30 |
| 3 | 5.98 | 0.108 | 0.471 | 0.054 | 0.363 | 0.417 | 48 | 0.21 |
| 4 | 6.07 | 0.108 | 0.710 | 0.059 | 0.602 | 0.651 | 52 | 0.19 |
| 5 | 6.14 | 0.108 | 0.586 | 0.054 | 0.478 | 0.532 | 61 | 0.20 |
| 6 | 6.18 | 0.108 | 0.542 | 0.054 | 0.434 | 0.489 | 60 | 0.20 |

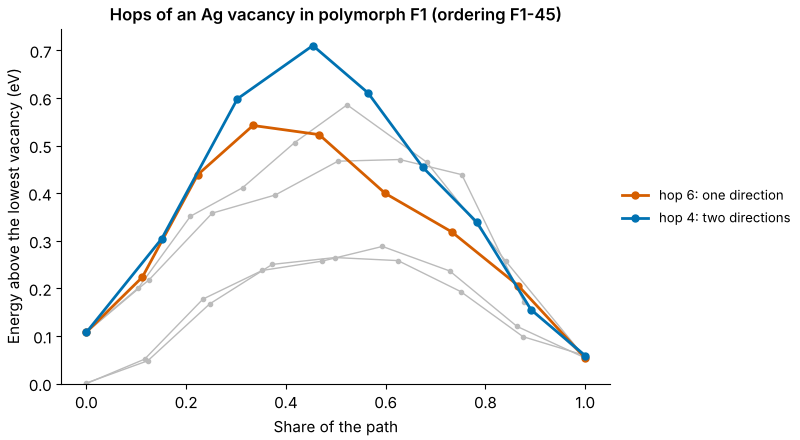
The energy along 6 hops of an Ag vacancy in polymorph F1 (ordering F1-45), with a point for each image of the band. The coloured ones are those that first open a way across the crystal.

The ends also give a vacancy's energy on each kind of site. Where the lowest and highest differ, the vacancy can relax in more than one way.

| Atoms | Lowest end (eV) | Highest end (eV) |
| --- | --- | --- |
| 5 | 0.000 | 0.001 |
| 11 | 0.054 | 0.054 |
| 9 | 0.054 | 0.054 |
| 13 | 0.059 | 0.059 |
| 8 | 0.108 | 0.108 |

An easy hop may only rattle a vacancy between two sites. So the hops and their copies under the symmetry were added in order of their saddles, until they joined a site to its own image in another cell. That saddle, measured from the lowest vacancy, is the barrier to crossing the crystal.

| Crosses | Barrier (eV) | Set by hop |
| --- | --- | --- |
| along [0 1 0] | 0.542 | 6 |
| within the (0 0 1) planes | 0.710 | 4 |

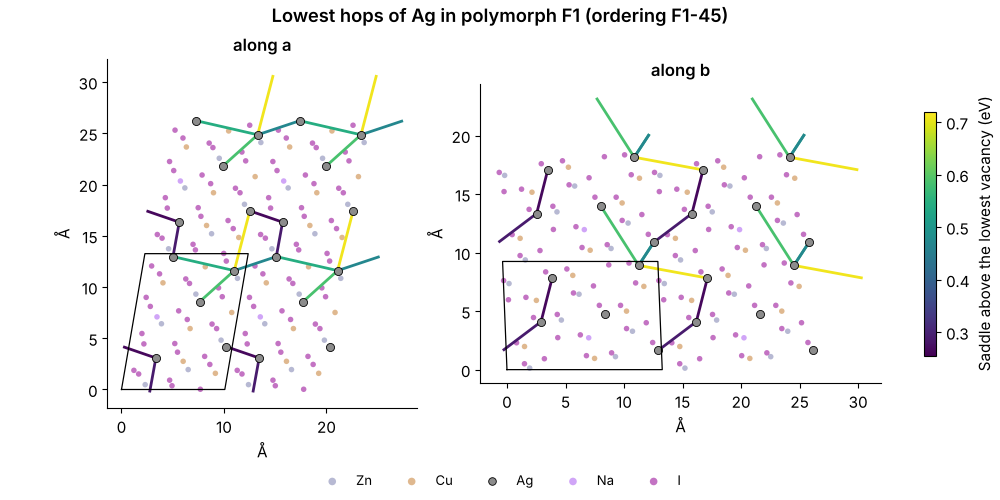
The Ag sites of polymorph F1 (ordering F1-45) (outlined) and the hops between them whose saddles lie at most 0.71 eV above the lowest vacancy, drawn as straight lines and coloured by that height. They cross the crystal within the (0 0 1) planes. The black outline is the smallest cell (a, b, c = 10.29, 11.22, 13.46 Å; α, β, γ = 80°, 88°, 64°), whose axes needn't be the conventional cell's. Hops that overlap in projection may lie at different depths.

A vacancy's strain and charge reach its images, so the limiting hops were found again in 2×2×2 cells (336 sites, 18.5 Å wide). The largest of the changes in a hop's forward barrier, its backward barrier and its saddle's height above the band's lowest point is taken as the error, or 0.01 eV if it's less.

| Hop | The band's energies in the larger box (eV) | Forward and back there (eV) | In the first box (eV) |
| --- | --- | --- | --- |
| 4 | 0.000, 0.172, 0.411, 0.551, 0.481, 0.330, 0.239, 0.061, -0.047 | 0.551, 0.597 | 0.602, 0.651 |
| 6 | 0.000, 0.108, 0.349, 0.467, 0.432, 0.300, 0.228, 0.093, -0.050 | 0.467, 0.518 | 0.434, 0.489 |

An Ag vacancy crosses the crystal along [0 1 0] over 0.54 ± 0.03 eV and within the (0 0 1) planes over 0.71 ± 0.05 eV. The error is the change in the limiting hop's own barrier in a larger box,
  though a way in more directions may need an earlier row's hop too, and share its error. It leaves out any change in that hop's height above the lowest vacancy, and the potential's own error. No chain of the hops tried crosses it in the third direction.

With no vacancies put in, the molecular dynamics of the perfect crystal resolved a D for Ag at 700 K. At 700 K it was 1.4 × 10⁻⁵ cm²/s, with 35 of 40 atoms beyond 2 Å and 11 beyond 6 Å. Of the other atoms 14% went beyond 2 Å, so this may be a part of the box that slid, and not this ion's own motion.

#### Hops of an I vacancy

Taking out one I ion leaves a cell of charge +1, by the nominal charges, and that was given to the potential. The box was 2×2×1 cells, with 168 sites and a width of 13.3 Å. All energies are differences at one charge. In P1 the cell's 24 I sites are of 24 kinds, with 216 distinct hops of up to 6.5 Å. The shortest, and any others needed to join the sites, were calculated, 48 in all. A longer hop, or a way through another element's sites, can be easier, so the barriers below are upper bounds in that respect.

For each hop both ends were relaxed, and a band of seven images between them was relaxed with its highest image climbing to the saddle, until no nudged force was over 0.03 eV/Å. Each band follows, with the moving ion's fractional coordinates. Energies are measured from the lowest point of all the bands, which is the vacancy's lowest form and can lie between two sites. A band can settle on a ridge or fail to converge, so those that failed, and those within 0.25 eV of the highest crossing, were tried twice more from other starts. The lowest is kept.

Hop 1 takes the ion from the site of atom 38 in cell [0 −1 0] to that of atom 36. At the highest image its neighbours are Cu at 2.63, Ag at 2.84, Zn at 3.33, I at 3.88, I at 4.00, I at 4.01 Å. The tries that converged had saddles at 1.200, 1.200 and 1.200 eV.

| Path (Å) | x | y | z | Energy (eV) |
| --- | --- | --- | --- | --- |
| 0.00 | 0.963 | -0.174 | 0.683 | 0.169 |
| 0.71 | 0.950 | -0.163 | 0.673 | 0.230 |
| 1.41 | 0.915 | -0.123 | 0.660 | 0.702 |
| 2.11 | 0.877 | -0.070 | 0.650 | 1.018 |
| 2.79 | 0.845 | -0.022 | 0.637 | 1.200 |
| 3.74 | 0.773 | 0.032 | 0.630 | 1.017 |
| 4.67 | 0.699 | 0.077 | 0.628 | 0.537 |
| 5.60 | 0.652 | 0.108 | 0.627 | 0.194 |
| 6.53 | 0.609 | 0.129 | 0.614 | 0.133 |

Hop 2 takes the ion from the site of atom 33 in cell [0 0 0] to that of atom 30. At the highest image its neighbours are Cu at 2.60, Ag at 2.81, Zn at 3.31, I at 3.83, I at 3.87, I at 4.28 Å.

| Path (Å) | x | y | z | Energy (eV) |
| --- | --- | --- | --- | --- |
| 0.00 | 0.058 | 0.140 | 0.118 | 0.140 |
| 0.67 | 0.062 | 0.137 | 0.127 | 0.183 |
| 1.34 | 0.090 | 0.130 | 0.150 | 0.616 |
| 2.02 | 0.138 | 0.117 | 0.173 | 0.903 |
| 2.70 | 0.183 | 0.100 | 0.195 | 1.062 |
| 3.70 | 0.227 | 0.110 | 0.231 | 1.001 |
| 4.71 | 0.265 | 0.132 | 0.265 | 0.657 |
| 5.72 | 0.284 | 0.138 | 0.293 | 0.327 |
| 6.71 | 0.290 | 0.138 | 0.325 | 0.249 |

Hop 3 takes the ion from the site of atom 26 in cell [0 0 0] to that of atom 24. At the highest image its neighbours are Cu at 2.73, Zn at 2.79, Ag at 2.97, I at 3.88, I at 3.99, I at 4.05 Å. The tries that converged had saddles at 1.257, 1.251 and 1.258 eV.

| Path (Å) | x | y | z | Energy (eV) |
| --- | --- | --- | --- | --- |
| 0.00 | 0.776 | 0.423 | 0.582 | 0.219 |
| 1.01 | 0.802 | 0.418 | 0.592 | 0.447 |
| 2.04 | 0.837 | 0.446 | 0.623 | 1.104 |
| 3.09 | 0.875 | 0.469 | 0.650 | 1.251 |
| 3.89 | 0.886 | 0.465 | 0.689 | 1.247 |
| 4.70 | 0.903 | 0.464 | 0.732 | 1.080 |
| 5.51 | 0.929 | 0.456 | 0.769 | 0.681 |
| 6.32 | 0.966 | 0.438 | 0.799 | 0.324 |
| 7.13 | 0.981 | 0.438 | 0.809 | 0.182 |

Hop 4 takes the ion from the site of atom 31 in cell [0 0 1] to that of atom 20. At the highest image its neighbours are Zn at 2.59, Ag at 2.88, I at 3.85, I at 3.98, I at 4.02, I at 4.15 Å. The tries that converged had saddles at 0.985, 0.983 and 1.069 eV.

| Path (Å) | x | y | z | Energy (eV) |
| --- | --- | --- | --- | --- |
| 0.00 | 0.252 | 0.455 | 1.065 | 0.266 |
| 0.91 | 0.242 | 0.475 | 1.058 | 0.450 |
| 1.82 | 0.217 | 0.525 | 1.032 | 0.900 |
| 2.73 | 0.209 | 0.584 | 1.021 | 0.983 |
| 3.60 | 0.205 | 0.643 | 1.015 | 0.952 |
| 4.47 | 0.203 | 0.692 | 1.011 | 0.809 |
| 5.34 | 0.227 | 0.728 | 0.984 | 0.737 |
| 6.21 | 0.250 | 0.768 | 0.957 | 0.348 |
| 7.08 | 0.252 | 0.796 | 0.947 | 0.048 |

Hop 5 takes the ion from the site of atom 40 in cell [0 0 0] to that of atom 27. At the highest image its neighbours are Zn at 2.71, Ag at 2.89, Cu at 3.08, I at 3.86, Na at 3.92, I at 3.97 Å.

| Path (Å) | x | y | z | Energy (eV) |
| --- | --- | --- | --- | --- |
| 0.00 | 0.319 | 0.763 | 0.481 | 0.000 |
| 0.64 | 0.311 | 0.753 | 0.482 | 0.140 |
| 1.30 | 0.290 | 0.727 | 0.498 | 0.513 |
| 1.96 | 0.269 | 0.699 | 0.519 | 0.678 |
| 2.60 | 0.251 | 0.674 | 0.538 | 0.673 |
| 3.24 | 0.241 | 0.645 | 0.539 | 0.705 |
| 4.32 | 0.222 | 0.583 | 0.533 | 0.575 |
| 5.39 | 0.158 | 0.563 | 0.520 | 0.389 |
| 6.46 | 0.131 | 0.530 | 0.513 | 0.199 |

Hop 6 takes the ion from the site of atom 34 in cell [0 0 −1] to that of atom 32. At the highest image its neighbours are Cu at 2.81, Ag at 2.89, Ag at 2.91, Zn at 3.42, I at 3.92, I at 3.98 Å. The tries that converged had saddles at 1.287, 1.286 and 1.293 eV.

| Path (Å) | x | y | z | Energy (eV) |
| --- | --- | --- | --- | --- |
| 0.00 | 0.432 | 0.086 | -0.088 | 0.292 |
| 0.95 | 0.445 | 0.082 | -0.076 | 0.447 |
| 1.88 | 0.472 | 0.101 | -0.046 | 1.038 |
| 2.81 | 0.496 | 0.125 | -0.013 | 1.168 |
| 3.74 | 0.531 | 0.142 | 0.005 | 1.286 |
| 4.64 | 0.571 | 0.138 | 0.035 | 0.995 |
| 5.53 | 0.608 | 0.114 | 0.073 | 0.662 |
| 6.40 | 0.650 | 0.088 | 0.113 | 0.361 |
| 7.27 | 0.665 | 0.089 | 0.135 | 0.158 |

Hop 7 takes the ion from the site of atom 39 in cell [−1 0 0] to that of atom 30. At the highest image its neighbours are Cu at 2.58, Na at 3.04, Zn at 3.74, I at 3.85, I at 3.88, I at 4.05 Å. The tries that converged had saddles at 1.067, 1.067 and 1.068 eV.

| Path (Å) | x | y | z | Energy (eV) |
| --- | --- | --- | --- | --- |
| 0.00 | -0.065 | 0.108 | 0.411 | 0.140 |
| 0.77 | -0.049 | 0.105 | 0.410 | 0.204 |
| 1.53 | -0.018 | 0.120 | 0.415 | 0.485 |
| 2.27 | 0.037 | 0.111 | 0.408 | 0.946 |
| 3.02 | 0.099 | 0.091 | 0.398 | 1.067 |
| 3.95 | 0.168 | 0.071 | 0.387 | 0.754 |
| 4.88 | 0.211 | 0.099 | 0.364 | 0.554 |
| 5.81 | 0.259 | 0.127 | 0.341 | 0.279 |
| 6.75 | 0.288 | 0.139 | 0.337 | 0.050 |

Hop 8 takes the ion from the site of atom 42 in cell [0 0 0] to that of atom 27. At the highest image its neighbours are Cu at 2.56, Na at 3.01, Zn at 3.67, I at 3.89, I at 3.95, I at 3.96 Å. The tries that converged had saddles at 0.922, 0.922 and 0.921 eV.

| Path (Å) | x | y | z | Energy (eV) |
| --- | --- | --- | --- | --- |
| 0.00 | 0.100 | 0.743 | 0.246 | 0.001 |
| 0.81 | 0.101 | 0.726 | 0.263 | 0.154 |
| 1.62 | 0.087 | 0.691 | 0.298 | 0.350 |
| 2.44 | 0.076 | 0.651 | 0.331 | 0.610 |
| 3.26 | 0.093 | 0.599 | 0.357 | 0.721 |
| 4.08 | 0.107 | 0.576 | 0.399 | 0.921 |
| 4.94 | 0.113 | 0.567 | 0.452 | 0.770 |
| 5.78 | 0.115 | 0.556 | 0.496 | 0.309 |
| 6.61 | 0.132 | 0.521 | 0.512 | 0.167 |

Hop 9 takes the ion from the site of atom 32 in cell [0 1 0] to that of atom 21. At the highest image its neighbours are Zn at 2.76, Ag at 2.89, Zn at 3.16, I at 3.92, Ag at 4.03, I at 4.07 Å. The tries that converged had saddles at 1.109, 1.109 and 1.107 eV.

| Path (Å) | x | y | z | Energy (eV) |
| --- | --- | --- | --- | --- |
| 0.00 | 0.672 | 1.082 | 0.138 | 0.260 |
| 0.77 | 0.683 | 1.065 | 0.134 | 0.352 |
| 1.54 | 0.722 | 1.022 | 0.120 | 0.716 |
| 2.30 | 0.767 | 0.976 | 0.108 | 0.989 |
| 3.05 | 0.795 | 0.932 | 0.101 | 1.107 |
| 4.03 | 0.814 | 0.896 | 0.080 | 1.006 |
| 5.00 | 0.814 | 0.852 | 0.051 | 0.768 |
| 5.96 | 0.811 | 0.800 | 0.022 | 0.527 |
| 6.92 | 0.819 | 0.765 | 0.004 | 0.292 |

Hop 10 takes the ion from the site of atom 31 in cell [0 0 1] to that of atom 25. At the highest image its neighbours are Ag at 2.81, Zn at 2.82, Zn at 3.30, I at 3.75, I at 3.93, I at 4.09 Å. The tries that converged had saddles at 1.257, 1.258 and 1.258 eV.

| Path (Å) | x | y | z | Energy (eV) |
| --- | --- | --- | --- | --- |
| 0.00 | 0.252 | 0.455 | 1.065 | 0.208 |
| 0.92 | 0.247 | 0.458 | 1.044 | 0.415 |
| 1.83 | 0.221 | 0.485 | 1.001 | 0.853 |
| 2.75 | 0.218 | 0.496 | 0.955 | 1.257 |
| 3.59 | 0.254 | 0.483 | 0.918 | 1.068 |
| 4.44 | 0.296 | 0.467 | 0.880 | 0.862 |
| 5.29 | 0.338 | 0.453 | 0.846 | 0.619 |
| 6.14 | 0.367 | 0.470 | 0.809 | 0.281 |
| 6.99 | 0.377 | 0.480 | 0.787 | 0.048 |

Hop 11 takes the ion from the site of atom 42 in cell [0 0 0] to that of atom 40. At the highest image its neighbours are Zn at 2.61, Cu at 2.70, Cu at 3.80, I at 3.83, I at 3.92, I at 3.94 Å. The tries that converged had saddles at 1.237, 1.211 and 1.236 eV.

| Path (Å) | x | y | z | Energy (eV) |
| --- | --- | --- | --- | --- |
| 0.00 | 0.100 | 0.752 | 0.244 | 0.199 |
| 1.05 | 0.129 | 0.749 | 0.258 | 0.504 |
| 2.09 | 0.167 | 0.778 | 0.291 | 1.072 |
| 3.14 | 0.204 | 0.799 | 0.315 | 1.175 |
| 4.19 | 0.220 | 0.804 | 0.331 | 1.194 |
| 5.24 | 0.246 | 0.802 | 0.371 | 1.211 |
| 6.13 | 0.256 | 0.799 | 0.411 | 1.000 |
| 7.05 | 0.291 | 0.779 | 0.456 | 0.460 |
| 7.95 | 0.320 | 0.769 | 0.479 | 0.166 |

Hop 12 takes the ion from the site of atom 37 in cell [1 0 0] to that of atom 35. At the highest image its neighbours are Zn at 2.80, Ag at 2.85, Zn at 3.25, I at 3.78, I at 3.93, Ag at 4.08 Å. The tries that converged had saddles at 1.053, 1.053 and 1.052 eV.

| Path (Å) | x | y | z | Energy (eV) |
| --- | --- | --- | --- | --- |
| 0.00 | 1.143 | 0.085 | 0.685 | 0.068 |
| 0.99 | 1.117 | 0.073 | 0.706 | 0.140 |
| 1.99 | 1.090 | 0.085 | 0.742 | 0.442 |
| 2.98 | 1.047 | 0.096 | 0.792 | 0.805 |
| 3.96 | 1.003 | 0.109 | 0.836 | 1.052 |
| 4.82 | 0.946 | 0.131 | 0.849 | 0.782 |
| 5.67 | 0.886 | 0.154 | 0.846 | 0.466 |
| 6.52 | 0.825 | 0.171 | 0.844 | 0.267 |
| 7.37 | 0.803 | 0.183 | 0.847 | 0.175 |

Hop 13 takes the ion from the site of atom 38 in cell [−1 0 0] to that of atom 27. At the highest image its neighbours are Zn at 2.47, Cu at 3.61, I at 3.71, I at 3.81, Cu at 4.07, I at 4.20 Å. The tries that converged had saddles at 0.503, 0.504 and 0.501 eV.

| Path (Å) | x | y | z | Energy (eV) |
| --- | --- | --- | --- | --- |
| 0.00 | -0.028 | 0.817 | 0.680 | 0.000 |
| 0.69 | -0.022 | 0.799 | 0.666 | 0.099 |
| 1.37 | -0.008 | 0.771 | 0.635 | 0.237 |
| 2.05 | 0.015 | 0.734 | 0.607 | 0.404 |
| 2.72 | 0.030 | 0.690 | 0.589 | 0.501 |
| 3.43 | 0.056 | 0.637 | 0.568 | 0.387 |
| 4.14 | 0.084 | 0.589 | 0.547 | 0.226 |
| 4.85 | 0.097 | 0.563 | 0.531 | 0.152 |
| 5.57 | 0.119 | 0.533 | 0.518 | 0.132 |

Hop 14 takes the ion from the site of atom 22 in cell [0 0 1] to that of atom 20. At the highest image its neighbours are Zn at 2.68, Cu at 2.70, Cu at 3.08, I at 3.89, I at 3.99, I at 4.06 Å. The tries that converged had saddles at 1.112 and 1.111 eV.

| Path (Å) | x | y | z | Energy (eV) |
| --- | --- | --- | --- | --- |
| 0.00 | 0.647 | 0.482 | 1.028 | 0.266 |
| 1.89 | 0.623 | 0.511 | 1.016 | 0.663 |
| 3.78 | 0.529 | 0.634 | 0.985 | 1.111 |
| 4.60 | 0.504 | 0.652 | 0.971 | 1.072 |
| 5.42 | 0.475 | 0.676 | 0.959 | 1.069 |
| 6.25 | 0.415 | 0.710 | 0.967 | 1.061 |
| 7.09 | 0.351 | 0.744 | 0.968 | 0.639 |
| 7.94 | 0.287 | 0.774 | 0.954 | 0.352 |
| 8.79 | 0.255 | 0.798 | 0.946 | 0.168 |

Hop 15 takes the ion from the site of atom 21 in cell [0 0 0] to that of atom 19. At the highest image its neighbours are Cu at 2.64, Zn at 2.70, Zn at 3.50, I at 3.77, I at 3.86, I at 4.05 Å. The tries that converged had saddles at 0.987, 0.988 and 0.985 eV.

| Path (Å) | x | y | z | Energy (eV) |
| --- | --- | --- | --- | --- |
| 0.00 | 0.818 | 0.762 | 0.006 | 0.040 |
| 0.88 | 0.794 | 0.762 | 0.018 | 0.240 |
| 1.75 | 0.756 | 0.745 | 0.048 | 0.555 |
| 2.62 | 0.727 | 0.741 | 0.086 | 0.827 |
| 3.50 | 0.693 | 0.754 | 0.126 | 0.898 |
| 4.39 | 0.660 | 0.764 | 0.163 | 0.985 |
| 5.49 | 0.591 | 0.784 | 0.182 | 0.758 |
| 6.57 | 0.519 | 0.802 | 0.179 | 0.417 |
| 7.67 | 0.482 | 0.818 | 0.181 | 0.260 |

Hop 16 takes the ion from the site of atom 35 in cell [0 0 0] to that of atom 24. At the highest image its neighbours are Zn at 2.57, Ag at 2.89, I at 3.79, Ag at 3.92, I at 4.01, I at 4.04 Å. The tries that converged had saddles at 0.784, 0.784 and 0.785 eV.

| Path (Å) | x | y | z | Energy (eV) |
| --- | --- | --- | --- | --- |
| 0.00 | 0.802 | 0.178 | 0.850 | 0.220 |
| 0.91 | 0.821 | 0.186 | 0.855 | 0.381 |
| 1.82 | 0.875 | 0.189 | 0.864 | 0.667 |
| 2.73 | 0.897 | 0.227 | 0.867 | 0.784 |
| 3.68 | 0.900 | 0.286 | 0.864 | 0.753 |
| 4.62 | 0.895 | 0.341 | 0.867 | 0.632 |
| 5.57 | 0.928 | 0.378 | 0.848 | 0.658 |
| 6.51 | 0.962 | 0.418 | 0.821 | 0.432 |
| 7.46 | 0.983 | 0.438 | 0.812 | 0.069 |

Hop 17 takes the ion from the site of atom 36 in cell [0 0 0] to that of atom 35. At the highest image its neighbours are Cu at 2.48, Ag at 2.81, I at 3.83, I at 3.86, Na at 3.97, I at 4.11 Å. The tries that converged had saddles at 0.971, 0.966 and 0.970 eV.

| Path (Å) | x | y | z | Energy (eV) |
| --- | --- | --- | --- | --- |
| 0.00 | 0.600 | 0.137 | 0.612 | 0.065 |
| 0.79 | 0.627 | 0.140 | 0.630 | 0.106 |
| 1.57 | 0.652 | 0.147 | 0.649 | 0.249 |
| 2.35 | 0.676 | 0.151 | 0.670 | 0.563 |
| 3.14 | 0.700 | 0.139 | 0.703 | 0.897 |
| 3.92 | 0.735 | 0.144 | 0.743 | 0.966 |
| 4.87 | 0.766 | 0.163 | 0.792 | 0.824 |
| 5.82 | 0.784 | 0.175 | 0.837 | 0.273 |
| 6.74 | 0.801 | 0.173 | 0.849 | 0.170 |

Hop 18 takes the ion from the site of atom 34 in cell [0 1 −1] to that of atom 21. At the highest image its neighbours are Cu at 2.66, Zn at 2.69, Ag at 3.37, I at 3.76, I at 3.94, I at 4.01 Å. The tries that converged had saddles at 1.244 and 1.245 eV.

| Path (Å) | x | y | z | Energy (eV) |
| --- | --- | --- | --- | --- |
| 0.00 | 0.433 | 1.085 | -0.091 | 0.260 |
| 0.85 | 0.462 | 1.064 | -0.092 | 0.449 |
| 1.70 | 0.524 | 1.017 | -0.099 | 0.813 |
| 2.56 | 0.568 | 0.962 | -0.092 | 1.220 |
| 3.40 | 0.607 | 0.907 | -0.083 | 1.225 |
| 4.24 | 0.634 | 0.890 | -0.080 | 1.244 |
| 5.36 | 0.708 | 0.844 | -0.051 | 1.127 |
| 6.48 | 0.782 | 0.788 | -0.011 | 0.512 |
| 7.62 | 0.821 | 0.764 | 0.001 | 0.160 |

Hop 19 takes the ion from the site of atom 24 in cell [0 0 0] to that of atom 23. At the highest image its neighbours are Cu at 2.49, Ag at 2.86, Zn at 3.33, I at 3.75, I at 3.83, I at 4.23 Å. The tries that converged had saddles at 1.020, 1.018 and 1.018 eV.

| Path (Å) | x | y | z | Energy (eV) |
| --- | --- | --- | --- | --- |
| 0.00 | 0.984 | 0.437 | 0.807 | 0.042 |
| 0.80 | 0.958 | 0.461 | 0.807 | 0.174 |
| 1.62 | 0.909 | 0.505 | 0.785 | 0.507 |
| 2.44 | 0.854 | 0.561 | 0.763 | 0.791 |
| 3.28 | 0.794 | 0.610 | 0.752 | 1.018 |
| 4.04 | 0.740 | 0.656 | 0.747 | 0.927 |
| 4.81 | 0.678 | 0.710 | 0.748 | 0.751 |
| 5.60 | 0.622 | 0.751 | 0.754 | 0.381 |
| 6.39 | 0.594 | 0.767 | 0.748 | 0.219 |

Hop 20 takes the ion from the site of atom 40 in cell [0 0 0] to that of atom 29. At the highest image its neighbours are Zn at 2.72, Ag at 2.90, Zn at 3.26, I at 3.89, Cu at 4.03, I at 4.04 Å. The tries that converged had saddles at 1.086, 1.087 and 1.089 eV.

| Path (Å) | x | y | z | Energy (eV) |
| --- | --- | --- | --- | --- |
| 0.00 | 0.321 | 0.766 | 0.479 | 0.238 |
| 1.19 | 0.359 | 0.719 | 0.460 | 0.548 |
| 2.38 | 0.432 | 0.643 | 0.436 | 0.847 |
| 3.59 | 0.485 | 0.569 | 0.422 | 1.086 |
| 4.36 | 0.491 | 0.539 | 0.415 | 1.041 |
| 5.15 | 0.507 | 0.516 | 0.383 | 0.950 |
| 5.94 | 0.507 | 0.483 | 0.358 | 0.624 |
| 6.75 | 0.506 | 0.448 | 0.340 | 0.348 |
| 7.56 | 0.510 | 0.441 | 0.339 | 0.200 |

Hop 21 takes the ion from the site of atom 20 in cell [0 0 −1] to that of atom 19. At the highest image its neighbours are Cu at 2.49, Cu at 2.66, Zn at 3.34, I at 3.78, I at 3.84, I at 3.97 Å. The tries that converged had saddles at 1.076, 1.076 and 1.077 eV.

| Path (Å) | x | y | z | Energy (eV) |
| --- | --- | --- | --- | --- |
| 0.00 | 0.261 | 0.796 | -0.057 | 0.041 |
| 0.85 | 0.264 | 0.798 | -0.040 | 0.116 |
| 1.72 | 0.308 | 0.789 | -0.015 | 0.401 |
| 2.58 | 0.360 | 0.791 | 0.018 | 0.611 |
| 3.46 | 0.405 | 0.802 | 0.047 | 0.859 |
| 4.35 | 0.438 | 0.803 | 0.082 | 1.076 |
| 5.30 | 0.459 | 0.811 | 0.130 | 0.900 |
| 6.24 | 0.471 | 0.817 | 0.174 | 0.374 |
| 7.16 | 0.484 | 0.810 | 0.181 | 0.266 |

Hop 22 takes the ion from the site of atom 42 in cell [0 0 0] to that of atom 31. At the highest image its neighbours are Zn at 2.46, Ag at 3.60, I at 3.67, I at 3.83, Cu at 3.93, I at 4.23 Å. The tries that converged had saddles at 0.595, 0.595 and 0.596 eV.

| Path (Å) | x | y | z | Energy (eV) |
| --- | --- | --- | --- | --- |
| 0.00 | 0.103 | 0.751 | 0.244 | 0.049 |
| 0.72 | 0.122 | 0.726 | 0.233 | 0.159 |
| 1.44 | 0.160 | 0.684 | 0.211 | 0.320 |
| 2.16 | 0.188 | 0.636 | 0.194 | 0.519 |
| 2.88 | 0.215 | 0.583 | 0.176 | 0.595 |
| 3.60 | 0.238 | 0.542 | 0.149 | 0.526 |
| 4.31 | 0.250 | 0.505 | 0.115 | 0.422 |
| 5.01 | 0.252 | 0.469 | 0.087 | 0.295 |
| 5.72 | 0.255 | 0.448 | 0.073 | 0.166 |

Hop 23 takes the ion from the site of atom 40 in cell [1 −1 0] to that of atom 39. At the highest image its neighbours are Cu at 2.48, Ag at 2.85, Zn at 3.42, I at 3.78, I at 3.86, Cu at 4.27 Å. The tries that converged had saddles at 1.003, 1.003 and 1.004 eV.

| Path (Å) | x | y | z | Energy (eV) |
| --- | --- | --- | --- | --- |
| 0.00 | 1.321 | -0.237 | 0.475 | 0.049 |
| 0.82 | 1.300 | -0.214 | 0.475 | 0.151 |
| 1.65 | 1.253 | -0.174 | 0.454 | 0.498 |
| 2.49 | 1.200 | -0.121 | 0.432 | 0.786 |
| 3.33 | 1.142 | -0.079 | 0.422 | 1.003 |
| 4.15 | 1.083 | -0.022 | 0.416 | 0.941 |
| 4.98 | 1.016 | 0.039 | 0.415 | 0.769 |
| 5.83 | 0.956 | 0.087 | 0.420 | 0.341 |
| 6.69 | 0.929 | 0.103 | 0.412 | 0.202 |

Hop 24 takes the ion from the site of atom 35 in cell [0 0 0] to that of atom 26. At the highest image its neighbours are Cu at 2.65, Zn at 2.70, Ag at 3.34, I at 3.85, I at 3.92, I at 4.05 Å. The tries that converged had saddles at 1.345, 1.345 and 1.128 eV.

| Path (Å) | x | y | z | Energy (eV) |
| --- | --- | --- | --- | --- |
| 0.00 | 0.804 | 0.175 | 0.851 | 0.183 |
| 2.12 | 0.789 | 0.187 | 0.831 | 0.293 |
| 4.25 | 0.770 | 0.207 | 0.719 | 1.128 |
| 5.82 | 0.738 | 0.308 | 0.674 | 0.873 |
| 7.40 | 0.764 | 0.385 | 0.609 | 0.368 |
| 9.00 | 0.768 | 0.420 | 0.577 | 0.167 |
| 10.61 | 0.772 | 0.408 | 0.588 | 0.111 |
| 12.22 | 0.770 | 0.410 | 0.587 | 0.100 |
| 13.84 | 0.772 | 0.422 | 0.579 | 0.068 |

Hop 25 takes the ion from the site of atom 30 in cell [1 0 0] to that of atom 28. At the highest image its neighbours are Ag at 2.73, Na at 2.93, Zn at 3.78, I at 3.89, I at 3.99, I at 4.02 Å. The tries that converged had saddles at 1.112, 1.110 and 1.112 eV.

| Path (Å) | x | y | z | Energy (eV) |
| --- | --- | --- | --- | --- |
| 0.00 | 1.295 | 0.141 | 0.334 | 0.290 |
| 0.77 | 1.258 | 0.174 | 0.324 | 0.542 |
| 1.53 | 1.213 | 0.233 | 0.317 | 1.009 |
| 2.29 | 1.167 | 0.297 | 0.306 | 1.110 |
| 3.13 | 1.129 | 0.349 | 0.289 | 0.912 |
| 3.98 | 1.065 | 0.387 | 0.292 | 0.848 |
| 4.84 | 1.005 | 0.423 | 0.299 | 0.550 |
| 5.70 | 0.938 | 0.457 | 0.285 | 0.317 |
| 6.57 | 0.903 | 0.481 | 0.276 | 0.140 |

Hop 26 takes the ion from the site of atom 37 in cell [1 0 0] to that of atom 26. At the highest image its neighbours are Cu at 2.56, Na at 2.94, Zn at 3.42, I at 3.79, I at 3.85, I at 4.11 Å. The tries that converged had saddles at 1.015, 1.015 and 1.015 eV.

| Path (Å) | x | y | z | Energy (eV) |
| --- | --- | --- | --- | --- |
| 0.00 | 1.154 | 0.086 | 0.677 | 0.181 |
| 0.83 | 1.129 | 0.095 | 0.676 | 0.280 |
| 1.68 | 1.073 | 0.135 | 0.651 | 0.872 |
| 2.52 | 1.014 | 0.176 | 0.620 | 1.015 |
| 3.47 | 0.961 | 0.221 | 0.594 | 0.843 |
| 4.42 | 0.922 | 0.282 | 0.585 | 0.793 |
| 5.37 | 0.880 | 0.344 | 0.572 | 0.522 |
| 6.31 | 0.814 | 0.394 | 0.578 | 0.335 |
| 7.26 | 0.776 | 0.421 | 0.577 | 0.174 |

Hop 27 takes the ion from the site of atom 34 in cell [0 1 0] to that of atom 23. At the highest image its neighbours are Zn at 2.45, I at 3.70, I at 3.81, Cu at 3.97, Cu at 4.06, Ag at 4.30 Å. The tries that converged had saddles at 0.651, 0.651 and 0.653 eV.

| Path (Å) | x | y | z | Energy (eV) |
| --- | --- | --- | --- | --- |
| 0.00 | 0.437 | 1.087 | 0.909 | 0.042 |
| 0.77 | 0.452 | 1.070 | 0.891 | 0.178 |
| 1.54 | 0.488 | 1.029 | 0.867 | 0.393 |
| 2.30 | 0.514 | 0.981 | 0.846 | 0.577 |
| 3.05 | 0.543 | 0.926 | 0.822 | 0.651 |
| 3.77 | 0.567 | 0.873 | 0.799 | 0.581 |
| 4.50 | 0.587 | 0.827 | 0.782 | 0.421 |
| 5.23 | 0.592 | 0.787 | 0.759 | 0.259 |
| 5.95 | 0.599 | 0.769 | 0.750 | 0.160 |

Hop 28 takes the ion from the site of atom 41 in cell [−1 0 0] to that of atom 27. At the highest image its neighbours are Cu at 2.48, Ag at 2.83, Zn at 3.66, I at 3.70, I at 4.04, I at 4.06 Å. The tries that converged had saddles at 0.972, 0.973 and 0.975 eV.

| Path (Å) | x | y | z | Energy (eV) |
| --- | --- | --- | --- | --- |
| 0.00 | -0.291 | 0.820 | 0.445 | 0.000 |
| 0.78 | -0.272 | 0.800 | 0.451 | 0.083 |
| 1.56 | -0.217 | 0.770 | 0.470 | 0.599 |
| 2.35 | -0.146 | 0.733 | 0.486 | 0.858 |
| 3.16 | -0.074 | 0.689 | 0.496 | 0.972 |
| 3.99 | -0.010 | 0.644 | 0.507 | 0.810 |
| 4.82 | 0.048 | 0.597 | 0.509 | 0.505 |
| 5.64 | 0.092 | 0.561 | 0.511 | 0.329 |
| 6.47 | 0.131 | 0.525 | 0.515 | 0.278 |

Hop 29 takes the ion from the site of atom 30 in cell [0 1 0] to that of atom 19. At the highest image its neighbours are Zn at 2.46, I at 3.66, Cu at 3.67, I at 3.82, Ag at 4.23, I at 4.25 Å. The tries that converged had saddles at 0.571, 0.567 and 0.567 eV.

| Path (Å) | x | y | z | Energy (eV) |
| --- | --- | --- | --- | --- |
| 0.00 | 0.303 | 1.137 | 0.332 | 0.038 |
| 0.72 | 0.322 | 1.113 | 0.310 | 0.070 |
| 1.44 | 0.342 | 1.082 | 0.290 | 0.199 |
| 2.16 | 0.360 | 1.037 | 0.263 | 0.448 |
| 2.88 | 0.380 | 0.989 | 0.235 | 0.567 |
| 3.63 | 0.402 | 0.940 | 0.211 | 0.479 |
| 4.36 | 0.433 | 0.891 | 0.193 | 0.310 |
| 5.07 | 0.465 | 0.840 | 0.184 | 0.207 |
| 5.78 | 0.479 | 0.814 | 0.180 | 0.140 |

Hop 30 takes the ion from the site of atom 39 in cell [−1 0 0] to that of atom 33. At the highest image its neighbours are Zn at 2.75, Ag at 2.83, Zn at 3.39, I at 3.84, I at 3.96, I at 4.07 Å. The tries that converged had saddles at 1.124, 1.126 and 1.126 eV.

| Path (Å) | x | y | z | Energy (eV) |
| --- | --- | --- | --- | --- |
| 0.00 | -0.067 | 0.109 | 0.412 | 0.249 |
| 1.08 | -0.079 | 0.123 | 0.381 | 0.428 |
| 2.15 | -0.112 | 0.154 | 0.329 | 0.755 |
| 3.21 | -0.117 | 0.164 | 0.277 | 1.124 |
| 4.11 | -0.081 | 0.150 | 0.240 | 0.958 |
| 4.99 | -0.036 | 0.133 | 0.201 | 0.827 |
| 5.87 | 0.008 | 0.114 | 0.170 | 0.608 |
| 6.75 | 0.039 | 0.133 | 0.135 | 0.266 |
| 7.63 | 0.052 | 0.139 | 0.116 | 0.050 |

Hop 31 takes the ion from the site of atom 38 in cell [−1 −1 0] to that of atom 37. At the highest image its neighbours are Cu at 2.50, Ag at 2.86, Zn at 3.45, Zn at 3.69, I at 3.76, I at 3.96 Å. The tries that converged had saddles at 0.880, 0.879 and 0.883 eV.

| Path (Å) | x | y | z | Energy (eV) |
| --- | --- | --- | --- | --- |
| 0.00 | -0.030 | -0.180 | 0.684 | 0.175 |
| 0.68 | -0.004 | -0.172 | 0.692 | 0.213 |
| 1.37 | 0.041 | -0.166 | 0.697 | 0.346 |
| 2.06 | 0.089 | -0.159 | 0.703 | 0.604 |
| 2.76 | 0.114 | -0.124 | 0.705 | 0.879 |
| 3.61 | 0.128 | -0.070 | 0.703 | 0.649 |
| 4.47 | 0.130 | -0.005 | 0.692 | 0.343 |
| 5.35 | 0.134 | 0.047 | 0.686 | 0.169 |
| 6.23 | 0.145 | 0.082 | 0.682 | 0.133 |

Hop 32 takes the ion from the site of atom 41 in cell [0 0 0] to that of atom 23. At the highest image its neighbours are Ag at 2.85, Zn at 2.85, Zn at 3.24, I at 3.85, Na at 3.92, I at 3.96 Å. The tries that converged had saddles at 1.279, 1.280 and 1.283 eV.

| Path (Å) | x | y | z | Energy (eV) |
| --- | --- | --- | --- | --- |
| 0.00 | 0.707 | 0.818 | 0.451 | 0.042 |
| 0.85 | 0.694 | 0.814 | 0.469 | 0.247 |
| 1.71 | 0.665 | 0.795 | 0.505 | 0.575 |
| 2.58 | 0.622 | 0.809 | 0.540 | 0.874 |
| 3.46 | 0.578 | 0.826 | 0.578 | 1.078 |
| 4.35 | 0.543 | 0.837 | 0.616 | 1.279 |
| 5.41 | 0.551 | 0.823 | 0.666 | 0.806 |
| 6.46 | 0.584 | 0.791 | 0.717 | 0.458 |
| 7.51 | 0.597 | 0.774 | 0.747 | 0.279 |

Hop 33 takes the ion from the site of atom 38 in cell [0 0 0] to that of atom 23. At the highest image its neighbours are Cu at 2.66, Zn at 2.72, Ag at 3.41, I at 3.81, I at 3.88, I at 3.97 Å. The tries that converged had saddles at 1.154, 1.155 and 1.156 eV.

| Path (Å) | x | y | z | Energy (eV) |
| --- | --- | --- | --- | --- |
| 0.00 | 0.967 | 0.821 | 0.683 | 0.041 |
| 0.88 | 0.938 | 0.814 | 0.692 | 0.237 |
| 1.76 | 0.890 | 0.793 | 0.716 | 0.513 |
| 2.64 | 0.846 | 0.766 | 0.733 | 0.872 |
| 3.51 | 0.803 | 0.739 | 0.729 | 1.056 |
| 4.36 | 0.763 | 0.722 | 0.725 | 1.154 |
| 5.39 | 0.689 | 0.741 | 0.733 | 0.944 |
| 6.43 | 0.619 | 0.771 | 0.748 | 0.307 |
| 7.48 | 0.593 | 0.771 | 0.746 | 0.132 |

Hop 34 takes the ion from the site of atom 35 in cell [0 0 −1] to that of atom 32. At the highest image its neighbours are Zn at 2.46, Ag at 3.70, I at 3.75, I at 3.75, Cu at 4.04, I at 4.23 Å. The tries that converged had saddles at 0.809, 0.810 and 0.809 eV.

| Path (Å) | x | y | z | Energy (eV) |
| --- | --- | --- | --- | --- |
| 0.00 | 0.795 | 0.163 | -0.149 | 0.292 |
| 0.76 | 0.781 | 0.151 | -0.121 | 0.348 |
| 1.51 | 0.766 | 0.131 | -0.080 | 0.512 |
| 2.27 | 0.757 | 0.108 | -0.032 | 0.699 |
| 3.02 | 0.736 | 0.101 | 0.013 | 0.809 |
| 3.68 | 0.711 | 0.103 | 0.053 | 0.710 |
| 4.34 | 0.690 | 0.106 | 0.089 | 0.395 |
| 5.01 | 0.689 | 0.094 | 0.123 | 0.110 |
| 5.68 | 0.675 | 0.094 | 0.135 | 0.069 |

Hop 35 takes the ion from the site of atom 42 in cell [0 0 0] to that of atom 29. At the highest image its neighbours are Zn at 2.74, Ag at 2.84, Cu at 3.03, I at 3.83, I at 3.95, I at 4.09 Å. The tries that converged had saddles at 1.325, 1.325 and 1.325 eV.

| Path (Å) | x | y | z | Energy (eV) |
| --- | --- | --- | --- | --- |
| 0.00 | 0.097 | 0.752 | 0.243 | 0.237 |
| 1.43 | 0.152 | 0.707 | 0.239 | 0.657 |
| 2.86 | 0.233 | 0.620 | 0.242 | 1.051 |
| 4.30 | 0.286 | 0.585 | 0.246 | 1.325 |
| 5.36 | 0.259 | 0.598 | 0.247 | 1.162 |
| 6.44 | 0.321 | 0.550 | 0.274 | 1.254 |
| 7.51 | 0.403 | 0.501 | 0.307 | 1.029 |
| 8.58 | 0.475 | 0.454 | 0.335 | 0.453 |
| 9.65 | 0.511 | 0.440 | 0.338 | 0.165 |

Hop 36 takes the ion from the site of atom 23 in cell [0 0 −1] to that of atom 21. At the highest image its neighbours are Cu at 2.50, Zn at 2.63, Ag at 3.66, I at 3.76, I at 3.90, I at 4.23 Å. The tries that converged had saddles at 0.980 and 0.977 eV.

| Path (Å) | x | y | z | Energy (eV) |
| --- | --- | --- | --- | --- |
| 0.00 | 0.589 | 0.777 | -0.257 | 0.260 |
| 1.13 | 0.621 | 0.784 | -0.228 | 0.547 |
| 2.27 | 0.660 | 0.803 | -0.178 | 0.846 |
| 3.42 | 0.686 | 0.807 | -0.131 | 0.977 |
| 4.56 | 0.708 | 0.805 | -0.093 | 0.928 |
| 5.72 | 0.769 | 0.781 | -0.040 | 0.881 |
| 6.87 | 0.815 | 0.764 | -0.005 | 0.252 |
| 8.03 | 0.822 | 0.765 | 0.000 | 0.146 |
| 9.20 | 0.827 | 0.763 | 0.002 | 0.041 |

Hop 37 takes the ion from the site of atom 39 in cell [0 0 0] to that of atom 28. At the highest image its neighbours are Zn at 2.53, Cu at 3.22, I at 3.80, I at 3.93, I at 4.05, Ag at 4.14 Å. The tries that converged had saddles at 1.053, 1.077 and 1.054 eV.

| Path (Å) | x | y | z | Energy (eV) |
| --- | --- | --- | --- | --- |
| 0.00 | 0.933 | 0.104 | 0.410 | 0.290 |
| 0.89 | 0.916 | 0.134 | 0.389 | 0.436 |
| 1.78 | 0.881 | 0.190 | 0.352 | 0.747 |
| 2.67 | 0.863 | 0.254 | 0.335 | 1.053 |
| 3.56 | 0.858 | 0.322 | 0.327 | 0.954 |
| 4.45 | 0.862 | 0.377 | 0.334 | 0.868 |
| 5.35 | 0.878 | 0.423 | 0.315 | 0.729 |
| 6.25 | 0.898 | 0.462 | 0.286 | 0.319 |
| 7.16 | 0.903 | 0.482 | 0.275 | 0.048 |

Hop 38 takes the ion from the site of atom 35 in cell [0 0 0] to that of atom 25. At the highest image its neighbours are Cu at 2.49, Ag at 2.84, Zn at 3.21, I at 3.69, I at 4.13, I at 4.16 Å. The tries that converged had saddles at 0.910, 0.909 and 0.909 eV.

| Path (Å) | x | y | z | Energy (eV) |
| --- | --- | --- | --- | --- |
| 0.00 | 0.813 | 0.177 | 0.853 | 0.208 |
| 0.92 | 0.784 | 0.201 | 0.845 | 0.381 |
| 1.85 | 0.725 | 0.266 | 0.838 | 0.596 |
| 2.78 | 0.655 | 0.322 | 0.837 | 0.776 |
| 3.73 | 0.575 | 0.370 | 0.838 | 0.909 |
| 4.52 | 0.515 | 0.405 | 0.824 | 0.812 |
| 5.31 | 0.446 | 0.441 | 0.807 | 0.602 |
| 6.11 | 0.391 | 0.470 | 0.787 | 0.130 |
| 6.91 | 0.377 | 0.488 | 0.781 | 0.068 |

Hop 39 takes the ion from the site of atom 35 in cell [0 0 −1] to that of atom 22. At the highest image its neighbours are Zn at 2.46, Cu at 3.62, I at 3.67, I at 3.81, Cu at 4.01, Ag at 4.18 Å. The tries that converged had saddles at 0.632, 0.633 and 0.634 eV.

| Path (Å) | x | y | z | Energy (eV) |
| --- | --- | --- | --- | --- |
| 0.00 | 0.798 | 0.176 | -0.153 | 0.168 |
| 0.75 | 0.790 | 0.191 | -0.147 | 0.261 |
| 1.51 | 0.758 | 0.245 | -0.138 | 0.375 |
| 2.27 | 0.718 | 0.299 | -0.118 | 0.520 |
| 3.04 | 0.701 | 0.343 | -0.094 | 0.632 |
| 3.85 | 0.681 | 0.398 | -0.065 | 0.551 |
| 4.68 | 0.664 | 0.441 | -0.037 | 0.326 |
| 5.51 | 0.648 | 0.474 | 0.004 | 0.170 |
| 6.36 | 0.643 | 0.491 | 0.026 | 0.069 |

Hop 40 takes the ion from the site of atom 37 in cell [0 1 0] to that of atom 20. At the highest image its neighbours are Zn at 2.48, Ag at 3.01, I at 3.92, I at 4.05, I at 4.19, Cu at 4.26 Å. The tries that converged had saddles at 0.766, 0.766 and 0.764 eV.

| Path (Å) | x | y | z | Energy (eV) |
| --- | --- | --- | --- | --- |
| 0.00 | 0.158 | 1.083 | 0.682 | 0.265 |
| 0.87 | 0.162 | 1.045 | 0.704 | 0.313 |
| 1.74 | 0.174 | 1.012 | 0.732 | 0.455 |
| 2.60 | 0.183 | 0.963 | 0.777 | 0.669 |
| 3.44 | 0.197 | 0.910 | 0.824 | 0.764 |
| 4.08 | 0.207 | 0.878 | 0.867 | 0.674 |
| 4.71 | 0.216 | 0.855 | 0.907 | 0.452 |
| 5.33 | 0.228 | 0.826 | 0.935 | 0.214 |
| 5.94 | 0.246 | 0.800 | 0.948 | 0.175 |

Hop 41 takes the ion from the site of atom 39 in cell [0 0 0] to that of atom 26. At the highest image its neighbours are Zn at 2.46, I at 3.65, Cu at 3.78, I at 3.83, Cu at 3.95, Na at 4.00 Å. The tries that converged had saddles at 0.722, 0.723 and 0.728 eV.

| Path (Å) | x | y | z | Energy (eV) |
| --- | --- | --- | --- | --- |
| 0.00 | 0.939 | 0.100 | 0.411 | 0.182 |
| 0.77 | 0.934 | 0.118 | 0.425 | 0.301 |
| 1.54 | 0.934 | 0.156 | 0.451 | 0.468 |
| 2.31 | 0.920 | 0.199 | 0.479 | 0.647 |
| 3.07 | 0.895 | 0.252 | 0.503 | 0.722 |
| 3.84 | 0.868 | 0.310 | 0.524 | 0.617 |
| 4.61 | 0.836 | 0.360 | 0.545 | 0.370 |
| 5.38 | 0.793 | 0.405 | 0.567 | 0.174 |
| 6.14 | 0.775 | 0.429 | 0.579 | 0.049 |

Hop 42 takes the ion from the site of atom 40 in cell [0 −1 0] to that of atom 30. At the highest image its neighbours are Zn at 2.50, Na at 3.10, Cu at 3.40, I at 3.64, I at 4.10, I at 4.16 Å. The tries that converged had saddles at 0.583, 0.587 and 0.585 eV.

| Path (Å) | x | y | z | Energy (eV) |
| --- | --- | --- | --- | --- |
| 0.00 | 0.317 | -0.234 | 0.487 | 0.140 |
| 0.80 | 0.318 | -0.202 | 0.485 | 0.186 |
| 1.60 | 0.324 | -0.151 | 0.480 | 0.361 |
| 2.42 | 0.309 | -0.094 | 0.454 | 0.534 |
| 3.24 | 0.294 | -0.037 | 0.418 | 0.583 |
| 4.01 | 0.288 | 0.019 | 0.385 | 0.561 |
| 4.78 | 0.289 | 0.073 | 0.355 | 0.461 |
| 5.55 | 0.301 | 0.117 | 0.331 | 0.300 |
| 6.32 | 0.297 | 0.136 | 0.330 | 0.200 |

Hop 43 takes the ion from the site of atom 25 in cell [0 0 0] to that of atom 20. At the highest image its neighbours are Zn at 2.82, Ag at 2.92, Zn at 3.06, Ag at 3.85, I at 3.93, I at 3.98 Å. The tries that converged had saddles at 1.189 and 1.188 eV.

| Path (Å) | x | y | z | Energy (eV) |
| --- | --- | --- | --- | --- |
| 0.00 | 0.381 | 0.481 | 0.782 | 0.266 |
| 0.94 | 0.364 | 0.512 | 0.791 | 0.463 |
| 1.88 | 0.330 | 0.582 | 0.798 | 0.714 |
| 2.82 | 0.297 | 0.648 | 0.803 | 1.024 |
| 3.77 | 0.265 | 0.696 | 0.825 | 1.188 |
| 4.65 | 0.268 | 0.727 | 0.855 | 0.993 |
| 5.53 | 0.266 | 0.755 | 0.896 | 0.679 |
| 6.42 | 0.255 | 0.786 | 0.934 | 0.316 |
| 7.31 | 0.250 | 0.801 | 0.944 | 0.208 |

Hop 44 takes the ion from the site of atom 39 in cell [0 0 0] to that of atom 36. At the highest image its neighbours are Zn at 2.51, Ag at 2.97, Na at 3.58, I at 3.81, I at 3.84, Cu at 4.01 Å. The tries that converged had saddles at 0.455, 0.454 and 0.454 eV.

| Path (Å) | x | y | z | Energy (eV) |
| --- | --- | --- | --- | --- |
| 0.00 | 0.934 | 0.087 | 0.413 | 0.169 |
| 0.63 | 0.913 | 0.088 | 0.427 | 0.202 |
| 1.27 | 0.871 | 0.090 | 0.444 | 0.300 |
| 1.90 | 0.821 | 0.093 | 0.462 | 0.412 |
| 2.53 | 0.767 | 0.100 | 0.476 | 0.454 |
| 3.41 | 0.713 | 0.111 | 0.506 | 0.417 |
| 4.30 | 0.675 | 0.122 | 0.549 | 0.311 |
| 5.18 | 0.638 | 0.137 | 0.591 | 0.171 |
| 6.07 | 0.597 | 0.144 | 0.607 | 0.051 |

Hop 46 takes the ion from the site of atom 29 in cell [0 0 0] to that of atom 26. At the highest image its neighbours are Zn at 2.47, Ag at 3.65, I at 3.70, Cu at 3.71, I at 4.02, Cu at 4.12 Å. The tries that converged had saddles at 0.720, 0.723 and 0.722 eV.

| Path (Å) | x | y | z | Energy (eV) |
| --- | --- | --- | --- | --- |
| 0.00 | 0.513 | 0.439 | 0.340 | 0.182 |
| 0.72 | 0.522 | 0.437 | 0.348 | 0.300 |
| 1.43 | 0.543 | 0.454 | 0.371 | 0.457 |
| 2.13 | 0.571 | 0.465 | 0.401 | 0.643 |
| 2.83 | 0.589 | 0.468 | 0.437 | 0.720 |
| 3.59 | 0.625 | 0.472 | 0.472 | 0.618 |
| 4.34 | 0.677 | 0.468 | 0.502 | 0.466 |
| 5.10 | 0.723 | 0.455 | 0.538 | 0.306 |
| 5.86 | 0.760 | 0.438 | 0.573 | 0.236 |

Hop 47 takes the ion from the site of atom 22 in cell [0 0 0] to that of atom 21. At the highest image its neighbours are Cu at 2.50, Cu at 2.66, Zn at 3.28, I at 3.67, I at 3.98, Zn at 4.02 Å. The tries that converged had saddles at 1.044, 1.046 and 1.042 eV.

| Path (Å) | x | y | z | Energy (eV) |
| --- | --- | --- | --- | --- |
| 0.00 | 0.644 | 0.478 | 0.029 | 0.260 |
| 0.84 | 0.691 | 0.482 | 0.036 | 0.365 |
| 1.68 | 0.749 | 0.493 | 0.043 | 0.782 |
| 2.50 | 0.778 | 0.531 | 0.047 | 1.042 |
| 3.28 | 0.783 | 0.578 | 0.044 | 0.911 |
| 4.05 | 0.778 | 0.637 | 0.032 | 0.795 |
| 4.83 | 0.785 | 0.696 | 0.019 | 0.602 |
| 5.62 | 0.805 | 0.742 | 0.004 | 0.336 |
| 6.41 | 0.816 | 0.769 | 0.005 | 0.168 |

Hop 48 takes the ion from the site of atom 22 in cell [0 0 0] to that of atom 19. At the highest image its neighbours are Cu at 2.48, Cu at 2.71, Cu at 2.97, I at 3.71, I at 3.82, Zn at 4.24 Å.

| Path (Å) | x | y | z | Energy (eV) |
| --- | --- | --- | --- | --- |
| 0.00 | 0.650 | 0.476 | 0.022 | 0.040 |
| 0.99 | 0.637 | 0.491 | 0.033 | 0.184 |
| 1.98 | 0.596 | 0.554 | 0.042 | 0.772 |
| 2.97 | 0.557 | 0.629 | 0.059 | 1.195 |
| 3.97 | 0.524 | 0.695 | 0.081 | 1.382 |
| 4.86 | 0.507 | 0.735 | 0.107 | 1.192 |
| 5.75 | 0.493 | 0.779 | 0.144 | 0.845 |
| 6.64 | 0.482 | 0.807 | 0.177 | 0.268 |
| 7.55 | 0.474 | 0.824 | 0.185 | 0.168 |

A hop's forward barrier is its saddle less its start, and its backward one the saddle less its end. The last column is the furthest that any other atom ends from where it began, which is large when the hop rearranges its surroundings.

| Hop | Length (Å) | Start (eV) | Saddle (eV) | End (eV) | Forward (eV) | Back (eV) | Steps | Others move (Å) |
| --- | --- | --- | --- | --- | --- | --- | --- | --- |
| 1 | 3.95 | 0.169 | 1.200 | 0.133 | 1.031 | 1.067 | 140 | 1.10 |
| 2 | 3.95 | 0.140 | 1.062 | 0.249 | 0.923 | 0.813 | 199 | 1.16 |
| 3 | 3.98 | 0.219 | 1.251 | 0.182 | 1.032 | 1.069 | 197 | 1.05 |
| 4 | 4.01 | 0.266 | 0.983 | 0.048 | 0.718 | 0.935 | 96 | 0.95 |
| 5 | 4.02 | 0.000 | 0.705 | 0.199 | 0.705 | 0.505 | 75 | 1.05 |
| 6 | 4.03 | 0.292 | 1.286 | 0.158 | 0.995 | 1.128 | 92 | 1.07 |
| 7 | 4.03 | 0.140 | 1.067 | 0.050 | 0.928 | 1.018 | 88 | 1.17 |
| 8 | 4.04 | 0.001 | 0.921 | 0.167 | 0.920 | 0.754 | 54 | 1.03 |
| 9 | 4.04 | 0.260 | 1.107 | 0.292 | 0.847 | 0.815 | 143 | 0.95 |
| 10 | 4.06 | 0.208 | 1.257 | 0.048 | 1.049 | 1.209 | 76 | 1.07 |
| 11 | 4.07 | 0.199 | 1.211 | 0.166 | 1.011 | 1.044 | 166 | 1.03 |
| 12 | 4.08 | 0.068 | 1.052 | 0.175 | 0.983 | 0.877 | 99 | 1.07 |
| 13 | 4.08 | 0.000 | 0.501 | 0.132 | 0.501 | 0.369 | 66 | 1.32 |
| 14 | 4.09 | 0.266 | 1.111 | 0.168 | 0.845 | 0.943 | 200 | 1.06 |
| 15 | 4.10 | 0.040 | 0.985 | 0.260 | 0.945 | 0.725 | 57 | 0.99 |
| 16 | 4.10 | 0.220 | 0.784 | 0.069 | 0.564 | 0.715 | 72 | 1.00 |
| 17 | 4.10 | 0.065 | 0.966 | 0.170 | 0.901 | 0.796 | 71 | 1.25 |
| 18 | 4.11 | 0.260 | 1.244 | 0.160 | 0.984 | 1.084 | 68 | 0.96 |
| 19 | 4.11 | 0.042 | 1.018 | 0.219 | 0.976 | 0.799 | 102 | 1.36 |
| 20 | 4.11 | 0.238 | 1.086 | 0.200 | 0.849 | 0.886 | 264 | 1.24 |
| 21 | 4.13 | 0.041 | 1.076 | 0.266 | 1.035 | 0.810 | 82 | 1.35 |
| 22 | 4.13 | 0.049 | 0.595 | 0.166 | 0.546 | 0.429 | 52 | 1.43 |
| 23 | 4.13 | 0.049 | 1.003 | 0.202 | 0.955 | 0.802 | 70 | 1.41 |
| 24 | 4.14 | 0.183 | 1.128 | 0.068 | 0.946 | 1.060 | 358 | 0.92 |
| 25 | 4.14 | 0.290 | 1.110 | 0.140 | 0.821 | 0.971 | 51 | 1.18 |
| 26 | 4.14 | 0.181 | 1.015 | 0.174 | 0.833 | 0.840 | 77 | 0.96 |
| 27 | 4.15 | 0.042 | 0.651 | 0.160 | 0.608 | 0.491 | 55 | 1.45 |
| 28 | 4.16 | 0.000 | 0.972 | 0.278 | 0.972 | 0.694 | 61 | 1.34 |
| 29 | 4.17 | 0.038 | 0.567 | 0.140 | 0.528 | 0.427 | 50 | 1.41 |
| 30 | 4.17 | 0.249 | 1.124 | 0.050 | 0.874 | 1.074 | 71 | 1.07 |
| 31 | 4.17 | 0.175 | 0.879 | 0.133 | 0.704 | 0.746 | 72 | 1.40 |
| 32 | 4.18 | 0.042 | 1.279 | 0.279 | 1.237 | 1.000 | 73 | 0.99 |
| 33 | 4.18 | 0.041 | 1.154 | 0.132 | 1.113 | 1.022 | 141 | 0.94 |
| 34 | 4.19 | 0.292 | 0.809 | 0.069 | 0.516 | 0.740 | 63 | 1.36 |
| 35 | 4.19 | 0.237 | 1.325 | 0.165 | 1.087 | 1.160 | 311 | 1.33 |
| 36 | 4.19 | 0.260 | 0.977 | 0.041 | 0.718 | 0.936 | 225 | 1.42 |
| 37 | 4.20 | 0.290 | 1.053 | 0.048 | 0.762 | 1.004 | 78 | 0.97 |
| 38 | 4.21 | 0.208 | 0.909 | 0.068 | 0.701 | 0.841 | 77 | 1.42 |
| 39 | 4.21 | 0.168 | 0.632 | 0.069 | 0.464 | 0.563 | 59 | 1.49 |
| 40 | 4.21 | 0.265 | 0.764 | 0.175 | 0.500 | 0.590 | 59 | 1.40 |
| 41 | 4.21 | 0.182 | 0.722 | 0.049 | 0.540 | 0.673 | 46 | 1.42 |
| 42 | 4.21 | 0.140 | 0.583 | 0.200 | 0.443 | 0.383 | 51 | 1.48 |
| 43 | 4.21 | 0.266 | 1.188 | 0.208 | 0.922 | 0.980 | 66 | 0.89 |
| 44 | 4.22 | 0.169 | 0.454 | 0.051 | 0.285 | 0.403 | 65 | 1.58 |
| 45 | 4.22 | did not converge |  |  |  |  |  |  |
| 46 | 4.23 | 0.182 | 0.720 | 0.236 | 0.538 | 0.484 | 66 | 1.33 |
| 47 | 4.24 | 0.260 | 1.042 | 0.168 | 0.783 | 0.874 | 73 | 1.49 |
| 48 | 4.24 | 0.040 | 1.382 | 0.168 | 1.342 | 1.214 | 100 | 1.51 |

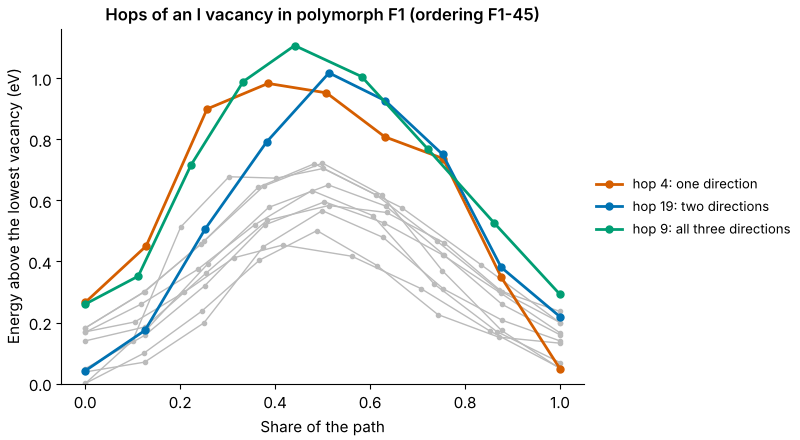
The energy along the ten lowest hops of an I vacancy in polymorph F1 (ordering F1-45), and 3 more that open a way across, with a point for each image of the band. The coloured ones are those that first open a way across the crystal.

The ends also give a vacancy's energy on each kind of site. Where the lowest and highest differ, the vacancy can relax in more than one way.

| Atoms | Lowest end (eV) | Highest end (eV) |
| --- | --- | --- |
| 27 | 0.000 | 0.001 |
| 19 | 0.038 | 0.041 |
| 23 | 0.041 | 0.042 |
| 31 | 0.048 | 0.049 |
| 39 | 0.048 | 0.051 |
| 35 | 0.065 | 0.069 |
| 38 | 0.132 | 0.133 |
| 30 | 0.140 | 0.140 |
| 34 | 0.158 | 0.160 |
| 42 | 0.165 | 0.167 |
| 22 | 0.168 | 0.168 |
| 36 | 0.169 | 0.170 |
| 37 | 0.174 | 0.175 |
| 26 | 0.181 | 0.183 |
| 40 | 0.199 | 0.202 |
| 25 | 0.208 | 0.208 |
| 24 | 0.219 | 0.220 |
| 29 | 0.236 | 0.238 |
| 33 | 0.249 | 0.249 |
| 21 | 0.260 | 0.260 |
| 20 | 0.265 | 0.266 |
| 41 | 0.278 | 0.279 |
| 28 | 0.290 | 0.290 |
| 32 | 0.292 | 0.292 |

An easy hop may only rattle a vacancy between two sites. So the hops and their copies under the symmetry were added in order of their saddles, until they joined a site to its own image in another cell. That saddle, measured from the lowest vacancy, is the barrier to crossing the crystal.

| Crosses | Barrier (eV) | Set by hop |
| --- | --- | --- |
| along [0 0 1] | 0.983 | 4 |
| within the (1 1 0) planes | 1.018 | 19 |
| in all three directions | 1.107 | 9 |

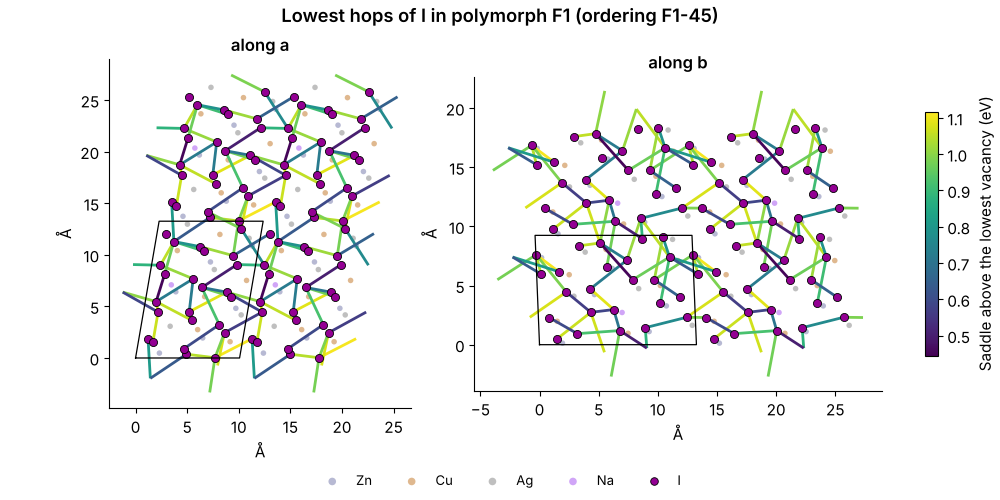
The I sites of polymorph F1 (ordering F1-45) (outlined) and the hops between them whose saddles lie at most 1.11 eV above the lowest vacancy, drawn as straight lines and coloured by that height. They cross the crystal in all three directions. The black outline is the smallest cell (a, b, c = 10.29, 11.22, 13.46 Å; α, β, γ = 80°, 88°, 64°), whose axes needn't be the conventional cell's. Hops that overlap in projection may lie at different depths.

A vacancy's strain and charge reach its images, so the limiting hops were found again in 2×2×2 cells (336 sites, 18.5 Å wide). The largest of the changes in a hop's forward barrier, its backward barrier and its saddle's height above the band's lowest point is taken as the error, or 0.01 eV if it's less.

| Hop | The band's energies in the larger box (eV) | Forward and back there (eV) | In the first box (eV) |
| --- | --- | --- | --- |
| 4 | 0.000, 0.176, 0.609, 0.734, 0.680, 0.543, 0.405, 0.071, -0.208 | 0.734, 0.942 | 0.718, 0.935 |
| 9 | 0.000, 0.239, 0.671, 0.823, 0.748, 0.568, 0.371, 0.184, 0.025 | 0.823, 0.799 | 0.847, 0.815 |
| 19 | 0.000, 0.114, 0.450, 0.727, 0.973, 0.873, 0.712, 0.397, 0.180 | 0.973, 0.792 | 0.976, 0.799 |

An I vacancy crosses the crystal along [0 0 1] over 0.98 ± 0.02 eV, within the (1 1 0) planes over 1.02 ± 0.01 eV and in all three directions over 1.11 ± 0.02 eV. The error is the change in the limiting hop's own barrier in a larger box,
  though a way in more directions may need an earlier row's hop too, and share its error. It leaves out any change in that hop's height above the lowest vacancy, and the potential's own error. Of the 48 bands, 1 did not converge and is left out, so an easier way may exist.

With no vacancies put in, no diffusion of I through the framework was resolved in 40 ps at up to 700 K.

#### Diffusion of Ag with vacancies

A perfect crystal this small has no vacancies, so 1 of its 40 Ag ions was taken out, at random, and the cell was given a charge of -1. That stands for a doped sample whose dopants don't trap the vacancies. Each run had the lattice of the perfect crystal at its temperature, settled for 10 ps and was followed for 120 ps. D is a sixth of the slope of the mean squared displacement, between a tenth and four tenths of the run, with an error from resampling the ions. A hop is a move of over 1.8 Å in 2 ps. A run counts if under a tenth of the other atoms ended over 2 Å from where they began, and either D is over three times its error with ten ions beyond 2 Å, or over twice its error with five beyond 6 Å.

| Time (ps) | 500 K (Å²) | 550 K (Å²) | 600 K (Å²) | 650 K (Å²) | 700 K (Å²) |
| --- | --- | --- | --- | --- | --- |
| 0.1 | 0.096 | 0.106 | 0.117 | 0.127 | 0.134 |
| 0.2 | 0.276 | 0.306 | 0.346 | 0.378 | 0.404 |
| 0.3 | 0.474 | 0.533 | 0.620 | 0.685 | 0.742 |
| 0.6 | 0.902 | 1.064 | 1.357 | 1.569 | 1.765 |
| 1.1 | 0.618 | 0.867 | 1.548 | 2.059 | 2.583 |
| 2.0 | 0.688 | 0.894 | 1.807 | 2.557 | 3.433 |
| 3.7 | 0.689 | 0.932 | 2.394 | 3.702 | 5.151 |
| 6.6 | 0.698 | 0.995 | 3.302 | 5.400 | 7.728 |
| 12.0 | 0.716 | 1.138 | 4.892 | 8.314 | 12.241 |
| 18.0 | 0.743 | 1.246 | 6.704 | 11.274 | 17.263 |
| 24.0 | 0.761 | 1.333 | 8.345 | 14.535 | 21.696 |
| 30.0 | 0.804 | 1.400 | 9.860 | 17.681 | 26.512 |
| 36.0 | 0.891 | 1.510 | 11.315 | 19.882 | 31.084 |
| 42.0 | 0.828 | 1.547 | 13.011 | 22.041 | 35.309 |
| 48.0 | 0.872 | 1.359 | 14.653 | 24.444 | 39.632 |

| T (K) | Hops | Ions beyond 2 Å | Beyond 6 Å | Other atoms moved (%) | D (cm²/s) |
| --- | --- | --- | --- | --- | --- |
| 500 | 14 | 1 | 0 | 1 | not resolved |
| 550 | 38 | 3 | 1 | 2 | not resolved |
| 600 | 214 | 29 | 17 | 11 | not given |
| 650 | 359 | 35 | 17 | 12 | not given |
| 700 | 560 | 39 | 31 | 19 | not given |

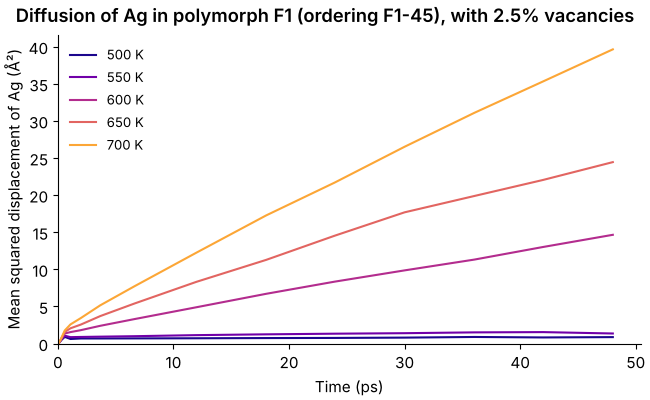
The mean squared displacement of Ag in polymorph F1 (ordering F1-45) with 2.5% of its sites empty.

With 1 vacancy on 40 Ag sites (2.5%), no run gave a diffusion coefficient. At 500 and 550 K too little motion was seen in 120 ps. At 600, 650 and 700 K a tenth or more of the other atoms moved too. The number of vacancies was chosen and not calculated.

### Ordering F1-218

#### The cell

The hops below are between the numbered atoms of the cell as the potential relaxed it.

Relaxed again in the learned potential, the cell has 42 atoms, with a = 10.283, b = 11.183 and c = 13.478 Å, α = 80.7°, β = 87.4° and γ = 63.7°. Its volume is 32.640 Å³ per atom, 0.8% less than in r²SCAN+rVV10. This is the smallest cell with its shortest edges, and all directions below refer to it.

(This table is printed above, under “Molecular dynamics of NaZn6Cu6Ag5I24, polymorph F1”.)

#### Hops of an Ag vacancy

Taking out one Ag ion leaves a cell of charge -1, by the nominal charges, and that was given to the potential. The box was 2×2×1 cells, with 168 sites and a width of 13.3 Å. All energies are differences at one charge. In P1 the cell's 5 Ag sites are of 5 kinds, with 7 distinct hops of up to 6.5 Å. All were calculated. A longer hop, or a way through another element's sites, can be easier, so the barriers below are upper bounds in that respect.

For each hop both ends were relaxed, and a band of seven images between them was relaxed with its highest image climbing to the saddle, until no nudged force was over 0.03 eV/Å. Each band follows, with the moving ion's fractional coordinates. Energies are measured from the lowest point of all the bands, which is the vacancy's lowest form and can lie between two sites. A band can settle on a ridge or fail to converge, so those that failed, and those within 0.25 eV of the highest crossing, were tried twice more from other starts. The lowest is kept.

Hop 1 takes the ion from the site of atom 18 in cell [0 0 0] to that of atom 2. At the highest image its neighbours are I at 2.74, I at 2.90, I at 3.04, I at 3.16, I at 3.25, Zn at 3.25 Å. The tries that converged had saddles at 0.276, 0.274 and 0.277 eV.

| Path (Å) | x | y | z | Energy (eV) |
| --- | --- | --- | --- | --- |
| 0.00 | 0.476 | 0.881 | 0.372 | 0.028 |
| 0.53 | 0.503 | 0.843 | 0.374 | 0.065 |
| 1.06 | 0.537 | 0.793 | 0.377 | 0.173 |
| 1.59 | 0.574 | 0.743 | 0.381 | 0.256 |
| 2.12 | 0.613 | 0.697 | 0.386 | 0.274 |
| 2.83 | 0.678 | 0.653 | 0.390 | 0.250 |
| 3.53 | 0.743 | 0.617 | 0.409 | 0.188 |
| 4.21 | 0.808 | 0.586 | 0.430 | 0.070 |
| 4.90 | 0.862 | 0.561 | 0.448 | 0.015 |

Hop 2 takes the ion from the site of atom 14 in cell [0 0 0] to that of atom 4. At the highest image its neighbours are I at 2.74, I at 2.98, I at 2.99, I at 3.01, Zn at 3.26, I at 3.29 Å. The tries that converged had saddles at 0.216, 0.216 and 0.217 eV.

| Path (Å) | x | y | z | Energy (eV) |
| --- | --- | --- | --- | --- |
| 0.00 | 0.142 | 0.551 | 0.708 | 0.012 |
| 0.61 | 0.177 | 0.505 | 0.706 | 0.058 |
| 1.22 | 0.220 | 0.448 | 0.706 | 0.152 |
| 1.82 | 0.267 | 0.396 | 0.706 | 0.209 |
| 2.42 | 0.311 | 0.349 | 0.718 | 0.216 |
| 3.05 | 0.364 | 0.309 | 0.736 | 0.201 |
| 3.67 | 0.424 | 0.280 | 0.751 | 0.148 |
| 4.28 | 0.484 | 0.255 | 0.767 | 0.068 |
| 4.89 | 0.536 | 0.234 | 0.782 | 0.024 |

Hop 3 takes the ion from the site of atom 14 in cell [1 0 0] to that of atom 3. At the highest image its neighbours are I at 2.65, I at 2.71, I at 3.14, I at 3.31, Zn at 3.37, I at 3.66 Å. The tries that converged had saddles at 0.315, 0.319 and 0.311 eV.

| Path (Å) | x | y | z | Energy (eV) |
| --- | --- | --- | --- | --- |
| 0.00 | 1.121 | 0.554 | 0.712 | 0.000 |
| 0.69 | 1.081 | 0.581 | 0.731 | 0.062 |
| 1.38 | 1.033 | 0.607 | 0.760 | 0.234 |
| 2.06 | 0.978 | 0.631 | 0.790 | 0.311 |
| 2.66 | 0.926 | 0.644 | 0.806 | 0.267 |
| 3.25 | 0.884 | 0.645 | 0.825 | 0.220 |
| 3.86 | 0.847 | 0.630 | 0.850 | 0.170 |
| 4.47 | 0.814 | 0.608 | 0.878 | 0.072 |
| 5.09 | 0.785 | 0.594 | 0.901 | 0.024 |

Hop 4 takes the ion from the site of atom 14 in cell [1 0 0] to that of atom 2. At the highest image its neighbours are I at 2.76, I at 3.00, I at 3.08, I at 3.13, I at 3.16, I at 3.31 Å. The tries that converged had saddles at 0.338, 0.337 and 0.338 eV.

| Path (Å) | x | y | z | Energy (eV) |
| --- | --- | --- | --- | --- |
| 0.00 | 1.131 | 0.554 | 0.699 | 0.029 |
| 0.69 | 1.076 | 0.570 | 0.685 | 0.095 |
| 1.40 | 1.007 | 0.591 | 0.667 | 0.258 |
| 2.09 | 0.944 | 0.608 | 0.645 | 0.324 |
| 2.78 | 0.907 | 0.591 | 0.619 | 0.337 |
| 3.47 | 0.893 | 0.574 | 0.581 | 0.317 |
| 4.14 | 0.890 | 0.561 | 0.536 | 0.218 |
| 4.81 | 0.889 | 0.549 | 0.490 | 0.078 |
| 5.47 | 0.885 | 0.545 | 0.454 | 0.024 |

Hop 5 takes the ion from the site of atom 4 in cell [0 0 0] to that of atom 3. At the highest image its neighbours are I at 2.68, I at 2.75, I at 2.89, Zn at 3.13, I at 3.46, I at 3.92 Å. The tries that converged had saddles at 0.563, 0.563 and 0.561 eV.

| Path (Å) | x | y | z | Energy (eV) |
| --- | --- | --- | --- | --- |
| 0.00 | 0.548 | 0.226 | 0.783 | 0.000 |
| 1.07 | 0.606 | 0.257 | 0.757 | 0.139 |
| 2.13 | 0.668 | 0.301 | 0.739 | 0.390 |
| 3.18 | 0.722 | 0.352 | 0.756 | 0.561 |
| 4.11 | 0.763 | 0.390 | 0.770 | 0.459 |
| 5.04 | 0.732 | 0.443 | 0.806 | 0.409 |
| 5.97 | 0.730 | 0.496 | 0.844 | 0.330 |
| 6.91 | 0.749 | 0.554 | 0.876 | 0.136 |
| 7.86 | 0.765 | 0.603 | 0.901 | 0.012 |

Hop 6 takes the ion from the site of atom 3 in cell [0 0 0] to that of atom 2. At the highest image its neighbours are I at 2.66, I at 2.68, I at 3.02, Ag at 3.14, Zn at 3.43, I at 3.97 Å. The tries that converged had saddles at 0.701, 0.701 and 0.700 eV.

| Path (Å) | x | y | z | Energy (eV) |
| --- | --- | --- | --- | --- |
| 0.00 | 0.768 | 0.603 | 0.901 | 0.029 |
| 0.96 | 0.787 | 0.593 | 0.856 | 0.160 |
| 1.92 | 0.812 | 0.580 | 0.794 | 0.527 |
| 2.89 | 0.828 | 0.552 | 0.729 | 0.700 |
| 3.80 | 0.860 | 0.560 | 0.676 | 0.598 |
| 4.71 | 0.876 | 0.572 | 0.626 | 0.365 |
| 5.63 | 0.873 | 0.578 | 0.570 | 0.272 |
| 6.55 | 0.873 | 0.562 | 0.507 | 0.136 |
| 7.47 | 0.870 | 0.550 | 0.452 | 0.000 |

Hop 7 takes the ion from the site of atom 4 in cell [0 1 0] to that of atom 3. At the highest image its neighbours are I at 2.74, I at 2.75, I at 2.91, Zn at 3.29, Na at 3.32, I at 3.37 Å. The tries that converged had saddles at 0.802, 0.804 and 0.802 eV.

| Path (Å) | x | y | z | Energy (eV) |
| --- | --- | --- | --- | --- |
| 0.00 | 0.548 | 1.223 | 0.785 | 0.001 |
| 1.02 | 0.593 | 1.141 | 0.789 | 0.171 |
| 2.05 | 0.650 | 1.043 | 0.791 | 0.466 |
| 3.07 | 0.675 | 0.956 | 0.799 | 0.608 |
| 4.12 | 0.668 | 0.889 | 0.837 | 0.802 |
| 5.06 | 0.645 | 0.830 | 0.877 | 0.707 |
| 6.01 | 0.668 | 0.740 | 0.898 | 0.441 |
| 6.95 | 0.725 | 0.657 | 0.901 | 0.103 |
| 7.90 | 0.769 | 0.604 | 0.901 | 0.011 |

A hop's forward barrier is its saddle less its start, and its backward one the saddle less its end. The last column is the furthest that any other atom ends from where it began, which is large when the hop rearranges its surroundings.

| Hop | Length (Å) | Start (eV) | Saddle (eV) | End (eV) | Forward (eV) | Back (eV) | Steps | Others move (Å) |
| --- | --- | --- | --- | --- | --- | --- | --- | --- |
| 1 | 4.25 | 0.028 | 0.274 | 0.015 | 0.246 | 0.259 | 54 | 0.35 |
| 2 | 4.29 | 0.012 | 0.216 | 0.024 | 0.204 | 0.191 | 49 | 0.33 |
| 3 | 4.33 | 0.000 | 0.311 | 0.024 | 0.311 | 0.287 | 51 | 0.37 |
| 4 | 4.47 | 0.029 | 0.337 | 0.024 | 0.309 | 0.313 | 55 | 0.27 |
| 5 | 6.07 | 0.000 | 0.561 | 0.012 | 0.561 | 0.550 | 46 | 0.22 |
| 6 | 6.20 | 0.029 | 0.700 | 0.000 | 0.671 | 0.700 | 40 | 0.23 |
| 7 | 6.23 | 0.001 | 0.802 | 0.011 | 0.801 | 0.790 | 57 | 0.24 |

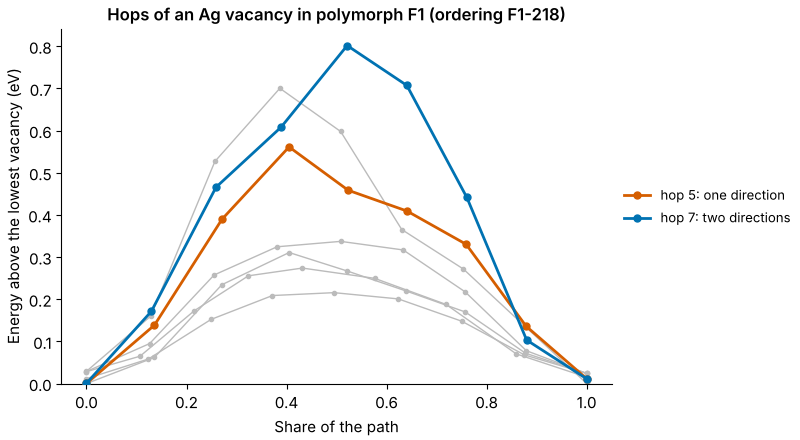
The energy along 7 hops of an Ag vacancy in polymorph F1 (ordering F1-218), with a point for each image of the band. The coloured ones are those that first open a way across the crystal.

The ends also give a vacancy's energy on each kind of site. Where the lowest and highest differ, the vacancy can relax in more than one way.

| Atoms | Lowest end (eV) | Highest end (eV) |
| --- | --- | --- |
| 3 | 0.000 | 0.001 |
| 4 | 0.011 | 0.012 |
| 18 | 0.015 | 0.015 |
| 14 | 0.024 | 0.024 |
| 2 | 0.028 | 0.029 |

An easy hop may only rattle a vacancy between two sites. So the hops and their copies under the symmetry were added in order of their saddles, until they joined a site to its own image in another cell. That saddle, measured from the lowest vacancy, is the barrier to crossing the crystal.

| Crosses | Barrier (eV) | Set by hop |
| --- | --- | --- |
| along [1 0 0] | 0.561 | 5 |
| within the (0 0 1) planes | 0.802 | 7 |

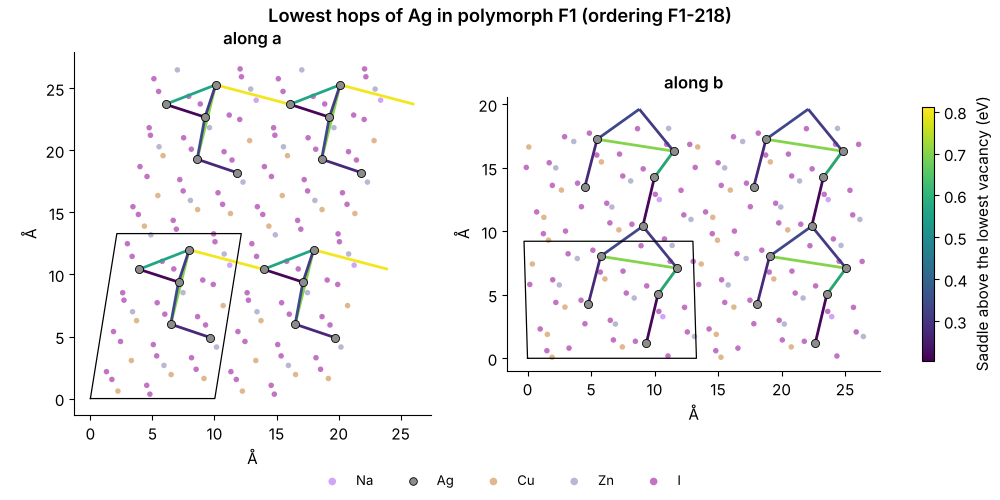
The Ag sites of polymorph F1 (ordering F1-218) (outlined) and the hops between them whose saddles lie at most 0.80 eV above the lowest vacancy, drawn as straight lines and coloured by that height. They cross the crystal within the (0 0 1) planes. The black outline is the smallest cell (a, b, c = 10.28, 11.18, 13.48 Å; α, β, γ = 81°, 87°, 64°), whose axes needn't be the conventional cell's. Hops that overlap in projection may lie at different depths.

A vacancy's strain and charge reach its images, so the limiting hops were found again in 2×2×2 cells (336 sites, 18.4 Å wide). The largest of the changes in a hop's forward barrier, its backward barrier and its saddle's height above the band's lowest point is taken as the error, or 0.01 eV if it's less.

| Hop | The band's energies in the larger box (eV) | Forward and back there (eV) | In the first box (eV) |
| --- | --- | --- | --- |
| 5 | 0.000, 0.133, 0.368, 0.559, 0.401, 0.428, 0.363, 0.164, 0.003 | 0.559, 0.556 | 0.561, 0.550 |
| 7 | 0.000, 0.173, 0.491, 0.617, 0.777, 0.618, 0.318, 0.119, 0.004 | 0.777, 0.773 | 0.801, 0.790 |

An Ag vacancy crosses the crystal along [1 0 0] over 0.56 ± 0.01 eV and within the (0 0 1) planes over 0.80 ± 0.02 eV. The error is the change in the limiting hop's own barrier in a larger box,
  though a way in more directions may need an earlier row's hop too, and share its error. It leaves out any change in that hop's height above the lowest vacancy, and the potential's own error. No chain of the hops tried crosses it in the third direction.

With no vacancies put in, the molecular dynamics of the perfect crystal resolved a D for Ag at 675 K. At 675 K it was 1.7 × 10⁻⁵ cm²/s, with 32 of 40 atoms beyond 2 Å and 14 beyond 6 Å. Of the other atoms 14% went beyond 2 Å, so this may be a part of the box that slid, and not this ion's own motion.

#### Hops of an I vacancy

Taking out one I ion leaves a cell of charge +1, by the nominal charges, and that was given to the potential. The box was 2×2×1 cells, with 168 sites and a width of 13.3 Å. All energies are differences at one charge. In P1 the cell's 24 I sites are of 24 kinds, with 215 distinct hops of up to 6.5 Å. The shortest, and any others needed to join the sites, were calculated, 48 in all. A longer hop, or a way through another element's sites, can be easier, so the barriers below are upper bounds in that respect.

For each hop both ends were relaxed, and a band of seven images between them was relaxed with its highest image climbing to the saddle, until no nudged force was over 0.03 eV/Å. Each band follows, with the moving ion's fractional coordinates. Energies are measured from the lowest point of all the bands, which is the vacancy's lowest form and can lie between two sites. A band can settle on a ridge or fail to converge, so those that failed, and those within 0.25 eV of the highest crossing, were tried twice more from other starts. The lowest is kept.

Hop 1 takes the ion from the site of atom 41 in cell [0 0 0] to that of atom 23. At the highest image its neighbours are Ag at 2.75, Ag at 2.75, Zn at 3.46, I at 3.93, I at 4.06, I at 4.10 Å. The tries that converged had saddles at 0.683, 0.682 and 0.684 eV.

| Path (Å) | x | y | z | Energy (eV) |
| --- | --- | --- | --- | --- |
| 0.00 | 0.734 | 0.829 | 0.452 | 0.058 |
| 0.88 | 0.718 | 0.819 | 0.479 | 0.390 |
| 1.77 | 0.684 | 0.791 | 0.517 | 0.682 |
| 2.56 | 0.657 | 0.775 | 0.548 | 0.567 |
| 3.34 | 0.640 | 0.771 | 0.574 | 0.557 |
| 4.12 | 0.636 | 0.765 | 0.612 | 0.598 |
| 4.90 | 0.641 | 0.752 | 0.653 | 0.504 |
| 5.68 | 0.648 | 0.738 | 0.690 | 0.337 |
| 6.45 | 0.629 | 0.749 | 0.707 | 0.234 |

Hop 2 takes the ion from the site of atom 34 in cell [0 0 −1] to that of atom 32. At the highest image its neighbours are Cu at 2.50, Cu at 2.60, Zn at 3.47, I at 3.83, I at 3.85, I at 4.05 Å. The tries that converged had saddles at 1.202, 1.153 and 1.177 eV.

| Path (Å) | x | y | z | Energy (eV) |
| --- | --- | --- | --- | --- |
| 0.00 | 0.441 | 0.102 | -0.051 | 0.237 |
| 0.97 | 0.452 | 0.115 | -0.042 | 0.414 |
| 1.94 | 0.456 | 0.119 | -0.040 | 0.754 |
| 2.93 | 0.460 | 0.129 | -0.035 | 0.681 |
| 3.92 | 0.474 | 0.125 | -0.005 | 0.746 |
| 4.92 | 0.491 | 0.127 | 0.047 | 1.023 |
| 5.91 | 0.532 | 0.123 | 0.090 | 1.153 |
| 7.36 | 0.623 | 0.090 | 0.147 | 0.620 |
| 8.79 | 0.667 | 0.094 | 0.161 | 0.120 |

Hop 3 takes the ion from the site of atom 37 in cell [1 0 0] to that of atom 26. At the highest image its neighbours are Ag at 2.76, Na at 3.13, Cu at 3.70, I at 3.78, Cu at 3.80, Zn at 4.05 Å. The tries that converged had saddles at 1.219, 1.164 and 1.164 eV.

| Path (Å) | x | y | z | Energy (eV) |
| --- | --- | --- | --- | --- |
| 0.00 | 1.130 | 0.134 | 0.638 | 0.202 |
| 1.06 | 1.099 | 0.163 | 0.617 | 0.277 |
| 2.12 | 1.075 | 0.186 | 0.599 | 0.518 |
| 3.18 | 1.033 | 0.243 | 0.588 | 0.856 |
| 4.24 | 0.954 | 0.270 | 0.594 | 1.164 |
| 5.29 | 0.866 | 0.312 | 0.591 | 0.885 |
| 6.33 | 0.785 | 0.375 | 0.593 | 0.430 |
| 7.38 | 0.756 | 0.403 | 0.583 | 0.176 |
| 8.44 | 0.751 | 0.408 | 0.582 | 0.134 |

Hop 4 takes the ion from the site of atom 25 in cell [0 0 −1] to that of atom 22. At the highest image its neighbours are Ag at 2.77, Ag at 2.81, Cu at 3.66, I at 3.91, I at 3.92, I at 4.01 Å. The tries that converged had saddles at 1.374 and 1.394 eV.

| Path (Å) | x | y | z | Energy (eV) |
| --- | --- | --- | --- | --- |
| 0.00 | 0.408 | 0.502 | -0.210 | 0.218 |
| 0.91 | 0.422 | 0.511 | -0.197 | 0.375 |
| 1.81 | 0.477 | 0.506 | -0.174 | 0.755 |
| 2.72 | 0.530 | 0.498 | -0.145 | 1.070 |
| 3.63 | 0.554 | 0.471 | -0.096 | 1.374 |
| 4.52 | 0.589 | 0.445 | -0.055 | 1.184 |
| 5.39 | 0.603 | 0.458 | -0.012 | 0.971 |
| 6.25 | 0.619 | 0.468 | 0.019 | 0.365 |
| 7.11 | 0.628 | 0.471 | 0.024 | 0.259 |

Hop 5 takes the ion from the site of atom 25 in cell [0 0 0] to that of atom 20. At the highest image its neighbours are Ag at 2.95, Zn at 3.00, Zn at 3.00, Na at 3.19, I at 3.92, I at 4.10 Å. The tries that converged had saddles at 0.855, 0.857 and 0.857 eV.

| Path (Å) | x | y | z | Energy (eV) |
| --- | --- | --- | --- | --- |
| 0.00 | 0.395 | 0.517 | 0.789 | 0.188 |
| 0.94 | 0.371 | 0.557 | 0.800 | 0.391 |
| 1.87 | 0.330 | 0.621 | 0.807 | 0.612 |
| 2.81 | 0.285 | 0.667 | 0.820 | 0.855 |
| 3.57 | 0.259 | 0.688 | 0.843 | 0.734 |
| 4.33 | 0.246 | 0.711 | 0.872 | 0.673 |
| 5.08 | 0.242 | 0.738 | 0.906 | 0.579 |
| 5.81 | 0.232 | 0.766 | 0.938 | 0.396 |
| 6.53 | 0.227 | 0.790 | 0.948 | 0.257 |

Hop 6 takes the ion from the site of atom 41 in cell [0 −1 0] to that of atom 36. At the highest image its neighbours are Zn at 2.70, Ag at 2.90, Zn at 3.39, Cu at 3.79, I at 3.90, I at 3.96 Å. The tries that converged had saddles at 1.066 and 1.174 eV.

| Path (Å) | x | y | z | Energy (eV) |
| --- | --- | --- | --- | --- |
| 0.00 | 0.733 | -0.159 | 0.449 | 0.196 |
| 0.81 | 0.720 | -0.136 | 0.457 | 0.361 |
| 1.63 | 0.684 | -0.078 | 0.462 | 0.653 |
| 2.45 | 0.644 | -0.019 | 0.467 | 0.931 |
| 3.28 | 0.605 | 0.022 | 0.484 | 1.066 |
| 4.20 | 0.595 | 0.064 | 0.505 | 0.958 |
| 5.11 | 0.584 | 0.093 | 0.543 | 0.677 |
| 6.02 | 0.568 | 0.123 | 0.582 | 0.443 |
| 6.92 | 0.560 | 0.138 | 0.593 | 0.234 |

Hop 7 takes the ion from the site of atom 35 in cell [−1 0 0] to that of atom 24. At the highest image its neighbours are Cu at 2.65, Zn at 2.86, Zn at 3.29, I at 3.83, I at 3.88, Na at 4.06 Å. The tries that converged had saddles at 1.193, 1.189 and 1.192 eV.

| Path (Å) | x | y | z | Energy (eV) |
| --- | --- | --- | --- | --- |
| 0.00 | -0.167 | 0.155 | 0.859 | 0.257 |
| 0.99 | -0.147 | 0.160 | 0.866 | 0.421 |
| 1.96 | -0.089 | 0.162 | 0.879 | 0.767 |
| 2.93 | -0.047 | 0.187 | 0.888 | 1.189 |
| 3.78 | -0.044 | 0.237 | 0.885 | 1.035 |
| 4.62 | -0.047 | 0.293 | 0.879 | 0.818 |
| 5.46 | -0.025 | 0.333 | 0.859 | 0.512 |
| 6.30 | 0.005 | 0.369 | 0.838 | 0.219 |
| 7.15 | 0.015 | 0.394 | 0.833 | 0.005 |

Hop 8 takes the ion from the site of atom 40 in cell [0 0 0] to that of atom 27. At the highest image its neighbours are Zn at 2.72, Ag at 2.84, Zn at 3.37, I at 3.78, I at 3.98, I at 4.19 Å. The tries that converged had saddles at 1.010, 1.010 and 1.011 eV.

| Path (Å) | x | y | z | Energy (eV) |
| --- | --- | --- | --- | --- |
| 0.00 | 0.321 | 0.750 | 0.497 | 0.079 |
| 0.87 | 0.302 | 0.734 | 0.505 | 0.289 |
| 1.73 | 0.274 | 0.697 | 0.525 | 0.571 |
| 2.58 | 0.274 | 0.644 | 0.532 | 0.784 |
| 3.44 | 0.276 | 0.585 | 0.536 | 0.900 |
| 4.32 | 0.275 | 0.532 | 0.540 | 1.010 |
| 5.36 | 0.236 | 0.506 | 0.529 | 0.802 |
| 6.40 | 0.177 | 0.505 | 0.513 | 0.437 |
| 7.46 | 0.160 | 0.493 | 0.506 | 0.236 |

Hop 9 takes the ion from the site of atom 34 in cell [0 1 0] to that of atom 21. At the highest image its neighbours are Ag at 2.74, Na at 2.92, Zn at 3.70, I at 3.88, I at 4.02, I at 4.04 Å. The tries that converged had saddles at 0.988, 0.988 and 0.987 eV.

| Path (Å) | x | y | z | Energy (eV) |
| --- | --- | --- | --- | --- |
| 0.00 | 0.437 | 1.096 | 0.938 | 0.242 |
| 0.82 | 0.455 | 1.084 | 0.942 | 0.301 |
| 1.62 | 0.515 | 1.039 | 0.934 | 0.855 |
| 2.42 | 0.581 | 0.993 | 0.922 | 0.987 |
| 3.32 | 0.643 | 0.954 | 0.918 | 0.735 |
| 4.22 | 0.681 | 0.897 | 0.931 | 0.598 |
| 5.11 | 0.725 | 0.853 | 0.956 | 0.402 |
| 6.02 | 0.784 | 0.807 | 0.985 | 0.296 |
| 6.92 | 0.825 | 0.779 | 0.996 | 0.121 |

Hop 10 takes the ion from the site of atom 34 in cell [0 1 −1] to that of atom 19. At the highest image its neighbours are Cu at 2.64, Ag at 2.83, Zn at 3.46, Na at 3.65, I at 3.85, I at 3.91 Å. The tries that converged had saddles at 0.911 and 0.911 eV.

| Path (Å) | x | y | z | Energy (eV) |
| --- | --- | --- | --- | --- |
| 0.00 | 0.434 | 1.094 | -0.056 | 0.070 |
| 1.07 | 0.437 | 1.066 | -0.021 | 0.324 |
| 2.15 | 0.418 | 1.023 | 0.029 | 0.552 |
| 3.24 | 0.401 | 0.990 | 0.074 | 0.783 |
| 4.32 | 0.417 | 0.942 | 0.113 | 0.911 |
| 4.98 | 0.442 | 0.893 | 0.129 | 0.755 |
| 5.64 | 0.464 | 0.845 | 0.145 | 0.493 |
| 6.32 | 0.475 | 0.819 | 0.163 | 0.163 |
| 7.01 | 0.479 | 0.815 | 0.174 | 0.120 |

Hop 11 takes the ion from the site of atom 31 in cell [0 0 1] to that of atom 20. At the highest image its neighbours are Cu at 2.65, Zn at 2.76, Zn at 3.29, I at 3.76, I at 3.85, I at 4.08 Å. The tries that converged had saddles at 0.962, 0.963 and 0.963 eV.

| Path (Å) | x | y | z | Energy (eV) |
| --- | --- | --- | --- | --- |
| 0.00 | 0.257 | 0.437 | 1.077 | 0.188 |
| 1.09 | 0.233 | 0.465 | 1.063 | 0.348 |
| 2.18 | 0.193 | 0.517 | 1.026 | 0.676 |
| 3.27 | 0.166 | 0.578 | 0.998 | 0.962 |
| 4.13 | 0.174 | 0.627 | 0.994 | 0.834 |
| 4.98 | 0.187 | 0.680 | 0.987 | 0.661 |
| 5.81 | 0.202 | 0.728 | 0.982 | 0.314 |
| 6.64 | 0.213 | 0.761 | 0.971 | 0.045 |
| 7.47 | 0.222 | 0.787 | 0.956 | 0.000 |

Hop 12 takes the ion from the site of atom 38 in cell [0 0 0] to that of atom 23. At the highest image its neighbours are Ag at 2.74, Na at 3.02, Zn at 3.65, I at 3.90, I at 3.97, I at 4.02 Å. The tries that converged had saddles at 0.841, 0.840 and 0.850 eV.

| Path (Å) | x | y | z | Energy (eV) |
| --- | --- | --- | --- | --- |
| 0.00 | 0.958 | 0.839 | 0.694 | 0.058 |
| 0.85 | 0.936 | 0.835 | 0.702 | 0.186 |
| 1.70 | 0.893 | 0.813 | 0.723 | 0.313 |
| 2.56 | 0.852 | 0.792 | 0.746 | 0.491 |
| 3.43 | 0.798 | 0.807 | 0.757 | 0.597 |
| 4.31 | 0.747 | 0.797 | 0.747 | 0.840 |
| 5.18 | 0.704 | 0.768 | 0.728 | 0.717 |
| 6.07 | 0.666 | 0.740 | 0.714 | 0.288 |
| 6.97 | 0.620 | 0.755 | 0.715 | 0.121 |

Hop 13 takes the ion from the site of atom 29 in cell [0 0 0] to that of atom 27. At the highest image its neighbours are Zn at 2.52, Cu at 3.75, Cu at 3.79, I at 3.88, I at 3.91, I at 4.00 Å. The tries that converged had saddles at 1.140, 1.141 and 1.141 eV.

| Path (Å) | x | y | z | Energy (eV) |
| --- | --- | --- | --- | --- |
| 0.00 | 0.493 | 0.437 | 0.326 | 0.078 |
| 0.79 | 0.481 | 0.436 | 0.332 | 0.206 |
| 1.60 | 0.448 | 0.420 | 0.356 | 0.689 |
| 2.42 | 0.416 | 0.400 | 0.382 | 0.789 |
| 3.24 | 0.368 | 0.413 | 0.400 | 0.986 |
| 4.07 | 0.317 | 0.441 | 0.428 | 1.140 |
| 4.97 | 0.242 | 0.467 | 0.456 | 1.000 |
| 5.88 | 0.187 | 0.484 | 0.489 | 0.562 |
| 6.78 | 0.160 | 0.491 | 0.509 | 0.322 |

Hop 14 takes the ion from the site of atom 37 in cell [0 0 0] to that of atom 24. At the highest image its neighbours are Ag at 2.84, Na at 3.05, Zn at 3.35, Zn at 3.60, I at 4.01, I at 4.06 Å. The tries that converged had saddles at 1.090, 1.089 and 1.090 eV.

| Path (Å) | x | y | z | Energy (eV) |
| --- | --- | --- | --- | --- |
| 0.00 | 0.143 | 0.128 | 0.644 | 0.256 |
| 0.89 | 0.130 | 0.169 | 0.656 | 0.492 |
| 1.79 | 0.132 | 0.221 | 0.683 | 0.723 |
| 2.71 | 0.134 | 0.271 | 0.705 | 0.840 |
| 3.63 | 0.123 | 0.298 | 0.746 | 1.089 |
| 4.28 | 0.110 | 0.310 | 0.779 | 0.774 |
| 4.93 | 0.075 | 0.339 | 0.803 | 0.447 |
| 5.60 | 0.039 | 0.373 | 0.820 | 0.214 |
| 6.29 | 0.026 | 0.391 | 0.829 | 0.135 |

Hop 15 takes the ion from the site of atom 33 in cell [1 0 0] to that of atom 28. At the highest image its neighbours are Zn at 2.73, Zn at 2.82, Cu at 3.27, I at 3.88, I at 4.00, I at 4.13 Å. The tries that converged had saddles at 1.137, 1.118 and 1.120 eV.

| Path (Å) | x | y | z | Energy (eV) |
| --- | --- | --- | --- | --- |
| 0.00 | 1.064 | 0.149 | 0.117 | 0.282 |
| 0.90 | 1.051 | 0.164 | 0.124 | 0.403 |
| 1.81 | 1.013 | 0.223 | 0.133 | 0.664 |
| 2.73 | 0.968 | 0.282 | 0.139 | 0.945 |
| 3.66 | 0.942 | 0.329 | 0.155 | 1.118 |
| 4.71 | 0.941 | 0.395 | 0.177 | 1.088 |
| 5.77 | 0.925 | 0.438 | 0.204 | 0.839 |
| 6.84 | 0.905 | 0.466 | 0.245 | 0.328 |
| 7.90 | 0.893 | 0.474 | 0.255 | 0.174 |

Hop 16 takes the ion from the site of atom 33 in cell [0 0 0] to that of atom 30. At the highest image its neighbours are Zn at 2.65, Ag at 2.89, Cu at 3.36, I at 3.90, I at 3.94, I at 3.98 Å. The tries that converged had saddles at 1.202 and 1.201 eV.

| Path (Å) | x | y | z | Energy (eV) |
| --- | --- | --- | --- | --- |
| 0.00 | 0.066 | 0.148 | 0.117 | 0.218 |
| 0.80 | 0.080 | 0.143 | 0.129 | 0.367 |
| 1.59 | 0.125 | 0.130 | 0.153 | 0.621 |
| 2.37 | 0.170 | 0.116 | 0.176 | 0.867 |
| 3.15 | 0.199 | 0.129 | 0.198 | 1.101 |
| 3.91 | 0.233 | 0.152 | 0.218 | 1.201 |
| 5.03 | 0.265 | 0.165 | 0.259 | 1.178 |
| 6.15 | 0.277 | 0.177 | 0.320 | 0.592 |
| 7.29 | 0.297 | 0.166 | 0.343 | 0.174 |

Hop 19 takes the ion from the site of atom 38 in cell [0 −1 0] to that of atom 36. At the highest image its neighbours are Zn at 2.73, Ag at 2.86, Cu at 2.98, I at 3.85, I at 3.96, I at 4.06 Å. The tries that converged had saddles at 1.199, 1.198 and 1.200 eV.

| Path (Å) | x | y | z | Energy (eV) |
| --- | --- | --- | --- | --- |
| 0.00 | 0.962 | -0.159 | 0.692 | 0.195 |
| 1.43 | 0.911 | -0.098 | 0.685 | 0.645 |
| 2.87 | 0.820 | -0.030 | 0.694 | 0.930 |
| 4.30 | 0.782 | 0.009 | 0.679 | 1.198 |
| 5.36 | 0.804 | -0.018 | 0.688 | 1.038 |
| 6.43 | 0.741 | 0.018 | 0.676 | 1.140 |
| 7.52 | 0.659 | 0.069 | 0.643 | 0.963 |
| 8.62 | 0.582 | 0.116 | 0.614 | 0.429 |
| 9.72 | 0.560 | 0.143 | 0.595 | 0.123 |

Hop 20 takes the ion from the site of atom 26 in cell [0 0 0] to that of atom 23. At the highest image its neighbours are Zn at 2.49, Ag at 3.38, I at 3.80, I at 3.83, Ag at 3.90, Na at 4.05 Å. The tries that converged had saddles at 0.562, 0.572 and 0.566 eV.

| Path (Å) | x | y | z | Energy (eV) |
| --- | --- | --- | --- | --- |
| 0.00 | 0.748 | 0.414 | 0.577 | 0.058 |
| 0.74 | 0.747 | 0.441 | 0.596 | 0.178 |
| 1.50 | 0.746 | 0.487 | 0.621 | 0.319 |
| 2.26 | 0.735 | 0.544 | 0.641 | 0.463 |
| 3.03 | 0.712 | 0.598 | 0.665 | 0.562 |
| 3.68 | 0.687 | 0.637 | 0.687 | 0.443 |
| 4.32 | 0.667 | 0.673 | 0.704 | 0.298 |
| 4.97 | 0.648 | 0.706 | 0.711 | 0.223 |
| 5.63 | 0.626 | 0.739 | 0.719 | 0.200 |

Hop 21 takes the ion from the site of atom 31 in cell [0 0 0] to that of atom 22. At the highest image its neighbours are Cu at 2.62, Zn at 2.83, Cu at 2.99, I at 3.81, I at 3.81, I at 3.98 Å. The tries that converged had saddles at 1.284, 1.280 and 1.280 eV.

| Path (Å) | x | y | z | Energy (eV) |
| --- | --- | --- | --- | --- |
| 0.00 | 0.251 | 0.438 | 0.077 | 0.218 |
| 1.07 | 0.272 | 0.437 | 0.078 | 0.389 |
| 2.14 | 0.313 | 0.466 | 0.091 | 1.023 |
| 3.20 | 0.360 | 0.487 | 0.105 | 1.280 |
| 4.20 | 0.421 | 0.473 | 0.094 | 1.059 |
| 5.18 | 0.491 | 0.454 | 0.079 | 0.886 |
| 6.14 | 0.557 | 0.440 | 0.060 | 0.637 |
| 7.11 | 0.606 | 0.461 | 0.035 | 0.252 |
| 8.09 | 0.628 | 0.470 | 0.029 | 0.000 |

Hop 22 takes the ion from the site of atom 42 in cell [0 0 0] to that of atom 27. At the highest image its neighbours are Ag at 2.69, Cu at 3.80, I at 3.84, Zn at 3.88, I at 3.89, I at 3.99 Å.

| Path (Å) | x | y | z | Energy (eV) |
| --- | --- | --- | --- | --- |
| 0.00 | 0.088 | 0.758 | 0.248 | 0.079 |
| 0.79 | 0.086 | 0.741 | 0.262 | 0.238 |
| 1.57 | 0.074 | 0.709 | 0.291 | 0.473 |
| 2.34 | 0.063 | 0.680 | 0.325 | 0.797 |
| 3.09 | 0.073 | 0.653 | 0.366 | 1.221 |
| 3.84 | 0.104 | 0.602 | 0.388 | 1.558 |
| 4.76 | 0.139 | 0.540 | 0.425 | 1.181 |
| 5.68 | 0.153 | 0.510 | 0.480 | 0.419 |
| 6.62 | 0.161 | 0.491 | 0.508 | 0.169 |

Hop 23 takes the ion from the site of atom 34 in cell [0 0 −1] to that of atom 31. At the highest image its neighbours are Zn at 2.46, Cu at 3.64, I at 3.70, I at 3.87, I at 4.14, Ag at 4.27 Å. The tries that converged had saddles at 0.495, 0.495 and 0.498 eV.

| Path (Å) | x | y | z | Energy (eV) |
| --- | --- | --- | --- | --- |
| 0.00 | 0.429 | 0.108 | -0.063 | 0.000 |
| 0.74 | 0.420 | 0.143 | -0.053 | 0.030 |
| 1.47 | 0.407 | 0.181 | -0.040 | 0.152 |
| 2.20 | 0.386 | 0.229 | -0.012 | 0.390 |
| 2.94 | 0.363 | 0.279 | 0.015 | 0.495 |
| 3.66 | 0.341 | 0.322 | 0.039 | 0.423 |
| 4.38 | 0.311 | 0.371 | 0.057 | 0.269 |
| 5.11 | 0.272 | 0.417 | 0.074 | 0.178 |
| 5.83 | 0.256 | 0.435 | 0.083 | 0.120 |

Hop 24 takes the ion from the site of atom 39 in cell [−1 0 0] to that of atom 33. At the highest image its neighbours are Zn at 2.54, Cu at 3.53, Cu at 3.74, I at 3.88, I at 3.95, I at 3.97 Å. The tries that converged had saddles at 0.954, 0.954 and 0.955 eV.

| Path (Å) | x | y | z | Energy (eV) |
| --- | --- | --- | --- | --- |
| 0.00 | -0.074 | 0.100 | 0.405 | 0.174 |
| 0.97 | -0.049 | 0.094 | 0.380 | 0.428 |
| 1.95 | -0.031 | 0.101 | 0.326 | 0.784 |
| 2.94 | -0.008 | 0.096 | 0.262 | 0.954 |
| 3.78 | -0.001 | 0.093 | 0.216 | 0.763 |
| 4.64 | 0.012 | 0.100 | 0.182 | 0.656 |
| 5.50 | 0.040 | 0.124 | 0.151 | 0.603 |
| 6.36 | 0.063 | 0.145 | 0.122 | 0.163 |
| 7.20 | 0.066 | 0.147 | 0.117 | 0.072 |

Hop 25 takes the ion from the site of atom 32 in cell [0 1 1] to that of atom 21. At the highest image its neighbours are Cu at 2.67, Zn at 2.85, Zn at 3.07, I at 3.82, I at 4.04, I at 4.12 Å. The tries that converged had saddles at 1.236, 1.235 and 1.236 eV.

| Path (Å) | x | y | z | Energy (eV) |
| --- | --- | --- | --- | --- |
| 0.00 | 0.669 | 1.094 | 1.162 | 0.244 |
| 0.85 | 0.689 | 1.071 | 1.152 | 0.408 |
| 1.71 | 0.739 | 1.021 | 1.130 | 0.636 |
| 2.57 | 0.781 | 0.965 | 1.115 | 1.054 |
| 3.44 | 0.808 | 0.905 | 1.110 | 1.141 |
| 4.30 | 0.826 | 0.883 | 1.088 | 1.235 |
| 5.29 | 0.829 | 0.850 | 1.050 | 0.885 |
| 6.28 | 0.824 | 0.805 | 1.016 | 0.499 |
| 7.26 | 0.827 | 0.780 | 0.999 | 0.237 |

Hop 26 takes the ion from the site of atom 21 in cell [0 0 −1] to that of atom 19. At the highest image its neighbours are Zn at 2.64, Ag at 2.82, Cu at 3.60, I at 3.91, I at 3.94, I at 3.96 Å. The tries that converged had saddles at 0.906, 0.906 and 1.041 eV.

| Path (Å) | x | y | z | Energy (eV) |
| --- | --- | --- | --- | --- |
| 0.00 | 0.827 | 0.780 | -0.001 | 0.070 |
| 0.88 | 0.803 | 0.779 | 0.020 | 0.364 |
| 1.77 | 0.764 | 0.759 | 0.053 | 0.746 |
| 2.65 | 0.729 | 0.736 | 0.083 | 0.821 |
| 3.52 | 0.674 | 0.753 | 0.093 | 0.906 |
| 4.46 | 0.605 | 0.772 | 0.105 | 0.882 |
| 5.40 | 0.549 | 0.793 | 0.140 | 0.851 |
| 6.34 | 0.500 | 0.809 | 0.169 | 0.400 |
| 7.26 | 0.478 | 0.814 | 0.176 | 0.245 |

Hop 27 takes the ion from the site of atom 20 in cell [0 0 −1] to that of atom 19. At the highest image its neighbours are Cu at 2.47, Na at 2.98, Zn at 3.61, I at 3.65, I at 4.01, I at 4.13 Å. The tries that converged had saddles at 0.916, 0.914 and 0.915 eV.

| Path (Å) | x | y | z | Energy (eV) |
| --- | --- | --- | --- | --- |
| 0.00 | 0.225 | 0.802 | -0.051 | 0.070 |
| 0.86 | 0.244 | 0.788 | -0.025 | 0.257 |
| 1.72 | 0.302 | 0.771 | 0.003 | 0.793 |
| 2.57 | 0.360 | 0.760 | 0.037 | 0.914 |
| 3.34 | 0.400 | 0.760 | 0.065 | 0.762 |
| 4.11 | 0.435 | 0.783 | 0.092 | 0.594 |
| 4.86 | 0.461 | 0.800 | 0.127 | 0.463 |
| 5.61 | 0.476 | 0.809 | 0.162 | 0.304 |
| 6.35 | 0.490 | 0.809 | 0.175 | 0.189 |

Hop 28 takes the ion from the site of atom 38 in cell [0 −1 0] to that of atom 35. At the highest image its neighbours are Zn at 2.46, Ag at 3.62, I at 3.74, I at 3.91, Cu at 4.05, I at 4.33 Å. The tries that converged had saddles at 0.475, 0.479 and 0.476 eV.

| Path (Å) | x | y | z | Energy (eV) |
| --- | --- | --- | --- | --- |
| 0.00 | 0.962 | -0.159 | 0.687 | 0.004 |
| 0.75 | 0.957 | -0.143 | 0.693 | 0.102 |
| 1.51 | 0.933 | -0.090 | 0.704 | 0.260 |
| 2.28 | 0.904 | -0.048 | 0.724 | 0.407 |
| 3.06 | 0.869 | 0.008 | 0.747 | 0.475 |
| 3.84 | 0.850 | 0.058 | 0.770 | 0.396 |
| 4.62 | 0.843 | 0.104 | 0.802 | 0.297 |
| 5.40 | 0.831 | 0.141 | 0.839 | 0.210 |
| 6.16 | 0.819 | 0.158 | 0.858 | 0.122 |

Hop 30 takes the ion from the site of atom 32 in cell [0 0 0] to that of atom 22. At the highest image its neighbours are Cu at 2.53, Cu at 2.69, Zn at 3.17, Zn at 3.66, I at 3.75, I at 3.96 Å. The tries that converged had saddles at 1.077, 1.076 and 1.078 eV.

| Path (Å) | x | y | z | Energy (eV) |
| --- | --- | --- | --- | --- |
| 0.00 | 0.672 | 0.092 | 0.164 | 0.220 |
| 0.88 | 0.673 | 0.131 | 0.165 | 0.305 |
| 1.77 | 0.681 | 0.184 | 0.172 | 0.627 |
| 2.66 | 0.669 | 0.248 | 0.160 | 1.076 |
| 3.47 | 0.647 | 0.305 | 0.130 | 0.942 |
| 4.28 | 0.630 | 0.357 | 0.090 | 0.797 |
| 5.09 | 0.626 | 0.412 | 0.054 | 0.603 |
| 5.87 | 0.634 | 0.452 | 0.031 | 0.364 |
| 6.65 | 0.624 | 0.471 | 0.027 | 0.237 |

Hop 32 takes the ion from the site of atom 22 in cell [0 0 1] to that of atom 20. At the highest image its neighbours are Cu at 2.55, Na at 2.94, Zn at 3.62, I at 3.80, I at 3.83, I at 3.93 Å. The tries that converged had saddles at 1.068, 1.067 and 1.067 eV.

| Path (Å) | x | y | z | Energy (eV) |
| --- | --- | --- | --- | --- |
| 0.00 | 0.634 | 0.473 | 1.026 | 0.188 |
| 0.97 | 0.603 | 0.507 | 1.022 | 0.346 |
| 1.94 | 0.547 | 0.578 | 1.012 | 0.498 |
| 2.91 | 0.489 | 0.635 | 1.013 | 0.805 |
| 3.88 | 0.424 | 0.675 | 1.025 | 0.888 |
| 4.82 | 0.361 | 0.713 | 1.005 | 1.067 |
| 5.65 | 0.296 | 0.746 | 0.984 | 0.889 |
| 6.46 | 0.238 | 0.779 | 0.965 | 0.290 |
| 7.29 | 0.225 | 0.799 | 0.953 | 0.218 |

Hop 33 takes the ion from the site of atom 41 in cell [0 −1 0] to that of atom 39. At the highest image its neighbours are Zn at 2.45, I at 3.71, I at 3.75, Cu at 3.77, Cu at 3.83, I at 4.19 Å. The tries that converged had saddles at 0.821, 0.821 and 0.822 eV.

| Path (Å) | x | y | z | Energy (eV) |
| --- | --- | --- | --- | --- |
| 0.00 | 0.740 | -0.167 | 0.443 | 0.073 |
| 0.70 | 0.753 | -0.147 | 0.441 | 0.213 |
| 1.40 | 0.777 | -0.117 | 0.446 | 0.577 |
| 2.10 | 0.801 | -0.077 | 0.447 | 0.771 |
| 2.78 | 0.827 | -0.035 | 0.444 | 0.821 |
| 3.49 | 0.857 | 0.005 | 0.442 | 0.712 |
| 4.20 | 0.877 | 0.045 | 0.437 | 0.482 |
| 4.89 | 0.902 | 0.078 | 0.426 | 0.295 |
| 5.58 | 0.924 | 0.103 | 0.416 | 0.234 |

Hop 34 takes the ion from the site of atom 31 in cell [1 0 0] to that of atom 28. At the highest image its neighbours are Cu at 2.54, Zn at 2.73, Zn at 3.44, I at 3.74, I at 4.05, I at 4.10 Å. The tries that converged had saddles at 0.935, 0.941 and 0.935 eV.

| Path (Å) | x | y | z | Energy (eV) |
| --- | --- | --- | --- | --- |
| 0.00 | 1.256 | 0.426 | 0.082 | 0.282 |
| 0.89 | 1.225 | 0.429 | 0.107 | 0.352 |
| 1.78 | 1.168 | 0.437 | 0.128 | 0.540 |
| 2.65 | 1.096 | 0.446 | 0.142 | 0.717 |
| 3.52 | 1.035 | 0.448 | 0.156 | 0.851 |
| 4.40 | 0.977 | 0.456 | 0.167 | 0.935 |
| 5.48 | 0.926 | 0.474 | 0.209 | 0.602 |
| 6.57 | 0.903 | 0.485 | 0.247 | 0.100 |
| 7.67 | 0.893 | 0.484 | 0.255 | 0.000 |

Hop 35 takes the ion from the site of atom 35 in cell [0 0 −1] to that of atom 22. At the highest image its neighbours are Cu at 2.49, Ag at 2.87, Ag at 2.92, I at 3.83, I at 3.90, I at 4.22 Å. The tries that converged had saddles at 1.121, 1.122 and 1.121 eV.

| Path (Å) | x | y | z | Energy (eV) |
| --- | --- | --- | --- | --- |
| 0.00 | 0.829 | 0.148 | -0.145 | 0.220 |
| 1.10 | 0.821 | 0.167 | -0.136 | 0.407 |
| 2.17 | 0.781 | 0.240 | -0.128 | 1.035 |
| 3.23 | 0.731 | 0.310 | -0.104 | 1.121 |
| 4.02 | 0.687 | 0.355 | -0.076 | 1.103 |
| 4.81 | 0.660 | 0.395 | -0.042 | 0.970 |
| 5.61 | 0.642 | 0.433 | -0.005 | 0.628 |
| 6.41 | 0.632 | 0.464 | 0.022 | 0.079 |
| 7.21 | 0.627 | 0.481 | 0.027 | 0.003 |

Hop 36 takes the ion from the site of atom 30 in cell [0 0 0] to that of atom 27. At the highest image its neighbours are Zn at 2.47, Ag at 3.43, I at 3.63, Cu at 3.65, I at 3.88, I at 4.24 Å. The tries that converged had saddles at 0.732, 0.730 and 0.736 eV.

| Path (Å) | x | y | z | Energy (eV) |
| --- | --- | --- | --- | --- |
| 0.00 | 0.296 | 0.168 | 0.339 | 0.078 |
| 0.67 | 0.287 | 0.188 | 0.349 | 0.182 |
| 1.36 | 0.261 | 0.238 | 0.358 | 0.374 |
| 2.04 | 0.234 | 0.286 | 0.373 | 0.609 |
| 2.73 | 0.201 | 0.325 | 0.393 | 0.730 |
| 3.57 | 0.181 | 0.384 | 0.419 | 0.643 |
| 4.40 | 0.171 | 0.436 | 0.452 | 0.516 |
| 5.24 | 0.159 | 0.474 | 0.492 | 0.361 |
| 6.07 | 0.149 | 0.498 | 0.508 | 0.218 |

Hop 37 takes the ion from the site of atom 42 in cell [0 0 0] to that of atom 29. At the highest image its neighbours are Cu at 2.70, Zn at 2.82, Cu at 2.95, I at 3.88, I at 3.89, I at 4.07 Å.

| Path (Å) | x | y | z | Energy (eV) |
| --- | --- | --- | --- | --- |
| 0.00 | 0.085 | 0.761 | 0.247 | 0.322 |
| 1.10 | 0.115 | 0.745 | 0.249 | 0.561 |
| 2.21 | 0.195 | 0.688 | 0.240 | 1.214 |
| 3.34 | 0.271 | 0.646 | 0.234 | 1.489 |
| 4.21 | 0.312 | 0.625 | 0.245 | 1.373 |
| 5.09 | 0.357 | 0.565 | 0.262 | 1.219 |
| 5.95 | 0.406 | 0.509 | 0.283 | 0.689 |
| 6.82 | 0.464 | 0.461 | 0.313 | 0.369 |
| 7.68 | 0.496 | 0.436 | 0.326 | 0.171 |

Hop 38 takes the ion from the site of atom 42 in cell [0 0 1] to that of atom 20. At the highest image its neighbours are Cu at 2.51, Cu at 2.68, Zn at 3.28, I at 3.71, Zn at 3.92, I at 3.96 Å. The tries that converged had saddles at 1.049, 1.048 and 1.048 eV.

| Path (Å) | x | y | z | Energy (eV) |
| --- | --- | --- | --- | --- |
| 0.00 | 0.084 | 0.761 | 1.249 | 0.188 |
| 0.68 | 0.077 | 0.771 | 1.228 | 0.232 |
| 1.37 | 0.059 | 0.794 | 1.194 | 0.426 |
| 2.05 | 0.052 | 0.811 | 1.154 | 0.837 |
| 2.72 | 0.063 | 0.813 | 1.116 | 1.048 |
| 3.66 | 0.107 | 0.803 | 1.069 | 0.812 |
| 4.58 | 0.163 | 0.795 | 1.024 | 0.437 |
| 5.50 | 0.204 | 0.787 | 0.987 | 0.216 |
| 6.42 | 0.225 | 0.790 | 0.957 | 0.172 |

Hop 39 takes the ion from the site of atom 36 in cell [0 1 0] to that of atom 23. At the highest image its neighbours are Zn at 2.70, Na at 3.03, Zn at 3.34, I at 3.73, I at 3.97, Ag at 4.15 Å. The tries that converged had saddles at 1.081, 1.277 and 1.077 eV.

| Path (Å) | x | y | z | Energy (eV) |
| --- | --- | --- | --- | --- |
| 0.00 | 0.556 | 1.142 | 0.599 | 0.059 |
| 0.95 | 0.546 | 1.111 | 0.620 | 0.184 |
| 1.89 | 0.534 | 1.073 | 0.646 | 0.315 |
| 2.81 | 0.525 | 1.026 | 0.656 | 0.660 |
| 3.71 | 0.515 | 0.970 | 0.653 | 0.927 |
| 4.61 | 0.506 | 0.917 | 0.654 | 1.077 |
| 5.77 | 0.540 | 0.848 | 0.678 | 0.871 |
| 6.94 | 0.590 | 0.788 | 0.714 | 0.415 |
| 8.13 | 0.623 | 0.748 | 0.717 | 0.195 |

Hop 40 takes the ion from the site of atom 21 in cell [−1 0 0] to that of atom 20. At the highest image its neighbours are Zn at 2.49, Cu at 2.88, I at 3.76, I at 3.96, Cu at 4.11, I at 4.25 Å. The tries that converged had saddles at 0.749, 0.750 and 0.753 eV.

| Path (Å) | x | y | z | Energy (eV) |
| --- | --- | --- | --- | --- |
| 0.00 | -0.173 | 0.770 | 0.998 | 0.189 |
| 0.68 | -0.144 | 0.761 | 0.992 | 0.234 |
| 1.36 | -0.093 | 0.752 | 0.982 | 0.453 |
| 2.04 | -0.040 | 0.760 | 0.981 | 0.680 |
| 2.72 | 0.015 | 0.773 | 0.980 | 0.749 |
| 3.57 | 0.077 | 0.789 | 0.971 | 0.632 |
| 4.42 | 0.131 | 0.801 | 0.967 | 0.420 |
| 5.27 | 0.177 | 0.800 | 0.957 | 0.277 |
| 6.13 | 0.217 | 0.801 | 0.948 | 0.245 |

Hop 41 takes the ion from the site of atom 36 in cell [0 0 0] to that of atom 26. At the highest image its neighbours are Cu at 2.59, Zn at 2.88, Ag at 3.05, Zn at 3.17, I at 3.92, I at 3.94 Å. The tries that converged had saddles at 0.843, 0.859 and 0.844 eV.

| Path (Å) | x | y | z | Energy (eV) |
| --- | --- | --- | --- | --- |
| 0.00 | 0.557 | 0.142 | 0.594 | 0.202 |
| 1.05 | 0.555 | 0.167 | 0.597 | 0.275 |
| 2.11 | 0.544 | 0.225 | 0.599 | 0.558 |
| 3.18 | 0.545 | 0.287 | 0.599 | 0.843 |
| 4.09 | 0.584 | 0.304 | 0.604 | 0.738 |
| 5.01 | 0.639 | 0.321 | 0.607 | 0.647 |
| 5.93 | 0.692 | 0.349 | 0.601 | 0.560 |
| 6.85 | 0.731 | 0.385 | 0.585 | 0.398 |
| 7.76 | 0.747 | 0.408 | 0.585 | 0.195 |

Hop 42 takes the ion from the site of atom 40 in cell [0 0 0] to that of atom 29. At the highest image its neighbours are Zn at 2.71, Ag at 2.93, Zn at 3.44, I at 3.97, I at 4.00, I at 4.06 Å. The tries that converged had saddles at 1.231 and 1.260 eV.

| Path (Å) | x | y | z | Energy (eV) |
| --- | --- | --- | --- | --- |
| 0.00 | 0.322 | 0.757 | 0.496 | 0.321 |
| 0.92 | 0.345 | 0.731 | 0.487 | 0.494 |
| 1.84 | 0.401 | 0.678 | 0.463 | 0.707 |
| 2.77 | 0.456 | 0.632 | 0.439 | 0.984 |
| 3.70 | 0.477 | 0.605 | 0.404 | 1.231 |
| 4.70 | 0.490 | 0.563 | 0.381 | 1.152 |
| 5.68 | 0.503 | 0.503 | 0.371 | 0.786 |
| 6.65 | 0.497 | 0.455 | 0.343 | 0.439 |
| 7.62 | 0.497 | 0.434 | 0.327 | 0.237 |

Hop 43 takes the ion from the site of atom 39 in cell [0 0 0] to that of atom 26. At the highest image its neighbours are Cu at 2.48, Ag at 2.80, Cu at 3.01, I at 3.77, I at 4.14, I at 4.17 Å. The tries that converged had saddles at 1.137, 1.138 and 1.137 eV.

| Path (Å) | x | y | z | Energy (eV) |
| --- | --- | --- | --- | --- |
| 0.00 | 0.933 | 0.090 | 0.402 | 0.200 |
| 1.15 | 0.928 | 0.100 | 0.411 | 0.343 |
| 2.29 | 0.927 | 0.134 | 0.431 | 0.980 |
| 3.43 | 0.919 | 0.172 | 0.466 | 1.011 |
| 4.60 | 0.895 | 0.225 | 0.508 | 1.137 |
| 5.59 | 0.853 | 0.283 | 0.540 | 1.023 |
| 6.59 | 0.798 | 0.349 | 0.569 | 0.721 |
| 7.58 | 0.753 | 0.404 | 0.582 | 0.141 |
| 8.58 | 0.742 | 0.423 | 0.583 | 0.069 |

Hop 44 takes the ion from the site of atom 42 in cell [0 0 0] to that of atom 40. At the highest image its neighbours are Cu at 2.65, Zn at 2.69, Ag at 3.46, I at 3.77, I at 3.91, Cu at 4.15 Å.

| Path (Å) | x | y | z | Energy (eV) |
| --- | --- | --- | --- | --- |
| 0.00 | 0.084 | 0.761 | 0.248 | 0.236 |
| 0.96 | 0.100 | 0.771 | 0.263 | 0.412 |
| 1.92 | 0.134 | 0.799 | 0.295 | 0.657 |
| 2.87 | 0.153 | 0.816 | 0.334 | 1.112 |
| 3.83 | 0.164 | 0.824 | 0.379 | 1.156 |
| 4.98 | 0.167 | 0.811 | 0.403 | 1.137 |
| 6.15 | 0.233 | 0.786 | 0.440 | 1.012 |
| 7.31 | 0.299 | 0.756 | 0.487 | 0.393 |
| 8.46 | 0.324 | 0.757 | 0.496 | 0.173 |

Hop 45 takes the ion from the site of atom 22 in cell [0 0 0] to that of atom 19. At the highest image its neighbours are Zn at 2.46, I at 3.64, Cu at 3.73, Ag at 3.74, I at 3.84, I at 4.20 Å. The tries that converged had saddles at 0.746, 0.746 and 0.749 eV.

| Path (Å) | x | y | z | Energy (eV) |
| --- | --- | --- | --- | --- |
| 0.00 | 0.634 | 0.472 | 0.020 | 0.070 |
| 0.66 | 0.619 | 0.495 | 0.027 | 0.159 |
| 1.34 | 0.589 | 0.547 | 0.033 | 0.299 |
| 2.02 | 0.567 | 0.604 | 0.045 | 0.452 |
| 2.72 | 0.549 | 0.659 | 0.061 | 0.624 |
| 3.43 | 0.525 | 0.701 | 0.085 | 0.746 |
| 4.32 | 0.493 | 0.754 | 0.117 | 0.637 |
| 5.21 | 0.476 | 0.798 | 0.154 | 0.402 |
| 6.09 | 0.469 | 0.823 | 0.177 | 0.220 |

Hop 46 takes the ion from the site of atom 25 in cell [0 0 0] to that of atom 23. At the highest image its neighbours are Zn at 2.49, Na at 3.07, I at 3.73, I at 3.83, Ag at 3.91, I at 4.05 Å. The tries that converged had saddles at 0.580, 0.580 and 0.580 eV.

| Path (Å) | x | y | z | Energy (eV) |
| --- | --- | --- | --- | --- |
| 0.00 | 0.403 | 0.512 | 0.777 | 0.059 |
| 0.65 | 0.415 | 0.530 | 0.771 | 0.109 |
| 1.32 | 0.433 | 0.563 | 0.770 | 0.405 |
| 2.00 | 0.458 | 0.597 | 0.771 | 0.556 |
| 2.68 | 0.498 | 0.621 | 0.770 | 0.580 |
| 3.38 | 0.539 | 0.647 | 0.767 | 0.529 |
| 4.06 | 0.570 | 0.681 | 0.758 | 0.430 |
| 4.74 | 0.596 | 0.719 | 0.744 | 0.314 |
| 5.42 | 0.610 | 0.755 | 0.733 | 0.258 |

Hop 47 takes the ion from the site of atom 34 in cell [0 0 0] to that of atom 24. At the highest image its neighbours are Zn at 2.51, Na at 3.09, Ag at 3.67, Ag at 3.74, I at 3.83, I at 3.95 Å. The tries that converged had saddles at 0.425, 0.424 and 0.425 eV.

| Path (Å) | x | y | z | Energy (eV) |
| --- | --- | --- | --- | --- |
| 0.00 | 0.426 | 0.102 | 0.926 | 0.256 |
| 0.64 | 0.382 | 0.142 | 0.902 | 0.297 |
| 1.29 | 0.329 | 0.185 | 0.878 | 0.355 |
| 1.95 | 0.279 | 0.228 | 0.859 | 0.392 |
| 2.61 | 0.229 | 0.261 | 0.848 | 0.424 |
| 3.28 | 0.179 | 0.295 | 0.840 | 0.397 |
| 3.95 | 0.122 | 0.327 | 0.838 | 0.320 |
| 4.61 | 0.069 | 0.362 | 0.839 | 0.203 |
| 5.27 | 0.033 | 0.388 | 0.836 | 0.120 |

Hop 48 takes the ion from the site of atom 37 in cell [0 0 0] to that of atom 27. At the highest image its neighbours are Zn at 2.51, Ag at 3.35, Na at 3.45, Ag at 3.65, I at 3.76, I at 3.92 Å. The tries that converged had saddles at 0.514, 0.511 and 0.511 eV.

| Path (Å) | x | y | z | Energy (eV) |
| --- | --- | --- | --- | --- |
| 0.00 | 0.151 | 0.125 | 0.638 | 0.079 |
| 0.87 | 0.139 | 0.161 | 0.618 | 0.166 |
| 1.74 | 0.140 | 0.216 | 0.615 | 0.340 |
| 2.61 | 0.145 | 0.275 | 0.610 | 0.458 |
| 3.46 | 0.145 | 0.335 | 0.599 | 0.511 |
| 4.14 | 0.133 | 0.384 | 0.577 | 0.422 |
| 4.82 | 0.133 | 0.430 | 0.556 | 0.291 |
| 5.50 | 0.137 | 0.473 | 0.533 | 0.180 |
| 6.17 | 0.137 | 0.500 | 0.520 | 0.134 |

A hop's forward barrier is its saddle less its start, and its backward one the saddle less its end. The last column is the furthest that any other atom ends from where it began, which is large when the hop rearranges its surroundings.

| Hop | Length (Å) | Start (eV) | Saddle (eV) | End (eV) | Forward (eV) | Back (eV) | Steps | Others move (Å) |
| --- | --- | --- | --- | --- | --- | --- | --- | --- |
| 1 | 3.91 | 0.058 | 0.682 | 0.234 | 0.624 | 0.448 | 63 | 1.08 |
| 2 | 3.94 | 0.237 | 1.153 | 0.120 | 0.917 | 1.033 | 278 | 1.08 |
| 3 | 3.97 | 0.202 | 1.164 | 0.134 | 0.962 | 1.030 | 101 | 1.33 |
| 4 | 3.98 | 0.218 | 1.374 | 0.259 | 1.155 | 1.115 | 94 | 1.13 |
| 5 | 3.99 | 0.188 | 0.855 | 0.257 | 0.666 | 0.597 | 74 | 0.87 |
| 6 | 3.99 | 0.196 | 1.066 | 0.234 | 0.870 | 0.831 | 153 | 1.08 |
| 7 | 4.01 | 0.257 | 1.189 | 0.005 | 0.932 | 1.184 | 68 | 0.93 |
| 8 | 4.03 | 0.079 | 1.010 | 0.236 | 0.931 | 0.774 | 77 | 0.98 |
| 9 | 4.04 | 0.242 | 0.987 | 0.121 | 0.745 | 0.867 | 89 | 1.09 |
| 10 | 4.04 | 0.070 | 0.911 | 0.120 | 0.841 | 0.791 | 260 | 1.06 |
| 11 | 4.05 | 0.188 | 0.962 | 0.000 | 0.774 | 0.961 | 76 | 0.97 |
| 12 | 4.07 | 0.058 | 0.840 | 0.121 | 0.782 | 0.719 | 55 | 1.12 |
| 13 | 4.07 | 0.078 | 1.140 | 0.322 | 1.062 | 0.818 | 54 | 0.95 |
| 14 | 4.08 | 0.256 | 1.089 | 0.135 | 0.834 | 0.954 | 95 | 1.29 |
| 15 | 4.08 | 0.282 | 1.118 | 0.174 | 0.836 | 0.944 | 167 | 1.14 |
| 16 | 4.08 | 0.218 | 1.201 | 0.174 | 0.982 | 1.027 | 364 | 1.13 |
| 17 | 4.10 | did not converge |  |  |  |  |  |  |
| 18 | 4.11 | did not converge |  |  |  |  |  |  |
| 19 | 4.13 | 0.195 | 1.198 | 0.123 | 1.003 | 1.075 | 150 | 1.16 |
| 20 | 4.13 | 0.058 | 0.562 | 0.200 | 0.504 | 0.362 | 65 | 1.42 |
| 21 | 4.13 | 0.218 | 1.280 | 0.000 | 1.061 | 1.280 | 118 | 1.10 |
| 22 | 4.14 | 0.079 | 1.558 | 0.169 | 1.480 | 1.390 | 70 | 0.96 |
| 23 | 4.14 | 0.000 | 0.495 | 0.120 | 0.495 | 0.375 | 48 | 1.44 |
| 24 | 4.15 | 0.174 | 0.954 | 0.072 | 0.780 | 0.881 | 64 | 1.10 |
| 25 | 4.15 | 0.244 | 1.235 | 0.237 | 0.991 | 0.998 | 61 | 0.96 |
| 26 | 4.15 | 0.070 | 0.906 | 0.245 | 0.836 | 0.661 | 65 | 1.03 |
| 27 | 4.16 | 0.070 | 0.914 | 0.189 | 0.844 | 0.726 | 52 | 1.41 |
| 28 | 4.17 | 0.004 | 0.475 | 0.122 | 0.470 | 0.353 | 59 | 1.54 |
| 29 | 4.17 | did not converge |  |  |  |  |  |  |
| 30 | 4.18 | 0.220 | 1.076 | 0.237 | 0.856 | 0.839 | 85 | 1.32 |
| 31 | 4.18 | did not converge |  |  |  |  |  |  |
| 32 | 4.18 | 0.188 | 1.067 | 0.218 | 0.879 | 0.849 | 59 | 1.02 |
| 33 | 4.19 | 0.073 | 0.821 | 0.234 | 0.748 | 0.587 | 46 | 1.52 |
| 34 | 4.19 | 0.282 | 0.935 | 0.000 | 0.652 | 0.935 | 81 | 1.39 |
| 35 | 4.20 | 0.220 | 1.121 | 0.003 | 0.901 | 1.118 | 84 | 1.38 |
| 36 | 4.20 | 0.078 | 0.730 | 0.218 | 0.652 | 0.512 | 59 | 1.45 |
| 37 | 4.20 | 0.322 | 1.489 | 0.171 | 1.167 | 1.318 | 96 | 0.99 |
| 38 | 4.21 | 0.188 | 1.048 | 0.172 | 0.860 | 0.875 | 85 | 1.35 |
| 39 | 4.21 | 0.059 | 1.077 | 0.195 | 1.018 | 0.882 | 106 | 1.04 |
| 40 | 4.21 | 0.189 | 0.749 | 0.245 | 0.561 | 0.505 | 56 | 1.42 |
| 41 | 4.22 | 0.202 | 0.843 | 0.195 | 0.641 | 0.648 | 75 | 1.27 |
| 42 | 4.22 | 0.321 | 1.231 | 0.237 | 0.910 | 0.994 | 77 | 0.97 |
| 43 | 4.22 | 0.200 | 1.137 | 0.069 | 0.936 | 1.068 | 101 | 1.49 |
| 44 | 4.22 | 0.236 | 1.156 | 0.173 | 0.920 | 0.983 | 88 | 1.04 |
| 45 | 4.24 | 0.070 | 0.746 | 0.220 | 0.676 | 0.526 | 65 | 1.53 |
| 46 | 4.24 | 0.059 | 0.580 | 0.258 | 0.521 | 0.322 | 44 | 1.45 |
| 47 | 4.24 | 0.256 | 0.424 | 0.120 | 0.169 | 0.304 | 39 | 1.25 |
| 48 | 4.24 | 0.079 | 0.511 | 0.134 | 0.432 | 0.377 | 52 | 1.79 |

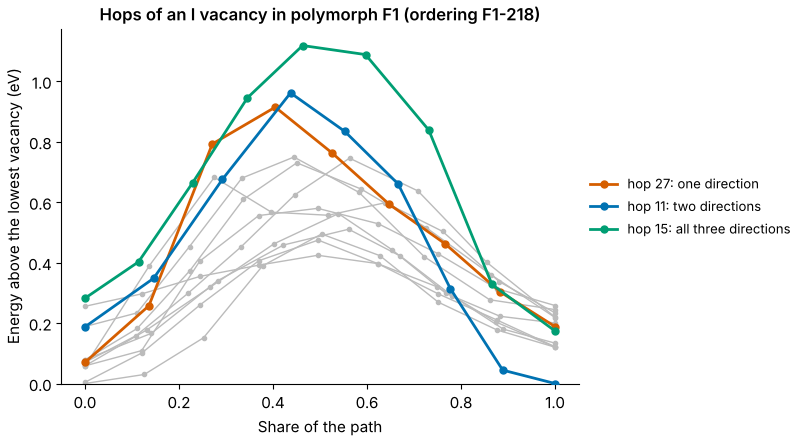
The energy along the ten lowest hops of an I vacancy in polymorph F1 (ordering F1-218), and 3 more that open a way across, with a point for each image of the band. The coloured ones are those that first open a way across the crystal.

The ends also give a vacancy's energy on each kind of site. Where the lowest and highest differ, the vacancy can relax in more than one way.

| Atoms | Lowest end (eV) | Highest end (eV) |
| --- | --- | --- |
| 31 | 0.000 | 0.000 |
| 35 | 0.003 | 0.005 |
| 23 | 0.058 | 0.059 |
| 39 | 0.069 | 0.073 |
| 19 | 0.070 | 0.070 |
| 27 | 0.078 | 0.079 |
| 34 | 0.120 | 0.121 |
| 38 | 0.121 | 0.123 |
| 37 | 0.134 | 0.135 |
| 42 | 0.169 | 0.173 |
| 33 | 0.174 | 0.174 |
| 20 | 0.188 | 0.189 |
| 36 | 0.195 | 0.196 |
| 26 | 0.200 | 0.202 |
| 22 | 0.218 | 0.220 |
| 30 | 0.218 | 0.218 |
| 41 | 0.234 | 0.234 |
| 40 | 0.236 | 0.237 |
| 32 | 0.237 | 0.237 |
| 21 | 0.242 | 0.245 |
| 24 | 0.256 | 0.257 |
| 25 | 0.257 | 0.259 |
| 28 | 0.282 | 0.282 |
| 29 | 0.321 | 0.322 |

An easy hop may only rattle a vacancy between two sites. So the hops and their copies under the symmetry were added in order of their saddles, until they joined a site to its own image in another cell. That saddle, measured from the lowest vacancy, is the barrier to crossing the crystal.

| Crosses | Barrier (eV) | Set by hop |
| --- | --- | --- |
| along [1 0 0] | 0.914 | 27 |
| within the (0 0 1) planes | 0.962 | 11 |
| in all three directions | 1.118 | 15 |

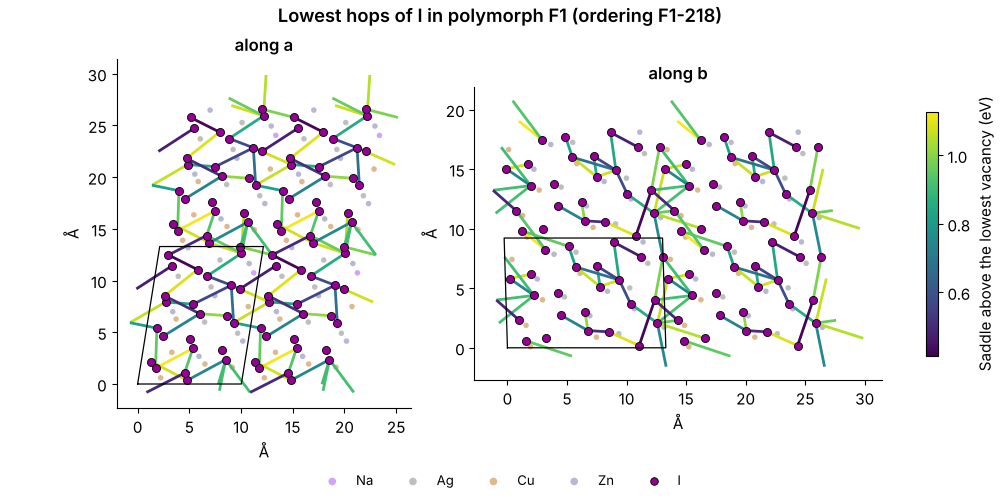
The I sites of polymorph F1 (ordering F1-218) (outlined) and the hops between them whose saddles lie at most 1.12 eV above the lowest vacancy, drawn as straight lines and coloured by that height. They cross the crystal in all three directions. The black outline is the smallest cell (a, b, c = 10.28, 11.18, 13.48 Å; α, β, γ = 81°, 87°, 64°), whose axes needn't be the conventional cell's. Hops that overlap in projection may lie at different depths.

A vacancy's strain and charge reach its images, so the limiting hops were found again in 2×2×2 cells (336 sites, 18.4 Å wide). The largest of the changes in a hop's forward barrier, its backward barrier and its saddle's height above the band's lowest point is taken as the error, or 0.01 eV if it's less.

| Hop | The band's energies in the larger box (eV) | Forward and back there (eV) | In the first box (eV) |
| --- | --- | --- | --- |
| 11 | 0.000, 0.155, 0.483, 0.779, 0.663, 0.500, 0.117, -0.153, -0.196 | 0.779, 0.975 | 0.774, 0.961 |
| 15 | 0.000, 0.262, 0.580, 0.797, 0.756, 0.735, 0.352, -0.032, -0.095 | 0.797, 0.891 | 0.836, 0.944 |
| 27 | 0.000, 0.271, 0.682, 0.790, 0.606, 0.465, 0.354, 0.187, 0.107 | 0.790, 0.684 | 0.844, 0.726 |

An I vacancy crosses the crystal along [1 0 0] over 0.91 ± 0.05 eV, within the (0 0 1) planes over 0.96 ± 0.01 eV and in all three directions over 1.12 ± 0.05 eV. The error is the change in the limiting hop's own barrier in a larger box,
  though a way in more directions may need an earlier row's hop too, and share its error. It leaves out any change in that hop's height above the lowest vacancy, and the potential's own error. Of the 48 bands, 4 did not converge and are left out, so an easier way may exist.

With no vacancies put in, no diffusion of I through the framework was resolved in 40 ps at up to 675 K.

#### Diffusion of Ag with vacancies

A perfect crystal this small has no vacancies, so 1 of its 40 Ag ions was taken out, at random, and the cell was given a charge of -1. That stands for a doped sample whose dopants don't trap the vacancies. Each run had the lattice of the perfect crystal at its temperature, settled for 10 ps and was followed for 120 ps. D is a sixth of the slope of the mean squared displacement, between a tenth and four tenths of the run, with an error from resampling the ions. A hop is a move of over 1.8 Å in 2 ps. A run counts if under a tenth of the other atoms ended over 2 Å from where they began, and either D is over three times its error with ten ions beyond 2 Å, or over twice its error with five beyond 6 Å.

| Time (ps) | 490 K (Å²) | 530 K (Å²) | 580 K (Å²) | 630 K (Å²) | 680 K (Å²) |
| --- | --- | --- | --- | --- | --- |
| 0.1 | 0.094 | 0.103 | 0.112 | 0.122 | 0.134 |
| 0.2 | 0.269 | 0.296 | 0.328 | 0.361 | 0.403 |
| 0.3 | 0.465 | 0.515 | 0.580 | 0.651 | 0.739 |
| 0.6 | 0.912 | 1.025 | 1.215 | 1.464 | 1.753 |
| 1.1 | 0.642 | 0.772 | 1.130 | 1.756 | 2.505 |
| 2.0 | 0.703 | 0.819 | 1.208 | 2.061 | 3.257 |
| 3.7 | 0.668 | 0.816 | 1.340 | 2.780 | 4.876 |
| 6.6 | 0.712 | 0.887 | 1.577 | 3.777 | 7.546 |
| 12.0 | 0.729 | 0.942 | 1.792 | 5.487 | 12.185 |
| 18.0 | 0.788 | 1.001 | 2.083 | 7.422 | 17.060 |
| 24.0 | 0.802 | 1.148 | 2.299 | 9.080 | 21.745 |
| 30.0 | 0.801 | 1.225 | 2.623 | 10.998 | 26.345 |
| 36.0 | 0.820 | 1.181 | 2.805 | 12.774 | 31.239 |
| 42.0 | 0.902 | 1.304 | 3.042 | 14.624 | 34.563 |
| 48.0 | 0.897 | 1.331 | 3.279 | 16.633 | 38.515 |

| T (K) | Hops | Ions beyond 2 Å | Beyond 6 Å | Other atoms moved (%) | D (cm²/s) |
| --- | --- | --- | --- | --- | --- |
| 490 | 16 | 1 | 0 | 1 | not resolved |
| 530 | 16 | 1 | 1 | 1 | not resolved |
| 580 | 77 | 10 | 2 | 4 | not resolved |
| 630 | 276 | 33 | 14 | 13 | not given |
| 680 | 503 | 36 | 26 | 19 | not given |

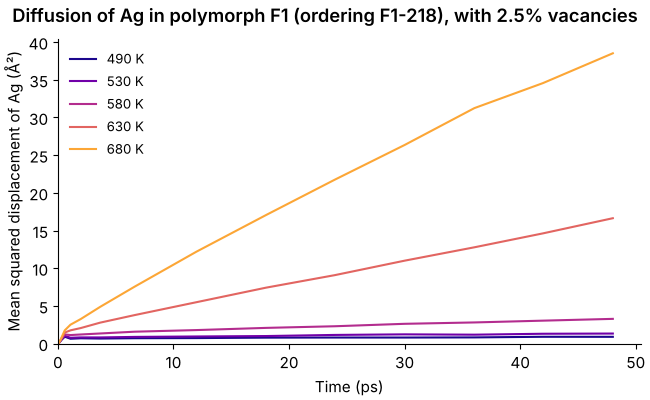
The mean squared displacement of Ag in polymorph F1 (ordering F1-218) with 2.5% of its sites empty.

With 1 vacancy on 40 Ag sites (2.5%), no run gave a diffusion coefficient. At 490, 530 and 580 K too little motion was seen in 120 ps. At 630 and 680 K a tenth or more of the other atoms moved too. The number of vacancies was chosen and not calculated.

### Over the orderings

Averaged over these orderings, with their spread and their mean error in quadrature, the easiest crossing takes 0.55 ± 0.02 eV for Ag and 0.95 ± 0.05 eV for I.

